# Simulated properties of Al3Co2Cu9B2P2Cl36, polymorph F2 (part 4 of 4)

The nominal charges in Al3Co2Cu9B2P2Cl36 are Al +3, Co +3, Cu +1, B +3, P +3 and Cl -1. A structure search gave the polymorphs and their orderings their names. “The learned potential” is the interatomic potential of that search. PET-MAD and PET-OMat are open learned potentials, and are named wherever they're used. These logs supplement a report on the compound, whose other calculations supply the inputs that aren't derived here.

F2-1, one ordering of polymorph F2, as relaxed in r²SCAN+rVV10 with no U, in fractional coordinates:
P1; a 11.376, b 11.557, c 11.813, α 65.3, β 67.1, γ 67.6
Al 0.288 0.595 0.942
Al 0.395 0.043 0.708
Al 0.838 0.840 0.814
Co 0.727 0.391 0.054
Co 0.817 0.335 0.345
Cu 0.109 0.939 0.783
Cu 0.078 0.382 0.023
Cu 0.675 0.173 0.631
Cu 0.198 0.394 0.565
Cu 0.578 0.693 0.889
Cu 0.748 0.370 0.784
Cu 0.942 0.477 0.703
Cu 0.970 0.276 0.638
Cu 0.119 0.460 0.290
B 0.492 0.487 0.507
B 0.076 0.731 0.376
P 0.186 0.182 0.091
P 0.620 0.932 0.269
Cl 0.971 0.447 0.206
Cl 0.178 0.105 0.283
Cl 0.386 0.148 0.010
Cl 0.136 0.045 0.068
Cl 0.158 0.777 0.974
Cl 0.316 0.452 0.125
Cl 0.475 0.621 0.804
Cl 0.201 0.523 0.859
Cl 0.265 0.225 0.744
Cl 0.431 0.906 0.889
Cl 0.579 0.076 0.564
Cl 0.315 0.961 0.630
Cl 0.390 0.643 0.531
Cl 0.527 0.365 0.664
Cl 0.657 0.518 0.384
Cl 0.426 0.417 0.437
Cl 0.496 0.098 0.291
Cl 0.653 0.814 0.435
Cl 0.785 0.966 0.143
Cl 0.544 0.851 0.210
Cl 0.585 0.575 0.091
Cl 0.772 0.237 0.242
Cl 0.930 0.417 0.913
Cl 0.645 0.291 0.981
Cl 0.700 0.026 0.834
Cl 0.851 0.720 0.002
Cl 0.763 0.753 0.731
Cl 0.028 0.862 0.683
Cl 0.815 0.490 0.589
Cl 0.973 0.122 0.827
Cl 0.162 0.287 0.464
Cl 0.882 0.189 0.519
Cl 0.968 0.883 0.402
Cl 0.091 0.603 0.561
Cl 0.243 0.731 0.280
Cl 0.997 0.659 0.319
Al has 4 Cl at 2.10–2.19 Å; Co has 4 Cl at 2.22–2.30 Å; Cu has 2 to 4 Cl at 2.13–2.49 Å; B has 4 Cl at 1.79–2.09 Å; P has 3 or 4 Cl at 1.94–2.04 Å; Cu–P contacts of 2.14 Å.
By those neighbours, no two Al share an anion; the Co polyhedra share corners with one another and form isolated groups; the Cu polyhedra share corners with one another and form isolated groups and chains; no two B share an anion; no two P share an anion. All the bonds between cations and anions together form isolated groups and a three-dimensional network.

A calculation below may use another cell or other axes, or relax the structure again.

## Native point defects in polymorph F2 of Al₃Co₂Cu₉B₂P₂Cl₃₆

### The set-up

The host is state F2-1, which belongs to polymorph F2. Its space group is P1, with 54 atoms in its smallest cell.

Each defect is put in a supercell of 108 atoms, whose edges are 12.62, 12.77 and 19.05 Å and whose angles are 91.0°, 108.0° and 60.6°. A defect lies 12.62 Å from its nearest image. The supercell's vectors are the rows (0, −1, 1), (1, −1, 0) and (1, 1, 0) in the small cell's. The cell is held at the perfect crystal's size and shape, as suits a dilute defect, and all the atoms move, with no symmetry imposed.

The energies are from VASP in r²SCAN+rVV10, with plane waves to 420 eV and lighter PAW datasets than the crystal's own relaxation had, as is usual for supercells. The supercell has one k-point, (0.188, 0.395, 0.458), chosen so that the waves of the shortest lattice vectors are small there, which is meant to average a defect level's dispersion. A second point, (0.230, −0.105, 0.333), is used to measure the error of that choice. VASP's output for the small cell, with these settings, ended as follows.

```
       N       E                     dE             d eps       ncg     rms          rms(c)
...
DAV:  19    -0.434927996347E+03   -0.20308E-03   -0.52579E-04 23235   0.887E-02    0.944E-02
DAV:  20    -0.434928156489E+03   -0.16014E-03   -0.83000E-05 15825   0.818E-02    0.681E-02
DAV:  21    -0.434928465608E+03   -0.30912E-03   -0.38332E-04 24450   0.120E-01    0.374E-02
DAV:  22    -0.434928520077E+03   -0.54469E-04   -0.13001E-04 15870   0.383E-02    0.324E-02
DAV:  23    -0.434928548184E+03   -0.28107E-04   -0.70038E-06 10035   0.164E-02    0.302E-02
DAV:  24    -0.434928734788E+03   -0.18660E-03   -0.38667E-05 12630   0.770E-02    0.247E-02
DAV:  25    -0.434928839245E+03   -0.10446E-03   -0.10403E-04 15255   0.451E-02    0.246E-02
DAV:  26    -0.434928852273E+03   -0.13028E-04   -0.21443E-05 10140   0.163E-02
   1 F= -.43492885E+03 E0= -.43492885E+03  d E =-.149259E-14  mag=     0.0000

  free  energy   TOTEN  =      -434.92885227 eV
  energy  without entropy=     -434.92885227  energy(sigma->0) =     -434.92885227
```

The perfect supercell's runs took 97 min of wall time on 16 CPU cores. VASP's last iterations for it, and its energy in eV, were these.

```
       N       E                     dE             d eps       ncg     rms          rms(c)
...
DAV:   7    -0.869916679017E+03    0.23214E-01   -0.41878E-02  2568   0.796E-01    0.940E-01
DAV:   8    -0.869910946936E+03    0.57321E-02   -0.30271E-02  2352   0.521E-01    0.376E-01
DAV:   9    -0.869911368099E+03   -0.42116E-03   -0.12638E-02  2360   0.389E-01    0.276E-01
DAV:  10    -0.869911138502E+03    0.22960E-03   -0.85525E-04  1160   0.182E-01    0.264E-01
DAV:  11    -0.869911150023E+03   -0.11521E-04   -0.23271E-03  1784   0.132E-01    0.151E-01
DAV:  12    -0.869911164254E+03   -0.14231E-04   -0.14903E-03  1592   0.969E-02
   1 F= -.86991116E+03 E0= -.86991116E+03  d E =-.105685E-12  mag=    -0.0000

  free  energy   TOTEN  =      -869.91116425 eV
  energy  without entropy=     -869.91116425  energy(sigma->0) =     -869.91116425
```

With the second sampling of k, which measures the error of the first, it gave this.

```
   1 F= -.86989930E+03 E0= -.86989930E+03  d E =-.361584E-26  mag=     0.0000
```

Its levels round the gap, in eV, were these.

```
 spin component 1
 k-point     1 :       0.1880    0.3950    0.4580
  band No.  band energies     occupation
    389       2.3413      1.00000
    390       2.3532      1.00000
    391       2.3743      1.00000
    392       2.3787      1.00000
    393       2.4195      1.00000
    394       2.4258      1.00000
    395       3.4521      0.00000
    396       3.4571      0.00000
    397       3.8797      0.00000
    398       3.8801      0.00000
    399       4.0100      0.00000
    400       4.0155      0.00000
 spin component 2
 k-point     1 :       0.1880    0.3950    0.4580
  band No.  band energies     occupation
    389       2.3411      1.00000
    390       2.3521      1.00000
    391       2.3734      1.00000
    392       2.3776      1.00000
    393       2.4196      1.00000
    394       2.4257      1.00000
    395       3.4469      0.00000
    396       3.4541      0.00000
    397       4.0479      0.00000
    398       4.0515      0.00000
    399       4.1976      0.00000
    400       4.2094      0.00000
```

It printed this electrostatic potential at each atom, as an electron's energy in eV. Its atoms are B 1 to 4, Al 5 to 10, P 11 to 14, Cl 15 to 86, Co 87 to 90 and Cu 91 to 108.

```
       1 -33.7360       2 -33.5856       3 -33.7368       4 -33.5889       5 -81.7478
       6 -81.7282       7 -81.4479       8 -81.7434       9 -81.7330      10 -81.4489
      11 -91.6342      12 -94.3574      13 -91.6336      14 -94.3531      15 -97.0038
      16 -97.5393      17 -97.5477      18 -97.4934      19 -96.8493      20 -96.9966
      21 -96.9766      22 -97.0020      23 -96.9207      24 -96.7781      25 -97.0287
      26 -96.9304      27 -96.5257      28 -97.1987      29 -97.4368      30 -96.9078
      31 -99.2419      32 -99.2311      33 -99.2068      34 -99.2214      35 -96.4093
      36 -96.8509      37 -97.1926      38 -96.7428      39 -96.8471      40 -96.0857
      41 -97.0165      42 -96.7169      43 -97.1046      44 -96.0660      45 -96.7762
      46 -96.7952      47 -96.5039      48 -97.3179      49 -96.4347      50 -97.1744
      51 -97.0024      52 -97.5383      53 -97.5475      54 -97.4916      55 -96.8441
      56 -97.0007      57 -96.9720      58 -97.0006      59 -96.9250      60 -96.7739
      61 -97.0324      62 -96.9243      63 -96.5260      64 -97.1994      65 -97.4370
      66 -96.9104      67 -99.2464      68 -99.2263      69 -99.2020      70 -99.2186
      71 -96.4111      72 -96.8535      73 -97.1903      74 -96.7389      75 -96.8459
      76 -96.0831      77 -97.0132      78 -96.7132      79 -97.0993      80 -96.0616
      81 -96.7798      82 -96.7947      83 -96.5009      84 -97.3211      85 -96.4374
      86 -97.1706      87 -91.9733      88 -92.0947      89 -91.9766      90 -92.0941
      91 -72.1344      92 -73.5587      93 -72.6273      94 -72.7728      95 -72.4526
      96 -73.0971      97 -73.0934      98 -72.7222      99 -72.3863     100 -72.1300
     101 -73.5587     102 -72.6274     103 -72.7757     104 -72.4504     105 -73.0928
     106 -73.0898     107 -72.7181     108 -72.3896
```

With these settings the largest force in the small cell was 0.197 eV/Å, so its atoms were relaxed again, which left 0.017 eV/Å on a 3×3×3 mesh. All the work on the small cell took 40 min of wall time on 60 CPU cores. The perfect supercell's energy is −869.9112 eV, or −8.0547 eV per atom, against −434.9289/54 = −8.0542 from the small cell on that mesh. Defects are compared with the perfect supercell, and the second sampling shows how much of that difference cancels. The ions' moments start with 1 Co up and 1 Co down in the cell of 54 atoms, an order taken from the study of its magnetism. A Hubbard term is added, with U − J = 2.7 eV on the d shell of Co (fitted so that the shell has HSE06's moment), in the crystal and in every phase that holds that element.

A defect's formation energy is

E_f = E_defect − E_perfect + E_corr − Σ n_i μ_i + q (E_v + E_F),

where n_i atoms of element i are added from a reservoir at the chemical potential μ_i, q is the defect's charge, E_v is the top of the valence band, E_F is the Fermi level above it, and E_corr removes what the charge owes to the cell's finite size. The sections that follow find each term.

### The band edges and the screening

These are the small cell's levels, in eV, at the k-points that hold the valence band's top and the conduction band's bottom.

```
 spin component 1
 k-point     1 :       0.0000    0.0000    0.3333
  band No.  band energies     occupation
    194       2.2314      1.00000
    195       2.3497      1.00000
    196       2.3872      1.00000
    197       2.4395      1.00000
    198       3.4561      0.00000
    199       3.8744      0.00000
    200       4.0003      0.00000

 spin component 2
 k-point     1 :       0.0000    0.0000    0.0000
  band No.  band energies     occupation
    195       2.3497      1.00000
    196       2.3879      1.00000
    197       2.4392      1.00000
    198       3.4288      0.00000
    199       4.0441      0.00000
    200       4.1915      0.00000
    201       4.2793      0.00000
```

In the small cell the valence band's top is at 2.439 eV and the conduction band's bottom at 3.429 eV, from the cell's mean electrostatic potential. That is a gap of 0.99 eV with the Hubbard term, against 0.83 eV with the fuller PAW datasets and cutoff of the crystal's own relaxation and no such term, where the spins were also parallel.

The edges aren't shifted to a hybrid functional's here, so E_v = 2.439 eV and the gap of 0.99 eV are those of r²SCAN+rVV10+U. The calculation of the optical properties, which has its error bar, gave this polymorph an HSE06 gap of 2.38 eV, 1.39 eV wider than the one used here. So a level's distance from an edge may be off by about that much, and the free carriers are probably overcounted.

A charged defect is screened by both the electrons and the relaxed ions, so its correction needs the static permittivity.

The tensor is the one that DFT gave for this polymorph's dielectric response, and its principal values are 4.6, 5.3 and 5.7.

| Static permittivity | x | y | z |
|---|---|---|---|
| x | 5.71 | −0.06 | −0.07 |
| y | −0.06 | 5.29 | −0.12 |
| z | −0.07 | −0.12 | 4.63 |

### The chemical potentials

The potentials must add up to the crystal's energy, and mustn't be so high that another phase would grow instead. From the competing phases that the structure search had relaxed in its learned potential, those that bound this region were picked, with the pure elements, and calculated with the supercells' settings. Each takes the form that that potential puts lowest at 0 K, or a nearly equal one, so molecular elements are solids or lone molecules with no thermal energy. A U suits ions and not metals, so the pure metals that have one, and their alloys, may be far too high, the more so if they ran without moments. That shifts their Δμ and every value against the pure elements, but cancels under any condition that those phases don't bound. A phase whose cell had already been relaxed in DFT, for the crystal's stability, keeps that cell, and only its atoms move. A large or difficult phase's cell was relaxed in the machine-learned potential that the table names, and only its atoms in DFT.

VASP's last line for each phase is this, with the cell that it's for.

```
Cl4             1 F= -.23804712E+02 E0= -.23804712E+02  d E =-.734658E-20
Co4P12          1 F= -.15807553E+03 E0= -.15807511E+03  d E =-.834285E-03
Cl2Co1          1 F= -.27010695E+02 E0= -.27010695E+02  d E =-.293798E-43  mag=     3.0000
P4              1 F= -.35576741E+02 E0= -.35576741E+02  d E =-.107601E-21
B2Cl6           1 F= -.58481369E+02 E0= -.58481369E+02  d E =-.391471E-12
Cl2Cu1          1 F= -.24383393E+02 E0= -.24383393E+02  d E =-.309711E-33  mag=     1.0000
Al2Cl8Cu2       1 F= -.97605474E+02 E0= -.97605474E+02  d E =-.209265E-20
Cl12P4          1 F= -.11843199E+03 E0= -.11843199E+03  d E =-.312901E-30
Co2             1 F= -.21836735E+02 E0= -.21831754E+02  d E =-.996137E-02  mag=     3.9429
Cu1             1 F= -.10534653E+02 E0= -.10533900E+02  d E =-.150735E-02
Al1             1 F= -.66687393E+01 E0= -.66677537E+01  d E =-.197128E-02
B12             1 F= -.87849406E+02 E0= -.87849406E+02  d E =-.232742E-17
Al4P4Cl32       1 F= -.29777366E+03 E0= -.29777366E+03  d E =-.397013E-12
B4P4Cl24        1 F= -.23613703E+03 E0= -.23613703E+03  d E =-.396865E-32
B4Cl32P4        1 F= -.28850319E+03 E0= -.28850319E+03  d E =-.154905E-34
P4Cl16Cu4       1 F= -.18905831E+03 E0= -.18905831E+03  d E =-.153409E-25
Cl1Cu1          1 F= -.17431766E+02 E0= -.17431766E+02  d E =-.200519E-12
```

A phase's energy is its E0 over its atoms, and its formation energy is that less the pure elements' in the same proportions. For the crystal that is −8.0542 − (0.0556 × (−6.6678) + 0.0370 × (−10.9159) + 0.1667 × (−10.5339) + 0.0370 × (−7.3208) + 0.0370 × (−8.8942) + 0.6667 × (−5.9512)) = −0.956 eV per atom.

| Phase | Space group | Energy (eV/atom) | Formation energy (eV/atom) | In the learned potential | Source | Wall time |
|---|---|---|---|---|---|---|
| Cl | Cmce | −5.9512 | 0.000 | 0.000 | DFT | 2 min on 16 CPU cores, with the cell's relaxation |
| CoP₃ | Im-3 | −9.8797 | −0.480 | −0.533 | DFT | 5 min on 60 CPU cores, with the cell's relaxation |
| CoCl₂ | R-3m | −9.0036 | −1.397 | −1.001 | DFT | 1 min on 16 CPU cores, with the cell held |
| P | Cmce | −8.8942 | 0.000 | 0.000 | DFT | 2 min on 16 CPU cores, with the cell's relaxation |
| BCl₃ | P6_3/m | −7.3102 | −1.017 | −1.033 | DFT | 4 min on 60 CPU cores, with the cell's relaxation |
| CuCl₂ | C2/m | −8.1278 | −0.649 | −0.626 | DFT | 2 min on 16 CPU cores, with the cell held |
| AlCuCl₄ | P-42c | −8.1338 | −1.299 | −1.374 | DFT | 2 min on 16 CPU cores, with the cell held |
| PCl₃ | P2_12_12_1 | −7.4020 | −0.715 | −0.710 | DFT | 2 min on 60 CPU cores, with the cell's relaxation |
| Co | P-3m1 | −10.9159 | 0.000 | 0.000 | DFT | 10 min on 16 CPU cores, with the cell's relaxation |
| Cu | Fm-3m | −10.5339 | 0.000 | 0.000 | DFT | 1 min on 16 CPU cores, with the cell's relaxation |
| Al | Fm-3m | −6.6678 | 0.000 | 0.000 | DFT | 2 min on 16 CPU cores, with the cell's relaxation |
| B | R-3m | −7.3208 | 0.000 | 0.000 | DFT | 3 min on 16 CPU cores, with the cell's relaxation |
| AlPCl₈ | Pbcm | −7.4443 | −1.127 | −1.139 | DFT | 5 min on 60 CPU cores, with the cell held |
| BPCl₆ | Pnma | −7.3793 | −0.889 | −0.884 | DFT | 3 min on 60 CPU cores, with the cell held |
| BPCl₈ | Pbcm | −7.2126 | −0.830 | −0.834 | DFT, in PET-MAD's cell | 3 min on 60 CPU cores, with the cell held |
| CuPCl₄ | P2_1/c | −7.8774 | −0.672 | −0.675 | DFT | 7 min on 60 CPU cores, with the cell's relaxation |
| CuCl | F-43m | −8.7159 | −0.473 | −0.595 | DFT | 26 s on 16 CPU cores, with the cell held |
| Al₃Co₂Cu₉B₂P₂Cl₃₆ | P1 | −8.0542 | −0.956 |  | DFT |  |

With these settings the crystal lies 41 meV per atom above a mixture of CoCl₂, BCl₃, CuCl₂, AlCuCl₄, Cu and CuPCl₄, so no chemical potentials make it stable. A choice has to be made, and the one made here is to raise every other phase by those 41 meV per atom. The crystal then just touches that mixture, and the potentials can move only as far as the mixture's own can. This describes a metastable crystal that is kept from splitting, and a potential can exceed its pure element's by that much.

Writing Δμ for a potential less the pure element's, the crystal requires 0.0556 Δμ(Al) + 0.0370 Δμ(Co) + 0.1667 Δμ(Cu) + 0.0370 Δμ(B) + 0.0370 Δμ(P) + 0.6667 Δμ(Cl) = −0.956 eV. The region's corners are these, in eV.

| Δμ(Al) | Δμ(Co) | Δμ(Cu) | Δμ(B) | Δμ(P) | Δμ(Cl) | Phases that it touches |
|---|---|---|---|---|---|---|
| −3.86 | −2.21 | 0.04 | −1.11 | −0.10 | −0.93 | CoCl₂, BCl₃, CuCl₂, AlCuCl₄, Cu, BPCl₆, CuPCl₄ |

So the neighbouring phases leave the potentials no room, and there is only one condition, fixed by those rival phases.

### Choosing each defect's site

The small cell has 54 distinct sites, and the widest corners of the atoms' Voronoi cells give 149 distinct voids. Its vectors are (11.376, −0.004, −0.009), (4.399, 10.687, −0.001) and (4.613, 3.434, 10.318) Å.

| Site | Fractional coordinates | In the small cell | Nearest atom (Å) |
|---|---|---|---|
| Al1 | 0.288 0.595 0.942 | 1 |  |
| Al2 | 0.395 0.043 0.708 | 1 |  |
| Al3 | 0.838 0.840 0.814 | 1 |  |
| Co1 | 0.727 0.391 0.054 | 1 |  |
| Co2 | 0.817 0.335 0.345 | 1 |  |
| Cu1 | 0.109 0.939 0.783 | 1 |  |
| Cu2 | 0.078 0.382 0.023 | 1 |  |
| Cu3 | 0.675 0.173 0.631 | 1 |  |
| Cu4 | 0.198 0.394 0.565 | 1 |  |
| Cu5 | 0.578 0.693 0.889 | 1 |  |
| Cu6 | 0.748 0.370 0.784 | 1 |  |
| Cu7 | 0.942 0.477 0.703 | 1 |  |
| Cu8 | 0.970 0.276 0.638 | 1 |  |
| Cu9 | 0.119 0.460 0.290 | 1 |  |
| B1 | 0.492 0.487 0.507 | 1 |  |
| B2 | 0.076 0.731 0.376 | 1 |  |
| P1 | 0.186 0.182 0.091 | 1 |  |
| P2 | 0.620 0.932 0.269 | 1 |  |
| Cl1 | 0.971 0.447 0.206 | 1 |  |
| Cl2 | 0.178 0.105 0.283 | 1 |  |
| Cl3 | 0.386 0.148 0.010 | 1 |  |
| Cl4 | 0.136 0.045 0.068 | 1 |  |
| Cl5 | 0.158 0.777 0.974 | 1 |  |
| Cl6 | 0.316 0.452 0.125 | 1 |  |
| Cl7 | 0.475 0.621 0.804 | 1 |  |
| Cl8 | 0.201 0.523 0.859 | 1 |  |
| Cl9 | 0.265 0.225 0.744 | 1 |  |
| Cl10 | 0.431 0.906 0.889 | 1 |  |
| Cl11 | 0.579 0.076 0.564 | 1 |  |
| Cl12 | 0.315 0.961 0.630 | 1 |  |
| Cl13 | 0.390 0.643 0.531 | 1 |  |
| Cl14 | 0.527 0.365 0.664 | 1 |  |
| Cl15 | 0.657 0.518 0.384 | 1 |  |
| Cl16 | 0.426 0.417 0.437 | 1 |  |
| Cl17 | 0.496 0.098 0.291 | 1 |  |
| Cl18 | 0.653 0.814 0.435 | 1 |  |
| Cl19 | 0.785 0.966 0.143 | 1 |  |
| Cl20 | 0.544 0.851 0.210 | 1 |  |
| Cl21 | 0.585 0.575 0.091 | 1 |  |
| Cl22 | 0.772 0.237 0.242 | 1 |  |
| Cl23 | 0.930 0.417 0.913 | 1 |  |
| Cl24 | 0.645 0.291 0.981 | 1 |  |
| Cl25 | 0.700 0.026 0.834 | 1 |  |
| Cl26 | 0.851 0.720 0.002 | 1 |  |
| Cl27 | 0.763 0.753 0.731 | 1 |  |
| Cl28 | 0.028 0.862 0.683 | 1 |  |
| Cl29 | 0.815 0.490 0.589 | 1 |  |
| Cl30 | 0.973 0.122 0.827 | 1 |  |
| Cl31 | 0.162 0.287 0.464 | 1 |  |
| Cl32 | 0.882 0.189 0.519 | 1 |  |
| Cl33 | 0.968 0.883 0.402 | 1 |  |
| Cl34 | 0.091 0.603 0.561 | 1 |  |
| Cl35 | 0.243 0.731 0.280 | 1 |  |
| Cl36 | 0.997 0.659 0.319 | 1 |  |
| void 1 | 0.346 0.908 0.416 | 1 | 2.71 |
| void 2 | 0.199 0.856 0.448 | 1 | 2.71 |
| void 3 | 0.242 0.893 0.480 | 1 | 2.68 |
| void 4 | 0.786 0.703 0.248 | 1 | 2.65 |
| void 5 | 0.511 0.338 0.233 | 1 | 2.63 |
| void 6 | 0.438 0.376 0.898 | 1 | 2.59 |
| void 7 | 0.308 0.864 0.365 | 1 | 2.58 |
| void 8 | 0.121 0.061 0.528 | 1 | 2.57 |
| void 9 | 0.909 0.181 0.033 | 1 | 2.55 |
| void 10 | 0.550 0.831 0.663 | 1 | 2.55 |
| void 11 | 0.264 0.738 0.716 | 1 | 2.54 |
| void 12 | 0.357 0.701 0.059 | 1 | 2.53 |
| void 13 | 0.354 0.911 0.118 | 1 | 2.52 |
| void 14 | 0.741 0.009 0.371 | 1 | 2.52 |
| void 15 | 0.617 0.828 0.989 | 1 | 2.51 |
| void 16 | 0.997 0.628 0.782 | 1 | 2.51 |
| void 17 | 0.822 0.964 0.588 | 1 | 2.48 |
| void 18 | 0.018 0.873 0.150 | 1 | 2.47 |
| void 19 | 0.397 0.206 0.461 | 1 | 2.47 |
| void 20 | 0.847 0.710 0.522 | 1 | 2.47 |
| void 21 | 0.475 0.649 0.283 | 1 | 2.45 |
| void 22 | 0.608 0.077 0.037 | 1 | 2.44 |
| void 23 | 0.380 0.312 0.324 | 1 | 2.43 |
| void 24 | 0.588 0.613 0.584 | 1 | 2.43 |
| void 25 | 0.438 0.786 0.111 | 1 | 2.42 |
| void 26 | 0.432 0.857 0.427 | 1 | 2.4 |
| void 27 | 0.881 0.936 0.934 | 1 | 2.4 |
| void 28 | 0.804 0.076 0.444 | 1 | 2.39 |
| void 29 | 0.918 0.036 0.204 | 1 | 2.39 |
| void 30 | 0.951 0.112 0.338 | 1 | 2.38 |
| void 31 | 0.297 0.445 0.676 | 1 | 2.38 |
| void 32 | 0.549 0.232 0.362 | 1 | 2.38 |
| void 33 | 0.472 0.148 0.791 | 1 | 2.38 |
| void 34 | 0.985 0.096 0.257 | 1 | 2.37 |
| void 35 | 0.945 0.768 0.118 | 1 | 2.36 |
| void 36 | 0.763 0.545 0.163 | 1 | 2.35 |
| void 37 | 0.382 0.536 0.234 | 1 | 2.35 |
| void 38 | 0.665 0.676 0.645 | 1 | 2.34 |
| void 39 | 0.462 0.764 0.596 | 1 | 2.34 |
| void 40 | 0.002 0.659 0.119 | 1 | 2.34 |
| void 41 | 0.568 0.229 0.864 | 1 | 2.34 |
| void 42 | 0.291 0.244 0.269 | 1 | 2.34 |
| void 43 | 0.335 0.228 0.180 | 1 | 2.34 |
| void 44 | 0.748 0.892 0.524 | 1 | 2.34 |
| void 45 | 0.004 0.964 0.024 | 1 | 2.34 |
| void 46 | 0.062 0.608 0.029 | 1 | 2.33 |
| void 47 | 0.284 0.087 0.425 | 1 | 2.33 |
| void 48 | 0.037 0.002 0.471 | 1 | 2.33 |
| void 49 | 0.133 0.430 0.763 | 1 | 2.32 |
| void 50 | 0.339 0.324 0.830 | 1 | 2.32 |
| void 51 | 0.293 0.511 0.298 | 1 | 2.31 |
| void 52 | 0.933 0.389 0.430 | 1 | 2.31 |
| void 53 | 0.193 0.035 0.861 | 1 | 2.31 |
| void 54 | 0.791 0.625 0.386 | 1 | 2.3 |
| void 55 | 0.563 0.376 0.247 | 1 | 2.3 |
| void 56 | 0.530 0.947 0.999 | 1 | 2.3 |
| void 57 | 0.444 0.249 0.105 | 1 | 2.3 |
| void 58 | 0.678 0.656 0.174 | 1 | 2.3 |
| void 59 | 0.066 0.215 0.898 | 1 | 2.29 |
| void 60 | 0.263 0.837 0.063 | 1 | 2.29 |
| void 61 | 0.835 0.507 0.078 | 1 | 2.29 |
| void 62 | 0.855 0.537 0.371 | 1 | 2.29 |
| void 63 | 0.179 0.669 0.661 | 1 | 2.28 |
| void 64 | 0.967 0.229 0.082 | 1 | 2.28 |
| void 65 | 0.777 0.608 0.936 | 1 | 2.28 |
| void 66 | 0.627 0.270 0.430 | 1 | 2.27 |
| void 67 | 0.061 0.720 0.877 | 1 | 2.27 |
| void 68 | 0.196 0.644 0.168 | 1 | 2.27 |
| void 69 | 0.983 0.207 0.232 | 1 | 2.26 |
| void 70 | 0.767 0.098 0.943 | 1 | 2.26 |
| void 71 | 0.617 0.420 0.278 | 1 | 2.25 |
| void 72 | 0.165 0.143 0.674 | 1 | 2.25 |
| void 73 | 0.513 0.490 0.997 | 1 | 2.25 |
| void 74 | 0.528 0.404 0.835 | 1 | 2.25 |
| void 75 | 0.903 0.055 0.717 | 1 | 2.25 |
| void 76 | 0.191 0.315 0.182 | 1 | 2.24 |
| void 77 | 0.961 0.926 0.978 | 1 | 2.24 |
| void 78 | 0.695 0.589 0.741 | 1 | 2.24 |
| void 79 | 0.287 0.355 0.012 | 1 | 2.23 |
| void 80 | 0.099 0.811 0.163 | 1 | 2.23 |
| void 81 | 0.315 0.396 0.330 | 1 | 2.23 |
| void 82 | 0.044 0.271 0.361 | 1 | 2.23 |
| void 83 | 0.797 0.191 0.729 | 1 | 2.23 |
| void 84 | 0.593 0.263 0.191 | 1 | 2.22 |
| void 85 | 0.749 0.527 0.845 | 1 | 2.22 |
| void 86 | 0.342 0.816 0.820 | 1 | 2.22 |
| void 87 | 0.708 0.905 0.036 | 1 | 2.22 |
| void 88 | 0.374 0.227 0.542 | 1 | 2.21 |
| void 89 | 0.025 0.480 0.486 | 1 | 2.21 |
| void 90 | 0.621 0.942 0.750 | 1 | 2.21 |
| void 91 | 0.732 0.370 0.549 | 1 | 2.21 |
| void 92 | 0.013 0.671 0.836 | 1 | 2.21 |
| void 93 | 0.258 0.301 0.889 | 1 | 2.2 |
| void 94 | 0.859 0.248 0.951 | 1 | 2.2 |
| void 95 | 0.699 0.067 0.290 | 1 | 2.2 |
| void 96 | 0.466 0.832 0.732 | 1 | 2.19 |
| void 97 | 0.393 0.038 0.210 | 1 | 2.19 |
| void 98 | 0.678 0.159 0.169 | 1 | 2.19 |
| void 99 | 0.848 0.847 0.319 | 1 | 2.18 |
| void 100 | 0.049 0.282 0.801 | 1 | 2.18 |
| void 101 | 0.148 0.938 0.266 | 1 | 2.18 |
| void 102 | 0.206 0.536 0.371 | 1 | 2.18 |
| void 103 | 0.504 0.982 0.490 | 1 | 2.18 |
| void 104 | 0.604 0.504 0.676 | 1 | 2.18 |
| void 105 | 0.461 0.429 0.945 | 1 | 2.17 |
| void 106 | 0.397 0.532 0.729 | 1 | 2.17 |
| void 107 | 0.286 0.778 0.782 | 1 | 2.17 |
| void 108 | 0.365 0.729 0.959 | 1 | 2.16 |
| void 109 | 0.453 0.254 0.610 | 1 | 2.16 |
| void 110 | 0.885 0.628 0.862 | 1 | 2.16 |
| void 111 | 0.655 0.237 0.787 | 1 | 2.16 |
| void 112 | 0.762 0.162 0.866 | 1 | 2.16 |
| void 113 | 0.574 0.885 0.709 | 1 | 2.16 |
| void 114 | 0.620 0.525 0.575 | 1 | 2.16 |
| void 115 | 0.989 0.575 0.910 | 1 | 2.16 |
| void 116 | 0.173 0.731 0.809 | 1 | 2.15 |
| void 117 | 0.714 0.963 0.681 | 1 | 2.15 |
| void 118 | 0.953 0.777 0.603 | 1 | 2.15 |
| void 119 | 0.425 0.598 0.023 | 1 | 2.14 |
| void 120 | 0.133 0.108 0.616 | 1 | 2.14 |
| void 121 | 0.558 0.713 0.396 | 1 | 2.14 |
| void 122 | 0.876 0.386 0.125 | 1 | 2.13 |
| void 123 | 0.982 0.078 0.665 | 1 | 2.13 |
| void 124 | 0.525 0.058 0.121 | 1 | 2.13 |
| void 125 | 0.521 0.430 0.081 | 1 | 2.12 |
| void 126 | 0.096 0.982 0.945 | 1 | 2.11 |
| void 127 | 0.626 0.496 0.896 | 1 | 2.11 |
| void 128 | 0.306 0.086 0.918 | 1 | 2.11 |
| void 129 | 0.548 0.051 0.760 | 1 | 2.1 |
| void 130 | 0.405 0.622 0.357 | 1 | 2.1 |
| void 131 | 0.471 0.193 0.687 | 1 | 2.1 |
| void 132 | 0.283 0.895 0.832 | 1 | 2.1 |
| void 133 | 0.128 0.534 0.093 | 1 | 2.09 |
| void 134 | 0.700 0.439 0.216 | 1 | 2.09 |
| void 135 | 0.635 0.858 0.860 | 1 | 2.09 |
| void 136 | 0.287 0.595 0.451 | 1 | 2.09 |
| void 137 | 0.840 0.014 0.659 | 1 | 2.08 |
| void 138 | 0.251 0.160 0.611 | 1 | 2.08 |
| void 139 | 0.783 0.312 0.629 | 1 | 2.05 |
| void 140 | 0.146 0.600 0.113 | 1 | 2.04 |
| void 141 | 0.293 0.511 0.566 | 1 | 2.03 |
| void 142 | 0.933 0.307 0.173 | 1 | 2.03 |
| void 143 | 0.252 0.553 0.419 | 1 | 2.02 |
| void 144 | 0.984 0.421 0.465 | 1 | 2.02 |
| void 145 | 0.990 0.816 0.876 | 1 | 2.02 |
| void 146 | 0.732 0.707 0.922 | 1 | 2.0 |
| void 147 | 0.104 0.896 0.231 | 1 | 2.0 |
| void 148 | 0.644 0.333 0.480 | 1 | 1.99 |
| void 149 | 0.916 0.305 0.831 | 1 | 1.98 |

Every vacancy, interstitial and antisite was first relaxed, shaken and neutral, in the potential PET-MAD, with the far atoms held, and the lowest site of each kind went on to DFT. Cations and anions were put on one another's sites only where their electronegativities are close. Such a potential knows no charge states, so a charged defect may prefer another site. The table gives the energy that it returned for each, in eV, with a star where the relaxation hadn't ended. The perfect supercell's was −424.014.

| Defect | Sites | Chosen |
|---|---|---|
| Al vacancy | Al1 −414.708; Al2 −414.237*; Al3 −415.795* | Al3 |
| Al interstitial | void 1 −426.453; void 2 −426.457; void 3 −426.450; void 4 −429.097*; void 5 −429.837*; void 6 −427.474*; void 7 −426.482; void 8 −427.604*; void 9 −430.409*; void 10 −428.609*; void 11 −426.527*; void 12 −426.259; void 13 −429.059; void 14 −428.877*; void 15 −428.862*; void 16 −426.435*; void 17 −426.685*; void 18 −428.844*; void 19 −428.534*; void 20 −429.417*; void 21 −429.119; void 22 −430.243*; void 23 −428.548*; void 24 −429.108*; void 25 −428.925*; void 26 −429.932; void 27 −428.926*; void 28 −427.431*; void 29 −426.481*; void 30 −428.110; void 31 −427.010*; void 32 −429.296*; void 33 −427.909*; void 34 −426.753; void 35 −429.069*; void 36 −428.204; void 37 −427.858*; void 38 −429.100*; void 39 −429.801*; void 40 −426.081*; void 41 −427.334; void 42 −429.704*; void 43 −429.744*; void 44 −428.935*; void 45 −428.785*; void 46 −426.147*; void 47 −429.613*; void 48 −427.915; void 49 −427.999*; void 50 −428.050; void 51 −426.911; void 52 −428.065; void 53 −428.583*; void 54 −429.783*; void 55 −430.113*; void 56 −430.075*; void 57 −429.634*; void 58 −429.747; void 59 −428.391*; void 60 −428.785*; void 61 −428.195; void 62 −427.669; void 63 −427.946; void 64 −426.527; void 65 −428.147*; void 66 −427.768; void 67 −426.296; void 68 −426.846; void 69 −426.762; void 70 −430.202*; void 71 −428.619*; void 72 −427.987*; void 73 −428.391*; void 74 −427.636*; void 75 −426.860*; void 76 −428.604*; void 77 −429.138*; void 78 −428.089*; void 79 −428.076; void 80 −428.784; void 81 −428.988; void 82 −427.874*; void 83 −427.616*; void 84 −429.745*; void 85 −427.709*; void 86 −426.233; void 87 −429.438*; void 88 −429.173*; void 89 −428.021*; void 90 −426.058; void 91 −428.175*; void 92 −425.996*; void 93 −428.621; void 94 −430.178; void 95 −429.430*; void 96 −428.537*; void 97 −430.321*; void 98 −430.271*; void 99 −429.844*; void 100 −428.262*; void 101 −428.343; void 102 −426.862; void 103 −429.587; void 104 −429.057*; void 105 −427.433*; void 106 −428.205*; void 107 −426.008*; void 108 −426.217; void 109 −427.707*; void 110 −427.564*; void 111 −427.176*; void 112 −427.612*; void 113 −428.487*; void 114 −429.132*; void 115 −426.491*; void 116 −426.511; void 117 −426.492; void 118 −426.299*; void 119 −426.597*; void 120 −427.276*; void 121 −429.997*; void 122 −428.311*; void 123 −426.691*; void 124 −430.103*; void 125 −428.135; void 126 −428.361; void 127 −428.462*; void 128 −428.453; void 129 −426.312*; void 130 −428.890; void 131 −426.362; void 132 −426.594*; void 133 −426.136*; void 134 −428.278*; void 135 −428.899*; void 136 −428.584; void 137 −426.417*; void 138 −426.820*; void 139 −428.281; void 140 −426.543*; void 141 −426.883*; void 142 −426.765; void 143 −426.798*; void 144 −428.384; void 145 −428.397*; void 146 −427.929*; void 147 −427.900; void 148 −427.793*; void 149 −428.226 | void 9 |
| Al-on-Co antisite | Co1 −424.141*; Co2 −423.767 | Co1 |
| Al-on-Cu antisite | Cu1 −424.579; Cu2 −423.919; Cu3 −424.863; Cu4 −425.372; Cu5 −424.580; Cu6 −425.150*; Cu7 −425.067*; Cu8 −424.783; Cu9 −425.134* | Cu4 |
| Al-on-B antisite | B1 −423.941; B2 −423.908 | B1 |
| Al-on-P antisite | P1 −425.025; P2 −426.099 | P2 |
| Co vacancy | Co1 −415.815; Co2 −416.510* | Co2 |
| Co interstitial | void 1 −430.281*; void 2 −428.925*; void 3 −427.626; void 4 −430.483*; void 5 −430.750; void 6 −429.015; void 7 −429.638; void 8 −429.143; void 9 −430.644*; void 10 −429.579*; void 11 −428.535; void 12 −429.142; void 13 −429.944*; void 14 −430.520*; void 15 −429.809*; void 16 −429.206; void 17 −428.714; void 18 −429.880; void 19 −429.827; void 20 −430.408*; void 21 −430.248; void 22 −430.653*; void 23 −430.066*; void 24 −430.180; void 25 −429.973; void 26 −430.475*; void 27 −429.858*; void 28 −429.668*; void 29 −430.260*; void 30 −429.507; void 31 −428.947; void 32 −430.414; void 33 −428.538; void 34 −429.693*; void 35 −429.805; void 36 −430.111; void 37 −429.195; void 38 −430.386*; void 39 −429.438; void 40 −429.006; void 41 −428.971; void 42 −429.778*; void 43 −430.017*; void 44 −429.740; void 45 −430.285*; void 46 −428.984; void 47 −429.408; void 48 −429.097; void 49 −429.494*; void 50 −428.489; void 51 −429.190; void 52 −430.279; void 53 −429.279*; void 54 −429.787; void 55 −429.680; void 56 −429.707*; void 57 −429.575*; void 58 −430.560*; void 59 −429.315; void 60 −429.003; void 61 −430.005; void 62 −429.496; void 63 −428.974; void 64 −429.770*; void 65 −429.799*; void 66 −429.597; void 67 −428.683; void 68 −429.190; void 69 −430.150*; void 70 −430.034*; void 71 −430.119*; void 72 −429.203*; void 73 −429.790*; void 74 −429.159*; void 75 −429.277; void 76 −430.029*; void 77 −429.850*; void 78 −429.587; void 79 −429.586; void 80 −428.754; void 81 −429.128*; void 82 −429.342; void 83 −429.326; void 84 −430.295; void 85 −429.671*; void 86 −428.499; void 87 −430.508; void 88 −429.776; void 89 −429.571*; void 90 −428.390; void 91 −430.272; void 92 −428.765; void 93 −429.835*; void 94 −429.934; void 95 −430.900*; void 96 −428.900*; void 97 −430.341*; void 98 −430.982*; void 99 −430.511*; void 100 −429.360; void 101 −428.511*; void 102 −429.721*; void 103 −430.459*; void 104 −429.174*; void 105 −428.857; void 106 −428.393; void 107 −428.479; void 108 −428.783*; void 109 −429.091*; void 110 −429.869*; void 111 −429.367*; void 112 −429.090; void 113 −428.321; void 114 −430.214*; void 115 −429.604*; void 116 −428.652; void 117 −428.306; void 118 −428.457*; void 119 −429.760; void 120 −429.084; void 121 −430.644*; void 122 −429.885; void 123 −429.209; void 124 −430.532*; void 125 −429.988*; void 126 −429.138*; void 127 −429.506; void 128 −429.852; void 129 −428.438; void 130 −430.115; void 131 −428.713*; void 132 −428.480; void 133 −428.975; void 134 −430.028*; void 135 −429.610*; void 136 −428.724*; void 137 −429.233; void 138 −429.179*; void 139 −430.266*; void 140 −429.077; void 141 −428.919*; void 142 −430.236*; void 143 −429.768; void 144 −429.379; void 145 −428.678*; void 146 −429.489; void 147 −428.501; void 148 −429.472*; void 149 −429.342 | void 98 |
| Co-on-Al antisite | Al1 −423.234; Al2 −423.190; Al3 −423.023 | Al1 |
| Co-on-Cu antisite | Cu1 −425.654; Cu2 −426.132; Cu3 −426.447; Cu4 −425.985; Cu5 −426.372; Cu6 −425.962; Cu7 −426.298; Cu8 −425.919; Cu9 −426.190* | Cu3 |
| Co-on-B antisite | B1 −423.209; B2 −422.692 | B1 |
| Co-on-P antisite | P1 −424.196; P2 −424.605 | P2 |
| Cu vacancy | Cu1 −419.916; Cu2 −419.534; Cu3 −419.990*; Cu4 −419.808; Cu5 −419.684; Cu6 −419.767; Cu7 −420.092; Cu8 −419.808; Cu9 −420.028 | Cu7 |
| Cu interstitial | void 1 −426.978; void 2 −426.976; void 3 −426.975; void 4 −426.444*; void 5 −427.083; void 6 −427.409*; void 7 −426.994; void 8 −427.470*; void 9 −427.594*; void 10 −427.227*; void 11 −426.981; void 12 −427.260; void 13 −427.323; void 14 −426.942*; void 15 −427.637; void 16 −427.486*; void 17 −426.894; void 18 −427.254*; void 19 −426.933*; void 20 −426.924*; void 21 −427.351*; void 22 −427.411; void 23 −427.572*; void 24 −427.396*; void 25 −427.318*; void 26 −427.466; void 27 −426.979; void 28 −427.402*; void 29 −427.181; void 30 −427.134; void 31 −427.431*; void 32 −427.589*; void 33 −427.069; void 34 −427.177; void 35 −427.154*; void 36 −427.294; void 37 −427.459; void 38 −427.478*; void 39 −427.435*; void 40 −427.180; void 41 −427.405*; void 42 −426.966*; void 43 −427.304*; void 44 −426.905; void 45 −427.648*; void 46 −427.173; void 47 −426.800; void 48 −427.194; void 49 −427.140*; void 50 −427.071; void 51 −427.463; void 52 −427.858*; void 53 −427.630*; void 54 −426.861*; void 55 −427.094; void 56 −427.476*; void 57 −427.038; void 58 −427.347; void 59 −427.575; void 60 −427.327; void 61 −427.256; void 62 −427.775*; void 63 −427.445; void 64 −427.107; void 65 −427.383; void 66 −427.439; void 67 −427.138; void 68 −427.403*; void 69 −427.029; void 70 −427.418; void 71 −427.152*; void 72 −427.655*; void 73 −427.345*; void 74 −427.415; void 75 −427.602; void 76 −427.089*; void 77 −428.033*; void 78 −427.533; void 79 −426.695; void 80 −427.317; void 81 −427.467; void 82 −427.201; void 83 −427.552*; void 84 −427.488*; void 85 −427.668*; void 86 −427.019*; void 87 −427.501; void 88 −427.168*; void 89 −427.399*; void 90 −426.742; void 91 −427.828; void 92 −427.016; void 93 −427.069; void 94 −427.489; void 95 −427.568*; void 96 −426.916*; void 97 −427.427; void 98 −427.868*; void 99 −427.631*; void 100 −427.610; void 101 −426.930; void 102 −427.462; void 103 −427.425*; void 104 −427.422; void 105 −427.340*; void 106 −426.870; void 107 −427.022*; void 108 −427.257; void 109 −426.993; void 110 −427.454*; void 111 −427.410; void 112 −427.423; void 113 −426.709; void 114 −427.401; void 115 −427.309*; void 116 −427.163; void 117 −426.722; void 118 −427.235*; void 119 −427.288*; void 120 −427.400*; void 121 −427.500; void 122 −427.254; void 123 −427.593; void 124 −427.314*; void 125 −427.185*; void 126 −427.543*; void 127 −427.484*; void 128 −427.265; void 129 −426.733; void 130 −427.447; void 131 −426.853*; void 132 −426.995; void 133 −427.177; void 134 −427.442*; void 135 −426.701*; void 136 −427.352; void 137 −427.535*; void 138 −427.665*; void 139 −427.723*; void 140 −427.307*; void 141 −427.449*; void 142 −427.157; void 143 −427.344; void 144 −427.577*; void 145 −427.134; void 146 −427.236; void 147 −426.802; void 148 −427.452*; void 149 −427.617* | void 77 |
| Cu-on-Al antisite | Al1 −420.478; Al2 −420.296; Al3 −420.684 | Al3 |
| Cu-on-Co antisite | Co1 −421.463; Co2 −421.517 | Co2 |
| Cu-on-B antisite | B1 −420.180; B2 −419.531 | B1 |
| Cu-on-P antisite | P1 −421.230*; P2 −419.676 | P1 |
| B vacancy | B1 −413.854; B2 −412.600 | B1 |
| B interstitial | void 1 −430.214*; void 2 −426.374*; void 3 −426.375; void 4 −426.117; void 5 −430.036*; void 6 −427.790*; void 7 −426.182; void 8 −428.444; void 9 −427.211*; void 10 −427.439*; void 11 −426.868*; void 12 −427.404*; void 13 −426.543*; void 14 −426.418; void 15 −429.418*; void 16 −427.175*; void 17 −427.279*; void 18 −426.088; void 19 −426.498*; void 20 −427.639*; void 21 −426.362*; void 22 −430.618*; void 23 −430.042*; void 24 −430.485*; void 25 −426.548*; void 26 −430.836; void 27 −429.890*; void 28 −430.010*; void 29 −426.789*; void 30 −427.617*; void 31 −428.929*; void 32 −426.682*; void 33 −428.016*; void 34 −428.692*; void 35 −426.143*; void 36 −430.677*; void 37 −427.526; void 38 −429.769*; void 39 −425.908; void 40 −427.411*; void 41 −427.921; void 42 −430.070*; void 43 −429.324*; void 44 −426.385*; void 45 −430.227*; void 46 −427.693; void 47 −428.232*; void 48 −426.314; void 49 −427.670*; void 50 −425.704; void 51 −427.618; void 52 −429.948*; void 53 −428.452*; void 54 −429.250*; void 55 −430.077*; void 56 −426.251*; void 57 −426.305*; void 58 −430.116*; void 59 −429.223*; void 60 −426.308; void 61 −428.878; void 62 −429.457*; void 63 −426.272; void 64 −429.455*; void 65 −430.197*; void 66 −429.352*; void 67 −426.789; void 68 −427.569*; void 69 −430.183*; void 70 −429.075*; void 71 −430.351*; void 72 −428.973*; void 73 −429.933; void 74 −427.849*; void 75 −428.568*; void 76 −427.169*; void 77 −429.825*; void 78 −429.825*; void 79 −427.022*; void 80 −426.387*; void 81 −428.713*; void 82 −429.405*; void 83 −429.442; void 84 −427.134*; void 85 −429.862*; void 86 −427.970*; void 87 −426.265*; void 88 −427.376; void 89 −429.131*; void 90 −427.444*; void 91 −429.155; void 92 −427.927*; void 93 −427.117*; void 94 −429.678*; void 95 −430.044*; void 96 −427.378*; void 97 −430.510*; void 98 −425.716*; void 99 −428.560*; void 100 −429.262*; void 101 −426.095; void 102 −427.697*; void 103 −429.882; void 104 −426.735*; void 105 −427.626*; void 106 −425.751; void 107 −426.569; void 108 −427.280*; void 109 −427.851*; void 110 −430.407*; void 111 −427.813*; void 112 −429.142; void 113 −427.446*; void 114 −426.427*; void 115 −429.267*; void 116 −426.525; void 117 −427.848*; void 118 −427.973*; void 119 −429.979*; void 120 −428.773*; void 121 −430.320*; void 122 −430.356*; void 123 −429.037*; void 124 −430.583; void 125 −429.902; void 126 −428.341; void 127 −429.929; void 128 −427.677*; void 129 −426.253; void 130 −429.490*; void 131 −427.007*; void 132 −426.590; void 133 −427.725*; void 134 −430.244; void 135 −427.590*; void 136 −428.545*; void 137 −427.596*; void 138 −427.503*; void 139 −429.685*; void 140 −427.624*; void 141 −428.822*; void 142 −430.186*; void 143 −427.744; void 144 −429.925*; void 145 −428.104*; void 146 −429.818*; void 147 −428.008*; void 148 −429.214; void 149 −428.952* | void 26 |
| B-on-Al antisite | Al1 −423.858; Al2 −423.806; Al3 −423.849 | Al1 |
| B-on-Co antisite | Co1 −419.594*; Co2 −423.956 | Co2 |
| B-on-Cu antisite | Cu1 −423.058*; Cu2 −424.393; Cu3 −425.830*; Cu4 −425.152*; Cu5 −425.555*; Cu6 −425.438; Cu7 −425.699*; Cu8 −425.261; Cu9 −425.236* | Cu3 |
| B-on-P antisite | P1 −426.094; P2 −425.939 | P1 |
| P vacancy | P1 −415.042; P2 −410.860* | P1 |
| P interstitial | void 1 −428.308*; void 2 −425.683*; void 3 −425.667*; void 4 −429.105*; void 5 −428.116*; void 6 −426.998; void 7 −425.705*; void 8 −427.531*; void 9 −428.733*; void 10 −427.665*; void 11 −425.776*; void 12 −426.604*; void 13 −427.074; void 14 −428.558*; void 15 −426.995*; void 16 −429.004*; void 17 −428.435*; void 18 −427.260*; void 19 −427.695; void 20 −429.296*; void 21 −427.285*; void 22 −429.034; void 23 −429.075; void 24 −428.490*; void 25 −428.058*; void 26 −428.603; void 27 −428.370*; void 28 −428.677; void 29 −426.154*; void 30 −428.545*; void 31 −427.007; void 32 −428.583*; void 33 −426.307*; void 34 −428.007; void 35 −426.653*; void 36 −428.959; void 37 −426.434*; void 38 −429.371; void 39 −428.275*; void 40 −426.799*; void 41 −427.141*; void 42 −427.745; void 43 −427.660; void 44 −426.228*; void 45 −428.484*; void 46 −426.773; void 47 −427.744*; void 48 −425.786; void 49 −427.260*; void 50 −426.852; void 51 −426.781*; void 52 −429.773*; void 53 −426.601; void 54 −428.645*; void 55 −428.093; void 56 −428.882; void 57 −427.491*; void 58 −428.624; void 59 −428.270*; void 60 −426.117; void 61 −428.548; void 62 −429.286*; void 63 −426.046*; void 64 −428.745*; void 65 −429.053*; void 66 −430.115*; void 67 −426.984; void 68 −427.281; void 69 −428.297; void 70 −428.532*; void 71 −429.807; void 72 −427.289*; void 73 −428.671*; void 74 −427.043*; void 75 −427.999; void 76 −426.620*; void 77 −428.394*; void 78 −429.164; void 79 −426.966*; void 80 −425.907*; void 81 −427.581; void 82 −428.616; void 83 −428.732; void 84 −428.115; void 85 −429.092; void 86 −427.223; void 87 −427.837*; void 88 −427.735; void 89 −428.444*; void 90 −427.116; void 91 −429.470*; void 92 −428.270*; void 93 −427.931; void 94 −428.551*; void 95 −428.699*; void 96 −426.656*; void 97 −428.601*; void 98 −428.739; void 99 −428.684; void 100 −427.763*; void 101 −425.744; void 102 −426.455*; void 103 −428.421; void 104 −428.389*; void 105 −427.099; void 106 −426.361*; void 107 −427.218*; void 108 −426.482*; void 109 −426.912; void 110 −429.329*; void 111 −427.418; void 112 −427.144; void 113 −426.557; void 114 −428.536*; void 115 −428.800*; void 116 −426.933*; void 117 −427.200; void 118 −426.262*; void 119 −428.734*; void 120 −428.194*; void 121 −428.419; void 122 −429.648; void 123 −428.350*; void 124 −428.592; void 125 −428.698*; void 126 −428.605*; void 127 −428.648*; void 128 −427.891; void 129 −427.118*; void 130 −427.198*; void 131 −426.893*; void 132 −427.235; void 133 −427.150; void 134 −429.797; void 135 −426.922*; void 136 −427.049*; void 137 −429.348*; void 138 −427.545; void 139 −429.453*; void 140 −427.368; void 141 −427.341*; void 142 −428.363; void 143 −426.474*; void 144 −429.238*; void 145 −427.166; void 146 −428.008*; void 147 −425.766; void 148 −427.940*; void 149 −427.587* | void 66 |
| P-on-Al antisite | Al1 −421.124; Al2 −420.712*; Al3 −421.170 | Al3 |
| P-on-Co antisite | Co1 −421.183; Co2 −421.052* | Co1 |
| P-on-Cu antisite | Cu1 −423.208*; Cu2 −422.759; Cu3 −424.806*; Cu4 −423.447*; Cu5 −424.807; Cu6 −424.424; Cu7 −424.120; Cu8 −424.387; Cu9 −422.320 | Cu5 |
| P-on-B antisite | B1 −420.849; B2 −421.267* | B2 |
| Cl vacancy | Cl1 −419.577; Cl2 −420.053; Cl3 −420.100; Cl4 −420.147; Cl5 −418.767; Cl6 −418.845; Cl7 −418.949; Cl8 −419.111; Cl9 −418.779; Cl10 −418.991; Cl11 −419.108; Cl12 −418.804; Cl13 −420.480; Cl14 −419.651*; Cl15 −419.877; Cl16 −419.784; Cl17 −421.553; Cl18 −421.633; Cl19 −421.536; Cl20 −421.543; Cl21 −419.793*; Cl22 −419.721*; Cl23 −419.656; Cl24 −419.869; Cl25 −418.757; Cl26 −418.984; Cl27 −419.092; Cl28 −418.983; Cl29 −419.621; Cl30 −419.854; Cl31 −419.569; Cl32 −419.737; Cl33 −419.714; Cl34 −420.013*; Cl35 −419.880; Cl36 −420.178* | Cl18 |
| Cl interstitial | void 1 −425.657; void 2 −424.833; void 3 −424.875; void 4 −425.872*; void 5 −424.980*; void 6 −426.011; void 7 −424.864; void 8 −425.841*; void 9 −425.400*; void 10 −425.655*; void 11 −425.603*; void 12 −425.662*; void 13 −425.079; void 14 −425.955; void 15 −425.603; void 16 −426.150*; void 17 −425.890*; void 18 −425.187*; void 19 −425.429*; void 20 −426.513; void 21 −425.389*; void 22 −425.787*; void 23 −425.428; void 24 −425.695*; void 25 −425.591*; void 26 −425.799*; void 27 −426.451*; void 28 −426.440*; void 29 −425.900*; void 30 −426.514; void 31 −425.826*; void 32 −424.488*; void 33 −425.435*; void 34 −426.327; void 35 −426.364*; void 36 −426.904; void 37 −425.841*; void 38 −426.789*; void 39 −425.396*; void 40 −425.491*; void 41 −425.978; void 42 −425.438*; void 43 −425.207; void 44 −425.227*; void 45 −425.562; void 46 −425.649; void 47 −424.873; void 48 −425.428*; void 49 −426.104*; void 50 −425.933*; void 51 −425.461; void 52 −426.773*; void 53 −425.764*; void 54 −425.786*; void 55 −427.585; void 56 −425.529; void 57 −425.839*; void 58 −426.367*; void 59 −425.729*; void 60 −425.434; void 61 −426.390*; void 62 −426.630*; void 63 −425.425*; void 64 −425.637*; void 65 −426.509*; void 66 −426.078*; void 67 −425.294; void 68 −425.759*; void 69 −426.423; void 70 −425.902; void 71 −427.598; void 72 −425.358*; void 73 −426.279*; void 74 −425.751; void 75 −425.763*; void 76 −425.265; void 77 −426.135*; void 78 −426.905; void 79 −425.829; void 80 −425.845*; void 81 −425.720; void 82 −426.382*; void 83 −425.977; void 84 −426.136; void 85 −426.692*; void 86 −425.727*; void 87 −426.461; void 88 −425.469; void 89 −426.441*; void 90 −425.893; void 91 −426.461; void 92 −425.727*; void 93 −425.350*; void 94 −426.634*; void 95 −425.883; void 96 −425.442; void 97 −425.671*; void 98 −425.896*; void 99 −426.003; void 100 −425.571*; void 101 −424.778*; void 102 −425.609*; void 103 −425.472*; void 104 −426.135*; void 105 −425.898*; void 106 −425.952*; void 107 −425.695; void 108 −425.478; void 109 −425.212; void 110 −426.178; void 111 −425.904; void 112 −425.904*; void 113 −425.642; void 114 −426.522*; void 115 −426.366*; void 116 −425.455*; void 117 −425.895; void 118 −426.158*; void 119 −425.794*; void 120 −425.502*; void 121 −425.672*; void 122 −426.602; void 123 −425.894*; void 124 −425.667; void 125 −426.119; void 126 −425.522*; void 127 −426.036*; void 128 −424.472*; void 129 −425.427*; void 130 −424.757*; void 131 −425.204; void 132 −425.611*; void 133 −425.650; void 134 −426.511*; void 135 −425.456; void 136 −425.219*; void 137 −425.104*; void 138 −426.171*; void 139 −426.414*; void 140 −425.561; void 141 −425.160*; void 142 −427.629; void 143 −425.357*; void 144 −426.697*; void 145 −426.431*; void 146 −426.359*; void 147 −424.973*; void 148 −425.788; void 149 −425.582* | void 142 |

Together these 1020 relaxations took 39 min of wall time on 60 CPU cores.

As a check on that choice, the same relaxations were made in PET-OMat. The two potentials move the perfect crystal's atoms from DFT's places by 0.22 and 0.02 Å (root mean square). Where the second prefers another site, that one went to DFT too, and the lower energy counts.

| Defect | Sites |
|---|---|
| Al vacancy | Al1 −375.919; Al2 −375.486*; Al3 −376.300 |
| Al interstitial | void 1 −387.877*; void 2 −386.519; void 3 −386.505; void 4 −389.207*; void 5 −388.922*; void 6 −386.220; void 7 −387.797*; void 8 −387.202*; void 9 −389.605*; void 10 −387.615; void 11 −386.450*; void 12 −386.434; void 13 −389.364*; void 14 −387.411*; void 15 −388.313; void 16 −386.239; void 17 −386.142; void 18 −388.546; void 19 −388.386*; void 20 −389.072*; void 21 −388.570; void 22 −388.868; void 23 −388.384*; void 24 −388.667; void 25 −388.066; void 26 −388.933; void 27 −389.049*; void 28 −386.355*; void 29 −388.930; void 30 −388.505*; void 31 −386.307*; void 32 −388.759*; void 33 −387.588*; void 34 −388.526*; void 35 −388.963*; void 36 −387.377; void 37 −386.665; void 38 −388.126*; void 39 −388.876; void 40 −386.048*; void 41 −386.392*; void 42 −389.347*; void 43 −388.554*; void 44 −388.817; void 45 −388.625*; void 46 −386.010; void 47 −389.390*; void 48 −387.617; void 49 −387.868*; void 50 −386.270*; void 51 −386.652; void 52 −387.826*; void 53 −386.976*; void 54 −388.847*; void 55 −388.870*; void 56 −388.773*; void 57 −389.011*; void 58 −389.165*; void 59 −388.219*; void 60 −388.338*; void 61 −387.316; void 62 −386.982*; void 63 −386.523*; void 64 −388.734*; void 65 −387.317*; void 66 −387.130; void 67 −386.191; void 68 −386.609*; void 69 −386.325; void 70 −389.589*; void 71 −386.655; void 72 −387.975*; void 73 −387.382*; void 74 −386.220; void 75 −387.551; void 76 −388.101*; void 77 −388.946; void 78 −387.666*; void 79 −387.802*; void 80 −388.477; void 81 −388.140*; void 82 −388.356*; void 83 −387.500; void 84 −388.916*; void 85 −386.980*; void 86 −385.884*; void 87 −389.307*; void 88 −388.351*; void 89 −388.286; void 90 −386.454; void 91 −387.505; void 92 −386.189; void 93 −387.977; void 94 −389.572*; void 95 −388.846*; void 96 −388.166*; void 97 −389.224*; void 98 −389.698*; void 99 −389.489*; void 100 −388.161; void 101 −388.266; void 102 −386.664; void 103 −389.243*; void 104 −388.739*; void 105 −386.196; void 106 −386.068*; void 107 −386.010; void 108 −386.391*; void 109 −386.516*; void 110 −386.178; void 111 −387.425*; void 112 −389.447*; void 113 −388.264*; void 114 −388.761; void 115 −386.221; void 116 −386.515*; void 117 −386.052*; void 118 −387.717*; void 119 −386.320; void 120 −387.125*; void 121 −389.185; void 122 −387.019*; void 123 −387.524*; void 124 −389.113*; void 125 −388.935*; void 126 −388.426*; void 127 −387.310*; void 128 −387.828; void 129 −385.993; void 130 −388.650*; void 131 −386.271*; void 132 −386.642*; void 133 −386.034; void 134 −386.963; void 135 −388.238*; void 136 −388.068*; void 137 −386.283*; void 138 −386.826; void 139 −387.488*; void 140 −385.996*; void 141 −386.750*; void 142 −386.316; void 143 −386.820; void 144 −388.273*; void 145 −388.711*; void 146 −387.072*; void 147 −387.404; void 148 −387.233*; void 149 −388.156* |
| Al-on-Co antisite | Co1 −383.578; Co2 −383.296 |
| Al-on-Cu antisite | Cu1 −384.880; Cu2 −384.183; Cu3 −385.006; Cu4 −385.523; Cu5 −384.557; Cu6 −385.427*; Cu7 −385.214*; Cu8 −385.377; Cu9 −385.208* |
| Al-on-B antisite | B1 −383.745; B2 −383.785 |
| Al-on-P antisite | P1 −385.250*; P2 −385.962 |
| Co vacancy | Co1 −376.339; Co2 −376.907 |
| Co interstitial | void 1 −389.823*; void 2 −388.815*; void 3 −388.725; void 4 −390.588; void 5 −390.160; void 6 −389.005; void 7 −389.974; void 8 −389.219*; void 9 −390.533*; void 10 −389.612*; void 11 −388.850; void 12 −389.217; void 13 −389.896; void 14 −390.449*; void 15 −390.113; void 16 −389.311; void 17 −389.076; void 18 −389.970; void 19 −389.908*; void 20 −390.064*; void 21 −390.037; void 22 −390.778; void 23 −390.006*; void 24 −390.001; void 25 −389.693*; void 26 −390.394*; void 27 −390.369*; void 28 −389.280*; void 29 −390.197; void 30 −389.319; void 31 −389.258; void 32 −390.131; void 33 −388.917; void 34 −389.297; void 35 −390.182; void 36 −389.527; void 37 −389.359; void 38 −389.687*; void 39 −389.989; void 40 −389.091; void 41 −388.582; void 42 −389.939*; void 43 −389.853*; void 44 −389.910; void 45 −390.236*; void 46 −389.055; void 47 −390.050*; void 48 −389.311; void 49 −388.739; void 50 −388.903; void 51 −389.346; void 52 −389.468; void 53 −389.278; void 54 −389.800; void 55 −389.504; void 56 −389.955; void 57 −389.971*; void 58 −390.297*; void 59 −389.518*; void 60 −389.187; void 61 −389.522; void 62 −389.423; void 63 −389.236; void 64 −389.598; void 65 −389.408; void 66 −389.343; void 67 −389.129; void 68 −389.097; void 69 −389.661*; void 70 −390.651*; void 71 −389.502; void 72 −389.544*; void 73 −389.350; void 74 −388.937; void 75 −389.374; void 76 −389.774*; void 77 −390.264; void 78 −389.413*; void 79 −389.343; void 80 −389.019; void 81 −389.348; void 82 −389.349; void 83 −389.424; void 84 −390.130; void 85 −389.528*; void 86 −388.978; void 87 −390.156; void 88 −389.954*; void 89 −389.710*; void 90 −388.787; void 91 −389.612; void 92 −388.936*; void 93 −389.501; void 94 −389.594; void 95 −390.624; void 96 −389.660*; void 97 −390.406*; void 98 −390.548*; void 99 −390.547; void 100 −389.603; void 101 −388.760; void 102 −389.693*; void 103 −389.847*; void 104 −389.031; void 105 −388.997; void 106 −388.873*; void 107 −388.959; void 108 −389.159*; void 109 −388.965*; void 110 −389.473*; void 111 −389.300; void 112 −390.581*; void 113 −389.519*; void 114 −390.073; void 115 −389.295; void 116 −389.108; void 117 −388.780; void 118 −389.316*; void 119 −389.332; void 120 −389.441*; void 121 −389.902; void 122 −389.049; void 123 −389.362; void 124 −390.591; void 125 −389.331; void 126 −389.255; void 127 −389.313; void 128 −389.720; void 129 −388.787*; void 130 −389.960; void 131 −388.937*; void 132 −388.956; void 133 −389.039; void 134 −389.498; void 135 −388.990*; void 136 −389.685*; void 137 −389.318*; void 138 −389.528*; void 139 −389.606*; void 140 −389.120; void 141 −389.238; void 142 −389.015; void 143 −389.703; void 144 −389.653*; void 145 −389.129; void 146 −389.393; void 147 −388.734; void 148 −389.293*; void 149 −389.590 |
| Co-on-Al antisite | Al1 −384.384; Al2 −384.428; Al3 −384.139 |
| Co-on-Cu antisite | Cu1 −386.950; Cu2 −386.957; Cu3 −386.817; Cu4 −387.076; Cu5 −386.813; Cu6 −386.995*; Cu7 −386.831; Cu8 −387.139; Cu9 −386.971 |
| Co-on-B antisite | B1 −383.512; B2 −383.376 |
| Co-on-P antisite | P1 −384.817*; P2 −385.076 |
| Cu vacancy | Cu1 −380.869; Cu2 −380.543; Cu3 −380.740; Cu4 −380.791; Cu5 −380.627; Cu6 −380.656; Cu7 −381.007; Cu8 −380.776; Cu9 −380.923 |
| Cu interstitial | void 1 −387.119; void 2 −386.483; void 3 −386.506; void 4 −387.185*; void 5 −387.329; void 6 −387.071*; void 7 −387.051*; void 8 −386.985*; void 9 −387.212*; void 10 −387.001*; void 11 −386.478; void 12 −386.894; void 13 −387.030; void 14 −387.156*; void 15 −387.447*; void 16 −386.975*; void 17 −386.954; void 18 −387.005; void 19 −387.203*; void 20 −387.142*; void 21 −387.133; void 22 −387.707*; void 23 −386.861*; void 24 −386.963; void 25 −387.029*; void 26 −387.149; void 27 −387.403; void 28 −386.839*; void 29 −387.307; void 30 −386.835; void 31 −386.673; void 32 −387.229; void 33 −386.707*; void 34 −386.806; void 35 −387.435*; void 36 −386.993; void 37 −387.105; void 38 −386.974; void 39 −387.084; void 40 −386.810; void 41 −387.058*; void 42 −387.229*; void 43 −387.528*; void 44 −387.212; void 45 −387.312*; void 46 −386.805; void 47 −387.205*; void 48 −386.950; void 49 −386.698*; void 50 −386.716; void 51 −387.099; void 52 −387.324*; void 53 −387.042; void 54 −387.272*; void 55 −386.812; void 56 −387.309*; void 57 −387.504*; void 58 −387.402*; void 59 −387.276*; void 60 −386.945; void 61 −386.993; void 62 −387.293*; void 63 −387.006; void 64 −387.045*; void 65 −386.938; void 66 −386.889; void 67 −386.899; void 68 −387.034*; void 69 −386.828; void 70 −387.565*; void 71 −386.814; void 72 −387.275; void 73 −386.891; void 74 −387.079; void 75 −387.181; void 76 −386.932*; void 77 −387.639*; void 78 −387.045*; void 79 −386.667; void 80 −386.940; void 81 −387.093*; void 82 −386.811; void 83 −387.185; void 84 −387.271; void 85 −386.918; void 86 −386.733*; void 87 −387.342; void 88 −386.724*; void 89 −387.129*; void 90 −386.524; void 91 −387.327; void 92 −386.722*; void 93 −386.715; void 94 −387.302; void 95 −387.273; void 96 −386.747*; void 97 −387.126; void 98 −387.300*; void 99 −387.377; void 100 −387.267; void 101 −386.506; void 102 −387.103; void 103 −387.139; void 104 −387.135; void 105 −386.911; void 106 −386.510; void 107 −386.739*; void 108 −386.887; void 109 −386.639*; void 110 −386.923; void 111 −387.097; void 112 −387.118; void 113 −386.509*; void 114 −387.110*; void 115 −386.737*; void 116 −386.880; void 117 −386.592*; void 118 −386.708*; void 119 −386.852; void 120 −387.260; void 121 −387.168*; void 122 −386.948*; void 123 −387.163*; void 124 −387.115*; void 125 −386.830; void 126 −387.019; void 127 −386.888; void 128 −386.538; void 129 −386.676*; void 130 −387.094; void 131 −386.591; void 132 −386.749*; void 133 −386.788; void 134 −386.812*; void 135 −386.572*; void 136 −386.994; void 137 −386.740*; void 138 −387.274; void 139 −387.303*; void 140 −386.787; void 141 −387.003*; void 142 −386.739*; void 143 −386.994; void 144 −387.275*; void 145 −386.897; void 146 −386.934; void 147 −386.869*; void 148 −386.909*; void 149 −387.307 |
| Cu-on-Al antisite | Al1 −380.935; Al2 −380.729; Al3 −380.406 |
| Cu-on-Co antisite | Co1 −381.101; Co2 −381.241 |
| Cu-on-B antisite | B1 −379.991; B2 −379.604 |
| Cu-on-P antisite | P1 −381.047; P2 −380.173 |
| B vacancy | B1 −374.096; B2 −374.259 |
| B interstitial | void 1 −390.337*; void 2 −386.790*; void 3 −388.040*; void 4 −389.699*; void 5 −387.294*; void 6 −386.637*; void 7 −389.636*; void 8 −388.454*; void 9 −388.936*; void 10 −388.659; void 11 −387.490*; void 12 −388.933*; void 13 −389.772*; void 14 −389.957*; void 15 −389.742; void 16 −387.366*; void 17 −387.703*; void 18 −385.930*; void 19 −386.347*; void 20 −390.465*; void 21 −386.269*; void 22 −390.465*; void 23 −385.866*; void 24 −385.713*; void 25 −386.697*; void 26 −390.205; void 27 −389.954*; void 28 −389.084*; void 29 −386.415*; void 30 −388.920*; void 31 −387.755*; void 32 −389.590*; void 33 −387.441; void 34 −388.488*; void 35 −388.917*; void 36 −386.105*; void 37 −387.855*; void 38 −389.989*; void 39 −389.600*; void 40 −387.613*; void 41 −387.882*; void 42 −390.291*; void 43 −388.751*; void 44 −389.544*; void 45 −387.000*; void 46 −387.378*; void 47 −390.270*; void 48 −388.308*; void 49 −387.815*; void 50 −388.631*; void 51 −387.842; void 52 −388.963*; void 53 −388.442*; void 54 −389.588*; void 55 −389.751; void 56 −386.703; void 57 −389.693*; void 58 −386.404*; void 59 −389.276*; void 60 −387.700*; void 61 −387.873*; void 62 −388.062*; void 63 −386.242; void 64 −389.116*; void 65 −389.469; void 66 −388.856; void 67 −386.803*; void 68 −387.704*; void 69 −387.910*; void 70 −390.040*; void 71 −388.941; void 72 −389.325*; void 73 −389.435*; void 74 −386.342; void 75 −389.442*; void 76 −387.610*; void 77 −389.967*; void 78 −389.450*; void 79 −387.209*; void 80 −387.867*; void 81 −388.758*; void 82 −388.318*; void 83 −388.594*; void 84 −388.159*; void 85 −389.497*; void 86 −387.963*; void 87 −389.690*; void 88 −387.802; void 89 −389.383*; void 90 −387.824*; void 91 −389.143*; void 92 −386.881*; void 93 −388.676*; void 94 −388.852*; void 95 −389.909*; void 96 −387.818*; void 97 −388.827; void 98 −388.903*; void 99 −388.738; void 100 −389.644; void 101 −386.018; void 102 −388.134*; void 103 −390.005; void 104 −388.085*; void 105 −387.983*; void 106 −387.400*; void 107 −386.566; void 108 −387.957; void 109 −387.383*; void 110 −387.173*; void 111 −388.591; void 112 −389.452*; void 113 −387.818; void 114 −389.745*; void 115 −387.436*; void 116 −386.736*; void 117 −387.772*; void 118 −388.240*; void 119 −388.761*; void 120 −389.189*; void 121 −390.591*; void 122 −388.937*; void 123 −389.410*; void 124 −390.374; void 125 −389.375*; void 126 −388.395*; void 127 −389.346*; void 128 −389.278; void 129 −387.007*; void 130 −389.584; void 131 −387.669*; void 132 −386.792; void 133 −387.584*; void 134 −388.940; void 135 −387.795; void 136 −388.799*; void 137 −387.945*; void 138 −388.707*; void 139 −388.586; void 140 −387.566*; void 141 −388.880*; void 142 −388.791*; void 143 −387.869; void 144 −389.373*; void 145 −387.220*; void 146 −388.303*; void 147 −388.210; void 148 −389.116*; void 149 −389.546* |
| B-on-Al antisite | Al1 −384.770; Al2 −384.747; Al3 −384.826 |
| B-on-Co antisite | Co1 −379.479*; Co2 −379.679* |
| B-on-Cu antisite | Cu1 −385.209; Cu2 −384.941; Cu3 −385.565; Cu4 −386.066; Cu5 −384.837; Cu6 −386.215; Cu7 −386.719; Cu8 −386.014*; Cu9 −385.640* |
| B-on-P antisite | P1 −386.562; P2 −386.351 |
| P vacancy | P1 −375.985; P2 −373.409* |
| P interstitial | void 1 −387.792*; void 2 −386.053; void 3 −386.054; void 4 −386.272*; void 5 −388.374*; void 6 −386.793*; void 7 −386.095; void 8 −387.529*; void 9 −388.812; void 10 −387.447*; void 11 −386.345; void 12 −386.686; void 13 −387.305; void 14 −388.445; void 15 −386.609; void 16 −387.279*; void 17 −386.450; void 18 −387.371; void 19 −387.872; void 20 −388.239*; void 21 −388.048*; void 22 −388.621; void 23 −388.917; void 24 −388.033*; void 25 −388.226; void 26 −388.514; void 27 −388.474*; void 28 −387.891; void 29 −386.074; void 30 −387.483*; void 31 −387.072; void 32 −389.109*; void 33 −386.418; void 34 −387.522; void 35 −387.593; void 36 −387.594; void 37 −386.441*; void 38 −388.339; void 39 −388.294*; void 40 −386.759*; void 41 −386.795; void 42 −388.059; void 43 −388.037; void 44 −387.470; void 45 −388.563; void 46 −386.678; void 47 −387.485; void 48 −385.866; void 49 −387.106*; void 50 −387.043; void 51 −386.981; void 52 −388.337*; void 53 −386.711*; void 54 −388.304*; void 55 −388.255; void 56 −387.686*; void 57 −387.927*; void 58 −387.739; void 59 −388.045*; void 60 −386.337; void 61 −387.551; void 62 −388.078*; void 63 −386.197*; void 64 −387.681; void 65 −387.791*; void 66 −388.377*; void 67 −387.035; void 68 −387.282; void 69 −387.541*; void 70 −388.605*; void 71 −388.404; void 72 −388.315*; void 73 −388.127*; void 74 −386.763; void 75 −388.292*; void 76 −387.997*; void 77 −388.470; void 78 −387.685; void 79 −387.266; void 80 −386.073; void 81 −388.966*; void 82 −387.727; void 83 −388.644; void 84 −388.240*; void 85 −387.841; void 86 −387.315; void 87 −388.661; void 88 −387.872; void 89 −388.474; void 90 −386.999; void 91 −388.422; void 92 −386.642; void 93 −387.675; void 94 −387.960*; void 95 −388.424*; void 96 −386.236*; void 97 −388.540; void 98 −388.688*; void 99 −388.433; void 100 −388.020*; void 101 −386.068; void 102 −388.281*; void 103 −388.172*; void 104 −387.604*; void 105 −386.807*; void 106 −387.345*; void 107 −387.187*; void 108 −387.183*; void 109 −387.106; void 110 −388.060*; void 111 −386.980; void 112 −386.928; void 113 −386.308*; void 114 −388.249*; void 115 −386.231; void 116 −387.126*; void 117 −386.995; void 118 −386.316*; void 119 −386.705*; void 120 −387.516*; void 121 −388.365*; void 122 −388.165*; void 123 −388.269*; void 124 −388.528*; void 125 −388.030*; void 126 −388.587*; void 127 −387.677; void 128 −387.806; void 129 −386.856; void 130 −387.784*; void 131 −387.077; void 132 −387.392*; void 133 −386.801; void 134 −388.406; void 135 −387.312*; void 136 −387.274*; void 137 −387.526*; void 138 −387.618; void 139 −388.458; void 140 −387.003*; void 141 −387.287; void 142 −388.152*; void 143 −386.749*; void 144 −388.422; void 145 −386.872; void 146 −388.197*; void 147 −385.984; void 148 −387.583*; void 149 −388.058 |
| P-on-Al antisite | Al1 −381.868*; Al2 −381.805; Al3 −381.852 |
| P-on-Co antisite | Co1 −381.028*; Co2 −381.039 |
| P-on-Cu antisite | Cu1 −383.528*; Cu2 −383.372; Cu3 −384.250; Cu4 −384.338; Cu5 −384.771; Cu6 −384.755*; Cu7 −384.621*; Cu8 −385.055; Cu9 −385.056* |
| P-on-B antisite | B1 −381.061; B2 −381.442 |
| Cl vacancy | Cl1 −380.262; Cl2 −380.788; Cl3 −380.890; Cl4 −380.933; Cl5 −379.752*; Cl6 −379.685; Cl7 −379.857; Cl8 −379.784; Cl9 −379.696*; Cl10 −379.898; Cl11 −380.079; Cl12 −379.736; Cl13 −380.686; Cl14 −380.560; Cl15 −380.476; Cl16 −380.694; Cl17 −382.295; Cl18 −382.295; Cl19 −382.301; Cl20 −382.302; Cl21 −380.260*; Cl22 −380.171*; Cl23 −380.269; Cl24 −380.446*; Cl25 −379.768; Cl26 −380.034; Cl27 −380.135; Cl28 −379.887; Cl29 −380.498; Cl30 −380.818; Cl31 −380.425; Cl32 −380.368*; Cl33 −380.555; Cl34 −380.674*; Cl35 −380.681; Cl36 −380.790* |
| Cl interstitial | void 1 −385.773; void 2 −384.878; void 3 −384.891; void 4 −385.710; void 5 −385.735; void 6 −385.679; void 7 −384.880; void 8 −385.174; void 9 −385.597; void 10 −385.509; void 11 −385.560; void 12 −385.873; void 13 −385.371*; void 14 −385.620; void 15 −385.519; void 16 −385.530; void 17 −385.508*; void 18 −385.671*; void 19 −385.575*; void 20 −385.661*; void 21 −385.563*; void 22 −385.468; void 23 −385.652*; void 24 −385.493*; void 25 −385.648; void 26 −385.810; void 27 −385.673*; void 28 −385.572; void 29 −385.550*; void 30 −385.513; void 31 −385.549*; void 32 −385.748*; void 33 −385.297; void 34 −385.473; void 35 −384.306*; void 36 −385.235; void 37 −385.643*; void 38 −385.724*; void 39 −384.251*; void 40 −385.239; void 41 −385.298; void 42 −385.530; void 43 −385.365; void 44 −384.492; void 45 −385.760*; void 46 −385.158; void 47 −384.883; void 48 −385.461; void 49 −385.762*; void 50 −385.666*; void 51 −385.538*; void 52 −385.925; void 53 −385.494; void 54 −385.579; void 55 −385.476; void 56 −385.400; void 57 −385.668*; void 58 −384.371*; void 59 −385.188; void 60 −385.711*; void 61 −385.140; void 62 −385.856*; void 63 −385.650*; void 64 −385.615; void 65 −385.433*; void 66 −385.294; void 67 −385.523*; void 68 −385.849*; void 69 −385.508; void 70 −385.197*; void 71 −385.470; void 72 −385.317*; void 73 −385.323*; void 74 −385.687*; void 75 −384.860*; void 76 −385.479*; void 77 −385.750*; void 78 −385.722*; void 79 −385.711; void 80 −385.732*; void 81 −385.565*; void 82 −385.567*; void 83 −385.712; void 84 −385.727; void 85 −385.485; void 86 −385.618; void 87 −385.224*; void 88 −385.517; void 89 −385.823; void 90 −385.412; void 91 −385.754; void 92 −385.346; void 93 −385.040*; void 94 −385.512; void 95 −385.599; void 96 −385.457*; void 97 −385.819; void 98 −385.415*; void 99 −385.643; void 100 −385.683*; void 101 −384.847*; void 102 −385.497*; void 103 −385.416; void 104 −385.704*; void 105 −385.613; void 106 −385.581*; void 107 −385.645; void 108 −385.804; void 109 −385.154; void 110 −385.444; void 111 −385.243; void 112 −385.609*; void 113 −385.463; void 114 −385.663*; void 115 −385.435*; void 116 −385.625; void 117 −385.466; void 118 −385.257*; void 119 −385.744; void 120 −385.416*; void 121 −385.764*; void 122 −385.139; void 123 −385.629*; void 124 −385.471*; void 125 −385.374; void 126 −385.583*; void 127 −385.276; void 128 −385.460*; void 129 −385.159; void 130 −384.886; void 131 −385.151; void 132 −385.527*; void 133 −385.192; void 134 −385.128*; void 135 −385.264; void 136 −385.258*; void 137 −385.349; void 138 −385.569; void 139 −385.719; void 140 −385.414*; void 141 −385.329; void 142 −385.481; void 143 −385.140; void 144 −385.904; void 145 −385.611; void 146 −385.444; void 147 −384.634*; void 148 −385.176*; void 149 −385.522* |

Together these 1020 relaxations took 29 min of wall time on 60 CPU cores.

### How a charged supercell is read

A charged supercell has a neutralising background, and its charge meets its own images. The correction is that of Kumagai and Oba: the energy of a point charge's lattice in the permittivity above is taken away, and so is q times the constant by which the potential at the far atoms differs from that point charge's. The scatter about that constant, to which strain, shifted layers and any carrier held far from the defect also add, goes into the error bar. One thing is added to their method. A host atom whose potential misses the far atoms' median by over 1.5 V, and five times their median miss, has usually changed its charge or its bonds. So it and its nearest neighbours aren't counted among the far atoms.

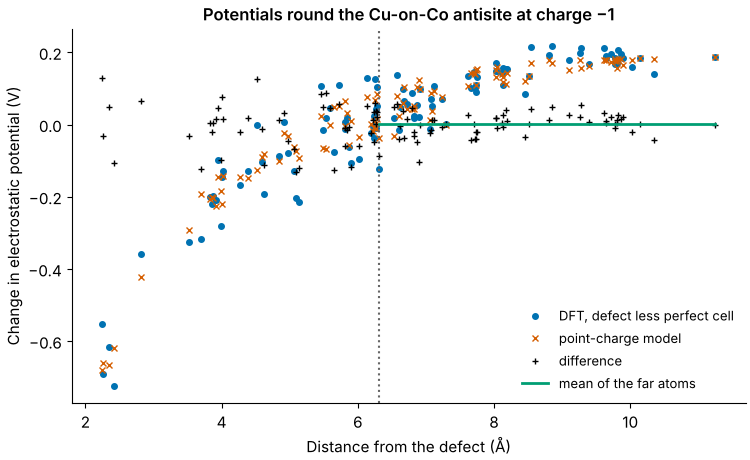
The change in potential at each atom round the Cu-on-Co antisite at charge −1, against that of a screened point charge. Beyond the dotted line, at 6.31 Å, the difference averages 0.001 V and scatters by 0.032 V.

Each defect's orbitals are measured from the perfect supercell's highest filled level, 2.426 eV, after aligning the two cells' mean potentials. Those well inside its gap, which ends at 1.02 eV on this scale, are listed, with the last filled and first empty ones. That highest level isn't E_v, since the supercell's one k-point misses the true band edges. In the same functional those lie at 0.01 and 1.00 eV on this scale. Atoms are numbered as in each supercell.

An orbital spans 1/Σw² atoms, where w are its shares in the atoms' spheres. The perfect supercell's highest filled and lowest empty orbitals span 2.8 and 6.7. A carrier counts as gone to a band if its orbital spans over 40% as many atoms as that band's, and lies no more than 0.35 eV into the gap from it. If the orbital closely resembles the band's own, twice that depth is allowed. An orbital that spans at most 12 atoms, and is centred within 3.2 Å of the defect, always counts as the defect's own. So does one that is mostly on a single ion, or whose band's edge is itself a level of single ions.

### The defects, one by one

Each energy's error bar adds these in quadrature, in this order: its change with the second sampling of k, the charge times the scatter of the far atoms' potentials, and the energy that the optimiser still expected to gain, or that of the last three steps where a large force was left. The sum goes up to the next 0.01 eV, unless it's within 0.003 eV of the one below, and is never under 0.01 eV. In VASP's lines F is the free energy and E0 the energy without smearing, which is the one used, and the count of steps starts again whenever the program did. Each defect's first charges were guessed from its ions' nominal charges or valence electrons, and go up to three steps towards neutral or just past it. The cheaper defects at least got a further charge where the last was stable and wouldn't repel another carrier, or lost a carrier to a band, and some a second start where two charges had relaxed to different structures. Where a cation can lose or gain a lone pair, a charge two away from the nominal one was also started that way, though its carriers may have ended elsewhere, as its orbitals show. A transition level's error bar is found in the same way, from the difference of its two states' changes with k and from their other parts, over the change of charge.

The nominal charges, +3 for Al, +3 for Co, +1 for Cu, +3 for B, +3 for P and −1 for Cl, balance the formula and choose the charges and dopants that are tried. They needn't be the ions' real ones.

#### The Al vacancy, on site Al3

##### Charge 0

VASP printed this energy after each step of the relaxation, in eV, and then these last iterations.

```
   1 F= -.85506291E+03 E0= -.85505654E+03  d E =-.127493E-01  mag=    -0.5692
   1 F= -.85689105E+03 E0= -.85688675E+03  d E =-.859669E-02  mag=     3.0000
   1 F= -.85688942E+03 E0= -.85688496E+03  d E =-.891194E-02  mag=     3.0000
   1 F= -.85756130E+03 E0= -.85755700E+03  d E =-.857561E+03  mag=     3.0000
   2 F= -.85764233E+03 E0= -.85763667E+03  d E =-.857642E+03  mag=     3.0000
   3 F= -.85780217E+03 E0= -.85779660E+03  d E =-.857802E+03  mag=     3.0000
   4 F= -.85787513E+03 E0= -.85787003E+03  d E =-.857875E+03  mag=     3.0000
   5 F= -.85800591E+03 E0= -.85800098E+03  d E =-.858006E+03  mag=     3.0000
   6 F= -.85805291E+03 E0= -.85804808E+03  d E =-.858053E+03  mag=     3.0000
   7 F= -.85809888E+03 E0= -.85809416E+03  d E =-.858099E+03  mag=     3.0000
   8 F= -.85809510E+03 E0= -.85809226E+03  d E =-.858095E+03  mag=     3.0000
   9 F= -.85817319E+03 E0= -.85817032E+03  d E =-.858173E+03  mag=     3.0000
  10 F= -.85817201E+03 E0= -.85816886E+03  d E =-.858172E+03  mag=     3.0000
  11 F= -.85821903E+03 E0= -.85821588E+03  d E =-.858219E+03  mag=     3.0000
  12 F= -.85822255E+03 E0= -.85821902E+03  d E =-.858223E+03  mag=     3.0000
  13 F= -.85824943E+03 E0= -.85824597E+03  d E =-.858249E+03  mag=     3.0000
  14 F= -.85825706E+03 E0= -.85825331E+03  d E =-.858257E+03  mag=     3.0000
  15 F= -.85825972E+03 E0= -.85825600E+03  d E =-.858260E+03  mag=     3.0000
  16 F= -.85823390E+03 E0= -.85822964E+03  d E =-.858234E+03  mag=     3.0000
  17 F= -.85826629E+03 E0= -.85826242E+03  d E =-.858266E+03  mag=     3.0000
  18 F= -.85820819E+03 E0= -.85820424E+03  d E =-.858208E+03  mag=     3.0000
  19 F= -.85828393E+03 E0= -.85828003E+03  d E =-.858284E+03  mag=     3.0000
  20 F= -.85826891E+03 E0= -.85826514E+03  d E =-.858269E+03  mag=     3.0000
  21 F= -.85828919E+03 E0= -.85828534E+03  d E =-.858289E+03  mag=     3.0000
  22 F= -.85777088E+03 E0= -.85776711E+03  d E =-.857771E+03  mag=     3.0000
  23 F= -.85825649E+03 E0= -.85825255E+03  d E =-.858256E+03  mag=     3.0000
  24 F= -.85829449E+03 E0= -.85829074E+03  d E =-.858294E+03  mag=     3.0000
  25 F= -.85824175E+03 E0= -.85823796E+03  d E =-.858242E+03  mag=     3.0000
  26 F= -.85829527E+03 E0= -.85829144E+03  d E =-.858295E+03  mag=     3.0000
  27 F= -.85828683E+03 E0= -.85828297E+03  d E =-.858287E+03  mag=     3.0000
  28 F= -.85829999E+03 E0= -.85829628E+03  d E =-.858300E+03  mag=     3.0000
  29 F= -.85828374E+03 E0= -.85828006E+03  d E =-.858284E+03  mag=     3.0000
  30 F= -.85828243E+03 E0= -.85827863E+03  d E =-.858282E+03  mag=     3.0000
  31 F= -.85830297E+03 E0= -.85829929E+03  d E =-.858303E+03  mag=     3.0000
  32 F= -.85831273E+03 E0= -.85830889E+03  d E =-.858313E+03  mag=     3.0000
  33 F= -.85830693E+03 E0= -.85830305E+03  d E =-.858307E+03  mag=     3.0000
  34 F= -.85827272E+03 E0= -.85826871E+03  d E =-.858273E+03  mag=     3.0000
  35 F= -.85831281E+03 E0= -.85830884E+03  d E =-.858313E+03  mag=     3.0000
  36 F= -.85827772E+03 E0= -.85827391E+03  d E =-.858278E+03  mag=     3.0000
  37 F= -.85831719E+03 E0= -.85831336E+03  d E =-.858317E+03  mag=     3.0000
  38 F= -.85830543E+03 E0= -.85830153E+03  d E =-.858305E+03  mag=     3.0000
  39 F= -.85830751E+03 E0= -.85830386E+03  d E =-.858308E+03  mag=     3.0000
   1 F= -.85831395E+03 E0= -.85830974E+03  d E =-.840835E-02  mag=     3.0000

       N       E                     dE             d eps       ncg     rms          rms(c)
DAV:   1    -0.858317635113E+03   -0.85832E+03   -0.22033E-02  1005   0.114E+00    0.206E+00
DAV:   2    -0.858314221171E+03    0.34139E-02   -0.65192E-03  1005   0.287E-01    0.119E+00
DAV:   3    -0.858313948088E+03    0.27308E-03   -0.30123E-03   930   0.148E-01
   1 F= -.85831395E+03 E0= -.85830974E+03  d E =-.840835E-02  mag=     3.0000

  free  energy   TOTEN  =      -858.31394809 eV
  energy  without entropy=     -858.30553974  energy(sigma->0) =     -858.30974392
```

It started from PET-MAD's structure, with the bonds round one or two ions bent to hold the extra charge, slightly shaken. In 43 steps F fell by 3.25 eV, E0 ended at −858.3097 eV, and the largest force ended at 0.186 eV/Å. The cell's moment is 3.00 μB, against 0.00 without the defect. The last 41 of those steps, a run of their own, and the second sampling of k took 247 min of wall time on 60 CPU cores.

Its atoms are B 1 to 4, Al 5 to 9, P 10 to 13, Cl 14 to 85, Co 86 to 89 and Cu 90 to 107. These are the relaxed atoms nearest to the defect, and any others that moved far, with the moments that VASP found in their spheres.

| Atom | From the defect (Å) | Offset x, y, z (Å) | Moved (Å) | Moment (μB) |
|---|---|---|---|---|
| Cl77 | 2.22 | 1.67 −0.67 −1.31 | 0.47 | 0.10 |
| Cl74 | 2.61 | −0.59 2.48 0.53 | 0.52 | 0.05 |
| Cl40 | 2.67 | −1.99 −1.24 −1.27 | 0.55 | 0.03 |
| Cl75 | 2.82 | 0.00 −1.94 2.04 | 1.41 | 0.09 |
| Cu99 | 2.96 | 2.86 0.72 −0.25 | 0.58 | 0.35 |
| Cu96 | 3.07 | −1.01 −2.88 −0.31 | 1.63 | 0.10 |
| Cu94 | 3.29 | −2.95 −1.30 0.68 | 0.29 | 0.13 |
| Cu101 | 3.51 | −1.09 2.94 −1.59 | 0.33 | 0.12 |
| Cl81 | 4.02 | 0.67 2.58 −3.01 | 0.14 | −0.04 |
| Cl23 | 4.11 | −3.91 1.05 0.71 | 0.09 | 0.01 |
| Cl79 | 4.13 | 2.91 2.93 0.06 | 0.18 | 0.05 |
| Cu104 | 4.22 | 0.79 4.15 −0.01 | 1.50 | 0.30 |
| Cl60 | 4.26 | −2.86 1.75 −2.62 | 0.20 | 0.01 |
| Cl54 | 4.27 | 3.92 −0.12 1.69 | 0.22 | 0.03 |
| Co88 | 4.49 | −1.86 −3.42 2.24 | 0.63 | 2.69 |
| Cl70 | 4.53 | −3.15 −1.60 2.83 | 0.46 | 0.06 |
| Cu91 | 4.65 | 1.28 −3.89 2.20 | 0.50 | 0.24 |
| Cl36 | 4.78 | −0.28 −4.74 0.56 | 0.73 | 0.06 |
| Cu106 | 5.17 | 2.77 3.85 −2.05 | 0.30 | 0.08 |
| Cl50 | 5.57 | 1.99 −2.97 4.27 | 0.47 | 0.01 |
| Cu95 | 5.58 | −3.20 −4.57 −0.30 | 0.57 | 0.12 |
| Cl16 | 5.62 | −3.15 4.22 1.97 | 0.36 | 0.01 |
| Cl15 | 6.10 | 2.28 1.00 −5.56 | 0.31 | 0.01 |
| Cl78 | 6.10 | 1.47 5.70 −1.59 | 0.92 | 0.04 |

VASP's levels round the last filled one were these, in eV.

```
 spin component 1
 k-point     1 :       0.1880    0.3950    0.4580
  band No.  band energies     occupation
    389       1.7912      1.00000
    390       1.8219      1.00000
    391       1.8336      1.00000
    392       1.8826      1.00000
    393       1.9239      1.00000
    394       1.9539      1.00000
    395       3.3104      0.00000
    396       3.4456      0.00000
    397       3.7132      0.00000
    398       3.8084      0.00000
    399       3.8480      0.00000
    400       3.9257      0.00000
 spin component 2
 k-point     1 :       0.1880    0.3950    0.4580
  band No.  band energies     occupation
    386       1.9232      1.00000
    387       1.9481      1.00000
    388       1.9687      1.00000
    389       1.9824      1.00000
    390       1.9937      1.00000
    391       2.0954      0.78841
    392       2.1185      0.20347
    393       2.1407      0.00812
    394       2.2257      0.00000
    395       3.3094      0.00000
    396       3.4435      0.00000
    397       3.8801      0.00000
```

The mean potential at the atoms differs from the perfect cell's so that +0.144 eV is added to each, and the perfect cell's highest filled level, 2.426 eV, is taken away. The shares are from VASP's projections on the atoms.

| Spin | Band | Level (eV) | Filling | Atoms spanned | Largest shares |
|---|---|---|---|---|---|
| up | 394 | −0.33 | 1.00 | 1.3 | Cu103 86%, Cl34 4%, Cl76 3% |
| up | 395 | 1.03 | 0.00 | 4.6 | P13 34%, Cl67 16%, Cl69 16% |
| down | 391 | −0.19 | 0.79 | 6.5 | Cu99 29%, Cu104 20%, Cu101 13% |
| down | 392 | −0.16 | 0.20 | 8.9 | Cu91 28%, Cu98 11%, Cu94 10% |

The orbital that holds the hole, or part of it, spans 6.5 atoms and lies near the valence band's edge, so the hole has gone to the band. From this start the defect doesn't localise that carrier, so this isn't counted as a charge state of its own. The carrier is taken as free, which leaves out any weaker binding.

##### Charge −1

VASP printed this energy after each step of the relaxation, in eV, and then these last iterations.

```
   1 F= -.85291364E+03 E0= -.85291364E+03  d E =-.604259E-08  mag=     2.0000
   1 F= -.85380311E+03 E0= -.85380297E+03  d E =-.853803E+03  mag=     1.9991
   2 F= -.85411293E+03 E0= -.85411105E+03  d E =-.854113E+03  mag=     2.0000
   3 F= -.85426527E+03 E0= -.85426132E+03  d E =-.854265E+03  mag=     2.0000
   4 F= -.85419497E+03 E0= -.85419023E+03  d E =-.854195E+03  mag=     2.0000
   5 F= -.85436275E+03 E0= -.85435886E+03  d E =-.854363E+03  mag=     2.0000
   6 F= -.85438167E+03 E0= -.85437808E+03  d E =-.854382E+03  mag=     1.9998
   7 F= -.85444037E+03 E0= -.85443693E+03  d E =-.854440E+03  mag=     2.0000
   8 F= -.85458553E+03 E0= -.85458174E+03  d E =-.854586E+03  mag=     2.0000
   9 F= -.85465998E+03 E0= -.85465666E+03  d E =-.854660E+03  mag=     2.0000
  10 F= -.85469989E+03 E0= -.85469684E+03  d E =-.854700E+03  mag=     2.0000
  11 F= -.85477018E+03 E0= -.85476757E+03  d E =-.854770E+03  mag=     2.0000
  12 F= -.85474523E+03 E0= -.85474218E+03  d E =-.854745E+03  mag=     2.0000
  13 F= -.85482949E+03 E0= -.85482671E+03  d E =-.854829E+03  mag=     2.0000
  14 F= -.85498732E+03 E0= -.85498388E+03  d E =-.854987E+03  mag=     1.9999
   1 F= -.85501210E+03 E0= -.85500914E+03  d E =-.592308E-02  mag=     2.0000
   1 F= -.85501247E+03 E0= -.85500921E+03  d E =-.650977E-02  mag=     2.0000
   1 F= -.85533457E+03 E0= -.85533164E+03  d E =-.855335E+03  mag=     2.0000
   2 F= -.85525361E+03 E0= -.85525040E+03  d E =-.855254E+03  mag=     2.0000
   3 F= -.85543405E+03 E0= -.85543094E+03  d E =-.855434E+03  mag=     2.0000
   4 F= -.85549102E+03 E0= -.85548769E+03  d E =-.855491E+03  mag=     2.0000
   5 F= -.85547353E+03 E0= -.85546996E+03  d E =-.855474E+03  mag=     2.0000
   6 F= -.85526813E+03 E0= -.85526444E+03  d E =-.855268E+03  mag=     2.0000
   7 F= -.85553276E+03 E0= -.85552930E+03  d E =-.855533E+03  mag=     2.0000
   8 F= -.85549777E+03 E0= -.85549458E+03  d E =-.855498E+03  mag=     2.0000
   9 F= -.85556281E+03 E0= -.85555911E+03  d E =-.855563E+03  mag=     2.0000
  10 F= -.85552633E+03 E0= -.85552254E+03  d E =-.855526E+03  mag=     2.0000
  11 F= -.85558110E+03 E0= -.85557746E+03  d E =-.855581E+03  mag=     2.0000
  12 F= -.85555931E+03 E0= -.85555546E+03  d E =-.855559E+03  mag=     2.0000
  13 F= -.85558969E+03 E0= -.85558588E+03  d E =-.855590E+03  mag=     2.0000
  14 F= -.85557621E+03 E0= -.85557229E+03  d E =-.855576E+03  mag=     2.0000
  15 F= -.85557231E+03 E0= -.85556839E+03  d E =-.855572E+03  mag=     2.0000
  16 F= -.85514346E+03 E0= -.85513922E+03  d E =-.855143E+03  mag=     2.0000
  17 F= -.85559667E+03 E0= -.85559239E+03  d E =-.855597E+03  mag=     2.0000
  18 F= -.85560160E+03 E0= -.85559734E+03  d E =-.855602E+03  mag=     2.0000
  19 F= -.85563188E+03 E0= -.85562750E+03  d E =-.855632E+03  mag=     2.0000
  20 F= -.85563556E+03 E0= -.85563118E+03  d E =-.855636E+03  mag=     2.0000
  21 F= -.85547636E+03 E0= -.85547232E+03  d E =-.855476E+03  mag=     2.0000
  22 F= -.85565576E+03 E0= -.85565153E+03  d E =-.855656E+03  mag=     2.0000
  23 F= -.85566459E+03 E0= -.85566006E+03  d E =-.855665E+03  mag=     2.0000
  24 F= -.85567343E+03 E0= -.85566864E+03  d E =-.855673E+03  mag=     2.0000
  25 F= -.85569216E+03 E0= -.85568702E+03  d E =-.855692E+03  mag=     2.0000
  26 F= -.85572359E+03 E0= -.85571883E+03  d E =-.855724E+03  mag=     2.0000
  27 F= -.85549748E+03 E0= -.85549407E+03  d E =-.855497E+03  mag=     2.0000
  28 F= -.85577077E+03 E0= -.85576665E+03  d E =-.855771E+03  mag=     2.0000
  29 F= -.85567628E+03 E0= -.85567167E+03  d E =-.855676E+03  mag=     2.0000
  30 F= -.85584326E+03 E0= -.85583923E+03  d E =-.855843E+03  mag=     2.0000
   1 F= -.85586376E+03 E0= -.85585947E+03  d E =-.857273E-02  mag=     2.0000
   1 F= -.85586213E+03 E0= -.85585808E+03  d E =-.809659E-02  mag=     2.0000
   1 F= -.85592041E+03 E0= -.85591647E+03  d E =-.855920E+03  mag=     2.0000
   2 F= -.85557470E+03 E0= -.85557061E+03  d E =-.855575E+03  mag=     2.0000
   3 F= -.85587326E+03 E0= -.85586906E+03  d E =-.855873E+03  mag=     2.0000
   4 F= -.85593903E+03 E0= -.85593525E+03  d E =-.855939E+03  mag=     2.0000
   5 F= -.85596190E+03 E0= -.85595782E+03  d E =-.855962E+03  mag=     2.0000
   6 F= -.85598200E+03 E0= -.85597795E+03  d E =-.855982E+03  mag=     2.0000
   7 F= -.85600630E+03 E0= -.85600207E+03  d E =-.856006E+03  mag=     2.0000
   8 F= -.85604940E+03 E0= -.85604517E+03  d E =-.856049E+03  mag=     2.0000
   9 F= -.85604440E+03 E0= -.85604092E+03  d E =-.856044E+03  mag=     2.0000
  10 F= -.85605192E+03 E0= -.85605066E+03  d E =-.856052E+03  mag=     2.0000
  11 F= -.85617077E+03 E0= -.85616911E+03  d E =-.856171E+03  mag=     2.0000
  12 F= -.85625001E+03 E0= -.85624876E+03  d E =-.856250E+03  mag=     2.0000
  13 F= -.85616315E+03 E0= -.85616292E+03  d E =-.856163E+03  mag=     2.0000
  14 F= -.85639321E+03 E0= -.85639264E+03  d E =-.856393E+03  mag=     2.0000
  15 F= -.85638144E+03 E0= -.85638114E+03  d E =-.856381E+03  mag=     2.0000
  16 F= -.85640368E+03 E0= -.85640301E+03  d E =-.856404E+03  mag=     2.0000
  17 F= -.85642323E+03 E0= -.85642279E+03  d E =-.856423E+03  mag=     2.0000
  18 F= -.85644073E+03 E0= -.85644038E+03  d E =-.856441E+03  mag=     2.0000
  19 F= -.85645186E+03 E0= -.85645178E+03  d E =-.856452E+03  mag=     2.0000
  20 F= -.85647278E+03 E0= -.85647274E+03  d E =-.856473E+03  mag=     2.0000
  21 F= -.85646105E+03 E0= -.85646103E+03  d E =-.856461E+03  mag=     2.0000
  22 F= -.85647142E+03 E0= -.85647141E+03  d E =-.856471E+03  mag=     2.0000
  23 F= -.85646665E+03 E0= -.85646662E+03  d E =-.856467E+03  mag=     2.0000
  24 F= -.85649883E+03 E0= -.85649879E+03  d E =-.856499E+03  mag=     2.0000
  25 F= -.85652622E+03 E0= -.85652620E+03  d E =-.856526E+03  mag=     2.0000
  26 F= -.85653242E+03 E0= -.85653239E+03  d E =-.856532E+03  mag=     2.0000
  27 F= -.85655029E+03 E0= -.85655026E+03  d E =-.856550E+03  mag=     2.0000
  28 F= -.85655695E+03 E0= -.85655689E+03  d E =-.856557E+03  mag=     2.0000
  29 F= -.85657413E+03 E0= -.85657399E+03  d E =-.856574E+03  mag=     2.0000
  30 F= -.85655791E+03 E0= -.85655643E+03  d E =-.856558E+03  mag=     2.0000
  31 F= -.85651893E+03 E0= -.85651610E+03  d E =-.856519E+03  mag=     2.0000
  32 F= -.85657864E+03 E0= -.85657644E+03  d E =-.856579E+03  mag=     2.0000
  33 F= -.85663603E+03 E0= -.85663251E+03  d E =-.856636E+03  mag=     2.0000
  34 F= -.85665352E+03 E0= -.85665057E+03  d E =-.856654E+03  mag=     2.0000
  35 F= -.85667315E+03 E0= -.85666969E+03  d E =-.856673E+03  mag=     2.0000
  36 F= -.85669868E+03 E0= -.85669443E+03  d E =-.856699E+03  mag=     2.0000
  37 F= -.85669791E+03 E0= -.85669384E+03  d E =-.856698E+03  mag=     2.0000
  38 F= -.85646765E+03 E0= -.85646381E+03  d E =-.856468E+03  mag=     2.0000
  39 F= -.85672517E+03 E0= -.85672099E+03  d E =-.856725E+03  mag=     2.0000
  40 F= -.85670846E+03 E0= -.85670457E+03  d E =-.856708E+03  mag=     2.0000
  41 F= -.85674707E+03 E0= -.85674292E+03  d E =-.856747E+03  mag=     2.0000
  42 F= -.85671307E+03 E0= -.85670848E+03  d E =-.856713E+03  mag=     2.0000
  43 F= -.85675803E+03 E0= -.85675360E+03  d E =-.856758E+03  mag=     2.0000
  44 F= -.85668093E+03 E0= -.85667676E+03  d E =-.856681E+03  mag=     2.0000
  45 F= -.85677035E+03 E0= -.85676595E+03  d E =-.856770E+03  mag=     2.0000
  46 F= -.85673024E+03 E0= -.85672616E+03  d E =-.856730E+03  mag=     2.0000
  47 F= -.85677832E+03 E0= -.85677419E+03  d E =-.856778E+03  mag=     2.0000
  48 F= -.85677751E+03 E0= -.85677336E+03  d E =-.856778E+03  mag=     2.0000
  49 F= -.85677824E+03 E0= -.85677400E+03  d E =-.856778E+03  mag=     2.0000
  50 F= -.85675747E+03 E0= -.85675302E+03  d E =-.856757E+03  mag=     2.0000
  51 F= -.85678199E+03 E0= -.85677769E+03  d E =-.856782E+03  mag=     2.0000
  52 F= -.85676841E+03 E0= -.85676442E+03  d E =-.856768E+03  mag=     2.0000
  53 F= -.85678052E+03 E0= -.85677640E+03  d E =-.856781E+03  mag=     2.0000
  54 F= -.85678905E+03 E0= -.85678499E+03  d E =-.856789E+03  mag=     2.0000
  55 F= -.85680190E+03 E0= -.85679774E+03  d E =-.856802E+03  mag=     2.0000
  56 F= -.85679498E+03 E0= -.85679071E+03  d E =-.856795E+03  mag=     2.0000
  57 F= -.85679535E+03 E0= -.85679106E+03  d E =-.856795E+03  mag=     2.0000
  58 F= -.85678087E+03 E0= -.85677671E+03  d E =-.856781E+03  mag=     2.0000
  59 F= -.85680966E+03 E0= -.85680561E+03  d E =-.856810E+03  mag=     2.0000
   1 F= -.85681343E+03 E0= -.85680953E+03  d E =-.778801E-02  mag=     2.0000

       N       E                     dE             d eps       ncg     rms          rms(c)
DAV:   1    -0.856813489841E+03   -0.85681E+03   -0.87559E-04   930   0.485E-01    0.467E-01
DAV:   2    -0.856813435577E+03    0.54264E-04   -0.14489E-03   930   0.107E-01    0.307E-01
DAV:   3    -0.856813428287E+03    0.72900E-05   -0.51271E-04   930   0.771E-02
   1 F= -.85681343E+03 E0= -.85680953E+03  d E =-.778801E-02  mag=     2.0000

  free  energy   TOTEN  =      -856.81342829 eV
  energy  without entropy=     -856.80564028  energy(sigma->0) =     -856.80953428
```

It started from the perfect crystal's positions, with the bonds round one or two ions bent to hold the extra charge, slightly shaken. In 109 steps F fell by 3.90 eV, E0 ended at −856.8095 eV, and the largest force ended at 0.145 eV/Å. The relaxation hadn't ended, with about 0.07 eV still to gain, so the energy is an upper bound. The cell's moment is 2.00 μB, against 0.00 without the defect. The last 61 of those steps, a run of their own, and the second sampling of k took 239 min of wall time on 60 CPU cores.

Its atoms are B 1 to 4, Al 5 to 9, P 10 to 13, Cl 14 to 85, Co 86 to 89 and Cu 90 to 107. These are the relaxed atoms nearest to the defect, and any others that moved far, with the moments that VASP found in their spheres.

| Atom | From the defect (Å) | Offset x, y, z (Å) | Moved (Å) | Moment (μB) |
|---|---|---|---|---|
| Cu99 | 1.24 | 0.87 0.88 −0.10 | 2.50 | 0.42 |
| Cu94 | 1.41 | −0.92 −0.82 0.68 | 2.37 | 0.24 |
| Cl75 | 2.09 | 0.76 −0.33 1.92 | 0.43 | 0.06 |
| Cl77 | 2.36 | 1.79 −0.44 −1.49 | 0.28 | 0.09 |
| Cl74 | 2.48 | −0.73 2.34 0.40 | 0.35 | 0.05 |
| Cl40 | 2.60 | −1.99 −1.19 −1.17 | 0.51 | 0.03 |
| Cu96 | 3.50 | −1.02 −3.15 −1.15 | 1.13 | 0.11 |
| Cu101 | 3.57 | −1.10 2.93 −1.70 | 0.19 | 0.05 |
| Cl79 | 3.79 | 2.66 2.69 −0.03 | 0.45 | 0.04 |
| Cl70 | 3.81 | −2.39 −1.73 2.41 | 0.62 | 0.07 |
| Cl81 | 4.16 | 0.62 2.66 −3.14 | 0.15 | −0.04 |
| Cl23 | 4.17 | −3.99 0.97 0.71 | 0.08 | 0.00 |
| Cl36 | 4.36 | −0.36 −4.28 0.76 | 0.27 | 0.04 |
| Cl60 | 4.39 | −3.03 1.80 −2.61 | 0.17 | 0.00 |
| Cu104 | 4.91 | 1.56 4.65 −0.17 | 0.95 | 0.08 |
| Cu106 | 5.06 | 2.82 3.67 −2.04 | 0.45 | 0.05 |
| Cu95 | 5.83 | −3.84 −4.37 −0.31 | 1.02 | 0.09 |
| Cl78 | 6.49 | 1.39 6.04 −1.92 | 0.45 | 0.01 |
| Cu102 | 6.52 | 1.25 −5.71 −2.89 | 0.44 | 0.07 |

VASP's levels round the last filled one were these, in eV.

```
 spin component 1
 k-point     1 :       0.1880    0.3950    0.4580
  band No.  band energies     occupation
    389       1.8958      1.00000
    390       1.9057      1.00000
    391       1.9411      1.00000
    392       1.9530      1.00000
    393       1.9560      1.00000
    394       2.0460      1.00000
    395       3.2552      0.00000
    396       3.3912      0.00000
    397       3.6250      0.00000
    398       3.7155      0.00000
    399       3.7184      0.00000
    400       3.8508      0.00000
 spin component 2
 k-point     1 :       0.1880    0.3950    0.4580
  band No.  band energies     occupation
    387       1.9708      1.00000
    388       1.9802      1.00000
    389       1.9907      1.00000
    390       2.0264      1.00000
    391       2.1748      1.00000
    392       2.2260      0.80543
    393       2.2503      0.19457
    394       2.6556      0.00000
    395       3.2537      0.00000
    396       3.3878      0.00000
    397       3.9330      0.00000
    398       3.9929      0.00000
```

The mean potential at the atoms differs from the perfect cell's so that +0.111 eV is added to each, and the perfect cell's highest filled level, 2.426 eV, is taken away. The shares are from VASP's projections on the atoms.

| Spin | Band | Level (eV) | Filling | Atoms spanned | Largest shares |
|---|---|---|---|---|---|
| up | 394 | −0.27 | 1.00 | 5.8 | Cu98 26%, Cu104 23%, Cu106 22% |
| up | 395 | 0.94 | 0.00 | 4.6 | P11 34%, Cl66 17%, Cl33 16% |
| down | 392 | −0.09 | 0.81 | 5.2 | Cu104 30%, Cu106 25%, Cu98 18% |
| down | 393 | −0.06 | 0.19 | 8.5 | Cu97 25%, Cu96 12%, Cu90 12% |
| down | 394 | 0.34 | 0.00 | 3.9 | Cu99 43%, Cu94 22%, Cl77 8% |

The orbital that holds the hole, or part of it, spans 5.2 atoms and lies near the valence band's edge, so the hole has gone to the band. From this start the defect doesn't localise that carrier, so this isn't counted as a charge state of its own. The carrier is taken as free, which leaves out any weaker binding.

##### Charge −1, another start, started with one P oxidised by two

VASP printed this energy after each step of the relaxation, in eV, and then these last iterations.

```
   1 F= -.85557615E+03 E0= -.85557413E+03  d E =-.403611E-02  mag=    -0.0000
   1 F= -.85594279E+03 E0= -.85594076E+03  d E =-.855943E+03  mag=    -0.0000
   2 F= -.85598133E+03 E0= -.85597819E+03  d E =-.855981E+03  mag=     0.0000
   3 F= -.85572861E+03 E0= -.85572385E+03  d E =-.855729E+03  mag=    -0.0000
   4 F= -.85616456E+03 E0= -.85615964E+03  d E =-.856165E+03  mag=     0.0000
   5 F= -.85638472E+03 E0= -.85637924E+03  d E =-.856385E+03  mag=     0.0000
   6 F= -.85614732E+03 E0= -.85614185E+03  d E =-.856147E+03  mag=    -0.0000
   7 F= -.85658787E+03 E0= -.85658239E+03  d E =-.856588E+03  mag=    -0.0000
   8 F= -.85659160E+03 E0= -.85658600E+03  d E =-.856592E+03  mag=    -0.0000
   9 F= -.85666745E+03 E0= -.85666192E+03  d E =-.856667E+03  mag=    -0.0000
  10 F= -.85658542E+03 E0= -.85657985E+03  d E =-.856585E+03  mag=    -0.0000
  11 F= -.85671140E+03 E0= -.85670584E+03  d E =-.856711E+03  mag=     0.0000
  12 F= -.85672765E+03 E0= -.85672204E+03  d E =-.856728E+03  mag=     0.0000
  13 F= -.85672292E+03 E0= -.85671737E+03  d E =-.856723E+03  mag=     0.0000
  14 F= -.85661974E+03 E0= -.85661443E+03  d E =-.856620E+03  mag=     0.0000
  15 F= -.85673026E+03 E0= -.85672469E+03  d E =-.856730E+03  mag=     0.0000
  16 F= -.85671425E+03 E0= -.85670892E+03  d E =-.856714E+03  mag=     0.0000
  17 F= -.85644419E+03 E0= -.85643920E+03  d E =-.856444E+03  mag=    -0.0000
  18 F= -.85672429E+03 E0= -.85671912E+03  d E =-.856724E+03  mag=     0.0000
  19 F= -.85672742E+03 E0= -.85672214E+03  d E =-.856727E+03  mag=    -0.0000
   1 F= -.85672975E+03 E0= -.85672443E+03  d E =-.106441E-01  mag=    -0.0000

       N       E                     dE             d eps       ncg     rms          rms(c)
DAV:   1    -0.856729771476E+03   -0.85673E+03   -0.46996E-04   864   0.668E-01    0.283E-01
DAV:   2    -0.856729756055E+03    0.15421E-04   -0.75031E-04   864   0.719E-02    0.178E-01
DAV:   3    -0.856729752942E+03    0.31127E-05   -0.32020E-04   864   0.538E-02
   1 F= -.85672975E+03 E0= -.85672443E+03  d E =-.106441E-01  mag=    -0.0000

  free  energy   TOTEN  =      -856.72975294 eV
  energy  without entropy=     -856.71910883  energy(sigma->0) =     -856.72443089
```

It started from the atoms of charge −3, with that cation's neighbours drawn in. In 21 steps F fell by 1.15 eV, E0 ended at −856.7244 eV, and the largest force ended at 0.413 eV/Å. The cell's moment is 0.00 μB, against 0.00 without the defect. The relaxation and the second sampling of k took 311 min of wall time on 16 CPU cores.

Its atoms are B 1 to 4, Al 5 to 9, P 10 to 13, Cl 14 to 85, Co 86 to 89 and Cu 90 to 107. These are the relaxed atoms nearest to the defect, and any others that moved far, with the moments that VASP found in their spheres.

| Atom | From the defect (Å) | Offset x, y, z (Å) | Moved (Å) | Moment (μB) |
|---|---|---|---|---|
| Cu99 | 1.54 | 1.15 1.02 −0.08 | 2.24 | −0.46 |
| Cl75 | 1.63 | 0.44 −0.37 1.52 | 0.52 | −0.10 |
| Cu94 | 2.10 | −1.56 −1.09 0.88 | 1.68 | −0.04 |
| Cl77 | 2.49 | 1.90 −0.30 −1.59 | 0.34 | −0.12 |
| Cl74 | 2.63 | −0.54 2.55 0.36 | 0.52 | −0.03 |
| Cl40 | 2.71 | −2.01 −1.33 −1.26 | 0.59 | 0.01 |
| Cu101 | 3.72 | −1.11 3.09 −1.75 | 0.23 | −0.04 |
| Cu96 | 3.78 | −1.21 −3.39 −1.15 | 0.92 | 0.09 |
| Cl79 | 3.95 | 2.78 2.80 −0.13 | 0.40 | −0.02 |
| Cl23 | 4.07 | −3.88 1.01 0.75 | 0.10 | 0.00 |
| Cl81 | 4.21 | 0.61 2.69 −3.17 | 0.18 | −0.05 |
| Cl70 | 4.23 | −2.66 −1.88 2.70 | 0.20 | 0.04 |
| Cl57 | 4.34 | 2.92 −3.19 0.38 | 0.11 | 0.00 |
| Cl60 | 4.35 | −2.99 1.83 −2.58 | 0.18 | 0.00 |
| Cu104 | 4.43 | 0.97 4.33 0.01 | 1.26 | 0.17 |
| Cl50 | 4.91 | 1.49 −2.69 3.83 | 0.32 | −0.05 |
| Cu106 | 5.18 | 2.66 3.91 −2.12 | 0.32 | 0.06 |
| Cu95 | 5.98 | −3.52 −4.82 −0.41 | 0.48 | 0.04 |
| Cl78 | 6.27 | 1.44 5.87 −1.66 | 0.75 | 0.02 |
| Cl85 | 6.40 | 3.17 −0.27 5.55 | 0.41 | 0.00 |
| Cu102 | 6.52 | 1.24 −5.71 −2.88 | 0.42 | 0.05 |

VASP's levels round the last filled one were these, in eV.

```
 spin component 1
 k-point     1 :       0.1880    0.3950    0.4580
  band No.  band energies     occupation
    388       1.9876      1.00000
    389       2.0029      1.00000
    390       2.0217      1.00000
    391       2.0373      1.00000
    392       2.0656      1.00000
    393       2.1395      1.00000
    394       2.6061      0.00000
    395       3.2810      0.00000
    396       3.2831      0.00000
    397       3.6305      0.00000
    398       3.6725      0.00000
    399       3.7280      0.00000
 spin component 2
 k-point     1 :       0.1880    0.3950    0.4580
  band No.  band energies     occupation
    388       2.0234      1.00000
    389       2.0537      1.00000
    390       2.0740      1.00000
    391       2.1035      1.00000
    392       2.1934      1.00000
    393       2.2689      0.63369
    394       2.2785      0.36631
    395       3.2755      0.00000
    396       3.2812      0.00000
    397       3.8904      0.00000
    398       4.0116      0.00000
    399       4.0191      0.00000
```

The mean potential at the atoms differs from the perfect cell's so that +0.106 eV is added to each, and the perfect cell's highest filled level, 2.426 eV, is taken away. The shares are from VASP's projections on the atoms.

| Spin | Band | Level (eV) | Filling | Atoms spanned | Largest shares |
|---|---|---|---|---|---|
| up | 393 | −0.18 | 1.00 | 2.1 | Cu94 67%, Cl40 7%, Cl75 7% |
| up | 394 | 0.29 | 0.00 | 3.2 | Cu99 53%, Cl77 12%, Cu94 11% |
| down | 393 | −0.05 | 0.63 | 7.6 | Cu104 30%, Cu106 14%, Cu94 9% |
| down | 394 | −0.04 | 0.37 | 10.4 | Cu97 21%, Cu96 12%, Cu90 11% |

The orbital that holds the hole, or part of it, spans 7.6 atoms and lies near the valence band's edge, so the hole has gone to the band. From this start the defect doesn't localise that carrier, so this isn't counted as a charge state of its own. The carrier is taken as free, which leaves out any weaker binding.

##### Charge −2

VASP printed this energy after each step of the relaxation, in eV, and then these last iterations.

```
   1 F= -.85027013E+03 E0= -.85026672E+03  d E =-.681946E-02  mag=     1.0003
   1 F= -.85116404E+03 E0= -.85116208E+03  d E =-.392448E-02  mag=     1.0000
   1 F= -.85175526E+03 E0= -.85175263E+03  d E =-.525975E-02  mag=     1.0000
   1 F= -.85175439E+03 E0= -.85175181E+03  d E =-.515800E-02  mag=     0.9996
   1 F= -.85199890E+03 E0= -.85199334E+03  d E =-.851999E+03  mag=    -0.0938
   2 F= -.85210876E+03 E0= -.85210801E+03  d E =-.852109E+03  mag=    -0.0155
   1 F= -.85199727E+03 E0= -.85199515E+03  d E =-.424394E-02  mag=    -0.9927
   1 F= -.85230172E+03 E0= -.85229891E+03  d E =-.561387E-02  mag=     0.9995
   1 F= -.85238324E+03 E0= -.85237962E+03  d E =-.723292E-02  mag=     1.0000
   1 F= -.85251573E+03 E0= -.85251460E+03  d E =-.226328E-02  mag=     1.0000
   1 F= -.85264872E+03 E0= -.85264826E+03  d E =-.918277E-03  mag=     1.0000
   1 F= -.85276101E+03 E0= -.85276101E+03  d E =-.179247E-07  mag=     1.0000
   1 F= -.85287898E+03 E0= -.85287898E+03  d E =-.139823E-24  mag=     1.0000
   1 F= -.85316750E+03 E0= -.85316750E+03  d E =-.313525E-20  mag=     1.0000
   1 F= -.85349848E+03 E0= -.85349848E+03  d E =-.341816E-05  mag=     1.0000
   1 F= -.85364060E+03 E0= -.85364052E+03  d E =-.166115E-03  mag=     1.0000
   1 F= -.85349229E+03 E0= -.85348844E+03  d E =-.770201E-02  mag=     6.9999
   1 F= -.85378485E+03 E0= -.85378481E+03  d E =-.668299E-04  mag=     4.9997
   1 F= -.85397325E+03 E0= -.85397288E+03  d E =-.728324E-03  mag=     7.0040
   1 F= -.85406851E+03 E0= -.85406849E+03  d E =-.479526E-04  mag=     1.0000
   1 F= -.85411265E+03 E0= -.85411239E+03  d E =-.518412E-03  mag=    -1.0000
   1 F= -.85418303E+03 E0= -.85418300E+03  d E =-.474124E-04  mag=     1.0000
   1 F= -.85416544E+03 E0= -.85416544E+03  d E =-.135174E-05  mag=     1.0000
   1 F= -.85423147E+03 E0= -.85423147E+03  d E =-.180275E-05  mag=     1.0000
   1 F= -.85424516E+03 E0= -.85424515E+03  d E =-.812137E-05  mag=     1.0013
   1 F= -.85427274E+03 E0= -.85427274E+03  d E =-.618903E-06  mag=     0.9998
   1 F= -.85428146E+03 E0= -.85428146E+03  d E =-.896277E-07  mag=     1.0000
   1 F= -.85429242E+03 E0= -.85429242E+03  d E =-.128453E-06  mag=     1.0000
   1 F= -.85429926E+03 E0= -.85429926E+03  d E =-.745451E-07  mag=     1.0000

       N       E                     dE             d eps       ncg     rms          rms(c)
DAV:   1    -0.854299253955E+03   -0.85430E+03   -0.15080E-03  1050   0.114E-01    0.163E-01
DAV:   2    -0.854299262024E+03   -0.80686E-05   -0.35944E-04  1020   0.728E-02    0.139E-01
DAV:   3    -0.854299262457E+03   -0.43354E-06   -0.15915E-04  1020   0.380E-02
   1 F= -.85429926E+03 E0= -.85429926E+03  d E =-.745451E-07  mag=     1.0000

  free  energy   TOTEN  =      -854.29926246 eV
  energy  without entropy=     -854.29926238  energy(sigma->0) =     -854.29926242
```

It started from the perfect crystal's positions, with the bonds round one or two ions bent to hold the extra charge, slightly shaken. In 29 steps F fell by 4.03 eV, E0 ended at −854.2993 eV, and the largest force ended at 0.174 eV/Å. The cell's moment is 1.00 μB, against 0.00 without the defect. The last 26 of those steps, a run of their own, and the second sampling of k took 314 min of wall time on 60 CPU cores.

Its atoms are B 1 to 4, Al 5 to 9, P 10 to 13, Cl 14 to 85, Co 86 to 89 and Cu 90 to 107. These are the relaxed atoms nearest to the defect, and any others that moved far, with the moments that VASP found in their spheres.

| Atom | From the defect (Å) | Offset x, y, z (Å) | Moved (Å) | Moment (μB) |
|---|---|---|---|---|
| Cu94 | 1.65 | −1.07 −0.93 0.84 | 2.21 | 0.19 |
| Cl75 | 1.84 | 0.86 −0.31 1.60 | 0.61 | 0.08 |
| Cu99 | 2.27 | 2.15 0.73 0.06 | 1.27 | 0.36 |
| Cl74 | 2.61 | −0.66 2.49 0.43 | 0.48 | 0.01 |
| Cl40 | 2.65 | −1.96 −1.38 −1.12 | 0.46 | 0.01 |
| Cl77 | 2.65 | 1.94 −0.36 −1.77 | 0.54 | 0.07 |
| Cu101 | 3.68 | −1.09 3.08 −1.68 | 0.29 | −0.01 |
| Cu96 | 3.88 | −1.23 −3.49 −1.15 | 0.82 | 0.02 |
| Cl70 | 3.93 | −2.42 −1.72 2.57 | 0.49 | 0.06 |
| Cl79 | 4.08 | 2.90 2.88 0.14 | 0.21 | 0.02 |
| Cl23 | 4.10 | −3.91 0.99 0.74 | 0.09 | 0.00 |
| Cl81 | 4.14 | 0.58 2.61 −3.15 | 0.17 | −0.05 |
| Cu104 | 4.24 | 0.78 4.16 −0.03 | 1.45 | 0.10 |
| Cl60 | 4.32 | −2.96 1.79 −2.58 | 0.17 | 0.00 |
| Cu106 | 4.96 | 2.58 3.76 −1.95 | 0.30 | 0.04 |
| Cl78 | 6.17 | 1.40 5.78 −1.62 | 0.83 | 0.01 |
| Cl85 | 6.37 | 3.13 −0.30 5.54 | 0.42 | 0.00 |
| Cu102 | 6.51 | 1.15 −5.71 −2.91 | 0.40 | 0.00 |
| Cl48 | 7.73 | 6.03 0.26 4.83 | 0.31 | 0.00 |

VASP's levels round the last filled one were these, in eV.

```
 spin component 1
 k-point     1 :       0.1880    0.3950    0.4580
  band No.  band energies     occupation
    389       2.1816      1.00000
    390       2.2241      1.00000
    391       2.2651      1.00000
    392       2.3622      1.00000
    393       2.3859      1.00000
    394       2.4043      1.00000
    395       3.2135      0.00000
    396       3.2251      0.00000
    397       3.6460      0.00000
    398       3.6485      0.00000
    399       3.8336      0.00000
    400       3.8384      0.00000
 spin component 2
 k-point     1 :       0.1880    0.3950    0.4580
  band No.  band energies     occupation
    388       2.2249      1.00000
    389       2.2743      1.00000
    390       2.3032      1.00000
    391       2.3738      1.00000
    392       2.3982      1.00000
    393       2.5381      1.00000
    394       2.6762      0.00000
    395       3.2098      0.00000
    396       3.2206      0.00000
    397       3.9203      0.00000
    398       4.0051      0.00000
    399       4.0682      0.00000
```

The mean potential at the atoms differs from the perfect cell's so that +0.071 eV is added to each, and the perfect cell's highest filled level, 2.426 eV, is taken away. The shares are from VASP's projections on the atoms.

| Spin | Band | Level (eV) | Filling | Atoms spanned | Largest shares |
|---|---|---|---|---|---|
| up | 394 | 0.05 | 1.00 | 9.6 | Cu97 19%, Cu104 16%, Cu90 14% |
| up | 395 | 0.86 | 0.00 | 4.8 | P11 33%, Cl66 16%, Cl32 16% |
| up | 396 | 0.87 | 0.00 | 4.6 | P13 34%, Cl30 16%, Cl69 16% |
| down | 393 | 0.18 | 1.00 | 3.7 | Cu104 47%, Cu101 19%, Cu99 8% |
| down | 394 | 0.32 | 0.00 | 4.6 | Cu99 40%, Cu94 19%, Cu104 9% |
| down | 395 | 0.86 | 0.00 | 5.4 | P11 31%, Cl66 15%, Cl32 15% |
| down | 396 | 0.87 | 0.00 | 5.1 | P13 32%, Cl30 15%, Cl69 15% |

The orbital that holds the hole, or part of it, spans 4.6 atoms and lies near the valence band's edge, so the hole has gone to the band. From this start the defect doesn't localise that carrier, so this isn't counted as a charge state of its own. The carrier is taken as free, which leaves out any weaker binding.

##### Charge −3

VASP printed this energy after each step of the relaxation, in eV, and then these last iterations.

```
   1 F= -.84724263E+03 E0= -.84723707E+03  d E =-.111173E-01  mag=     0.8389
   1 F= -.84819284E+03 E0= -.84818786E+03  d E =-.994800E-02  mag=     0.6053
   1 F= -.84818633E+03 E0= -.84817947E+03  d E =-.137200E-01  mag=    -0.3080
   1 F= -.84879808E+03 E0= -.84879249E+03  d E =-.848798E+03  mag=    -0.4550
   2 F= -.84910888E+03 E0= -.84910357E+03  d E =-.849109E+03  mag=    -0.7275
   3 F= -.84920183E+03 E0= -.84919643E+03  d E =-.849202E+03  mag=    -0.7676
   4 F= -.84931594E+03 E0= -.84931050E+03  d E =-.849316E+03  mag=    -0.7860
   5 F= -.84943032E+03 E0= -.84942474E+03  d E =-.849430E+03  mag=    -0.8787
   6 F= -.84983570E+03 E0= -.84983012E+03  d E =-.849836E+03  mag=    -0.8818
   7 F= -.85001486E+03 E0= -.85000923E+03  d E =-.850015E+03  mag=    -0.9552
   8 F= -.85035049E+03 E0= -.85034485E+03  d E =-.850350E+03  mag=    -0.9830
   9 F= -.85041062E+03 E0= -.85040498E+03  d E =-.850411E+03  mag=    -0.9677
  10 F= -.84957375E+03 E0= -.84956893E+03  d E =-.849574E+03  mag=    -1.4260
  11 F= -.85056020E+03 E0= -.85055466E+03  d E =-.850560E+03  mag=    -1.1535
  12 F= -.85008791E+03 E0= -.85008467E+03  d E =-.850088E+03  mag=    -1.7080
  13 F= -.84863220E+03 E0= -.84863100E+03  d E =-.848632E+03  mag=    -1.9214
  14 F= -.85048215E+03 E0= -.85047813E+03  d E =-.850482E+03  mag=    -1.5890
  15 F= -.85060378E+03 E0= -.85060147E+03  d E =-.850604E+03  mag=    -1.8177
  16 F= -.85081337E+03 E0= -.85081229E+03  d E =-.850813E+03  mag=    -1.9307
  17 F= -.85092903E+03 E0= -.85092903E+03  d E =-.850929E+03  mag=    -2.0000
  18 F= -.85116688E+03 E0= -.85116688E+03  d E =-.851167E+03  mag=    -2.0000
  19 F= -.85112830E+03 E0= -.85112830E+03  d E =-.851128E+03  mag=    -2.0000
  20 F= -.85131561E+03 E0= -.85131561E+03  d E =-.851316E+03  mag=    -2.0000
  21 F= -.85141454E+03 E0= -.85141454E+03  d E =-.851415E+03  mag=    -2.0000
  22 F= -.85140730E+03 E0= -.85140730E+03  d E =-.851407E+03  mag=    -2.0000
  23 F= -.85153385E+03 E0= -.85153385E+03  d E =-.851534E+03  mag=    -2.0000
  24 F= -.85156885E+03 E0= -.85156885E+03  d E =-.851569E+03  mag=    -2.0000
  25 F= -.85161877E+03 E0= -.85161877E+03  d E =-.851619E+03  mag=    -2.0000
  26 F= -.85155139E+03 E0= -.85155139E+03  d E =-.851551E+03  mag=    -2.0000
  27 F= -.85167077E+03 E0= -.85167077E+03  d E =-.851671E+03  mag=    -2.0000
  28 F= -.85169532E+03 E0= -.85169532E+03  d E =-.851695E+03  mag=    -2.0000
  29 F= -.85169411E+03 E0= -.85169411E+03  d E =-.851694E+03  mag=    -2.0000
  30 F= -.85169978E+03 E0= -.85169978E+03  d E =-.851700E+03  mag=    -2.0000
  31 F= -.85172365E+03 E0= -.85172365E+03  d E =-.851724E+03  mag=    -2.0000
  32 F= -.85173271E+03 E0= -.85173271E+03  d E =-.851733E+03  mag=    -2.0000
  33 F= -.85168964E+03 E0= -.85168964E+03  d E =-.851690E+03  mag=    -2.0000
  34 F= -.85165418E+03 E0= -.85165418E+03  d E =-.851654E+03  mag=    -2.0000
  35 F= -.85170466E+03 E0= -.85170466E+03  d E =-.851705E+03  mag=    -2.0000
  36 F= -.85167625E+03 E0= -.85167625E+03  d E =-.851676E+03  mag=    -2.0000
  37 F= -.85172979E+03 E0= -.85172979E+03  d E =-.851730E+03  mag=    -2.0000
  38 F= -.85173810E+03 E0= -.85173810E+03  d E =-.851738E+03  mag=    -2.0000
  39 F= -.85172520E+03 E0= -.85172520E+03  d E =-.851725E+03  mag=    -2.0000
   1 F= -.85172891E+03 E0= -.85172891E+03  d E =-.190529E-11  mag=    -2.0000

       N       E                     dE             d eps       ncg     rms          rms(c)
DAV:   1    -0.851728906136E+03   -0.85173E+03   -0.24594E-04   960   0.402E-01    0.156E-01
DAV:   2    -0.851728912743E+03   -0.66067E-05   -0.29824E-04   930   0.480E-02    0.142E-01
DAV:   3    -0.851728905921E+03    0.68214E-05   -0.97723E-05   930   0.347E-02
   1 F= -.85172891E+03 E0= -.85172891E+03  d E =-.190529E-11  mag=    -2.0000

  free  energy   TOTEN  =      -851.72890592 eV
  energy  without entropy=     -851.72890592  energy(sigma->0) =     -851.72890592
```

At this charge every ion could keep its nominal one. It started from the perfect crystal's positions, slightly shaken. In 43 steps F fell by 4.49 eV, E0 ended at −851.7289 eV, and the largest force ended at 0.192 eV/Å. The cell's moment is −2.00 μB, against 0.00 without the defect. The last 41 of those steps, a run of their own, and the second sampling of k took 175 min of wall time on 60 CPU cores.

Its atoms are B 1 to 4, Al 5 to 9, P 10 to 13, Cl 14 to 85, Co 86 to 89 and Cu 90 to 107. These are the relaxed atoms nearest to the defect, and any others that moved far, with the moments that VASP found in their spheres.

| Atom | From the defect (Å) | Offset x, y, z (Å) | Moved (Å) | Moment (μB) |
|---|---|---|---|---|
| Cu99 | 1.64 | 1.26 1.05 −0.03 | 2.12 | −0.41 |
| Cl75 | 1.78 | 0.62 −0.33 1.64 | 0.47 | −0.09 |
| Cu94 | 2.00 | −1.33 −1.12 0.99 | 1.92 | −0.15 |
| Cl77 | 2.51 | 1.96 −0.27 −1.55 | 0.37 | −0.09 |
| Cl74 | 2.59 | −0.55 2.50 0.40 | 0.50 | −0.04 |
| Cl40 | 2.63 | −1.93 −1.42 −1.09 | 0.45 | −0.02 |
| Cu101 | 3.68 | −1.02 3.09 −1.72 | 0.31 | −0.06 |
| Cu96 | 3.96 | −1.23 −3.59 −1.17 | 0.75 | 0.00 |
| Cl79 | 4.02 | 2.83 2.86 0.01 | 0.25 | −0.03 |
| Cl23 | 4.02 | −3.82 0.98 0.80 | 0.16 | 0.00 |
| Cl60 | 4.19 | −2.86 1.78 −2.49 | 0.25 | 0.00 |
| Cl70 | 4.21 | −2.60 −1.89 2.72 | 0.22 | 0.04 |
| Cl81 | 4.22 | 0.64 2.69 −3.19 | 0.18 | −0.05 |
| Cl57 | 4.33 | 2.94 −3.15 0.42 | 0.10 | 0.00 |
| Cu104 | 4.37 | 0.90 4.28 −0.13 | 1.28 | −0.03 |
| Cu95 | 5.97 | −3.40 −4.89 −0.48 | 0.37 | 0.01 |
| Cl78 | 6.32 | 1.44 5.91 −1.72 | 0.68 | 0.00 |
| Cl85 | 6.35 | 3.18 −0.27 5.49 | 0.34 | 0.00 |
| Cu97 | 6.77 | −1.64 −6.36 −1.67 | 0.36 | 0.00 |
| Cl66 | 7.37 | −4.92 1.44 −5.30 | 0.57 | −0.22 |
| P11 | 7.56 | −4.93 −0.70 −5.69 | 0.42 | −0.22 |
| Cl33 | 9.20 | −6.24 −2.25 −6.38 | 0.36 | −0.21 |

VASP's levels round the last filled one were these, in eV.

```
 spin component 1
 k-point     1 :       0.1880    0.3950    0.4580
  band No.  band energies     occupation
    388       2.2248      1.00000
    389       2.2408      1.00000
    390       2.2631      1.00000
    391       2.3198      1.00000
    392       2.3631      1.00000
    393       2.4082      1.00000
    394       2.6425      0.00000
    395       2.9525      0.00000
    396       3.0899      0.00000
    397       3.5354      0.00000
    398       3.6203      0.00000
    399       3.6293      0.00000
 spin component 2
 k-point     1 :       0.1880    0.3950    0.4580
  band No.  band energies     occupation
    390       2.1673      1.00000
    391       2.2207      1.00000
    392       2.2332      1.00000
    393       2.2629      1.00000
    394       2.3618      1.00000
    395       2.4059      1.00000
    396       2.9486      0.00000
    397       3.8690      0.00000
    398       3.9033      0.00000
    399       3.9683      0.00000
    400       4.0624      0.00000
    401       4.1172      0.00000
```

The mean potential at the atoms differs from the perfect cell's so that +0.057 eV is added to each, and the perfect cell's highest filled level, 2.426 eV, is taken away. The shares are from VASP's projections on the atoms.

| Spin | Band | Level (eV) | Filling | Atoms spanned | Largest shares |
|---|---|---|---|---|---|
| up | 393 | 0.04 | 1.00 | 5.5 | Cu97 32%, Cu90 23%, Cu95 8% |
| up | 394 | 0.27 | 0.00 | 3.9 | Cu99 45%, Cu94 17%, Cl77 9% |
| up | 395 | 0.58 | 0.00 | 4.7 | P13 34%, Cl68 16%, Cl30 16% |
| up | 396 | 0.72 | 0.00 | 4.3 | P11 29%, Cl66 27%, Cl33 25% |
| down | 395 | 0.04 | 1.00 | 5.4 | Cu97 33%, Cu90 23%, Cu95 9% |
| down | 396 | 0.58 | 0.00 | 4.6 | P13 34%, Cl68 16%, Cl30 16% |

But the nominal charges don't describe this state. The lowest empty orbital is led by Cu99, where an electron's potential energy has changed by −1.6 eV, so that ion has been oxidised.

VASP's potentials at the atoms were these, in eV.

```
       1 -34.0888       2 -34.0756       3 -34.0346       4 -33.5780       5 -81.6333
       6 -81.7923       7 -81.8161       8 -81.6059       9 -81.7106      10 -91.9357
      11 -92.0900      12 -91.9512      13 -94.8641      14 -97.1780      15 -97.8818
      16 -97.8595      17 -97.7725      18 -96.8663      19 -97.2316      20 -96.2244
      21 -97.1233      22 -97.3003      23 -96.2310      24 -97.2540      25 -96.8970
      26 -96.8007      27 -97.6059      28 -97.7384      29 -97.3377      30 -99.7157
      31 -97.8000      32 -97.7688      33 -97.0212      34 -96.6580      35 -97.1629
      36 -97.2709      37 -96.8342      38 -97.0766      39 -96.2455      40 -95.7030
      41 -96.9590      42 -97.1413      43 -96.0578      44 -97.2663      45 -96.8640
      46 -96.3747      47 -97.8438      48 -96.9007      49 -97.1466      50 -97.5180
      51 -97.8357      52 -97.8380      53 -97.8346      54 -96.3858      55 -97.0064
      56 -97.1043      57 -97.1359      58 -96.9369      59 -97.0079      60 -96.8081
      61 -96.3571      62 -96.8440      63 -97.4016      64 -97.7925      65 -97.2578
      66 -96.8817      67 -99.7153      68 -99.7346      69 -99.6984      70 -96.5798
      71 -97.0968      72 -97.4197      73 -96.4659      74 -96.8681      75 -96.2571
      76 -97.2834      77 -94.8447      78 -97.0277      79 -96.6138      80 -96.7325
      81 -97.1513      82 -97.0336      83 -97.2909      84 -96.5009      85 -97.6872
      86 -92.0786      87 -92.3146      88 -92.1922      89 -92.4536      90 -72.2184
      91 -73.8967      92 -72.9544      93 -73.2314      94 -72.7798      95 -73.1771
      96 -72.6843      97 -72.6915      98 -72.8385      99 -73.7660     100 -73.8486
     101 -72.9528     102 -72.6534     103 -72.6780     104 -72.6799     105 -73.2760
     106 -72.9840     107 -72.4966
```

Cl33, 9.2 Å away, lies 2.5 V from the far atoms' median. So the alignment leaves out P11 and Cl33. P11, 7.6 Å away, lies 2.5 V from the far atoms' median. So the alignment leaves out Cl32 and Cl66.

The point-charge model gives +2.484 eV for the images. Beyond 6.31 Å the 62 remaining far atoms' potentials differ from the model's by −0.101 V, with a scatter of 0.238 V. So E_corr = 2.484 − (−3)(−0.101) = +2.179 eV.

E_defect − E_perfect = −851.7289 − (−869.9112) = 18.182 eV.

With the second sampling of k the same atoms gave this.

```
   1 F= -.85172585E+03 E0= -.85172585E+03  d E =-.310307E-13  mag=    -2.0000
```

There the difference is −851.7259 − (−869.8993) = 18.173 eV. The error bar is √(0.009² + 0.715² + 0.015²), which is rounded to 0.72 eV.

Against the pure elements, with E_F = 0, E_f = 18.182 + (2.179) + (−6.668) + (−3)(2.439) = 6.38 ± 0.72 eV. It becomes 6.38 + (−3.86) = 2.51 eV when fixed by the rival phases.

##### Its transition levels

Only charge −3 counts as a state of its own, so no level is found.

#### The Al interstitial, from void 9

##### Charge +3

VASP printed this energy after each step of the relaxation, in eV, and then these last iterations.

```
   1 F= -.88407669E+03 E0= -.88406641E+03  d E =-.205650E-01  mag=    -0.2938
   1 F= -.88513165E+03 E0= -.88512171E+03  d E =-.198781E-01  mag=    -0.4693
   1 F= -.88532380E+03 E0= -.88531473E+03  d E =-.181443E-01  mag=    -0.7000
   1 F= -.88535935E+03 E0= -.88535383E+03  d E =-.110477E-01  mag=     0.4978
   1 F= -.88543415E+03 E0= -.88542935E+03  d E =-.885434E+03  mag=     0.4811
   2 F= -.88519816E+03 E0= -.88519393E+03  d E =-.885198E+03  mag=     0.4470
   3 F= -.88549606E+03 E0= -.88549154E+03  d E =-.885496E+03  mag=     0.4895
   4 F= -.88541931E+03 E0= -.88541533E+03  d E =-.885419E+03  mag=     0.3948
   5 F= -.88552369E+03 E0= -.88551938E+03  d E =-.885524E+03  mag=     0.4550
   6 F= -.88548656E+03 E0= -.88548241E+03  d E =-.885487E+03  mag=     0.4163
   7 F= -.88556033E+03 E0= -.88555605E+03  d E =-.885560E+03  mag=     0.4372
   8 F= -.88555840E+03 E0= -.88555433E+03  d E =-.885558E+03  mag=     0.4101
   9 F= -.88557155E+03 E0= -.88556737E+03  d E =-.885572E+03  mag=     0.4193
  10 F= -.88522527E+03 E0= -.88522074E+03  d E =-.885225E+03  mag=     0.4827
  11 F= -.88556234E+03 E0= -.88555794E+03  d E =-.885562E+03  mag=     0.4631
  12 F= -.88556056E+03 E0= -.88555624E+03  d E =-.885561E+03  mag=     0.4439
  13 F= -.88558541E+03 E0= -.88558120E+03  d E =-.885585E+03  mag=     0.4281
  14 F= -.88558810E+03 E0= -.88558399E+03  d E =-.885588E+03  mag=     0.4169
  15 F= -.88556222E+03 E0= -.88555798E+03  d E =-.885562E+03  mag=     0.4386
  16 F= -.88559679E+03 E0= -.88559250E+03  d E =-.885597E+03  mag=     0.4497
  17 F= -.88555499E+03 E0= -.88555065E+03  d E =-.885555E+03  mag=     0.4538
  18 F= -.88558594E+03 E0= -.88558205E+03  d E =-.885586E+03  mag=     0.3834
  19 F= -.88558822E+03 E0= -.88558395E+03  d E =-.885588E+03  mag=     0.4412
  20 F= -.88560517E+03 E0= -.88560098E+03  d E =-.885605E+03  mag=     0.4312
  21 F= -.88552473E+03 E0= -.88552044E+03  d E =-.885525E+03  mag=     0.4549
  22 F= -.88559867E+03 E0= -.88559440E+03  d E =-.885599E+03  mag=     0.4529
  23 F= -.88558880E+03 E0= -.88558456E+03  d E =-.885589E+03  mag=     0.4287
  24 F= -.88561313E+03 E0= -.88560900E+03  d E =-.885613E+03  mag=     0.4278
  25 F= -.88558964E+03 E0= -.88558544E+03  d E =-.885590E+03  mag=     0.4392
  26 F= -.88562297E+03 E0= -.88561846E+03  d E =-.885623E+03  mag=     0.4807
  27 F= -.88561965E+03 E0= -.88561542E+03  d E =-.885620E+03  mag=     0.4313
  28 F= -.88561992E+03 E0= -.88561571E+03  d E =-.885620E+03  mag=     0.4238
  29 F= -.88562125E+03 E0= -.88561709E+03  d E =-.885621E+03  mag=     0.4124
  30 F= -.88563770E+03 E0= -.88563322E+03  d E =-.885638E+03  mag=     0.4330
  31 F= -.88561495E+03 E0= -.88561052E+03  d E =-.885615E+03  mag=     0.4230
  32 F= -.88564943E+03 E0= -.88564509E+03  d E =-.885649E+03  mag=     0.4298
  33 F= -.88562905E+03 E0= -.88562459E+03  d E =-.885629E+03  mag=     0.3943
  34 F= -.88564170E+03 E0= -.88563743E+03  d E =-.885642E+03  mag=     0.4483
  35 F= -.88564976E+03 E0= -.88564554E+03  d E =-.885650E+03  mag=     0.3868
  36 F= -.88565089E+03 E0= -.88564663E+03  d E =-.885651E+03  mag=     0.3977
  37 F= -.88562679E+03 E0= -.88562262E+03  d E =-.885627E+03  mag=     0.3885
  38 F= -.88566132E+03 E0= -.88565701E+03  d E =-.885661E+03  mag=     0.4110
  39 F= -.88567191E+03 E0= -.88566760E+03  d E =-.885672E+03  mag=     0.4107
  40 F= -.88568212E+03 E0= -.88567787E+03  d E =-.885682E+03  mag=     0.4088
  41 F= -.88560427E+03 E0= -.88559992E+03  d E =-.885604E+03  mag=     0.3485
  42 F= -.88568834E+03 E0= -.88568436E+03  d E =-.885688E+03  mag=     0.3759
  43 F= -.88569059E+03 E0= -.88568655E+03  d E =-.885691E+03  mag=     0.3585
  44 F= -.88572064E+03 E0= -.88571648E+03  d E =-.885721E+03  mag=     0.3701
  45 F= -.88573595E+03 E0= -.88573184E+03  d E =-.885736E+03  mag=     0.3722
  46 F= -.88569893E+03 E0= -.88569522E+03  d E =-.885699E+03  mag=     0.3297
  47 F= -.88574238E+03 E0= -.88573821E+03  d E =-.885742E+03  mag=     0.3561
  48 F= -.88574708E+03 E0= -.88574297E+03  d E =-.885747E+03  mag=     0.4043
  49 F= -.88570668E+03 E0= -.88570259E+03  d E =-.885707E+03  mag=     0.4107
  50 F= -.88573482E+03 E0= -.88573079E+03  d E =-.885735E+03  mag=     0.3936
  51 F= -.88572087E+03 E0= -.88571728E+03  d E =-.885721E+03  mag=     0.3178
  52 F= -.88575834E+03 E0= -.88575438E+03  d E =-.885758E+03  mag=     0.3591
  53 F= -.88575142E+03 E0= -.88574709E+03  d E =-.885751E+03  mag=     0.4063
  54 F= -.88573609E+03 E0= -.88573204E+03  d E =-.885736E+03  mag=     0.3696
  55 F= -.88574235E+03 E0= -.88573837E+03  d E =-.885742E+03  mag=     0.3986
  56 F= -.88481111E+03 E0= -.88480752E+03  d E =-.884811E+03  mag=     0.3415
  57 F= -.88574475E+03 E0= -.88574088E+03  d E =-.885745E+03  mag=     0.3699
  58 F= -.88576420E+03 E0= -.88576040E+03  d E =-.885764E+03  mag=     0.3570
  59 F= -.88577279E+03 E0= -.88576892E+03  d E =-.885773E+03  mag=     0.3595
   1 F= -.88577435E+03 E0= -.88577131E+03  d E =-.607215E-02  mag=     0.3673

       N       E                     dE             d eps       ncg     rms          rms(c)
DAV:   1    -0.885776598706E+03   -0.88578E+03   -0.24729E-03   930   0.595E-01    0.135E+00
DAV:   2    -0.885774978523E+03    0.16202E-02   -0.84987E-04   945   0.159E-01    0.102E+00
DAV:   3    -0.885774349104E+03    0.62942E-03   -0.53412E-04   930   0.112E-01
   1 F= -.88577435E+03 E0= -.88577131E+03  d E =-.607215E-02  mag=     0.3673

  free  energy   TOTEN  =      -885.77434910 eV
  energy  without entropy=     -885.76827695  energy(sigma->0) =     -885.77131303
```

It started from PET-MAD's structure, slightly shaken. In 64 steps F fell by 1.70 eV, E0 ended at −885.7713 eV, and the largest force ended at 0.120 eV/Å. The relaxation hadn't ended, with about 0.08 eV still to gain, so the energy is an upper bound. The cell's moment is 0.24 μB, against 0.00 without the defect. The last 61 of those steps, a run of their own, and the second sampling of k took 204 min of wall time on 60 CPU cores.

Its atoms are B 1 to 4, Al 5 to 11, P 12 to 15, Cl 16 to 87, Co 88 to 91 and Cu 92 to 109. These are the relaxed atoms nearest to the defect, and any others that moved far, with the moments that VASP found in their spheres.

| Atom | From the defect (Å) | Offset x, y, z (Å) | Moved (Å) | Moment (μB) |
|---|---|---|---|---|
| Al11 (the defect's) | 0.00 | 0.00 0.00 0.00 |  | 0.00 |
| Cl70 | 2.07 | 0.07 −1.32 1.60 | 1.28 | 0.00 |
| Cl81 | 2.12 | 0.27 −1.01 −1.85 | 0.70 | 0.00 |
| Cl74 | 2.23 | 1.33 1.79 −0.02 | 0.67 | 0.03 |
| Cl75 | 2.25 | −1.89 1.20 0.21 | 0.21 | 0.03 |
| Co88 | 3.08 | −0.36 2.74 1.36 | 0.29 | 2.67 |
| Cl55 | 3.68 | 3.25 −1.09 1.33 | 0.30 | 0.00 |
| Cl37 | 3.75 | 0.21 1.75 3.31 | 0.39 | 0.01 |
| Cl76 | 3.87 | −3.16 −1.96 −1.09 | 0.15 | 0.00 |
| Cu106 | 3.88 | −2.74 2.04 −1.83 | 1.57 | −0.03 |
| Cu101 | 4.07 | 0.98 −3.58 −1.69 | 0.41 | 0.03 |
| Cu107 | 4.13 | 0.91 2.39 −3.24 | 0.77 | −0.08 |
| Cu108 | 4.13 | −0.16 0.20 −4.13 | 1.08 | −0.17 |
| Cl80 | 4.23 | −1.18 2.10 −3.48 | 0.29 | −0.03 |
| P15 | 4.41 | −2.89 −1.54 2.96 | 0.62 | 0.00 |
| Cu102 | 4.88 | 4.11 2.34 1.19 | 0.63 | −0.01 |
| P14 | 4.92 | 4.61 0.33 1.69 | 0.42 | 0.00 |
| Cu95 | 5.08 | 2.98 0.89 −4.02 | 0.19 | −0.26 |
| Cl49 | 5.28 | 2.93 2.95 −3.25 | 0.78 | −0.04 |
| Cl69 | 5.48 | −1.91 −2.21 4.64 | 0.48 | 0.00 |
| B2 | 5.63 | 2.28 −3.21 4.02 | 0.51 | 0.00 |
| Cl41 | 6.06 | 2.32 5.57 0.55 | 0.33 | 0.00 |
| Cl71 | 6.20 | −4.73 −2.37 3.23 | 0.93 | 0.00 |
| Cl53 | 6.22 | 5.05 −0.01 3.63 | 0.49 | 0.00 |
| Cl54 | 6.32 | 6.27 −0.29 0.73 | 0.31 | 0.00 |

These pairs are much closer than any of their kind in the perfect crystal: Co–Al at 3.08 Å.

VASP's levels round the last filled one were these, in eV.

```
 spin component 1
 k-point     1 :       0.1880    0.3950    0.4580
  band No.  band energies     occupation
    389       1.8155      1.00000
    390       1.8261      1.00000
    391       1.8368      1.00000
    392       1.8471      1.00000
    393       1.8681      1.00000
    394       1.9293      1.00000
    395       2.0765      0.11825
    396       3.7068      0.00000
    397       3.7737      0.00000
    398       3.8384      0.00000
    399       3.8990      0.00000
    400       3.9901      0.00000
 spin component 2
 k-point     1 :       0.1880    0.3950    0.4580
  band No.  band energies     occupation
    389       1.8752      1.00000
    390       1.8993      1.00000
    391       1.9370      1.00000
    392       1.9588      1.00000
    393       1.9798      1.00000
    394       2.0437      0.87313
    395       2.0935      0.00861
    396       3.2055      0.00000
    397       3.6950      0.00000
    398       3.7163      0.00000
    399       4.0614      0.00000
    400       4.1933      0.00000
```

The mean potential at the atoms differs from the perfect cell's so that −0.019 eV is added to each, and the perfect cell's highest filled level, 2.426 eV, is taken away. The shares are from VASP's projections on the atoms.

| Spin | Band | Level (eV) | Filling | Atoms spanned | Largest shares |
|---|---|---|---|---|---|
| up | 394 | −0.52 | 1.00 | 2.3 | Cu94 64%, Cu101 13%, Cl26 5% |
| up | 395 | −0.37 | 0.12 | 6.6 | Cu95 30%, Cu108 18%, Cu107 10% |
| down | 394 | −0.40 | 0.87 | 3.2 | Cu96 51%, Cu101 21%, Cu98 4% |
| down | 395 | −0.35 | 0.01 | 7.7 | Cu99 21%, Cu92 19%, Cu109 14% |
| down | 396 | 0.76 | 0.00 | 1.3 | Co88 86%, Cu105 4%, Cl37 3% |

The defect, or an ion beside it, has taken one or more electrons from the host, each of which leaves a hole. The orbital that holds the hole, or part of it, spans 6.6 atoms and lies near the valence band's edge, so the hole has gone to the band. From this start the defect doesn't localise that carrier, so this isn't counted as a charge state of its own. The carrier is taken as free, which leaves out any weaker binding.

##### Charge +3, another start, from void 98

VASP printed this energy after each step of the relaxation, in eV, and then these last iterations.

```
   1 F= -.88501408E+03 E0= -.88500974E+03  d E =-.866976E-02  mag=     0.2376
   1 F= -.88501479E+03 E0= -.88500988E+03  d E =-.981017E-02  mag=     0.2402
   1 F= -.88523548E+03 E0= -.88523032E+03  d E =-.885235E+03  mag=     0.2450
   2 F= -.88531249E+03 E0= -.88530799E+03  d E =-.885312E+03  mag=     0.2378
   3 F= -.88533998E+03 E0= -.88533628E+03  d E =-.885340E+03  mag=     0.2188
   4 F= -.88539085E+03 E0= -.88538705E+03  d E =-.885391E+03  mag=     0.2071
   5 F= -.88450462E+03 E0= -.88450156E+03  d E =-.884505E+03  mag=     0.1469
   6 F= -.88534918E+03 E0= -.88534584E+03  d E =-.885349E+03  mag=     0.1706
   7 F= -.88544146E+03 E0= -.88543809E+03  d E =-.885441E+03  mag=     0.1812
   8 F= -.88542987E+03 E0= -.88542672E+03  d E =-.885430E+03  mag=     0.1808
   9 F= -.88546270E+03 E0= -.88545943E+03  d E =-.885463E+03  mag=     0.1761
  10 F= -.88545265E+03 E0= -.88544910E+03  d E =-.885453E+03  mag=     0.1205
  11 F= -.88541843E+03 E0= -.88541506E+03  d E =-.885418E+03  mag=     0.2442
  12 F= -.88541570E+03 E0= -.88541233E+03  d E =-.885416E+03  mag=     0.0892
  13 F= -.88537536E+03 E0= -.88537386E+03  d E =-.885375E+03  mag=     0.1034
  14 F= -.88545911E+03 E0= -.88545576E+03  d E =-.885459E+03  mag=     0.1614
  15 F= -.88542075E+03 E0= -.88541746E+03  d E =-.885421E+03  mag=     0.1554
  16 F= -.88546447E+03 E0= -.88546117E+03  d E =-.885464E+03  mag=     0.1545
   1 F= -.88546874E+03 E0= -.88546644E+03  d E =-.459813E-02  mag=     0.1434

       N       E                     dE             d eps       ncg     rms          rms(c)
DAV:   1    -0.885495341586E+03   -0.88550E+03   -0.26797E-01  1140   0.567E-01    0.889E+00
DAV:   2    -0.885455889364E+03    0.39452E-01   -0.40842E-01  1545   0.822E-01    0.110E+00
DAV:   3    -0.885469276474E+03   -0.13387E-01   -0.21079E-02  1410   0.302E-01    0.994E-01
DAV:   4    -0.885468738183E+03    0.53829E-03   -0.14556E-03   990   0.141E-01
   1 F= -.88546874E+03 E0= -.88546644E+03  d E =-.459813E-02  mag=     0.1434

  free  energy   TOTEN  =      -885.46873818 eV
  energy  without entropy=     -885.46414005  energy(sigma->0) =     -885.46643912
```

It started from PET-OMat's structure, slightly shaken. In 19 steps F fell by 0.45 eV, E0 ended at −885.4664 eV, and the largest force ended at 0.175 eV/Å. The cell's moment is 0.03 μB, against 0.00 without the defect. The last 18 of those steps, a run of their own, and the second sampling of k took 116 min of wall time on 60 CPU cores.

Its atoms are B 1 to 4, Al 5 to 11, P 12 to 15, Cl 16 to 87, Co 88 to 91 and Cu 92 to 109. These are the relaxed atoms nearest to the defect, and any others that moved far, with the moments that VASP found in their spheres.

| Atom | From the defect (Å) | Offset x, y, z (Å) | Moved (Å) | Moment (μB) |
|---|---|---|---|---|
| Al11 (the defect's) | 0.00 | 0.00 0.00 0.00 |  | 0.00 |
| Cl70 | 2.06 | 0.73 −1.90 −0.36 | 0.46 | 0.00 |
| Cl32 | 2.10 | −1.65 0.32 1.25 | 0.42 | 0.00 |
| Cl75 | 2.25 | −0.49 1.11 −1.90 | 0.25 | 0.02 |
| Cl37 | 2.28 | 1.72 1.40 0.55 | 0.29 | 0.02 |
| Co88 | 3.35 | 1.24 2.77 −1.41 | 0.60 | 2.67 |
| Cu106 | 3.86 | 0.46 0.30 −3.82 | 0.90 | −0.13 |
| Cl69 | 4.09 | −0.82 −2.74 2.92 | 0.36 | 0.00 |
| Cl26 | 4.14 | 0.41 0.59 4.08 | 0.05 | 0.00 |
| Cl71 | 4.25 | −2.73 −3.22 0.51 | 0.25 | 0.00 |
| P15 | 4.27 | −2.69 −2.37 2.31 | 2.05 | 0.00 |
| Cl81 | 4.31 | 1.82 −1.41 −3.64 | 0.21 | −0.05 |
| Cl18 | 4.34 | −4.00 −0.54 −1.60 | 0.08 | 0.00 |
| Cl21 | 4.38 | −2.98 3.17 −0.49 | 0.05 | −0.01 |
| Cl36 | 4.68 | 0.29 4.62 −0.72 | 0.32 | 0.06 |
| Cl80 | 5.76 | 0.18 1.67 −5.51 | 0.53 | −0.02 |
| Cu108 | 6.01 | 1.57 −0.60 −5.77 | 0.34 | −0.20 |

VASP's levels round the last filled one were these, in eV.

```
 spin component 1
 k-point     1 :       0.1880    0.3950    0.4580
  band No.  band energies     occupation
    389       1.8139      1.00000
    390       1.8330      1.00000
    391       1.8393      1.00000
    392       1.8832      1.00000
    393       1.8971      1.00000
    394       1.9324      1.00000
    395       2.0803      0.01302
    396       3.3591      0.00000
    397       3.4749      0.00000
    398       3.7021      0.00000
    399       3.7918      0.00000
    400       3.8350      0.00000
 spin component 2
 k-point     1 :       0.1880    0.3950    0.4580
  band No.  band energies     occupation
    389       1.8373      1.00000
    390       1.8431      1.00000
    391       1.8589      1.00000
    392       1.8876      1.00000
    393       1.9341      1.00000
    394       2.0294      0.91541
    395       2.0695      0.07157
    396       3.1956      0.00000
    397       3.4759      0.00000
    398       3.5676      0.00000
    399       3.7901      0.00000
    400       3.9786      0.00000
```

The mean potential at the atoms differs from the perfect cell's so that −0.019 eV is added to each, and the perfect cell's highest filled level, 2.426 eV, is taken away. The shares are from VASP's projections on the atoms.

| Spin | Band | Level (eV) | Filling | Atoms spanned | Largest shares |
|---|---|---|---|---|---|
| up | 394 | −0.51 | 1.00 | 6.8 | Cu95 25%, Cu100 23%, Cu107 11% |
| up | 395 | −0.37 | 0.01 | 7.5 | Cu100 20%, Cu108 20%, Cu101 14% |
| up | 396 | 0.91 | 0.00 | 1.3 | Co89 86%, Cu94 4%, Cl47 3% |
| down | 394 | −0.42 | 0.92 | 1.4 | Cu96 84%, Cl72 5%, Cl22 3% |
| down | 395 | −0.38 | 0.07 | 7.1 | Cu92 22%, Cu99 20%, Cu109 17% |
| down | 396 | 0.75 | 0.00 | 1.3 | Co88 88%, Cu105 3%, Cl74 3% |

The defect, or an ion beside it, has taken one or more electrons from the host, each of which leaves a hole. The orbital that holds the hole, or part of it, spans 7.1 atoms and lies near the valence band's edge, so the hole has gone to the band. From this start the defect doesn't localise that carrier, so this isn't counted as a charge state of its own. The carrier is taken as free, which leaves out any weaker binding.

##### Charge +2

VASP printed this energy after each step of the relaxation, in eV, and then these last iterations.

```
   1 F= -.88141048E+03 E0= -.88140424E+03  d E =-.124901E-01  mag=     0.4163
   1 F= -.88287460E+03 E0= -.88286840E+03  d E =-.882875E+03  mag=     0.3919
   2 F= -.88275234E+03 E0= -.88274621E+03  d E =-.882752E+03  mag=     0.3506
   3 F= -.88315091E+03 E0= -.88314478E+03  d E =-.883151E+03  mag=     0.3844
   4 F= -.88326317E+03 E0= -.88325713E+03  d E =-.883263E+03  mag=     0.3390
   5 F= -.88333698E+03 E0= -.88333105E+03  d E =-.883337E+03  mag=     0.3296
   6 F= -.88332240E+03 E0= -.88331675E+03  d E =-.883322E+03  mag=     0.3187
   7 F= -.88337758E+03 E0= -.88337175E+03  d E =-.883378E+03  mag=     0.3531
   8 F= -.88341526E+03 E0= -.88340944E+03  d E =-.883415E+03  mag=     0.3436
   9 F= -.88342938E+03 E0= -.88342320E+03  d E =-.883429E+03  mag=     0.3650
  10 F= -.88334594E+03 E0= -.88334006E+03  d E =-.883346E+03  mag=     0.3498
  11 F= -.88343307E+03 E0= -.88342742E+03  d E =-.883433E+03  mag=     0.2939
  12 F= -.88341942E+03 E0= -.88341363E+03  d E =-.883419E+03  mag=     0.2800
  13 F= -.88320053E+03 E0= -.88319474E+03  d E =-.883201E+03  mag=     0.3165
  14 F= -.88249644E+03 E0= -.88249038E+03  d E =-.882496E+03  mag=     0.2973
  15 F= -.88315230E+03 E0= -.88314622E+03  d E =-.883152E+03  mag=     0.2720
  16 F= -.88333805E+03 E0= -.88333167E+03  d E =-.883338E+03  mag=     0.3288
   1 F= -.88336029E+03 E0= -.88335439E+03  d E =-.118156E-01  mag=     0.2858
   1 F= -.88329471E+03 E0= -.88328880E+03  d E =-.118202E-01  mag=     0.3058
   1 F= -.88337736E+03 E0= -.88337102E+03  d E =-.883377E+03  mag=     0.3087
   2 F= -.88340844E+03 E0= -.88340205E+03  d E =-.883408E+03  mag=     0.3666
   3 F= -.88322003E+03 E0= -.88321339E+03  d E =-.883220E+03  mag=     0.2985
   4 F= -.88326732E+03 E0= -.88326080E+03  d E =-.883267E+03  mag=     0.2590
   5 F= -.88224327E+03 E0= -.88223860E+03  d E =-.882243E+03  mag=    -0.4607
   6 F= -.88094935E+03 E0= -.88094299E+03  d E =-.880949E+03  mag=     0.0239
   7 F= -.88272878E+03 E0= -.88272188E+03  d E =-.882729E+03  mag=     0.1185
   8 F= -.88225259E+03 E0= -.88224639E+03  d E =-.882253E+03  mag=     0.1217
   9 F= -.88268934E+03 E0= -.88268331E+03  d E =-.882689E+03  mag=     0.2308
  10 F= -.88192155E+03 E0= -.88191586E+03  d E =-.881922E+03  mag=     0.4761
  11 F= -.87930704E+03 E0= -.87930053E+03  d E =-.879307E+03  mag=     0.2388
  12 F= -.88184768E+03 E0= -.88184111E+03  d E =-.881848E+03  mag=     0.2123
   1 F= -.88215358E+03 E0= -.88214699E+03  d E =-.131875E-01  mag=     0.1646
   1 F= -.88342075E+03 E0= -.88341435E+03  d E =-.128073E-01  mag=     0.3209

       N       E                     dE             d eps       ncg     rms          rms(c)
DAV:   1    -0.883421849970E+03   -0.88342E+03   -0.21160E-03  1000   0.370E-01    0.126E+00
DAV:   2    -0.883420755138E+03    0.10948E-02   -0.24336E-03   960   0.155E-01    0.654E-01
DAV:   3    -0.883420751409E+03    0.37288E-05   -0.69761E-04   864   0.103E-01
   1 F= -.88342075E+03 E0= -.88341435E+03  d E =-.128073E-01  mag=     0.3209

  free  energy   TOTEN  =      -883.42075141 eV
  energy  without entropy=     -883.40794413  energy(sigma->0) =     -883.41434777
```

It started from PET-MAD's structure, with the bonds round one or two ions bent to hold the extra charge, slightly shaken. In 33 steps F fell by 2.01 eV, E0 ended at −883.4144 eV, and the largest force ended at 0.208 eV/Å. The cell's moment is 0.32 μB, against 0.00 without the defect. The last 15 of those steps, a run of their own, took 450 min of wall time on 16 CPU cores.

Its atoms are B 1 to 4, Al 5 to 11, P 12 to 15, Cl 16 to 87, Co 88 to 91 and Cu 92 to 109. These are the relaxed atoms nearest to the defect, and any others that moved far, with the moments that VASP found in their spheres.

| Atom | From the defect (Å) | Offset x, y, z (Å) | Moved (Å) | Moment (μB) |
|---|---|---|---|---|
| Al11 (the defect's) | 0.00 | 0.00 0.00 0.00 |  | 0.00 |
| Cl70 | 2.07 | 0.06 −1.29 1.61 | 1.31 | 0.00 |
| Cl81 | 2.12 | 0.22 −1.01 −1.85 | 0.65 | 0.00 |
| Cl74 | 2.22 | 1.32 1.78 −0.06 | 0.74 | 0.03 |
| Cl75 | 2.26 | −1.91 1.18 0.24 | 0.23 | 0.03 |
| Co88 | 3.08 | −0.37 2.78 1.28 | 0.22 | 2.67 |
| Cu106 | 3.65 | −2.09 2.60 −1.49 | 1.33 | 0.01 |
| Cl55 | 3.67 | 3.26 −1.07 1.32 | 0.41 | 0.00 |
| Cl37 | 3.75 | 0.16 1.84 3.26 | 0.37 | 0.02 |
| Cl76 | 3.85 | −3.14 −1.88 −1.17 | 0.18 | 0.00 |
| Cu101 | 3.98 | 0.95 −3.46 −1.72 | 0.41 | 0.00 |
| Cu108 | 4.18 | −0.13 0.23 −4.17 | 1.03 | −0.06 |
| Cu107 | 4.21 | 0.76 2.47 −3.33 | 0.81 | −0.02 |
| Cl24 | 4.24 | 3.70 −0.29 −2.05 | 0.13 | 0.00 |
| Cl80 | 4.30 | −1.32 2.09 −3.51 | 0.32 | −0.01 |
| P15 | 4.43 | −2.83 −1.59 3.01 | 0.44 | 0.00 |
| Cu102 | 4.82 | 3.99 2.43 1.18 | 0.64 | −0.01 |
| P14 | 4.86 | 4.54 0.43 1.68 | 0.46 | 0.00 |
| Cl49 | 5.29 | 2.78 3.05 −3.32 | 0.75 | −0.01 |
| Cl46 | 5.43 | 1.70 −0.64 −5.12 | 0.32 | −0.02 |
| B2 | 5.53 | 2.17 −3.16 3.98 | 0.49 | 0.00 |
| Cl41 | 6.12 | 2.15 5.71 0.49 | 0.31 | 0.00 |
| Cl71 | 6.12 | −4.70 −2.38 3.11 | 0.77 | 0.00 |
| Cl53 | 6.15 | 4.97 0.10 3.63 | 0.51 | 0.00 |

These pairs are much closer than any of their kind in the perfect crystal: Co–Al at 3.08 Å.

VASP's levels round the last filled one were these, in eV.

```
 spin component 1
 k-point     1 :       0.1880    0.3950    0.4580
  band No.  band energies     occupation
    390       1.9533      1.00000
    391       1.9733      1.00000
    392       1.9883      1.00000
    393       1.9962      1.00000
    394       2.0410      1.00000
    395       2.2195      0.66165
    396       3.6340      0.00000
    397       3.7622      0.00000
    398       3.9767      0.00000
    399       3.9853      0.00000
    400       4.0625      0.00000
    401       4.1301      0.00000
 spin component 2
 k-point     1 :       0.1880    0.3950    0.4580
  band No.  band energies     occupation
    389       1.9749      1.00000
    390       2.0032      1.00000
    391       2.0239      1.00000
    392       2.0478      1.00000
    393       2.1023      1.00000
    394       2.2056      0.91959
    395       2.2283      0.41876
    396       3.0066      0.00000
    397       3.4819      0.00000
    398       3.6335      0.00000
    399       3.8641      0.00000
    400       4.2554      0.00000
```

The mean potential at the atoms differs from the perfect cell's so that −0.050 eV is added to each, and the perfect cell's highest filled level, 2.426 eV, is taken away. The shares are from VASP's projections on the atoms.

| Spin | Band | Level (eV) | Filling | Atoms spanned | Largest shares |
|---|---|---|---|---|---|
| up | 395 | −0.26 | 0.66 | 4.8 | Cu95 39%, Cu108 17%, Cu107 8% |
| up | 396 | 1.16 | 0.00 | 4.6 | P13 34%, Cl34 16%, Cl68 16% |
| down | 394 | −0.27 | 0.92 | 1.4 | Cu96 84%, Cl72 4%, Cl42 3% |
| down | 395 | −0.25 | 0.42 | 6.4 | Cu92 24%, Cu99 21%, Cu109 18% |
| down | 396 | 0.53 | 0.00 | 1.4 | Co88 84%, Cu105 4%, Cl37 3% |

The defect, or an ion beside it, has taken one or more electrons from the host, each of which leaves a hole. The orbital that holds the hole, or part of it, spans 4.8 atoms and lies near the valence band's edge, so the hole has gone to the band. From this start the defect doesn't localise that carrier, so this isn't counted as a charge state of its own. The carrier is taken as free, which leaves out any weaker binding.

##### Charge +1

VASP printed this energy after each step of the relaxation, in eV, and then these last iterations.

```
   1 F= -.87882622E+03 E0= -.87881902E+03  d E =-.144066E-01  mag=    -0.2949
   1 F= -.88033873E+03 E0= -.88033363E+03  d E =-.880339E+03  mag=    -0.0234
   2 F= -.88070694E+03 E0= -.88070348E+03  d E =-.880707E+03  mag=    -0.0000
   3 F= -.88084282E+03 E0= -.88084226E+03  d E =-.880843E+03  mag=    -0.0002
   4 F= -.88094492E+03 E0= -.88094415E+03  d E =-.880945E+03  mag=    -0.0005
   5 F= -.88100874E+03 E0= -.88100839E+03  d E =-.881009E+03  mag=    -0.0001
   6 F= -.88087816E+03 E0= -.88087816E+03  d E =-.880878E+03  mag=    -0.0000
   7 F= -.88108178E+03 E0= -.88108178E+03  d E =-.881082E+03  mag=    -0.0000
   8 F= -.88108951E+03 E0= -.88108951E+03  d E =-.881090E+03  mag=     0.0000
   9 F= -.88111006E+03 E0= -.88111006E+03  d E =-.881110E+03  mag=    -0.0000
  10 F= -.88112510E+03 E0= -.88112510E+03  d E =-.881125E+03  mag=    -0.0000
  11 F= -.88113894E+03 E0= -.88113894E+03  d E =-.881139E+03  mag=     0.0000
  12 F= -.88114542E+03 E0= -.88114542E+03  d E =-.881145E+03  mag=    -0.0000
  13 F= -.88115058E+03 E0= -.88115058E+03  d E =-.881151E+03  mag=    -0.0000
  14 F= -.88115898E+03 E0= -.88115898E+03  d E =-.881159E+03  mag=    -0.0000
  15 F= -.88116436E+03 E0= -.88116436E+03  d E =-.881164E+03  mag=     0.0000
  16 F= -.88116917E+03 E0= -.88116917E+03  d E =-.881169E+03  mag=     0.0000
  17 F= -.88116749E+03 E0= -.88116749E+03  d E =-.881167E+03  mag=    -0.0000
  18 F= -.88117425E+03 E0= -.88117425E+03  d E =-.881174E+03  mag=    -0.0000
  19 F= -.88118712E+03 E0= -.88118712E+03  d E =-.881187E+03  mag=    -0.0000
  20 F= -.88119546E+03 E0= -.88119546E+03  d E =-.881195E+03  mag=    -0.0000
  21 F= -.88119873E+03 E0= -.88119873E+03  d E =-.881199E+03  mag=     0.0000
  22 F= -.88119208E+03 E0= -.88119208E+03  d E =-.881192E+03  mag=     0.0000
  23 F= -.88120897E+03 E0= -.88120897E+03  d E =-.881209E+03  mag=     0.0000
  24 F= -.88123756E+03 E0= -.88123756E+03  d E =-.881238E+03  mag=     0.0000
  25 F= -.88127658E+03 E0= -.88127658E+03  d E =-.881277E+03  mag=     0.0000
  26 F= -.88128936E+03 E0= -.88128936E+03  d E =-.881289E+03  mag=    -0.0000
  27 F= -.88129583E+03 E0= -.88129583E+03  d E =-.881296E+03  mag=    -0.0000
  28 F= -.88129146E+03 E0= -.88129146E+03  d E =-.881291E+03  mag=    -0.0000
  29 F= -.88131391E+03 E0= -.88131391E+03  d E =-.881314E+03  mag=     0.0000
  30 F= -.88127248E+03 E0= -.88127248E+03  d E =-.881272E+03  mag=     0.0000
  31 F= -.88133697E+03 E0= -.88133697E+03  d E =-.881337E+03  mag=    -0.0000
  32 F= -.88133400E+03 E0= -.88133400E+03  d E =-.881334E+03  mag=    -0.0000
  33 F= -.88134221E+03 E0= -.88134221E+03  d E =-.881342E+03  mag=    -0.0000
  34 F= -.88134181E+03 E0= -.88134181E+03  d E =-.881342E+03  mag=    -0.0000
  35 F= -.88135040E+03 E0= -.88135040E+03  d E =-.881350E+03  mag=    -0.0000
  36 F= -.88132643E+03 E0= -.88132643E+03  d E =-.881326E+03  mag=    -0.0000
  37 F= -.88135602E+03 E0= -.88135602E+03  d E =-.881356E+03  mag=    -0.0000
  38 F= -.88135615E+03 E0= -.88135615E+03  d E =-.881356E+03  mag=     0.0000
  39 F= -.88135849E+03 E0= -.88135849E+03  d E =-.881358E+03  mag=     0.0000
  40 F= -.88135641E+03 E0= -.88135641E+03  d E =-.881356E+03  mag=     0.0000
  41 F= -.88135672E+03 E0= -.88135672E+03  d E =-.881357E+03  mag=     0.0000
  42 F= -.88135716E+03 E0= -.88135716E+03  d E =-.881357E+03  mag=     0.0000
  43 F= -.88136015E+03 E0= -.88136015E+03  d E =-.881360E+03  mag=     0.0000
  44 F= -.88135838E+03 E0= -.88135838E+03  d E =-.881358E+03  mag=     0.0000
   1 F= -.88136050E+03 E0= -.88136050E+03  d E =-.213720E-23  mag=     0.0000

       N       E                     dE             d eps       ncg     rms          rms(c)
DAV:   1    -0.881360489618E+03   -0.88136E+03   -0.24557E-04   864   0.672E-02    0.308E-02
DAV:   2    -0.881360502163E+03   -0.12545E-04   -0.15133E-04   864   0.422E-02    0.332E-02
DAV:   3    -0.881360504589E+03   -0.24254E-05   -0.42547E-05   864   0.193E-02
   1 F= -.88136050E+03 E0= -.88136050E+03  d E =-.213720E-23  mag=     0.0000

  free  energy   TOTEN  =      -881.36050459 eV
  energy  without entropy=     -881.36050459  energy(sigma->0) =     -881.36050459
```

It has 2 electrons more than the nominal charges would give. It started from PET-MAD's structure, with the bonds round one or two ions bent to hold the extra charge, slightly shaken. In 46 steps F fell by 2.53 eV, E0 ended at −881.3605 eV, and the largest force ended at 0.109 eV/Å. The cell's moment is 0.00 μB, against 0.00 without the defect. The relaxation and the second sampling of k took 265 min of wall time on 16 CPU cores.

Its atoms are B 1 to 4, Al 5 to 11, P 12 to 15, Cl 16 to 87, Co 88 to 91 and Cu 92 to 109. These are the relaxed atoms nearest to the defect, and any others that moved far, with the moments that VASP found in their spheres.

| Atom | From the defect (Å) | Offset x, y, z (Å) | Moved (Å) | Moment (μB) |
|---|---|---|---|---|
| Al11 (the defect's) | 0.00 | 0.00 0.00 0.00 |  | 0.00 |
| Cl70 | 2.08 | 0.14 −1.32 1.60 | 1.34 | 0.00 |
| Cl81 | 2.12 | 0.25 −1.05 −1.83 | 0.73 | 0.00 |
| Cl74 | 2.21 | 1.30 1.79 −0.02 | 0.65 | 0.03 |
| Cl75 | 2.25 | −1.90 1.17 0.27 | 0.19 | 0.03 |
| Co88 | 3.08 | −0.34 2.72 1.42 | 0.29 | 2.67 |
| Cl55 | 3.70 | 3.29 −0.80 1.49 | 0.46 | 0.00 |
| Cl37 | 3.78 | 0.21 1.73 3.36 | 0.41 | 0.02 |
| Cu106 | 3.82 | −2.76 1.97 −1.76 | 1.58 | 0.01 |
| Cl76 | 3.85 | −3.14 −1.99 −1.02 | 0.13 | 0.00 |
| Cu101 | 3.96 | 0.95 −3.46 −1.68 | 0.29 | 0.00 |
| Cu108 | 4.10 | 0.03 0.30 −4.09 | 1.10 | −0.01 |
| Cu107 | 4.14 | 0.84 2.51 −3.19 | 0.81 | 0.00 |
| Cl24 | 4.21 | 3.70 −0.38 −1.97 | 0.09 | 0.00 |
| Cl80 | 4.22 | −1.23 2.10 −3.44 | 0.36 | 0.00 |
| P15 | 4.39 | −2.87 −1.59 2.91 | 0.69 | 0.00 |
| Cl49 | 5.24 | 2.90 2.95 −3.21 | 0.75 | 0.00 |
| P14 | 5.26 | 4.86 0.36 1.98 | 0.72 | 0.00 |
| Cu102 | 5.42 | 4.57 2.42 1.63 | 1.22 | −0.01 |
| Cl69 | 5.46 | −1.89 −2.27 4.60 | 0.57 | 0.00 |
| B2 | 5.60 | 2.24 −3.19 4.03 | 0.57 | 0.00 |
| Cl23 | 5.90 | 4.94 3.18 −0.50 | 0.33 | 0.00 |
| Cl71 | 6.17 | −4.71 −2.45 3.15 | 0.86 | 0.00 |
| Cl54 | 6.44 | 6.37 −0.39 0.88 | 0.42 | 0.00 |

These pairs are much closer than any of their kind in the perfect crystal: Co–Al at 3.08 Å.

VASP's levels round the last filled one were these, in eV.

```
 spin component 1
 k-point     1 :       0.1880    0.3950    0.4580
  band No.  band energies     occupation
    390       2.1958      1.00000
    391       2.2084      1.00000
    392       2.3334      1.00000
    393       2.3903      1.00000
    394       2.4048      1.00000
    395       2.4935      1.00000
    396       3.6035      0.00000
    397       3.7946      0.00000
    398       3.9251      0.00000
    399       3.9889      0.00000
    400       4.0298      0.00000
    401       4.1600      0.00000
 spin component 2
 k-point     1 :       0.1880    0.3950    0.4580
  band No.  band energies     occupation
    390       2.2142      1.00000
    391       2.2248      1.00000
    392       2.3346      1.00000
    393       2.3904      1.00000
    394       2.4048      1.00000
    395       2.4926      1.00000
    396       3.1325      0.00000
    397       3.5956      0.00000
    398       3.6271      0.00000
    399       3.9789      0.00000
    400       4.2165      0.00000
    401       4.4020      0.00000
```

The mean potential at the atoms differs from the perfect cell's so that −0.085 eV is added to each, and the perfect cell's highest filled level, 2.426 eV, is taken away. The shares are from VASP's projections on the atoms.

| Spin | Band | Level (eV) | Filling | Atoms spanned | Largest shares |
|---|---|---|---|---|---|
| up | 395 | −0.02 | 1.00 | 2.4 | Cu92 62%, Cu99 16%, Cl45 6% |
| up | 396 | 1.09 | 0.00 | 4.7 | P13 34%, Cl68 16%, Cl34 16% |
| down | 395 | −0.02 | 1.00 | 2.4 | Cu92 62%, Cu99 16%, Cl45 6% |
| down | 396 | 0.62 | 0.00 | 1.4 | Co88 86%, Cu105 4%, Cl37 3% |

VASP's potentials at the atoms were these, in eV.

```
       1 -33.5889       2 -34.0000       3 -33.8004       4 -33.4076       5 -81.7035
       6 -81.4977       7 -81.3604       8 -81.9325       9 -81.6115      10 -81.4294
      11 -82.2536      12 -91.3666      13 -94.1965      14 -91.7950      15 -90.6043
      16 -97.2516      17 -97.2517      18 -97.2660      19 -97.2323      20 -96.7726
      21 -97.0091      22 -96.8748      23 -96.9993      24 -96.5015      25 -96.6259
      26 -96.7140      27 -96.8615      28 -96.4043      29 -97.0723      30 -97.3469
      31 -96.6945      32 -96.7079      33 -99.0574      34 -99.0525      35 -99.0710
      36 -96.8890      37 -96.9549      38 -97.0695      39 -96.5571      40 -96.7870
      41 -96.0902      42 -96.8433      43 -96.7177      44 -96.9048      45 -96.1055
      46 -97.1147      47 -96.7620      48 -96.3418      49 -96.2911      50 -97.3275
      51 -97.0237      52 -97.0468      53 -97.7117      54 -97.6915      55 -97.6980
      56 -97.1569      57 -97.1528      58 -97.5985      59 -97.0664      60 -96.7992
      61 -96.7951      62 -96.9713      63 -96.8556      64 -96.4851      65 -97.6897
      66 -97.4344      67 -96.9606      68 -99.0886      69 -96.7050      70 -96.6010
      71 -96.7051      72 -96.2020      73 -96.7783      74 -97.7676      75 -98.1856
      76 -96.8765      77 -95.9229      78 -97.1671      79 -96.7955      80 -97.3122
      81 -97.4469      82 -96.7938      83 -96.9508      84 -97.2787      85 -97.1788
      86 -96.2381      87 -97.8702      88 -92.5293      89 -92.0942      90 -91.7654
      91 -92.1269      92 -72.1024      93 -73.4047      94 -72.6236      95 -72.6955
      96 -72.2703      97 -72.8677      98 -72.9817      99 -72.6716     100 -72.8810
     101 -72.5209     102 -73.8334     103 -72.6515     104 -72.7406     105 -72.8261
     106 -72.9878     107 -73.1037     108 -73.0354     109 -72.6421
```

The point-charge model gives +0.276 eV for the images. Beyond 6.31 Å the 62 far atoms' potentials differ from the model's by +0.062 V, with a scatter of 0.168 V. So E_corr = 0.276 − (+1)(0.062) = +0.214 eV.

E_defect − E_perfect = −881.3605 − (−869.9112) = −11.449 eV.

With the second sampling of k the same atoms gave this.

```
   1 F= -.88135083E+03 E0= -.88135083E+03  d E =-.658624E-30  mag=     0.0000
```

There the difference is −881.3508 − (−869.8993) = −11.452 eV. The error bar is √(0.002² + 0.168² + 0.006²), which is rounded to 0.17 eV.

Against the pure elements, with E_F = 0, E_f = −11.449 + (0.214) − (−6.668) + (+1)(2.439) = −2.13 ± 0.17 eV. It becomes −2.13 − (−3.86) = 1.73 eV when fixed by the rival phases.

##### Charge 0

VASP printed this energy after each step of the relaxation, in eV, and then these last iterations.

```
   1 F= -.87625190E+03 E0= -.87625190E+03  d E =-.408734E-15  mag=    -0.9993
   1 F= -.87770265E+03 E0= -.87770265E+03  d E =-.877703E+03  mag=     0.9993
   2 F= -.87787248E+03 E0= -.87787248E+03  d E =-.877872E+03  mag=     0.9999
   3 F= -.87804639E+03 E0= -.87804639E+03  d E =-.878046E+03  mag=     0.9999
   4 F= -.87820775E+03 E0= -.87820775E+03  d E =-.878208E+03  mag=     1.0000
   5 F= -.87824779E+03 E0= -.87824779E+03  d E =-.878248E+03  mag=     1.0001
   6 F= -.87826473E+03 E0= -.87826473E+03  d E =-.878265E+03  mag=     0.9999
   7 F= -.87830409E+03 E0= -.87830409E+03  d E =-.878304E+03  mag=     0.9999
   8 F= -.87831675E+03 E0= -.87831675E+03  d E =-.878317E+03  mag=     0.9999
   9 F= -.87832415E+03 E0= -.87832415E+03  d E =-.878324E+03  mag=     1.0001
  10 F= -.87833206E+03 E0= -.87833206E+03  d E =-.878332E+03  mag=     1.0001
  11 F= -.87833862E+03 E0= -.87833862E+03  d E =-.878339E+03  mag=     1.0000
  12 F= -.87834175E+03 E0= -.87834175E+03  d E =-.878342E+03  mag=     1.0000
  13 F= -.87834659E+03 E0= -.87834659E+03  d E =-.878347E+03  mag=     1.0000
  14 F= -.87834782E+03 E0= -.87834782E+03  d E =-.878348E+03  mag=     1.0000
  15 F= -.87835007E+03 E0= -.87835007E+03  d E =-.878350E+03  mag=     1.0000
  16 F= -.87835094E+03 E0= -.87835094E+03  d E =-.878351E+03  mag=     1.0000
  17 F= -.87835618E+03 E0= -.87835618E+03  d E =-.878356E+03  mag=     1.0000
  18 F= -.87835731E+03 E0= -.87835731E+03  d E =-.878357E+03  mag=     1.0001
   1 F= -.87836138E+03 E0= -.87836138E+03  d E =-.105171E-26  mag=     1.0000

       N       E                     dE             d eps       ncg     rms          rms(c)
...
DAV:   5    -0.878369684661E+03   -0.14725E-01   -0.19223E-01  2408   0.129E+00    0.153E+00
DAV:   6    -0.878371196067E+03   -0.15114E-02   -0.13826E-02  2544   0.404E-01    0.103E+00
DAV:   7    -0.878361511028E+03    0.96850E-02   -0.27010E-02  2728   0.684E-01    0.659E-01
DAV:   8    -0.878361116208E+03    0.39482E-03   -0.13831E-02  2488   0.363E-01    0.183E-01
DAV:   9    -0.878361392268E+03   -0.27606E-03   -0.53027E-03  2312   0.263E-01    0.177E-01
DAV:  10    -0.878361381647E+03    0.10620E-04   -0.60347E-04  1032   0.172E-01
   1 F= -.87836138E+03 E0= -.87836138E+03  d E =-.105171E-26  mag=     1.0000

  free  energy   TOTEN  =      -878.36138165 eV
  energy  without entropy=     -878.36138165  energy(sigma->0) =     -878.36138165
```

It has 3 electrons more than the nominal charges would give. It started from PET-MAD's structure, with the bonds round one or two ions bent to hold the extra charge, slightly shaken. In 20 steps F fell by 2.11 eV, E0 ended at −878.3614 eV, and the largest force ended at 0.088 eV/Å. The cell's moment is 1.00 μB, against 0.00 without the defect. The relaxation and the second sampling of k took 242 min of wall time on 16 CPU cores.

Its atoms are B 1 to 4, Al 5 to 11, P 12 to 15, Cl 16 to 87, Co 88 to 91 and Cu 92 to 109. These are the relaxed atoms nearest to the defect, and any others that moved far, with the moments that VASP found in their spheres.

| Atom | From the defect (Å) | Offset x, y, z (Å) | Moved (Å) | Moment (μB) |
|---|---|---|---|---|
| Al11 (the defect's) | 0.00 | 0.00 0.00 0.00 |  | 0.00 |
| Cl70 | 2.08 | 0.09 −1.37 1.56 | 1.35 | 0.00 |
| Cl81 | 2.16 | 0.19 −1.06 −1.87 | 0.52 | 0.00 |
| Cl75 | 2.18 | −1.89 1.08 0.11 | 0.32 | −0.01 |
| Cl74 | 2.22 | 1.44 1.68 −0.17 | 0.81 | 0.00 |
| Co88 | 3.15 | −0.31 3.03 0.81 | 0.45 | −1.99 |
| Cl37 | 3.52 | −0.03 1.91 2.96 | 0.48 | 0.04 |
| Cu106 | 3.57 | −1.62 2.89 −1.33 | 1.55 | 0.01 |
| Cl55 | 3.71 | 3.30 −1.22 1.15 | 0.53 | 0.00 |
| Cu101 | 3.94 | 0.85 −3.40 −1.81 | 0.30 | 0.00 |
| Cl76 | 4.03 | −3.28 −1.97 −1.28 | 0.08 | 0.00 |
| Cu108 | 4.15 | −0.11 0.24 −4.14 | 0.87 | −0.01 |
| Cu107 | 4.17 | 0.62 2.49 −3.29 | 0.66 | 0.00 |
| Cl80 | 4.25 | −1.43 2.02 −3.45 | 0.52 | 0.00 |
| P15 | 4.36 | −2.97 −1.60 2.77 | 0.56 | 0.00 |
| Cu102 | 4.44 | 3.70 2.27 0.92 | 0.41 | 0.01 |
| P14 | 4.73 | 4.48 0.37 1.46 | 0.43 | 0.00 |
| Cl49 | 5.29 | 2.66 3.02 −3.42 | 0.75 | 0.00 |
| Cu105 | 5.33 | −0.87 5.21 −0.68 | 0.64 | 0.01 |
| Cl36 | 5.36 | −1.14 5.03 1.45 | 0.33 | 0.00 |
| B2 | 5.44 | 2.10 −3.18 3.89 | 0.45 | 0.00 |
| Cl69 | 5.49 | −2.12 −2.25 4.54 | 0.39 | 0.00 |
| Cl53 | 6.03 | 4.96 0.13 3.42 | 0.49 | 0.00 |
| Cl71 | 6.14 | −4.82 −2.46 2.90 | 0.78 | 0.00 |

On the way, 2 of the magnetic ions' moments turned over, so this energy also has that change of spin order in it.

These pairs are much closer than any of their kind in the perfect crystal: Co–Cu at 2.52 Å, Co–Cu at 2.71 Å and Co–Al at 3.15 Å.

VASP's levels round the last filled one were these, in eV.

```
 spin component 1
 k-point     1 :       0.1880    0.3950    0.4580
  band No.  band energies     occupation
    391       2.2357      1.00000
    392       2.2460      1.00000
    393       2.3144      1.00000
    394       2.3810      1.00000
    395       2.4111      1.00000
    396       2.5504      1.00000
    397       3.4444      0.00000
    398       3.9456      0.00000
    399       3.9728      0.00000
    400       4.1250      0.00000
    401       4.2493      0.00000
    402       4.7786      0.00000
 spin component 2
 k-point     1 :       0.1880    0.3950    0.4580
  band No.  band energies     occupation
    390       2.1788      1.00000
    391       2.2362      1.00000
    392       2.2478      1.00000
    393       2.3148      1.00000
    394       2.3854      1.00000
    395       2.4108      1.00000
    396       3.4430      0.00000
    397       4.0128      0.00000
    398       4.1153      0.00000
    399       4.1851      0.00000
    400       4.3129      0.00000
    401       4.3503      0.00000
```

The mean potential at the atoms differs from the perfect cell's so that −0.110 eV is added to each, and the perfect cell's highest filled level, 2.426 eV, is taken away. The shares are from VASP's projections on the atoms.

| Spin | Band | Level (eV) | Filling | Atoms spanned | Largest shares |
|---|---|---|---|---|---|
| up | 396 | 0.01 | 1.00 | 2.3 | Co88 65%, Cu106 11%, Cu105 10% |
| up | 397 | 0.91 | 0.00 | 4.7 | P13 34%, Cl68 16%, Cl34 16% |
| down | 395 | −0.13 | 1.00 | 3 | Cu92 54%, Cu99 17%, Cu109 7% |
| down | 396 | 0.91 | 0.00 | 4.7 | P13 34%, Cl68 16%, Cl34 16% |

E_defect − E_perfect = −878.3614 − (−869.9112) = −8.450 eV.

With the second sampling of k the same atoms gave this.

```
   1 F= -.87842394E+03 E0= -.87842394E+03  d E =-.118969E-24  mag=     1.0000
```

There the difference is −878.4239 − (−869.8993) = −8.525 eV. The error bar is √(0.074² + 0.010²), which is rounded to 0.08 eV.

Against the pure elements, with E_F = 0, E_f = −8.450 − (−6.668) = −1.78 ± 0.08 eV. It becomes −1.78 − (−3.86) = 2.08 eV when fixed by the rival phases.

##### Charge −1

VASP printed this energy after each step of the relaxation, in eV, and then these last iterations.

```
   1 F= -.87240378E+03 E0= -.87239824E+03  d E =-.110788E-01  mag=    -0.0000
   1 F= -.87416272E+03 E0= -.87415666E+03  d E =-.874163E+03  mag=    -0.0000
   2 F= -.87416527E+03 E0= -.87416003E+03  d E =-.874165E+03  mag=    -0.0000
   3 F= -.87279700E+03 E0= -.87279324E+03  d E =-.872797E+03  mag=    -0.0000
   4 F= -.87456036E+03 E0= -.87455645E+03  d E =-.874560E+03  mag=    -0.0000
   5 F= -.87492861E+03 E0= -.87492861E+03  d E =-.874929E+03  mag=    -0.0000
   6 F= -.87514900E+03 E0= -.87514900E+03  d E =-.875149E+03  mag=     0.0000
   7 F= -.87529469E+03 E0= -.87529469E+03  d E =-.875295E+03  mag=     0.0000
   8 F= -.87534570E+03 E0= -.87534570E+03  d E =-.875346E+03  mag=     0.0000
   9 F= -.87540772E+03 E0= -.87540772E+03  d E =-.875408E+03  mag=     0.0000
  10 F= -.87544922E+03 E0= -.87544922E+03  d E =-.875449E+03  mag=    -0.0000
  11 F= -.87552258E+03 E0= -.87552258E+03  d E =-.875523E+03  mag=     0.0000
  12 F= -.87554222E+03 E0= -.87554222E+03  d E =-.875542E+03  mag=    -0.0000
  13 F= -.87556057E+03 E0= -.87556057E+03  d E =-.875561E+03  mag=    -0.0000
  14 F= -.87558834E+03 E0= -.87558834E+03  d E =-.875588E+03  mag=    -0.0000
  15 F= -.87554884E+03 E0= -.87554884E+03  d E =-.875549E+03  mag=     0.0000
  16 F= -.87560988E+03 E0= -.87560988E+03  d E =-.875610E+03  mag=     0.0000
  17 F= -.87561160E+03 E0= -.87561160E+03  d E =-.875612E+03  mag=     0.0000
  18 F= -.87561680E+03 E0= -.87561680E+03  d E =-.875617E+03  mag=     0.0000
  19 F= -.87562027E+03 E0= -.87562027E+03  d E =-.875620E+03  mag=     0.0000
  20 F= -.87561937E+03 E0= -.87561937E+03  d E =-.875619E+03  mag=     0.0000
  21 F= -.87562631E+03 E0= -.87562631E+03  d E =-.875626E+03  mag=     0.0000
  22 F= -.87562849E+03 E0= -.87562849E+03  d E =-.875628E+03  mag=     0.0000
  23 F= -.87562232E+03 E0= -.87562232E+03  d E =-.875622E+03  mag=     0.0000
  24 F= -.87563235E+03 E0= -.87563235E+03  d E =-.875632E+03  mag=    -0.0000
  25 F= -.87562748E+03 E0= -.87562748E+03  d E =-.875627E+03  mag=    -0.0000
  26 F= -.87563361E+03 E0= -.87563361E+03  d E =-.875634E+03  mag=    -0.0000
  27 F= -.87562647E+03 E0= -.87562647E+03  d E =-.875626E+03  mag=    -0.0000
  28 F= -.87563334E+03 E0= -.87563334E+03  d E =-.875633E+03  mag=    -0.0000
  29 F= -.87561385E+03 E0= -.87561385E+03  d E =-.875614E+03  mag=    -0.0000
   1 F= -.87561471E+03 E0= -.87561471E+03  d E =-.393702E-12  mag=    -0.0000
   1 F= -.87563519E+03 E0= -.87563519E+03  d E =-.952706E-12  mag=    -0.0000

       N       E                     dE             d eps       ncg     rms          rms(c)
DAV:   1    -0.875635133468E+03   -0.87564E+03   -0.18104E-03   992   0.149E-01    0.103E-01
DAV:   2    -0.875635168200E+03   -0.34732E-04   -0.48043E-04   904   0.757E-02    0.880E-02
DAV:   3    -0.875635189055E+03   -0.20855E-04   -0.24840E-04   872   0.441E-02
   1 F= -.87563519E+03 E0= -.87563519E+03  d E =-.952706E-12  mag=    -0.0000

  free  energy   TOTEN  =      -875.63518906 eV
  energy  without entropy=     -875.63518906  energy(sigma->0) =     -875.63518906
```

It has 4 electrons more than the nominal charges would give. It started from PET-MAD's structure, with the bonds round one or two ions bent to hold the extra charge, slightly shaken. In 32 steps F fell by 3.23 eV, E0 ended at −875.6352 eV, and the largest force ended at 0.078 eV/Å. The cell's moment is 0.00 μB, against 0.00 without the defect. The relaxation and the second sampling of k took 300 min of wall time on 16 CPU cores.

Its atoms are B 1 to 4, Al 5 to 11, P 12 to 15, Cl 16 to 87, Co 88 to 91 and Cu 92 to 109. These are the relaxed atoms nearest to the defect, and any others that moved far, with the moments that VASP found in their spheres.

| Atom | From the defect (Å) | Offset x, y, z (Å) | Moved (Å) | Moment (μB) |
|---|---|---|---|---|
| Al11 (the defect's) | 0.00 | 0.00 0.00 0.00 |  | 0.00 |
| Cl70 | 2.08 | 0.08 −1.43 1.51 | 1.37 | 0.00 |
| Cl81 | 2.16 | 0.18 −1.04 −1.89 | 0.53 | 0.00 |
| Cl75 | 2.19 | −1.91 1.06 0.13 | 0.40 | 0.01 |
| Cl74 | 2.20 | 1.40 1.68 −0.16 | 0.88 | 0.00 |
| Co88 | 3.13 | −0.41 2.94 0.99 | 0.26 | 2.00 |
| Cl37 | 3.44 | 0.15 1.73 2.97 | 0.17 | −0.04 |
| Cu106 | 3.51 | −1.51 2.89 −1.29 | 1.50 | −0.02 |
| Cl55 | 3.70 | 3.31 −1.19 1.15 | 0.60 | 0.00 |
| Cu101 | 3.91 | 0.83 −3.37 −1.80 | 0.35 | 0.00 |
| Cl76 | 3.99 | −3.28 −1.90 −1.24 | 0.11 | 0.00 |
| Cu107 | 4.13 | 0.61 2.49 −3.24 | 0.58 | 0.00 |
| Cu108 | 4.15 | −0.13 0.28 −4.14 | 0.85 | −0.01 |
| Cl24 | 4.25 | 3.60 −0.37 −2.22 | 0.23 | 0.00 |
| Cl80 | 4.25 | −1.45 2.04 −3.43 | 0.53 | 0.00 |
| P15 | 4.32 | −3.00 −1.52 2.71 | 0.59 | 0.00 |
| Cu102 | 4.51 | 3.75 2.30 0.97 | 0.52 | −0.01 |
| P14 | 4.77 | 4.51 0.39 1.50 | 0.53 | 0.00 |
| Cu105 | 5.26 | −0.72 5.16 −0.67 | 0.85 | 0.00 |
| Cl49 | 5.28 | 2.64 3.02 −3.42 | 0.79 | 0.00 |
| Cl69 | 5.39 | −2.11 −2.21 4.44 | 0.47 | 0.00 |
| B2 | 5.41 | 2.09 −3.14 3.88 | 0.43 | 0.00 |
| Cl46 | 5.50 | 1.57 −0.75 −5.22 | 0.37 | 0.00 |
| Cl61 | 5.96 | 4.91 −3.27 −0.85 | 0.33 | 0.00 |

These pairs are much closer than any of their kind in the perfect crystal: Co–Cu at 2.54 Å and Co–Al at 3.13 Å.

VASP's levels round the last filled one were these, in eV.

```
 spin component 1
 k-point     1 :       0.1880    0.3950    0.4580
  band No.  band energies     occupation
    391       2.1427      1.00000
    392       2.1584      1.00000
    393       2.2530      1.00000
    394       2.3096      1.00000
    395       2.4201      1.00000
    396       2.4374      1.00000
    397       3.7738      0.00000
    398       3.8416      0.00000
    399       3.9938      0.00000
    400       4.0044      0.00000
    401       4.1086      0.00000
    402       4.3141      0.00000
 spin component 2
 k-point     1 :       0.1880    0.3950    0.4580
  band No.  band energies     occupation
    391       2.1719      1.00000
    392       2.2468      1.00000
    393       2.2883      1.00000
    394       2.3129      1.00000
    395       2.4182      1.00000
    396       2.4364      1.00000
    397       3.3192      0.00000
    398       4.1196      0.00000
    399       4.2302      0.00000
    400       4.3034      0.00000
    401       4.4122      0.00000
    402       4.7653      0.00000
```

The mean potential at the atoms differs from the perfect cell's so that −0.131 eV is added to each, and the perfect cell's highest filled level, 2.426 eV, is taken away. The shares are from VASP's projections on the atoms.

| Spin | Band | Level (eV) | Filling | Atoms spanned | Largest shares |
|---|---|---|---|---|---|
| up | 396 | −0.12 | 1.00 | 5.3 | Cu92 29%, Cu99 24%, Cu109 19% |
| up | 397 | 1.22 | 0.00 | 1.2 | Co91 90%, Cl73 3% |
| down | 396 | −0.12 | 1.00 | 5.2 | Cu92 30%, Cu99 24%, Cu109 18% |
| down | 397 | 0.76 | 0.00 | 4.2 | P13 29%, Cl68 27%, Cl35 26% |

VASP's potentials at the atoms were these, in eV.

```
       1 -33.6672       2 -34.2247       3 -33.6970       4 -33.5388       5 -81.7595
       6 -81.5733       7 -81.5500       8 -81.9624       9 -81.6737      10 -81.6794
      11 -82.1911      12 -91.5988      13 -91.7950      14 -91.7891      15 -90.8951
      16 -97.1282      17 -97.4952      18 -97.4851      19 -97.4465      20 -96.8791
      21 -97.1000      22 -97.0056      23 -97.0907      24 -96.6449      25 -96.7494
      26 -96.8803      27 -96.8824      28 -96.4294      29 -97.1702      30 -97.3040
      31 -96.8427      32 -96.9852      33 -97.5087      34 -97.5064      35 -96.6796
      36 -96.7804      37 -96.4059      38 -97.1821      39 -96.6432      40 -96.8916
      41 -96.3797      42 -96.9725      43 -96.9063      44 -97.0390      45 -95.9912
      46 -97.3948      47 -96.7736      48 -96.4467      49 -96.6602      50 -97.5150
      51 -97.1173      52 -97.2237      53 -97.6749      54 -97.6598      55 -97.7164
      56 -97.2745      57 -96.9768      58 -97.1830      59 -97.1566      60 -96.8570
      61 -96.5415      62 -96.9027      63 -96.9702      64 -96.4200      65 -97.1807
      66 -97.4152      67 -96.9079      68 -96.6076      69 -97.0127      70 -96.6069
      71 -96.9783      72 -96.3400      73 -96.8309      74 -97.7132      75 -97.7715
      76 -96.9611      77 -96.1533      78 -97.4804      79 -96.9520      80 -97.5360
      81 -97.5086      82 -96.6643      83 -97.1744      84 -97.5153      85 -97.2044
      86 -96.4163      87 -98.1612      88 -89.5079      89 -91.9581      90 -91.8946
      91 -92.2800      92 -72.1752      93 -73.6008      94 -72.6188      95 -72.9954
      96 -72.4158      97 -73.0844      98 -73.0321      99 -72.6788     100 -73.1110
     101 -72.6612     102 -73.7781     103 -72.6973     104 -72.6917     105 -73.4331
     106 -73.1394     107 -73.5418     108 -73.2586     109 -72.3787
```

Cl68, 9.2 Å away, lies 2.6 V from the far atoms' median. So the alignment leaves out P13 and Cl68. P13, 9.1 Å away, lies 2.5 V from the far atoms' median. So the alignment leaves out Cl33, Cl34 and Cl35.

The point-charge model gives +0.276 eV for the images. Beyond 6.31 Å the 53 remaining far atoms' potentials differ from the model's by −0.127 V, with a scatter of 0.170 V. So E_corr = 0.276 − (−1)(−0.127) = +0.149 eV.

E_defect − E_perfect = −875.6352 − (−869.9112) = −5.724 eV.

With the second sampling of k the same atoms gave this.

```
   1 F= -.87563080E+03 E0= -.87563080E+03  d E =-.187125E-27  mag=    -0.0000
```

There the difference is −875.6308 − (−869.8993) = −5.731 eV. The error bar is √(0.007² + 0.170² + 0.006²), which is rounded to 0.17 eV.

Against the pure elements, with E_F = 0, E_f = −5.724 + (0.149) − (−6.668) + (−1)(2.439) = −1.35 ± 0.17 eV. It becomes −1.35 − (−3.86) = 2.52 eV when fixed by the rival phases.

##### Its transition levels

Its lowest states cross where E_F = (−1.78 − (−2.13))/1 = 0.35 eV, from +1 to 0 and E_F = (−1.35 − (−1.78))/1 = 0.44 eV, from 0 to −1.

#### The Al-on-Co antisite, on site Co1

##### Charge +1

VASP printed this energy after each step of the relaxation, in eV, and then these last iterations.

```
   1 F= -.86833755E+03 E0= -.86833755E+03  d E =-.222863E-29  mag=    -3.0016
   1 F= -.86867494E+03 E0= -.86867494E+03  d E =-.868675E+03  mag=    -3.0025
   2 F= -.86890729E+03 E0= -.86890729E+03  d E =-.868907E+03  mag=    -2.9994
   3 F= -.86895274E+03 E0= -.86895274E+03  d E =-.868953E+03  mag=    -2.9988
   4 F= -.86897312E+03 E0= -.86897312E+03  d E =-.868973E+03  mag=    -3.0017
   5 F= -.86898800E+03 E0= -.86898800E+03  d E =-.868988E+03  mag=    -2.9992
   6 F= -.86898398E+03 E0= -.86898398E+03  d E =-.868984E+03  mag=    -3.0009
   7 F= -.86900308E+03 E0= -.86900308E+03  d E =-.869003E+03  mag=    -3.0010
   8 F= -.86901122E+03 E0= -.86901122E+03  d E =-.869011E+03  mag=    -3.0002
   9 F= -.86902098E+03 E0= -.86902098E+03  d E =-.869021E+03  mag=    -2.9993
  10 F= -.86901840E+03 E0= -.86901840E+03  d E =-.869018E+03  mag=    -2.9992
  11 F= -.86904806E+03 E0= -.86904806E+03  d E =-.869048E+03  mag=    -3.0005
  12 F= -.86907264E+03 E0= -.86907264E+03  d E =-.869073E+03  mag=    -3.0006
  13 F= -.86910854E+03 E0= -.86910854E+03  d E =-.869109E+03  mag=    -3.0003
  14 F= -.86914630E+03 E0= -.86914630E+03  d E =-.869146E+03  mag=    -2.9998
  15 F= -.86915202E+03 E0= -.86915202E+03  d E =-.869152E+03  mag=    -2.9999
  16 F= -.86918909E+03 E0= -.86918909E+03  d E =-.869189E+03  mag=    -2.9997
  17 F= -.86922558E+03 E0= -.86922558E+03  d E =-.869226E+03  mag=    -3.0011
  18 F= -.86925230E+03 E0= -.86925230E+03  d E =-.869252E+03  mag=    -3.0004
  19 F= -.86927566E+03 E0= -.86927566E+03  d E =-.869276E+03  mag=    -2.9998
  20 F= -.86930653E+03 E0= -.86930653E+03  d E =-.869307E+03  mag=    -2.9999
  21 F= -.86932647E+03 E0= -.86932647E+03  d E =-.869326E+03  mag=    -3.0001
  22 F= -.86934302E+03 E0= -.86934302E+03  d E =-.869343E+03  mag=    -2.9995
  23 F= -.86935255E+03 E0= -.86935255E+03  d E =-.869353E+03  mag=    -3.0002
  24 F= -.86936058E+03 E0= -.86936058E+03  d E =-.869361E+03  mag=    -3.0000
  25 F= -.86936586E+03 E0= -.86936586E+03  d E =-.869366E+03  mag=    -3.0000
  26 F= -.86936857E+03 E0= -.86936857E+03  d E =-.869369E+03  mag=    -3.0001
  27 F= -.86937021E+03 E0= -.86937021E+03  d E =-.869370E+03  mag=    -2.9999
  28 F= -.86936633E+03 E0= -.86936633E+03  d E =-.869366E+03  mag=    -2.9999
  29 F= -.86936595E+03 E0= -.86936595E+03  d E =-.869366E+03  mag=    -3.0001
  30 F= -.86937151E+03 E0= -.86937151E+03  d E =-.869372E+03  mag=    -3.0000
  31 F= -.86933584E+03 E0= -.86933584E+03  d E =-.869336E+03  mag=    -3.0000
  32 F= -.86937301E+03 E0= -.86937301E+03  d E =-.869373E+03  mag=    -3.0000
  33 F= -.86937454E+03 E0= -.86937454E+03  d E =-.869375E+03  mag=    -3.0000
   1 F= -.86937463E+03 E0= -.86937463E+03  d E =-.333233E-21  mag=    -3.0000

       N       E                     dE             d eps       ncg     rms          rms(c)
DAV:   1    -0.869374600238E+03   -0.86937E+03   -0.27350E-04  1000   0.228E-01    0.312E-02
DAV:   2    -0.869374606639E+03   -0.64012E-05   -0.30463E-04   856   0.128E-01    0.173E-02
DAV:   3    -0.869374623401E+03   -0.16762E-04   -0.19606E-04   848   0.390E-02    0.242E-02
DAV:   4    -0.869374633289E+03   -0.98874E-05   -0.83461E-05   832   0.339E-02
   1 F= -.86937463E+03 E0= -.86937463E+03  d E =-.333233E-21  mag=    -3.0000

  free  energy   TOTEN  =      -869.37463329 eV
  energy  without entropy=     -869.37463329  energy(sigma->0) =     -869.37463329
```

It has 1 hole more than the nominal charges would give. It started from the perfect crystal's positions, with the bonds round one or two ions bent to hold the extra charge, slightly shaken. In 35 steps F fell by 1.04 eV, E0 ended at −869.3746 eV, and the largest force ended at 0.043 eV/Å. The cell's moment is −3.00 μB, against 0.00 without the defect. The relaxation and the second sampling of k took 157 min of wall time on 16 CPU cores.

Its atoms are B 1 to 4, Al 5 to 11, P 12 to 15, Cl 16 to 87, Co 88 to 90 and Cu 91 to 108. These are the relaxed atoms nearest to the defect, and any others that moved far, with the moments that VASP found in their spheres.

| Atom | From the defect (Å) | Offset x, y, z (Å) | Moved (Å) | Moment (μB) |
|---|---|---|---|---|
| Al8 (the defect's) | 0.00 | 0.00 0.00 0.00 | 0.08 | 0.00 |
| Cl36 | 2.14 | −0.63 2.02 0.33 | 0.17 | 0.00 |
| Cl75 | 2.14 | −1.59 −1.23 −0.73 | 0.19 | 0.00 |
| Cl74 | 2.15 | 1.68 −0.14 −1.34 | 0.11 | 0.00 |
| Cl37 | 2.20 | 0.60 −0.88 1.92 | 0.16 | −0.03 |
| Cu104 | 3.49 | −1.20 2.73 −1.82 | 0.18 | 0.00 |
| Cu105 | 3.51 | −0.59 −1.90 −2.89 | 0.93 | 0.00 |
| Co88 | 3.78 | 2.13 0.52 3.08 | 0.12 | −2.67 |
| Cu101 | 3.82 | 3.81 −0.14 −0.22 | 0.07 | −0.01 |
| Cl16 | 4.23 | 3.71 1.21 1.62 | 0.07 | −0.05 |
| Cl21 | 4.29 | −4.11 0.97 0.76 | 0.07 | 0.00 |
| Cl41 | 4.30 | 2.56 3.43 −0.48 | 0.09 | 0.00 |
| Cl81 | 4.30 | 0.57 −3.65 −2.21 | 0.09 | 0.00 |
| Cl58 | 4.33 | −3.12 1.67 −2.51 | 0.10 | 0.00 |
| Cl80 | 4.44 | −1.16 −0.33 −4.27 | 0.67 | 0.00 |
| Cu106 | 4.58 | 0.97 −0.55 −4.44 | 0.90 | 0.00 |
| Cu107 | 5.43 | 0.98 −3.12 −4.33 | 0.80 | 0.00 |
| Cl46 | 6.27 | −4.79 0.10 4.05 | 0.38 | 0.00 |
| Cu98 | 8.07 | 5.26 0.69 6.09 | 0.32 | 0.00 |
| Cu96 | 8.64 | 3.64 1.95 7.59 | 0.36 | 0.01 |

VASP's levels round the last filled one were these, in eV.

```
 spin component 1
 k-point     1 :       0.1880    0.3950    0.4580
  band No.  band energies     occupation
    384       2.2113      1.00000
    385       2.2476      1.00000
    386       2.3029      1.00000
    387       2.3792      1.00000
    388       2.4639      1.00000
    389       2.5336      1.00000
    390       3.4530      0.00000
    391       3.5927      0.00000
    392       3.6160      0.00000
    393       3.9529      0.00000
    394       3.9924      0.00000
    395       4.0969      0.00000
 spin component 2
 k-point     1 :       0.1880    0.3950    0.4580
  band No.  band energies     occupation
    387       2.2308      1.00000
    388       2.2454      1.00000
    389       2.2979      1.00000
    390       2.3789      1.00000
    391       2.4622      1.00000
    392       2.5328      1.00000
    393       3.4504      0.00000
    394       3.6147      0.00000
    395       4.2461      0.00000
    396       4.4092      0.00000
    397       4.4682      0.00000
    398       4.5046      0.00000
```

The mean potential at the atoms differs from the perfect cell's so that +0.008 eV is added to each, and the perfect cell's highest filled level, 2.426 eV, is taken away. The shares are from VASP's projections on the atoms.

| Spin | Band | Level (eV) | Filling | Atoms spanned | Largest shares |
|---|---|---|---|---|---|
| up | 389 | 0.12 | 1.00 | 2.9 | Cu91 56%, Cu98 17%, Cu96 8% |
| up | 390 | 1.04 | 0.00 | 4.7 | P15 34%, Cl32 16%, Cl70 16% |
| down | 392 | 0.12 | 1.00 | 2.9 | Cu91 55%, Cu98 17%, Cu96 8% |
| down | 393 | 1.03 | 0.00 | 4.7 | P15 34%, Cl32 16%, Cl70 16% |

VASP's potentials at the atoms were these, in eV.

```
       1 -33.7854       2 -33.9369       3 -33.5536       4 -33.4127       5 -81.5929
       6 -81.8478       7 -81.4180       8 -82.1767       9 -81.7380      10 -81.5812
      11 -81.3688      12 -91.5084      13 -94.1841      14 -91.6554      15 -94.3504
      16 -97.0411      17 -97.4218      18 -97.4282      19 -97.3477      20 -96.6863
      21 -97.0320      22 -96.7640      23 -96.9117      24 -97.0587      25 -96.6131
      26 -97.0325      27 -96.8586      28 -96.5485      29 -97.2306      30 -97.5254
      31 -97.0774      32 -99.2496      33 -99.0454      34 -99.0271      35 -99.0663
      36 -97.2545      37 -97.6755      38 -97.0111      39 -96.4394      40 -96.7922
      41 -96.0399      42 -96.8905      43 -96.6407      44 -96.7266      45 -96.2136
      46 -97.3365      47 -96.7325      48 -96.3345      49 -97.1782      50 -96.9095
      51 -97.0309      52 -96.9933      53 -97.5589      54 -97.5602      55 -97.5373
      56 -97.0267      57 -96.8669      58 -96.9326      59 -96.9425      60 -96.7882
      61 -96.9659      62 -96.8446      63 -97.1361      64 -96.3519      65 -96.9704
      66 -97.2573      67 -96.7420      68 -99.0580      69 -99.2204      70 -99.2431
      71 -99.1927      72 -96.2198      73 -96.6726      74 -97.3780      75 -97.1925
      76 -96.8439      77 -96.0326      78 -96.8985      79 -96.8078      80 -96.6452
      81 -97.2217      82 -96.7775      83 -96.6663      84 -96.9354      85 -97.1270
      86 -96.2645      87 -97.6196      88 -92.2161      89 -91.7686      90 -91.9880
      91 -72.0816      92 -73.4522      93 -72.7169      94 -73.1405      95 -72.2573
      96 -72.7476      97 -72.9206      98 -72.6805      99 -72.6243     100 -72.5713
     101 -73.6067     102 -72.5391     103 -72.6804     104 -72.5151     105 -73.3841
     106 -73.2333     107 -73.3022     108 -72.3063
```

The point-charge model gives +0.276 eV for the images. Beyond 6.31 Å the 64 far atoms' potentials differ from the model's by +0.039 V, with a scatter of 0.121 V. So E_corr = 0.276 − (+1)(0.039) = +0.237 eV.

E_defect − E_perfect = −869.3746 − (−869.9112) = 0.537 eV.

With the second sampling of k the same atoms gave this.

```
   1 F= -.86935596E+03 E0= -.86935596E+03  d E =-.569871E-15  mag=    -2.9912
```

There the difference is −869.3560 − (−869.8993) = 0.543 eV. The error bar is √(0.007² + 0.121² + 0.003²), which is rounded to 0.12 eV.

Against the pure elements, with E_F = 0, E_f = 0.537 + (0.237) − (−6.668) + (−10.916) + (+1)(2.439) = −1.03 ± 0.12 eV. It becomes −1.03 − (−3.86) + (−2.21) = 0.62 eV when fixed by the rival phases.

##### Charge 0

VASP printed this energy after each step of the relaxation, in eV, and then these last iterations.

```
   1 F= -.86358469E+03 E0= -.86357995E+03  d E =-.947033E-02  mag=    -2.5874
   1 F= -.86516313E+03 E0= -.86515777E+03  d E =-.865163E+03  mag=    -2.7498
   2 F= -.86542373E+03 E0= -.86541825E+03  d E =-.865424E+03  mag=    -2.8124
   3 F= -.86543682E+03 E0= -.86543118E+03  d E =-.865437E+03  mag=    -3.0113
   4 F= -.86523473E+03 E0= -.86522909E+03  d E =-.865235E+03  mag=    -3.0153
   5 F= -.86566557E+03 E0= -.86565995E+03  d E =-.865666E+03  mag=    -3.0698
   6 F= -.86583789E+03 E0= -.86583241E+03  d E =-.865838E+03  mag=    -3.1922
   7 F= -.86538929E+03 E0= -.86538756E+03  d E =-.865389E+03  mag=    -3.8761
   8 F= -.86598208E+03 E0= -.86597986E+03  d E =-.865982E+03  mag=    -3.8280
   9 F= -.86560053E+03 E0= -.86560053E+03  d E =-.865601E+03  mag=    -4.0000
  10 F= -.86606855E+03 E0= -.86606855E+03  d E =-.866069E+03  mag=    -4.0000
  11 F= -.86613279E+03 E0= -.86613279E+03  d E =-.866133E+03  mag=    -4.0000
  12 F= -.86620607E+03 E0= -.86620607E+03  d E =-.866206E+03  mag=    -4.0000
  13 F= -.86624802E+03 E0= -.86624802E+03  d E =-.866248E+03  mag=    -4.0000
  14 F= -.86627712E+03 E0= -.86627712E+03  d E =-.866277E+03  mag=    -4.0000
  15 F= -.86631030E+03 E0= -.86631030E+03  d E =-.866310E+03  mag=    -4.0000
  16 F= -.86630885E+03 E0= -.86630885E+03  d E =-.866309E+03  mag=    -4.0000
  17 F= -.86633523E+03 E0= -.86633523E+03  d E =-.866335E+03  mag=    -4.0000
  18 F= -.86633592E+03 E0= -.86633592E+03  d E =-.866336E+03  mag=    -4.0000
  19 F= -.86637358E+03 E0= -.86637358E+03  d E =-.866374E+03  mag=    -4.0000
  20 F= -.86637166E+03 E0= -.86637166E+03  d E =-.866372E+03  mag=    -4.0000
  21 F= -.86638714E+03 E0= -.86638714E+03  d E =-.866387E+03  mag=    -4.0000
  22 F= -.86638893E+03 E0= -.86638893E+03  d E =-.866389E+03  mag=    -4.0000
  23 F= -.86639345E+03 E0= -.86639345E+03  d E =-.866393E+03  mag=    -4.0000
  24 F= -.86639508E+03 E0= -.86639508E+03  d E =-.866395E+03  mag=    -4.0000
  25 F= -.86639844E+03 E0= -.86639844E+03  d E =-.866398E+03  mag=    -4.0000
  26 F= -.86638759E+03 E0= -.86638759E+03  d E =-.866388E+03  mag=    -4.0000
  27 F= -.86639931E+03 E0= -.86639931E+03  d E =-.866399E+03  mag=    -4.0000
  28 F= -.86624436E+03 E0= -.86624436E+03  d E =-.866244E+03  mag=    -4.0000
  29 F= -.86639524E+03 E0= -.86639524E+03  d E =-.866395E+03  mag=    -4.0000
  30 F= -.86640140E+03 E0= -.86640140E+03  d E =-.866401E+03  mag=    -4.0000
  31 F= -.86640528E+03 E0= -.86640528E+03  d E =-.866405E+03  mag=    -4.0000
  32 F= -.86640823E+03 E0= -.86640823E+03  d E =-.866408E+03  mag=    -4.0000
  33 F= -.86640712E+03 E0= -.86640712E+03  d E =-.866407E+03  mag=    -4.0000
  34 F= -.86641589E+03 E0= -.86641589E+03  d E =-.866416E+03  mag=    -4.0000
  35 F= -.86640556E+03 E0= -.86640556E+03  d E =-.866406E+03  mag=    -4.0000
  36 F= -.86643266E+03 E0= -.86643266E+03  d E =-.866433E+03  mag=    -4.0000
  37 F= -.86644929E+03 E0= -.86644929E+03  d E =-.866449E+03  mag=    -4.0000
  38 F= -.86647295E+03 E0= -.86647295E+03  d E =-.866473E+03  mag=    -4.0000
  39 F= -.86649713E+03 E0= -.86649713E+03  d E =-.866497E+03  mag=    -4.0000
  40 F= -.86650834E+03 E0= -.86650834E+03  d E =-.866508E+03  mag=    -4.0000
  41 F= -.86651706E+03 E0= -.86651706E+03  d E =-.866517E+03  mag=    -4.0000
  42 F= -.86652288E+03 E0= -.86652288E+03  d E =-.866523E+03  mag=    -4.0000
  43 F= -.86652516E+03 E0= -.86652516E+03  d E =-.866525E+03  mag=    -4.0000
  44 F= -.86652370E+03 E0= -.86652370E+03  d E =-.866524E+03  mag=    -4.0000
  45 F= -.86652663E+03 E0= -.86652663E+03  d E =-.866527E+03  mag=    -4.0000
  46 F= -.86652552E+03 E0= -.86652552E+03  d E =-.866526E+03  mag=    -4.0000
  47 F= -.86652598E+03 E0= -.86652598E+03  d E =-.866526E+03  mag=    -4.0000
  48 F= -.86652607E+03 E0= -.86652607E+03  d E =-.866526E+03  mag=    -4.0000
  49 F= -.86652111E+03 E0= -.86652111E+03  d E =-.866521E+03  mag=    -4.0000
   1 F= -.86652295E+03 E0= -.86652295E+03  d E =-.104550E-20  mag=    -4.0000

       N       E                     dE             d eps       ncg     rms          rms(c)
DAV:   1    -0.866522943468E+03   -0.86652E+03   -0.11341E-04   880   0.331E-02    0.217E-02
DAV:   2    -0.866522947342E+03   -0.38739E-05   -0.47313E-05   856   0.234E-02    0.190E-02
DAV:   3    -0.866522949975E+03   -0.26332E-05   -0.24784E-05   832   0.120E-02
   1 F= -.86652295E+03 E0= -.86652295E+03  d E =-.104550E-20  mag=    -4.0000

  free  energy   TOTEN  =      -866.52294998 eV
  energy  without entropy=     -866.52294998  energy(sigma->0) =     -866.52294998
```

At this charge every ion could keep its nominal one. It started from PET-MAD's structure, slightly shaken. In 51 steps F fell by 2.94 eV, E0 ended at −866.5230 eV, and the largest force ended at 0.102 eV/Å. The cell's moment is −4.00 μB, against 0.00 without the defect. The relaxation and the second sampling of k took 292 min of wall time on 16 CPU cores.

Its atoms are B 1 to 4, Al 5 to 11, P 12 to 15, Cl 16 to 87, Co 88 to 90 and Cu 91 to 108. These are the relaxed atoms nearest to the defect, and any others that moved far, with the moments that VASP found in their spheres.

| Atom | From the defect (Å) | Offset x, y, z (Å) | Moved (Å) | Moment (μB) |
|---|---|---|---|---|
| Al8 (the defect's) | 0.00 | 0.00 0.00 0.00 | 0.22 | 0.00 |
| Cl75 | 2.13 | −1.58 −1.19 −0.80 | 0.19 | 0.00 |
| Cl36 | 2.15 | −0.61 2.03 0.30 | 0.27 | 0.00 |
| Cl74 | 2.15 | 1.72 −0.09 −1.29 | 0.28 | 0.00 |
| Cl37 | 2.20 | 0.60 −0.84 1.94 | 0.12 | −0.03 |
| Cu105 | 3.51 | −0.62 −1.76 −2.98 | 0.92 | 0.00 |
| Cu104 | 3.52 | −1.16 2.77 −1.83 | 0.10 | 0.00 |
| Co88 | 3.75 | 2.13 0.59 3.03 | 0.09 | −2.67 |
| Cu101 | 3.87 | 3.86 −0.04 −0.26 | 0.16 | −0.01 |
| Cl81 | 4.25 | 0.60 −3.51 −2.32 | 0.12 | 0.00 |
| Cl16 | 4.28 | 3.75 1.28 1.61 | 0.13 | −0.05 |
| Cl21 | 4.28 | −4.09 1.09 0.61 | 0.03 | 0.00 |
| Cl58 | 4.38 | −3.06 1.75 −2.61 | 0.08 | 0.00 |
| Cl41 | 4.39 | 2.60 3.49 −0.52 | 0.10 | 0.00 |
| Cl32 | 4.45 | −3.04 −1.98 2.59 | 0.33 | −0.21 |
| Cl70 | 4.53 | −0.33 −4.44 0.80 | 0.63 | −0.22 |
| Cu106 | 4.54 | 1.00 −0.34 −4.42 | 0.75 | 0.00 |
| Cl80 | 4.58 | −1.13 −0.25 −4.43 | 0.62 | 0.00 |
| P15 | 4.70 | −1.98 −3.76 2.02 | 0.38 | −0.23 |
| Cu107 | 5.39 | 0.97 −2.94 −4.42 | 0.77 | −0.01 |
| Cl49 | 5.49 | 2.97 0.46 −4.59 | 0.69 | 0.00 |
| Cl71 | 6.18 | −3.48 −4.91 1.36 | 0.35 | −0.03 |
| Cl46 | 6.25 | −4.83 0.26 3.96 | 0.33 | −0.01 |
| B2 | 6.89 | 2.48 −5.74 2.88 | 0.37 | 0.00 |

VASP's levels round the last filled one were these, in eV.

```
 spin component 1
 k-point     1 :       0.1880    0.3950    0.4580
  band No.  band energies     occupation
    384       2.1035      1.00000
    385       2.1561      1.00000
    386       2.2096      1.00000
    387       2.2558      1.00000
    388       2.3069      1.00000
    389       2.3629      1.00000
    390       3.3344      0.00000
    391       3.4013      0.00000
    392       3.4486      0.00000
    393       3.7598      0.00000
    394       3.8756      0.00000
    395       3.9418      0.00000
 spin component 2
 k-point     1 :       0.1880    0.3950    0.4580
  band No.  band energies     occupation
    388       2.1511      1.00000
    389       2.1610      1.00000
    390       2.2162      1.00000
    391       2.2565      1.00000
    392       2.3049      1.00000
    393       2.3630      1.00000
    394       3.3338      0.00000
    395       4.0523      0.00000
    396       4.2463      0.00000
    397       4.3156      0.00000
    398       4.7062      0.00000
    399       4.7377      0.00000
```

The mean potential at the atoms differs from the perfect cell's so that −0.013 eV is added to each, and the perfect cell's highest filled level, 2.426 eV, is taken away. The shares are from VASP's projections on the atoms.

| Spin | Band | Level (eV) | Filling | Atoms spanned | Largest shares |
|---|---|---|---|---|---|
| up | 389 | −0.08 | 1.00 | 2.1 | Cu91 67%, Cu98 14%, Cl45 6% |
| up | 390 | 0.90 | 0.00 | 4.6 | P13 34%, Cl33 16%, Cl34 16% |
| down | 393 | −0.08 | 1.00 | 2.1 | Cu91 66%, Cu98 14%, Cl45 6% |
| down | 394 | 0.90 | 0.00 | 4.6 | P13 34%, Cl33 16%, Cl34 16% |

E_defect − E_perfect = −866.5230 − (−869.9112) = 3.388 eV.

With the second sampling of k the same atoms gave this.

```
   1 F= -.86650877E+03 E0= -.86650877E+03  d E =-.196570E-13  mag=    -4.0000
```

There the difference is −866.5088 − (−869.8993) = 3.391 eV. The error bar is √(0.002² + 0.010²), which is rounded to 0.01 eV.

Against the pure elements, with E_F = 0, E_f = 3.388 − (−6.668) + (−10.916) = −0.86 ± 0.01 eV. It becomes −0.86 − (−3.86) + (−2.21) = 0.80 eV when fixed by the rival phases.

##### Charge −1

VASP printed this energy after each step of the relaxation, in eV, and then these last iterations.

```
   1 F= -.86062116E+03 E0= -.86061390E+03  d E =-.145320E-01  mag=    -2.3953
   1 F= -.86184662E+03 E0= -.86184170E+03  d E =-.984211E-02  mag=    -3.0009
   1 F= -.86201277E+03 E0= -.86200621E+03  d E =-.131110E-01  mag=    -3.4721
   1 F= -.86250438E+03 E0= -.86249927E+03  d E =-.102177E-01  mag=    -4.0071
   1 F= -.86245245E+03 E0= -.86244756E+03  d E =-.978022E-02  mag=    -4.0670
   1 F= -.86262965E+03 E0= -.86262410E+03  d E =-.110990E-01  mag=    -4.1053
   1 F= -.86262840E+03 E0= -.86262278E+03  d E =-.112292E-01  mag=    -4.0955
   1 F= -.86263840E+03 E0= -.86263292E+03  d E =-.862638E+03  mag=    -4.1915
   2 F= -.86172012E+03 E0= -.86171606E+03  d E =-.861720E+03  mag=    -4.6493
   3 F= -.86264926E+03 E0= -.86264503E+03  d E =-.862649E+03  mag=    -4.5521
   4 F= -.86280681E+03 E0= -.86280681E+03  d E =-.862807E+03  mag=    -5.0000
   5 F= -.86289087E+03 E0= -.86289087E+03  d E =-.862891E+03  mag=    -5.0000
   6 F= -.86299334E+03 E0= -.86299334E+03  d E =-.862993E+03  mag=    -5.0000
   7 F= -.86304210E+03 E0= -.86304210E+03  d E =-.863042E+03  mag=    -5.0000
   8 F= -.86310679E+03 E0= -.86310679E+03  d E =-.863107E+03  mag=    -5.0000
   9 F= -.86306332E+03 E0= -.86306332E+03  d E =-.863063E+03  mag=    -5.0000
  10 F= -.86315552E+03 E0= -.86315552E+03  d E =-.863156E+03  mag=    -5.0000
  11 F= -.86316331E+03 E0= -.86316331E+03  d E =-.863163E+03  mag=    -5.0000
  12 F= -.86318757E+03 E0= -.86318757E+03  d E =-.863188E+03  mag=    -5.0000
  13 F= -.86321248E+03 E0= -.86321248E+03  d E =-.863212E+03  mag=    -5.0000
  14 F= -.86324065E+03 E0= -.86324065E+03  d E =-.863241E+03  mag=    -5.0000
  15 F= -.86324450E+03 E0= -.86324450E+03  d E =-.863245E+03  mag=    -5.0000
  16 F= -.86325877E+03 E0= -.86325877E+03  d E =-.863259E+03  mag=    -5.0000
  17 F= -.86333617E+03 E0= -.86333617E+03  d E =-.863336E+03  mag=    -5.0000
  18 F= -.86336228E+03 E0= -.86336228E+03  d E =-.863362E+03  mag=    -5.0000
  19 F= -.86340994E+03 E0= -.86340994E+03  d E =-.863410E+03  mag=    -5.0000
  20 F= -.86346638E+03 E0= -.86346638E+03  d E =-.863466E+03  mag=    -5.0000
  21 F= -.86349588E+03 E0= -.86349588E+03  d E =-.863496E+03  mag=    -5.0000
  22 F= -.86351283E+03 E0= -.86351283E+03  d E =-.863513E+03  mag=    -5.0000
  23 F= -.86357684E+03 E0= -.86357684E+03  d E =-.863577E+03  mag=    -5.0000
  24 F= -.86357620E+03 E0= -.86357620E+03  d E =-.863576E+03  mag=    -5.0000
  25 F= -.86362562E+03 E0= -.86362562E+03  d E =-.863626E+03  mag=    -5.0000
  26 F= -.86363079E+03 E0= -.86363079E+03  d E =-.863631E+03  mag=    -5.0000
  27 F= -.86365421E+03 E0= -.86365421E+03  d E =-.863654E+03  mag=    -5.0000
  28 F= -.86365547E+03 E0= -.86365547E+03  d E =-.863655E+03  mag=    -5.0000
  29 F= -.86366743E+03 E0= -.86366743E+03  d E =-.863667E+03  mag=    -5.0000
  30 F= -.86367273E+03 E0= -.86367273E+03  d E =-.863673E+03  mag=    -5.0000
  31 F= -.86368472E+03 E0= -.86368472E+03  d E =-.863685E+03  mag=    -5.0000
  32 F= -.86368569E+03 E0= -.86368569E+03  d E =-.863686E+03  mag=    -5.0000
  33 F= -.86368905E+03 E0= -.86368905E+03  d E =-.863689E+03  mag=    -5.0000
  34 F= -.86367843E+03 E0= -.86367843E+03  d E =-.863678E+03  mag=    -5.0000
  35 F= -.86369229E+03 E0= -.86369229E+03  d E =-.863692E+03  mag=    -5.0000
  36 F= -.86368346E+03 E0= -.86368346E+03  d E =-.863683E+03  mag=    -5.0000
  37 F= -.86369420E+03 E0= -.86369420E+03  d E =-.863694E+03  mag=    -5.0000
  38 F= -.86363919E+03 E0= -.86363919E+03  d E =-.863639E+03  mag=    -5.0000
  39 F= -.86369376E+03 E0= -.86369376E+03  d E =-.863694E+03  mag=    -5.0000
  40 F= -.86369470E+03 E0= -.86369470E+03  d E =-.863695E+03  mag=    -5.0000
   1 F= -.86369559E+03 E0= -.86369559E+03  d E =-.535082E-20  mag=    -5.0000
   1 F= -.86362837E+03 E0= -.86362837E+03  d E =-.249584E-28  mag=    -5.0000
   1 F= -.86369555E+03 E0= -.86369555E+03  d E =-.228183E-21  mag=    -5.0000

       N       E                     dE             d eps       ncg     rms          rms(c)
DAV:   1    -0.863695525333E+03   -0.86370E+03   -0.11252E-03   915   0.747E-02    0.595E-02
DAV:   2    -0.863695539700E+03   -0.14367E-04   -0.19355E-04   900   0.502E-02    0.529E-02
DAV:   3    -0.863695546393E+03   -0.66925E-05   -0.84582E-05   855   0.257E-02
   1 F= -.86369555E+03 E0= -.86369555E+03  d E =-.228183E-21  mag=    -5.0000

  free  energy   TOTEN  =      -863.69554639 eV
  energy  without entropy=     -863.69554639  energy(sigma->0) =     -863.69554639
```

It has 1 electron more than the nominal charges would give. It started from the perfect crystal's positions, with the bonds round one or two ions bent to hold the extra charge, slightly shaken. In 50 steps F fell by 3.07 eV, E0 ended at −863.6956 eV, and the largest force ended at 0.108 eV/Å. The cell's moment is −5.00 μB, against 0.00 without the defect. The last 44 of those steps, a run of their own, and the second sampling of k took 114 min of wall time on 60 CPU cores.

Its atoms are B 1 to 4, Al 5 to 11, P 12 to 15, Cl 16 to 87, Co 88 to 90 and Cu 91 to 108. These are the relaxed atoms nearest to the defect, and any others that moved far, with the moments that VASP found in their spheres.

| Atom | From the defect (Å) | Offset x, y, z (Å) | Moved (Å) | Moment (μB) |
|---|---|---|---|---|
| Al8 (the defect's) | 0.00 | 0.00 0.00 0.00 | 0.28 | 0.00 |
| Cl36 | 2.14 | −0.62 2.03 0.25 | 0.33 | 0.00 |
| Cl75 | 2.14 | −1.59 −1.20 −0.78 | 0.26 | 0.00 |
| Cl74 | 2.15 | 1.73 −0.16 −1.27 | 0.36 | 0.00 |
| Cl37 | 2.19 | 0.56 −0.83 1.95 | 0.14 | −0.03 |
| Cu105 | 3.48 | −0.62 −1.77 −2.93 | 0.99 | 0.00 |
| Cu104 | 3.57 | −1.17 2.80 −1.88 | 0.13 | 0.00 |
| Co88 | 3.72 | 2.11 0.60 3.00 | 0.10 | −2.66 |
| Cu101 | 3.91 | 3.90 −0.05 −0.22 | 0.28 | −0.01 |
| Cl16 | 4.28 | 3.74 1.30 1.61 | 0.17 | −0.05 |
| Cl81 | 4.29 | 0.59 −3.55 −2.33 | 0.20 | 0.00 |
| Cl21 | 4.29 | −4.11 1.06 0.63 | 0.08 | 0.00 |
| Cl41 | 4.32 | 2.62 3.37 −0.61 | 0.20 | 0.00 |
| Cl58 | 4.40 | −3.09 1.74 −2.61 | 0.12 | 0.00 |
| Cl32 | 4.52 | −3.12 −2.02 2.58 | 0.32 | −0.21 |
| Cu106 | 4.53 | 0.96 −0.37 −4.41 | 0.74 | 0.00 |
| Cl80 | 4.55 | −1.17 −0.26 −4.39 | 0.65 | 0.00 |
| Cl70 | 4.56 | −0.39 −4.48 0.79 | 0.68 | −0.22 |
| P15 | 4.74 | −2.05 −3.78 2.00 | 0.34 | −0.23 |
| Cu107 | 5.41 | 0.92 −2.96 −4.43 | 0.80 | −0.01 |
| Cl49 | 5.46 | 2.93 0.44 −4.58 | 0.75 | 0.00 |
| Cl35 | 5.49 | 0.42 5.30 1.36 | 0.44 | −0.22 |
| Cl53 | 6.01 | 5.07 −2.21 2.36 | 0.32 | 0.00 |
| Cl71 | 6.22 | −3.55 −4.93 1.33 | 0.33 | −0.03 |

VASP's levels round the last filled one were these, in eV.

```
 spin component 1
 k-point     1 :       0.1880    0.3950    0.4580
  band No.  band energies     occupation
    384       2.0335      1.00000
    385       2.0415      1.00000
    386       2.1844      1.00000
    387       2.2885      1.00000
    388       2.3642      1.00000
    389       2.4055      1.00000
    390       3.1236      0.00000
    391       3.2636      0.00000
    392       3.4436      0.00000
    393       3.7212      0.00000
    394       3.8019      0.00000
    395       3.8540      0.00000
 spin component 2
 k-point     1 :       0.1880    0.3950    0.4580
  band No.  band energies     occupation
    389       2.0433      1.00000
    390       2.0556      1.00000
    391       2.1801      1.00000
    392       2.2883      1.00000
    393       2.3626      1.00000
    394       2.4064      1.00000
    395       4.0898      0.00000
    396       4.1795      0.00000
    397       4.3524      0.00000
    398       4.7089      0.00000
    399       4.7809      0.00000
    400       4.9677      0.00000
```

The mean potential at the atoms differs from the perfect cell's so that −0.035 eV is added to each, and the perfect cell's highest filled level, 2.426 eV, is taken away. The shares are from VASP's projections on the atoms.

| Spin | Band | Level (eV) | Filling | Atoms spanned | Largest shares |
|---|---|---|---|---|---|
| up | 389 | −0.06 | 1.00 | 2.2 | Cu91 64%, Cu98 16%, Cl45 7% |
| up | 390 | 0.66 | 0.00 | 4.4 | P15 29%, Cl70 27%, Cl32 25% |
| up | 391 | 0.80 | 0.00 | 4.3 | P13 30%, Cl35 26%, Cl68 25% |
| down | 394 | −0.06 | 1.00 | 2.3 | Cu91 64%, Cu98 16%, Cl45 7% |
| down | 395 | 1.63 | 0.00 | 1.2 | Co89 90%, Cl72 3% |

VASP's potentials at the atoms were these, in eV.

```
       1 -33.8936       2 -34.2488       3 -33.7315       4 -33.6413       5 -81.7848
       6 -81.8956       7 -81.5559       8 -82.3268       9 -81.9802      10 -81.6968
      11 -81.4872      12 -91.6496      13 -91.8935      14 -91.8355      15 -92.0321
      16 -97.1947      17 -97.5400      18 -97.5412      19 -97.4915      20 -96.9000
      21 -97.3228      22 -97.0024      23 -97.0990      24 -97.0410      25 -96.7897
      26 -97.0960      27 -96.8837      28 -96.6070      29 -97.3965      30 -97.5970
      31 -97.1650      32 -97.0051      33 -97.5957      34 -97.5760      35 -96.7160
      36 -97.4109      37 -97.8610      38 -97.2201      39 -96.6713      40 -96.8938
      41 -96.0714      42 -97.0579      43 -96.8058      44 -97.1313      45 -96.0612
      46 -97.4260      47 -96.9820      48 -96.5483      49 -96.5107      50 -97.5439
      51 -97.2515      52 -97.2798      53 -97.7217      54 -97.7173      55 -97.7147
      56 -97.2872      57 -97.0447      58 -97.1555      59 -97.2139      60 -96.8678
      61 -97.1054      62 -96.8971      63 -97.1726      64 -96.4852      65 -97.1736
      66 -97.4223      67 -96.9349      68 -96.7829      69 -97.7636      70 -96.8674
      71 -97.7328      72 -96.3573      73 -96.8095      74 -97.4597      75 -97.3530
      76 -96.9596      77 -96.0751      78 -97.0634      79 -96.9956      80 -96.7563
      81 -97.2136      82 -96.8190      83 -96.8548      84 -97.5177      85 -97.2252
      86 -96.5105      87 -98.1038      88 -92.4318      89 -91.9509      90 -92.1860
      91 -72.1767      92 -73.6429      93 -72.8503      94 -73.0512      95 -72.4372
      96 -73.1323      97 -73.1332      98 -72.7758      99 -72.9026     100 -72.6996
     101 -73.7938     102 -72.7218     103 -72.8145     104 -72.7022     105 -73.3939
     106 -73.2481     107 -73.3423     108 -72.5331
```

Cl68, 9.2 Å away, lies 2.5 V from the far atoms' median. So the alignment leaves out P13 and Cl68. P13, 7.4 Å away, lies 2.5 V from the far atoms' median. So the alignment leaves out Cl33 and Cl34.

The point-charge model gives +0.276 eV for the images. Beyond 6.31 Å the 57 remaining far atoms' potentials differ from the model's by −0.032 V, with a scatter of 0.230 V. So E_corr = 0.276 − (−1)(−0.032) = +0.244 eV.

E_defect − E_perfect = −863.6956 − (−869.9112) = 6.216 eV.

With the second sampling of k the same atoms gave this.

```
   1 F= -.86368650E+03 E0= -.86368650E+03  d E =-.539557E-21  mag=    -5.0000
```

There the difference is −863.6865 − (−869.8993) = 6.213 eV. The error bar is √(0.003² + 0.230² + 0.006²), which is rounded to 0.23 eV.

Against the pure elements, with E_F = 0, E_f = 6.216 + (0.244) − (−6.668) + (−10.916) + (−1)(2.439) = −0.23 ± 0.23 eV. It becomes −0.23 − (−3.86) + (−2.21) = 1.43 eV when fixed by the rival phases.

##### Its transition levels

Its lowest states cross where E_F = (−0.86 − (−1.03))/1 = 0.17 eV, from +1 to 0 and E_F = (−0.23 − (−0.86))/1 = 0.63 eV, from 0 to −1.

#### The Al-on-Cu antisite, on site Cu4

##### Charge +2

VASP printed this energy after each step of the relaxation, in eV, and then these last iterations.

```
   1 F= -.87090224E+03 E0= -.87089922E+03  d E =-.605235E-02  mag=    -0.0000
   1 F= -.87161100E+03 E0= -.87161100E+03  d E =-.871611E+03  mag=    -0.0000
   2 F= -.87179912E+03 E0= -.87179912E+03  d E =-.871799E+03  mag=     0.0000
   3 F= -.87220555E+03 E0= -.87220555E+03  d E =-.872206E+03  mag=     0.0000
   4 F= -.87258260E+03 E0= -.87258260E+03  d E =-.872583E+03  mag=     0.0000
   5 F= -.87281482E+03 E0= -.87281482E+03  d E =-.872815E+03  mag=     0.0000
   6 F= -.87293698E+03 E0= -.87293698E+03  d E =-.872937E+03  mag=     0.0000
   7 F= -.87304386E+03 E0= -.87304386E+03  d E =-.873044E+03  mag=     0.0000
   8 F= -.87305853E+03 E0= -.87305853E+03  d E =-.873059E+03  mag=     0.0000
   9 F= -.87309752E+03 E0= -.87309752E+03  d E =-.873098E+03  mag=     0.0000
  10 F= -.87312370E+03 E0= -.87312370E+03  d E =-.873124E+03  mag=    -0.0000
  11 F= -.87312137E+03 E0= -.87312137E+03  d E =-.873121E+03  mag=     0.0000
  12 F= -.87308784E+03 E0= -.87308784E+03  d E =-.873088E+03  mag=     0.0000
  13 F= -.87315223E+03 E0= -.87315223E+03  d E =-.873152E+03  mag=    -0.0000
  14 F= -.87312160E+03 E0= -.87312160E+03  d E =-.873122E+03  mag=    -0.0000
  15 F= -.87316779E+03 E0= -.87316779E+03  d E =-.873168E+03  mag=    -0.0000
  16 F= -.87317245E+03 E0= -.87317245E+03  d E =-.873172E+03  mag=    -0.0000
  17 F= -.87317861E+03 E0= -.87317861E+03  d E =-.873179E+03  mag=    -0.0000
  18 F= -.87318572E+03 E0= -.87318572E+03  d E =-.873186E+03  mag=    -0.0000
  19 F= -.87319150E+03 E0= -.87319150E+03  d E =-.873191E+03  mag=    -0.0000
  20 F= -.87319631E+03 E0= -.87319631E+03  d E =-.873196E+03  mag=     0.0000
  21 F= -.87315625E+03 E0= -.87315625E+03  d E =-.873156E+03  mag=     0.0000
  22 F= -.87320012E+03 E0= -.87320012E+03  d E =-.873200E+03  mag=     0.0000
  23 F= -.87321044E+03 E0= -.87321044E+03  d E =-.873210E+03  mag=     0.0000
  24 F= -.87321646E+03 E0= -.87321646E+03  d E =-.873216E+03  mag=    -0.0000
  25 F= -.87321428E+03 E0= -.87321428E+03  d E =-.873214E+03  mag=     0.0000
  26 F= -.87319326E+03 E0= -.87319326E+03  d E =-.873193E+03  mag=    -0.0000
  27 F= -.87319170E+03 E0= -.87319170E+03  d E =-.873192E+03  mag=     0.0000
  28 F= -.87325361E+03 E0= -.87325361E+03  d E =-.873254E+03  mag=     0.0000
  29 F= -.87313573E+03 E0= -.87313573E+03  d E =-.873136E+03  mag=    -0.0000
  30 F= -.87330074E+03 E0= -.87330074E+03  d E =-.873301E+03  mag=    -0.0000
  31 F= -.87331307E+03 E0= -.87331307E+03  d E =-.873313E+03  mag=     0.0000
  32 F= -.87330861E+03 E0= -.87330861E+03  d E =-.873309E+03  mag=    -0.0000
  33 F= -.87322671E+03 E0= -.87322671E+03  d E =-.873227E+03  mag=    -0.0000
  34 F= -.87332346E+03 E0= -.87332346E+03  d E =-.873323E+03  mag=    -0.0000
  35 F= -.87333223E+03 E0= -.87333223E+03  d E =-.873332E+03  mag=    -0.0000
  36 F= -.87334848E+03 E0= -.87334848E+03  d E =-.873348E+03  mag=    -0.0000
  37 F= -.87334108E+03 E0= -.87334108E+03  d E =-.873341E+03  mag=     0.0000
  38 F= -.87331731E+03 E0= -.87331731E+03  d E =-.873317E+03  mag=     0.0000
  39 F= -.87331952E+03 E0= -.87331952E+03  d E =-.873320E+03  mag=     0.0000
  40 F= -.87333942E+03 E0= -.87333942E+03  d E =-.873339E+03  mag=    -0.0000
  41 F= -.87307909E+03 E0= -.87307909E+03  d E =-.873079E+03  mag=     0.0000
  42 F= -.87336469E+03 E0= -.87336469E+03  d E =-.873365E+03  mag=     0.0000
  43 F= -.87337549E+03 E0= -.87337549E+03  d E =-.873375E+03  mag=     0.0000
  44 F= -.87325483E+03 E0= -.87325483E+03  d E =-.873255E+03  mag=    -0.0000
  45 F= -.87338534E+03 E0= -.87338534E+03  d E =-.873385E+03  mag=     0.0000
  46 F= -.87339217E+03 E0= -.87339217E+03  d E =-.873392E+03  mag=     0.0000
  47 F= -.87339723E+03 E0= -.87339723E+03  d E =-.873397E+03  mag=     0.0000
  48 F= -.87323159E+03 E0= -.87323159E+03  d E =-.873232E+03  mag=     0.0000
  49 F= -.87339709E+03 E0= -.87339709E+03  d E =-.873397E+03  mag=    -0.0000
  50 F= -.87339714E+03 E0= -.87339714E+03  d E =-.873397E+03  mag=    -0.0000
  51 F= -.87340220E+03 E0= -.87340220E+03  d E =-.873402E+03  mag=    -0.0000
  52 F= -.87340162E+03 E0= -.87340162E+03  d E =-.873402E+03  mag=    -0.0000
  53 F= -.87338286E+03 E0= -.87338286E+03  d E =-.873383E+03  mag=     0.0000
  54 F= -.87311149E+03 E0= -.87311149E+03  d E =-.873111E+03  mag=    -0.0000
   1 F= -.87338476E+03 E0= -.87338476E+03  d E =-.177596E-14  mag=     0.0000
   1 F= -.87340301E+03 E0= -.87340301E+03  d E =-.362167E-14  mag=    -0.0000

       N       E                     dE             d eps       ncg     rms          rms(c)
DAV:   1    -0.873402945737E+03   -0.87340E+03   -0.96413E-04   928   0.144E-01    0.393E-02
DAV:   2    -0.873402994294E+03   -0.48557E-04   -0.49963E-04   880   0.816E-02    0.482E-02
DAV:   3    -0.873403012973E+03   -0.18679E-04   -0.20059E-04   880   0.468E-02
   1 F= -.87340301E+03 E0= -.87340301E+03  d E =-.362167E-14  mag=    -0.0000

  free  energy   TOTEN  =      -873.40301297 eV
  energy  without entropy=     -873.40301297  energy(sigma->0) =     -873.40301297
```

At this charge every ion could keep its nominal one. It started from the perfect crystal's positions, slightly shaken. In 57 steps F fell by 2.50 eV, E0 ended at −873.4030 eV, and the largest force ended at 0.067 eV/Å. The cell's moment is 0.00 μB, against 0.00 without the defect. The relaxation and the second sampling of k took 214 min of wall time on 16 CPU cores.

Its atoms are B 1 to 4, Al 5 to 11, P 12 to 15, Cl 16 to 87, Co 88 to 91 and Cu 92 to 108. These are the relaxed atoms nearest to the defect, and any others that moved far, with the moments that VASP found in their spheres.

| Atom | From the defect (Å) | Offset x, y, z (Å) | Moved (Å) | Moment (μB) |
|---|---|---|---|---|
| Al8 (the defect's) | 0.00 | 0.00 0.00 0.00 | 0.51 | 0.00 |
| Cl31 | 2.09 | 1.51 −0.24 −1.42 | 0.68 | 0.00 |
| Cl49 | 2.13 | −0.43 1.98 0.64 | 0.75 | 0.00 |
| Cl46 | 2.15 | −1.77 −1.01 −0.69 | 0.30 | 0.00 |
| Cl24 | 2.25 | 0.63 −0.97 1.93 | 0.23 | 0.00 |
| Cu99 | 3.46 | −2.17 0.03 −2.70 | 0.22 | −0.01 |
| Cu106 | 3.57 | −2.44 1.64 2.03 | 0.50 | 0.01 |
| Al6 | 3.73 | 1.17 −3.14 1.65 | 0.26 | 0.00 |
| Cu107 | 4.01 | −3.74 −0.51 1.36 | 0.89 | −0.01 |
| Cl50 | 4.08 | 0.46 2.98 −2.76 | 0.10 | 0.00 |
| Cl29 | 4.11 | 3.89 0.31 1.27 | 0.09 | 0.00 |
| B1 | 4.11 | 3.86 1.41 −0.07 | 0.68 | 0.00 |
| Cl26 | 4.18 | 2.74 −3.15 0.18 | 0.13 | 0.00 |
| Cl28 | 4.21 | 3.03 2.92 0.00 | 0.13 | 0.00 |
| B2 | 4.29 | −1.10 3.49 −2.23 | 0.60 | 0.00 |
| Cu94 | 5.22 | 4.66 −2.17 0.90 | 0.40 | −0.03 |
| Cu105 | 5.73 | −4.92 1.41 2.58 | 0.78 | 0.01 |
| Cl44 | 7.33 | 7.13 1.52 0.79 | 0.39 | 0.00 |
| Cu96 | 7.85 | 7.44 0.17 2.51 | 0.80 | 0.01 |
| Cu98 | 9.23 | 9.11 −0.98 1.09 | 0.74 | 0.00 |

VASP's levels round the last filled one were these, in eV.

```
 spin component 1
 k-point     1 :       0.1880    0.3950    0.4580
  band No.  band energies     occupation
    384       2.3492      1.00000
    385       2.3863      1.00000
    386       2.4047      1.00000
    387       2.4296      1.00000
    388       2.4575      1.00000
    389       2.5194      1.00000
    390       3.6384      0.00000
    391       3.6558      0.00000
    392       3.6875      0.00000
    393       3.8050      0.00000
    394       3.9919      0.00000
    395       4.1094      0.00000
 spin component 2
 k-point     1 :       0.1880    0.3950    0.4580
  band No.  band energies     occupation
    384       2.3452      1.00000
    385       2.3949      1.00000
    386       2.4173      1.00000
    387       2.4329      1.00000
    388       2.4624      1.00000
    389       2.5180      1.00000
    390       3.6373      0.00000
    391       3.6796      0.00000
    392       4.1068      0.00000
    393       4.1690      0.00000
    394       4.3187      0.00000
    395       4.4564      0.00000
```

The mean potential at the atoms differs from the perfect cell's so that +0.002 eV is added to each, and the perfect cell's highest filled level, 2.426 eV, is taken away. The shares are from VASP's projections on the atoms.

| Spin | Band | Level (eV) | Filling | Atoms spanned | Largest shares |
|---|---|---|---|---|---|
| up | 389 | 0.10 | 1.00 | 6.8 | Cu96 28%, Cu92 17%, Cu98 12% |
| up | 390 | 1.21 | 0.00 | 6 | P15 27%, Co89 17%, Cl32 13% |
| down | 389 | 0.09 | 1.00 | 7.2 | Cu96 27%, Cu92 16%, Cu98 11% |
| down | 390 | 1.21 | 0.00 | 4.7 | P15 34%, Cl32 16%, Cl69 16% |

VASP's potentials at the atoms were these, in eV.

```
       1 -34.6197       2 -34.1726       3 -33.5739       4 -33.2812       5 -81.5024
       6 -82.1997       7 -81.1443       8 -82.1371       9 -81.8089      10 -81.5177
      11 -81.5005      12 -91.3690      13 -94.1043      14 -91.6304      15 -94.1584
      16 -97.0173      17 -97.2915      18 -97.2784      19 -97.2126      20 -96.6857
      21 -97.1069      22 -96.6094      23 -96.8851      24 -98.1775      25 -96.4951
      26 -97.4694      27 -96.8561      28 -97.7834      29 -98.1156      30 -98.4261
      31 -96.7427      32 -99.0605      33 -98.9857      34 -98.9501      35 -99.0127
      36 -96.4501      37 -96.8708      38 -96.7587      39 -96.0040      40 -96.9926
      41 -96.0659      42 -96.6241      43 -96.8330      44 -96.0992      45 -96.7298
      46 -97.5711      47 -96.8387      48 -96.1983      49 -97.2694      50 -97.4947
      51 -96.9376      52 -96.9873      53 -97.5710      54 -97.5658      55 -97.5360
      56 -96.9111      57 -96.7970      58 -97.2962      59 -96.8729      60 -96.7737
      61 -97.0581      62 -96.8188      63 -97.0990      64 -96.3480      65 -97.1229
      66 -97.2888      67 -96.7865      68 -98.9762      69 -99.0667      70 -99.0188
      71 -98.9964      72 -96.0175      73 -96.5673      74 -97.1410      75 -96.6538
      76 -96.6024      77 -95.7967      78 -97.1701      79 -96.5398      80 -97.3327
      81 -96.0560      82 -96.8598      83 -96.8693      84 -97.4971      85 -97.0661
      86 -96.1417      87 -97.9617      88 -91.9635      89 -92.1713      90 -91.5536
      91 -92.0102      92 -72.2642      93 -73.3015      94 -72.9767      95 -72.0467
      96 -72.7124      97 -72.7166      98 -72.8536      99 -72.8000     100 -72.1020
     101 -73.5534     102 -72.4389     103 -72.7390     104 -72.6278     105 -73.1960
     106 -73.0780     107 -72.8070     108 -72.2916
```

The point-charge model gives +1.104 eV for the images. Beyond 6.31 Å the 66 far atoms' potentials differ from the model's by +0.059 V, with a scatter of 0.211 V. So E_corr = 1.104 − (+2)(0.059) = +0.985 eV.

E_defect − E_perfect = −873.4030 − (−869.9112) = −3.492 eV.

With the second sampling of k the same atoms gave this.

```
   1 F= -.87339486E+03 E0= -.87339486E+03  d E =-.220258E-15  mag=    -0.0000
```

There the difference is −873.3949 − (−869.8993) = −3.496 eV. The error bar is √(0.004² + 0.423² + 0.006²), which is rounded to 0.42 eV.

Against the pure elements, with E_F = 0, E_f = −3.492 + (0.985) − (−6.668) + (−10.534) + (+2)(2.439) = −1.49 ± 0.42 eV. It becomes −1.49 − (−3.86) + (0.04) = 2.41 eV when fixed by the rival phases.

##### Charge +1

VASP printed this energy after each step of the relaxation, in eV, and then these last iterations.

```
   1 F= -.86793246E+03 E0= -.86793246E+03  d E =-.823963E-23  mag=     0.9980
   1 F= -.86854757E+03 E0= -.86854757E+03  d E =-.589834E-24  mag=     0.9942
   1 F= -.86884269E+03 E0= -.86884269E+03  d E =-.462532E-32  mag=    -0.9984
   1 F= -.86890883E+03 E0= -.86890883E+03  d E =-.130803E-15  mag=     1.0000
   1 F= -.86895293E+03 E0= -.86895293E+03  d E =-.501686E-25  mag=     1.0000
   1 F= -.86897727E+03 E0= -.86897727E+03  d E =-.407709E-31  mag=     1.0000
   1 F= -.86899617E+03 E0= -.86899617E+03  d E =-.179998E-18  mag=     1.0000
   1 F= -.86900738E+03 E0= -.86900738E+03  d E =-.265147E-23  mag=     1.0000
   1 F= -.86901418E+03 E0= -.86901418E+03  d E =-.469915E-18  mag=     1.0000
   1 F= -.86902042E+03 E0= -.86902042E+03  d E =-.792594E-17  mag=     1.0000
   1 F= -.86901880E+03 E0= -.86901880E+03  d E =-.311074E-14  mag=     1.0001
   1 F= -.86902810E+03 E0= -.86902810E+03  d E =-.238588E-15  mag=     1.0000
   1 F= -.86903064E+03 E0= -.86903064E+03  d E =-.294356E-21  mag=     0.9959
   1 F= -.86903447E+03 E0= -.86903447E+03  d E =-.320440E-22  mag=     1.0000
   1 F= -.86904718E+03 E0= -.86904718E+03  d E =-.372808E-13  mag=    -1.0015
   1 F= -.86905826E+03 E0= -.86905826E+03  d E =-.208656E-26  mag=    -1.0000
   1 F= -.86857732E+03 E0= -.86857732E+03  d E =-.122316E-25  mag=     1.0000
   1 F= -.86905253E+03 E0= -.86905253E+03  d E =-.762633E-12  mag=    -1.0001
   1 F= -.86906104E+03 E0= -.86906104E+03  d E =-.477173E-26  mag=    -1.0000
   1 F= -.86901680E+03 E0= -.86901680E+03  d E =-.277691E-26  mag=     1.0000
   1 F= -.86904077E+03 E0= -.86904077E+03  d E =-.728615E-29  mag=     1.0000

       N       E                     dE             d eps       ncg     rms          rms(c)
DAV:   1    -0.869040711445E+03   -0.86904E+03   -0.20014E-03   976   0.121E-01    0.941E-02
DAV:   2    -0.869040749278E+03   -0.37833E-04   -0.46581E-04   928   0.760E-02    0.902E-02
DAV:   3    -0.869040766039E+03   -0.16761E-04   -0.21217E-04   928   0.412E-02
   1 F= -.86904077E+03 E0= -.86904077E+03  d E =-.728615E-29  mag=     1.0000

  free  energy   TOTEN  =      -869.04076604 eV
  energy  without entropy=     -869.04076604  energy(sigma->0) =     -869.04076604
```

It has 1 electron more than the nominal charges would give. It started from the perfect crystal's positions, with the bonds round one or two ions bent to hold the extra charge, slightly shaken. In 21 steps F fell by 1.11 eV, E0 ended at −869.0408 eV, and the largest force ended at 0.075 eV/Å. The cell's moment is 1.00 μB, against 0.00 without the defect. The relaxation and the second sampling of k took 447 min of wall time on 16 CPU cores.

Its atoms are B 1 to 4, Al 5 to 11, P 12 to 15, Cl 16 to 87, Co 88 to 91 and Cu 92 to 108. These are the relaxed atoms nearest to the defect, and any others that moved far, with the moments that VASP found in their spheres.

| Atom | From the defect (Å) | Offset x, y, z (Å) | Moved (Å) | Moment (μB) |
|---|---|---|---|---|
| Al8 (the defect's) | 0.00 | 0.00 0.00 0.00 | 0.28 | 0.12 |
| Cl46 | 2.20 | −1.00 −1.38 −1.40 | 0.26 | 0.03 |
| Cl49 | 2.29 | −0.22 2.22 −0.51 | 0.27 | 0.04 |
| Cl24 | 2.38 | 1.05 −1.40 1.61 | 0.15 | 0.04 |
| Cl31 | 2.42 | 2.02 −0.16 −1.32 | 0.37 | 0.00 |
| Cu106 | 2.45 | −1.70 0.81 1.56 | 0.62 | 0.18 |
| Cu107 | 3.24 | −3.00 −1.04 0.68 | 0.49 | 0.08 |
| Cu99 | 3.65 | −1.66 −0.15 −3.25 | 0.24 | −0.01 |
| Cl80 | 3.72 | −3.54 1.13 0.04 | 0.15 | 0.03 |
| B1 | 3.73 | 3.58 0.81 −0.65 | 0.21 | 0.00 |
| B2 | 3.93 | −0.57 3.01 −2.46 | 0.31 | 0.02 |
| Cl81 | 3.98 | −2.30 −2.14 2.44 | 0.11 | 0.02 |
| Al6 | 4.03 | 1.59 −3.50 1.20 | 0.20 | 0.01 |
| Cl74 | 4.07 | −1.16 1.51 3.60 | 0.27 | 0.06 |
| Cu105 | 4.84 | −4.33 0.79 2.00 | 0.50 | 0.01 |

These pairs are much closer than any of their kind in the perfect crystal: Al–Cu at 2.45 Å.

VASP's levels round the last filled one were these, in eV.

```
 spin component 1
 k-point     1 :       0.1880    0.3950    0.4580
  band No.  band energies     occupation
    385       2.3067      1.00000
    386       2.3790      1.00000
    387       2.4776      1.00000
    388       2.5325      1.00000
    389       2.5743      1.00000
    390       2.6579      1.00000
    391       3.5411      0.00000
    392       3.6378      0.00000
    393       3.8622      0.00000
    394       3.8896      0.00000
    395       3.9464      0.00000
    396       4.0011      0.00000
 spin component 2
 k-point     1 :       0.1880    0.3950    0.4580
  band No.  band energies     occupation
    384       2.2816      1.00000
    385       2.3222      1.00000
    386       2.3733      1.00000
    387       2.4773      1.00000
    388       2.5308      1.00000
    389       2.5747      1.00000
    390       3.4434      0.00000
    391       3.5789      0.00000
    392       3.6353      0.00000
    393       4.0582      0.00000
    394       4.1901      0.00000
    395       4.2084      0.00000
```

The mean potential at the atoms differs from the perfect cell's so that −0.009 eV is added to each, and the perfect cell's highest filled level, 2.426 eV, is taken away. The shares are from VASP's projections on the atoms.

| Spin | Band | Level (eV) | Filling | Atoms spanned | Largest shares |
|---|---|---|---|---|---|
| up | 389 | 0.14 | 1.00 | 2.2 | Cu92 66%, Cu98 14%, Cl45 6% |
| up | 390 | 0.22 | 1.00 | 7.6 | Cu106 29%, Cu107 14%, Al8 12% |
| up | 391 | 1.11 | 0.00 | 4.6 | P15 34%, Cl32 16%, Cl69 16% |
| down | 389 | 0.14 | 1.00 | 2.1 | Cu92 66%, Cu98 14%, Cl45 6% |
| down | 390 | 1.01 | 0.00 | 11.5 | Cu106 20%, P15 11%, Al8 9% |

VASP's potentials at the atoms were these, in eV.

```
       1 -34.1346       2 -33.7052       3 -33.6667       4 -33.4011       5 -81.5930
       6 -81.9611       7 -81.3494       8 -81.9559       9 -81.8071      10 -81.5738
      11 -81.3532      12 -91.5087      13 -94.1685      14 -91.5657      15 -94.2674
      16 -96.9535      17 -97.4313      18 -97.4257      19 -97.3500      20 -96.6822
      21 -97.0903      22 -96.8108      23 -96.9152      24 -97.5859      25 -96.6114
      26 -97.1950      27 -96.7798      28 -96.8072      29 -97.4929      30 -97.6828
      31 -97.7199      32 -99.1619      33 -99.0486      34 -99.0120      35 -99.0432
      36 -96.4606      37 -96.8527      38 -97.0272      39 -96.5458      40 -96.7787
      41 -95.9767      42 -96.8696      43 -96.6177      44 -96.9036      45 -95.9313
      46 -97.4259      47 -96.7460      48 -96.3256      49 -97.2115      50 -96.6295
      51 -96.9990      52 -97.0217      53 -97.4888      54 -97.4964      55 -97.4356
      56 -96.9107      57 -96.8617      58 -97.1847      59 -96.9787      60 -96.7509
      61 -96.8996      62 -96.9113      63 -97.0912      64 -96.4454      65 -97.2051
      66 -97.3874      67 -96.7693      68 -99.0493      69 -99.1493      70 -99.1145
      71 -99.1161      72 -96.2420      73 -96.7515      74 -97.1827      75 -96.8064
      76 -96.7640      77 -95.9884      78 -96.9418      79 -96.6783      80 -97.2617
      81 -96.2120      82 -96.6556      83 -97.0926      84 -96.6431      85 -97.1137
      86 -96.2531      87 -97.3328      88 -91.9781      89 -92.0614      90 -91.8192
      91 -92.1501      92 -71.9870      93 -73.4361      94 -72.7287      95 -72.2734
      96 -72.9095      97 -72.9083      98 -72.5835      99 -72.6659     100 -72.2224
     101 -73.5250     102 -72.6040     103 -72.6259     104 -72.5657     105 -73.3415
     106 -73.3806     107 -73.2513     108 -72.2570
```

The point-charge model gives +0.276 eV for the images. Beyond 6.31 Å the 64 far atoms' potentials differ from the model's by +0.006 V, with a scatter of 0.052 V. So E_corr = 0.276 − (+1)(0.006) = +0.270 eV.

E_defect − E_perfect = −869.0408 − (−869.9112) = 0.870 eV.

With the second sampling of k the same atoms gave this.

```
   1 F= -.86902690E+03 E0= -.86902690E+03  d E =-.497540E-21  mag=     1.0000
```

There the difference is −869.0269 − (−869.8993) = 0.872 eV. The error bar is √(0.002² + 0.052² + 0.026²), which is rounded to 0.06 eV.

Against the pure elements, with E_F = 0, E_f = 0.870 + (0.270) − (−6.668) + (−10.534) + (+1)(2.439) = −0.29 ± 0.06 eV. It becomes −0.29 − (−3.86) + (0.04) = 3.62 eV when fixed by the rival phases.

##### Charge 0

VASP printed this energy after each step of the relaxation, in eV, and then these last iterations.

```
   1 F= -.86466866E+03 E0= -.86466064E+03  d E =-.160329E-01  mag=     0.6128
   1 F= -.86567900E+03 E0= -.86566931E+03  d E =-.865679E+03  mag=     0.5127
   2 F= -.86585848E+03 E0= -.86584879E+03  d E =-.865858E+03  mag=    -0.5614
   3 F= -.86543274E+03 E0= -.86542454E+03  d E =-.865433E+03  mag=    -0.4826
   4 F= -.86619095E+03 E0= -.86618332E+03  d E =-.866191E+03  mag=    -0.6061
   5 F= -.86639193E+03 E0= -.86638494E+03  d E =-.866392E+03  mag=    -1.0507
   6 F= -.86548172E+03 E0= -.86547566E+03  d E =-.865482E+03  mag=    -1.1621
   7 F= -.86628084E+03 E0= -.86627723E+03  d E =-.866281E+03  mag=    -1.6851
   8 F= -.86653919E+03 E0= -.86653546E+03  d E =-.866539E+03  mag=    -1.6373
   9 F= -.86656103E+03 E0= -.86656103E+03  d E =-.866561E+03  mag=    -2.0000
  10 F= -.86676514E+03 E0= -.86676514E+03  d E =-.866765E+03  mag=    -2.0000
   1 F= -.86676722E+03 E0= -.86676722E+03  d E =-.163388E-16  mag=    -2.0000
   1 F= -.86676729E+03 E0= -.86676729E+03  d E =-.212760E-23  mag=    -2.0000
   1 F= -.86692090E+03 E0= -.86692090E+03  d E =-.866921E+03  mag=    -2.0000
   2 F= -.86705251E+03 E0= -.86705251E+03  d E =-.867053E+03  mag=    -2.0000
   3 F= -.86708959E+03 E0= -.86708959E+03  d E =-.867090E+03  mag=    -2.0000
   4 F= -.86713758E+03 E0= -.86713758E+03  d E =-.867138E+03  mag=    -2.0000
   5 F= -.86715454E+03 E0= -.86715454E+03  d E =-.867155E+03  mag=    -2.0000
   6 F= -.86717291E+03 E0= -.86717291E+03  d E =-.867173E+03  mag=    -2.0000
   7 F= -.86718579E+03 E0= -.86718579E+03  d E =-.867186E+03  mag=    -2.0000
   8 F= -.86719151E+03 E0= -.86719151E+03  d E =-.867192E+03  mag=    -2.0000
   9 F= -.86719918E+03 E0= -.86719918E+03  d E =-.867199E+03  mag=    -2.0000
  10 F= -.86720562E+03 E0= -.86720562E+03  d E =-.867206E+03  mag=    -2.0000
  11 F= -.86721117E+03 E0= -.86721117E+03  d E =-.867211E+03  mag=    -2.0000
  12 F= -.86722193E+03 E0= -.86722193E+03  d E =-.867222E+03  mag=    -2.0000
  13 F= -.86724317E+03 E0= -.86724317E+03  d E =-.867243E+03  mag=    -2.0000
  14 F= -.86712727E+03 E0= -.86712727E+03  d E =-.867127E+03  mag=    -2.0000
  15 F= -.86726516E+03 E0= -.86726516E+03  d E =-.867265E+03  mag=    -2.0000
  16 F= -.86721486E+03 E0= -.86721486E+03  d E =-.867215E+03  mag=    -2.0000
  17 F= -.86729965E+03 E0= -.86729965E+03  d E =-.867300E+03  mag=    -2.0000
  18 F= -.86720165E+03 E0= -.86720165E+03  d E =-.867202E+03  mag=    -2.0000
  19 F= -.86732116E+03 E0= -.86732116E+03  d E =-.867321E+03  mag=    -2.0000
  20 F= -.86731541E+03 E0= -.86731541E+03  d E =-.867315E+03  mag=    -2.0000
  21 F= -.86733237E+03 E0= -.86733237E+03  d E =-.867332E+03  mag=    -2.0000
  22 F= -.86733326E+03 E0= -.86733326E+03  d E =-.867333E+03  mag=    -2.0000
  23 F= -.86733835E+03 E0= -.86733835E+03  d E =-.867338E+03  mag=    -2.0000
  24 F= -.86733829E+03 E0= -.86733829E+03  d E =-.867338E+03  mag=    -2.0000
  25 F= -.86734123E+03 E0= -.86734123E+03  d E =-.867341E+03  mag=    -2.0000
  26 F= -.86734101E+03 E0= -.86734101E+03  d E =-.867341E+03  mag=    -2.0000
  27 F= -.86734151E+03 E0= -.86734151E+03  d E =-.867342E+03  mag=    -2.0000
  28 F= -.86734143E+03 E0= -.86734143E+03  d E =-.867341E+03  mag=    -2.0000
  29 F= -.86734215E+03 E0= -.86734215E+03  d E =-.867342E+03  mag=    -2.0000
  30 F= -.86734033E+03 E0= -.86734033E+03  d E =-.867340E+03  mag=    -2.0000
   1 F= -.86734162E+03 E0= -.86734162E+03  d E =-.362056E-25  mag=    -2.0000

       N       E                     dE             d eps       ncg     rms          rms(c)
DAV:   1    -0.867341606478E+03   -0.86734E+03   -0.18671E-04   888   0.476E-02    0.296E-02
DAV:   2    -0.867341615381E+03   -0.89030E-05   -0.10183E-04   840   0.352E-02    0.359E-02
DAV:   3    -0.867341617737E+03   -0.23559E-05   -0.36591E-05   832   0.176E-02
   1 F= -.86734162E+03 E0= -.86734162E+03  d E =-.362056E-25  mag=    -2.0000

  free  energy   TOTEN  =      -867.34161774 eV
  energy  without entropy=     -867.34161774  energy(sigma->0) =     -867.34161774
```

It has 2 electrons more than the nominal charges would give. It started from PET-MAD's structure, with the bonds round one or two ions bent to hold the extra charge, slightly shaken. In 44 steps F fell by 2.67 eV, E0 ended at −867.3416 eV, and the largest force ended at 0.058 eV/Å. The cell's moment is −2.00 μB, against 0.00 without the defect. The last 32 of those steps, a run of their own, and the second sampling of k took 121 min of wall time on 16 CPU cores.

Its atoms are B 1 to 4, Al 5 to 11, P 12 to 15, Cl 16 to 87, Co 88 to 91 and Cu 92 to 108. These are the relaxed atoms nearest to the defect, and any others that moved far, with the moments that VASP found in their spheres.

| Atom | From the defect (Å) | Offset x, y, z (Å) | Moved (Å) | Moment (μB) |
|---|---|---|---|---|
| Al8 (the defect's) | 0.00 | 0.00 0.00 0.00 | 0.50 | 0.00 |
| Cl31 | 2.09 | 1.53 −0.13 −1.42 | 0.59 | 0.00 |
| Cl49 | 2.13 | −0.46 1.97 0.67 | 0.73 | 0.00 |
| Cl46 | 2.15 | −1.74 −1.03 −0.71 | 0.26 | 0.00 |
| Cl24 | 2.25 | 0.64 −0.98 1.92 | 0.24 | 0.00 |
| Cu99 | 3.42 | −2.08 0.06 −2.72 | 0.18 | −0.01 |
| Cu106 | 3.63 | −2.50 1.67 2.04 | 0.52 | 0.01 |
| Al6 | 3.75 | 1.15 −3.17 1.65 | 0.26 | 0.00 |
| Cu107 | 3.98 | −3.73 −0.49 1.31 | 0.86 | −0.01 |
| Cl29 | 4.11 | 3.91 0.41 1.17 | 0.14 | 0.00 |
| Cl26 | 4.12 | 2.69 −3.11 0.15 | 0.13 | 0.00 |
| Cl87 | 4.12 | −2.45 2.36 −2.32 | 0.07 | 0.00 |
| B1 | 4.12 | 3.83 1.51 −0.17 | 0.69 | 0.00 |
| Cl50 | 4.13 | 0.46 2.99 −2.82 | 0.17 | 0.00 |
| B2 | 4.27 | −1.09 3.48 −2.22 | 0.60 | 0.00 |
| Cl32 | 4.28 | 0.28 −3.55 −2.39 | 0.45 | −0.23 |
| Cu94 | 5.29 | 4.65 −2.37 0.88 | 0.56 | −0.03 |
| Cu105 | 5.76 | −4.98 1.32 2.58 | 0.78 | 0.01 |
| P15 | 6.27 | 1.36 −5.33 −3.01 | 0.43 | −0.23 |
| Cl35 | 6.68 | 3.75 4.00 −3.82 | 0.55 | −0.23 |
| Cl71 | 7.46 | −0.13 −6.53 −3.60 | 0.32 | −0.04 |
| Cl70 | 7.53 | −4.00 4.75 −4.26 | 0.45 | −0.21 |
| Cu96 | 7.67 | 7.20 0.47 2.60 | 0.40 | 0.01 |
| P13 | 7.67 | 5.41 4.77 −2.61 | 0.37 | −0.23 |

VASP's levels round the last filled one were these, in eV.

```
 spin component 1
 k-point     1 :       0.1880    0.3950    0.4580
  band No.  band energies     occupation
    384       2.2067      1.00000
    385       2.2192      1.00000
    386       2.2306      1.00000
    387       2.2642      1.00000
    388       2.3866      1.00000
    389       2.4272      1.00000
    390       3.2894      0.00000
    391       3.3325      0.00000
    392       3.4891      0.00000
    393       3.5845      0.00000
    394       3.8224      0.00000
    395       3.9263      0.00000
 spin component 2
 k-point     1 :       0.1880    0.3950    0.4580
  band No.  band energies     occupation
    386       2.2017      1.00000
    387       2.2183      1.00000
    388       2.2303      1.00000
    389       2.2647      1.00000
    390       2.3861      1.00000
    391       2.4270      1.00000
    392       3.9624      0.00000
    393       4.0156      0.00000
    394       4.2102      0.00000
    395       4.2192      0.00000
    396       4.3534      0.00000
    397       4.4514      0.00000
```

The mean potential at the atoms differs from the perfect cell's so that −0.043 eV is added to each, and the perfect cell's highest filled level, 2.426 eV, is taken away. The shares are from VASP's projections on the atoms.

| Spin | Band | Level (eV) | Filling | Atoms spanned | Largest shares |
|---|---|---|---|---|---|
| up | 389 | −0.04 | 1.00 | 4.1 | Cu92 42%, Cu98 21%, Cu96 12% |
| up | 390 | 0.82 | 0.00 | 4.3 | P15 29%, Cl32 27%, Cl70 25% |
| up | 391 | 0.86 | 0.00 | 4.3 | P13 30%, Cl35 27%, Cl33 25% |
| down | 391 | −0.04 | 1.00 | 4.1 | Cu92 42%, Cu98 21%, Cu96 13% |
| down | 392 | 1.49 | 0.00 | 1.2 | Co88 90%, Cl36 3% |

E_defect − E_perfect = −867.3416 − (−869.9112) = 2.570 eV.

With the second sampling of k the same atoms gave this.

```
   1 F= -.86733317E+03 E0= -.86733317E+03  d E =-.280621E-30  mag=    -2.0000
```

There the difference is −867.3332 − (−869.8993) = 2.566 eV. The error bar is √(0.003² + 0.006²), which is rounded to 0.01 eV.

Against the pure elements, with E_F = 0, E_f = 2.570 − (−6.668) + (−10.534) = −1.30 ± 0.01 eV. It becomes −1.30 − (−3.86) + (0.04) = 2.61 eV when fixed by the rival phases.

##### Charge −1

VASP printed this energy after each step of the relaxation, in eV, and then these last iterations.

```
   1 F= -.86032920E+03 E0= -.86032370E+03  d E =-.110045E-01  mag=     0.2451
   1 F= -.86167290E+03 E0= -.86166613E+03  d E =-.135497E-01  mag=    -0.5443
   1 F= -.86207964E+03 E0= -.86207547E+03  d E =-.833059E-02  mag=    -1.0000
   1 F= -.86243440E+03 E0= -.86242985E+03  d E =-.909162E-02  mag=    -1.0000
   1 F= -.86242982E+03 E0= -.86242872E+03  d E =-.219912E-02  mag=    -1.0000
   1 F= -.86258158E+03 E0= -.86257691E+03  d E =-.862582E+03  mag=    -1.0000
   2 F= -.86199678E+03 E0= -.86199495E+03  d E =-.861997E+03  mag=    -1.0000
   3 F= -.86269984E+03 E0= -.86269790E+03  d E =-.862700E+03  mag=    -1.0000
   4 F= -.86283155E+03 E0= -.86283155E+03  d E =-.862832E+03  mag=    -1.0000
   5 F= -.86285732E+03 E0= -.86285732E+03  d E =-.862857E+03  mag=    -1.0000
   6 F= -.86298541E+03 E0= -.86298541E+03  d E =-.862985E+03  mag=    -1.0000
   7 F= -.86307192E+03 E0= -.86307192E+03  d E =-.863072E+03  mag=    -1.0000
   8 F= -.86317480E+03 E0= -.86317480E+03  d E =-.863175E+03  mag=    -1.0000
   9 F= -.86314396E+03 E0= -.86314396E+03  d E =-.863144E+03  mag=    -1.0000
  10 F= -.86329601E+03 E0= -.86329601E+03  d E =-.863296E+03  mag=    -1.0000
  11 F= -.86332147E+03 E0= -.86332147E+03  d E =-.863321E+03  mag=    -1.0000
  12 F= -.86338205E+03 E0= -.86338205E+03  d E =-.863382E+03  mag=    -1.0000
  13 F= -.86339473E+03 E0= -.86339473E+03  d E =-.863395E+03  mag=    -1.0000
  14 F= -.86342524E+03 E0= -.86342524E+03  d E =-.863425E+03  mag=    -1.0000
  15 F= -.86343542E+03 E0= -.86343542E+03  d E =-.863435E+03  mag=    -1.0000
  16 F= -.86346860E+03 E0= -.86346860E+03  d E =-.863469E+03  mag=    -1.0000
  17 F= -.86348953E+03 E0= -.86348953E+03  d E =-.863490E+03  mag=    -1.0000
  18 F= -.86351692E+03 E0= -.86351692E+03  d E =-.863517E+03  mag=    -1.0000
  19 F= -.86353554E+03 E0= -.86353554E+03  d E =-.863536E+03  mag=    -1.0000
  20 F= -.86356886E+03 E0= -.86356886E+03  d E =-.863569E+03  mag=    -1.0000
  21 F= -.86358990E+03 E0= -.86358990E+03  d E =-.863590E+03  mag=    -1.0000
  22 F= -.86357840E+03 E0= -.86357840E+03  d E =-.863578E+03  mag=    -1.0000
  23 F= -.86361955E+03 E0= -.86361955E+03  d E =-.863620E+03  mag=    -1.0000
  24 F= -.86359833E+03 E0= -.86359833E+03  d E =-.863598E+03  mag=    -1.0000
  25 F= -.86363899E+03 E0= -.86363899E+03  d E =-.863639E+03  mag=    -1.0000
  26 F= -.86364345E+03 E0= -.86364345E+03  d E =-.863643E+03  mag=    -1.0000
  27 F= -.86363583E+03 E0= -.86363583E+03  d E =-.863636E+03  mag=    -1.0000
  28 F= -.86361517E+03 E0= -.86361517E+03  d E =-.863615E+03  mag=    -1.0000
  29 F= -.86356311E+03 E0= -.86356311E+03  d E =-.863563E+03  mag=    -1.0000
  30 F= -.86362440E+03 E0= -.86362440E+03  d E =-.863624E+03  mag=    -1.0000
  31 F= -.86359199E+03 E0= -.86359199E+03  d E =-.863592E+03  mag=    -1.0000
  32 F= -.86363828E+03 E0= -.86363828E+03  d E =-.863638E+03  mag=    -1.0000
   1 F= -.86363990E+03 E0= -.86363990E+03  d E =-.123725E-26  mag=    -1.0000

       N       E                     dE             d eps       ncg     rms          rms(c)
DAV:   1    -0.863639879276E+03   -0.86364E+03   -0.32488E-04   900   0.644E-02    0.505E-02
DAV:   2    -0.863639894777E+03   -0.15501E-04   -0.17344E-04   900   0.430E-02    0.565E-02
DAV:   3    -0.863639897981E+03   -0.32046E-05   -0.58041E-05   855   0.223E-02
   1 F= -.86363990E+03 E0= -.86363990E+03  d E =-.123725E-26  mag=    -1.0000

  free  energy   TOTEN  =      -863.63989798 eV
  energy  without entropy=     -863.63989798  energy(sigma->0) =     -863.63989798
```

It has 3 electrons more than the nominal charges would give. It started from the perfect crystal's positions, with the bonds round one or two ions bent to hold the extra charge, slightly shaken. In 38 steps F fell by 3.31 eV, E0 ended at −863.6399 eV, and the largest force ended at 0.080 eV/Å. The cell's moment is −1.00 μB, against 0.00 without the defect. The last 34 of those steps, a run of their own, and the second sampling of k took 70 min of wall time on 60 CPU cores.

Its atoms are B 1 to 4, Al 5 to 11, P 12 to 15, Cl 16 to 87, Co 88 to 91 and Cu 92 to 108. These are the relaxed atoms nearest to the defect, and any others that moved far, with the moments that VASP found in their spheres.

| Atom | From the defect (Å) | Offset x, y, z (Å) | Moved (Å) | Moment (μB) |
|---|---|---|---|---|
| Al8 (the defect's) | 0.00 | 0.00 0.00 0.00 | 0.71 | 0.00 |
| Cl46 | 2.19 | −0.39 −1.53 −1.53 | 0.97 | 0.00 |
| Cu106 | 2.27 | −1.54 1.67 0.08 | 1.33 | 0.00 |
| Cl24 | 2.29 | 1.18 −0.88 1.76 | 0.31 | 0.00 |
| Cl31 | 2.43 | 2.06 0.55 −1.18 | 0.46 | 0.00 |
| Cu107 | 2.49 | −2.24 −0.31 1.03 | 0.35 | −0.01 |
| Cu99 | 2.75 | −1.34 0.39 −2.37 | 0.49 | 0.00 |
| Cl49 | 3.43 | −0.07 3.41 −0.26 | 0.61 | 0.00 |
| Al6 | 3.76 | 1.78 −2.98 1.42 | 0.35 | 0.00 |
| Cl81 | 3.88 | −2.16 −1.64 2.77 | 0.27 | 0.00 |
| B1 | 3.95 | 3.63 1.49 −0.44 | 0.29 | 0.00 |
| Cl87 | 4.12 | −1.73 2.58 −2.71 | 0.21 | 0.00 |
| Cl63 | 4.15 | 0.13 −4.09 0.65 | 0.30 | 0.00 |
| Cl74 | 4.27 | −1.01 2.18 3.54 | 0.12 | 0.04 |
| Cl80 | 4.38 | −3.63 2.44 0.25 | 0.76 | 0.00 |
| Cl83 | 4.39 | −4.09 −1.54 −0.34 | 0.36 | −0.05 |
| Cu105 | 4.58 | −3.75 1.53 2.15 | 0.47 | 0.01 |
| Cl50 | 4.83 | 1.11 3.58 −3.05 | 0.35 | 0.00 |
| Cl32 | 4.98 | 1.21 −3.63 −3.19 | 0.37 | 0.00 |
| Cl30 | 5.41 | 4.92 1.33 −1.81 | 0.39 | −0.03 |
| Cl84 | 6.00 | −1.13 5.48 −2.16 | 0.57 | 0.00 |
| Cl69 | 6.68 | −4.57 4.56 −1.68 | 0.33 | 0.00 |
| P15 | 6.69 | 1.79 −5.47 −3.41 | 0.36 | 0.00 |
| Cl70 | 6.97 | −3.54 −2.10 5.62 | 0.36 | 0.00 |

These pairs are much closer than any of their kind in the perfect crystal: Al–Cu at 2.27 Å, Al–Cu at 2.49 Å and Al–Cu at 2.75 Å.

VASP's levels round the last filled one were these, in eV.

```
 spin component 1
 k-point     1 :       0.1880    0.3950    0.4580
  band No.  band energies     occupation
    385       2.1678      1.00000
    386       2.2034      1.00000
    387       2.2454      1.00000
    388       2.3279      1.00000
    389       2.3883      1.00000
    390       2.4868      1.00000
    391       3.3467      0.00000
    392       3.4876      0.00000
    393       3.7171      0.00000
    394       3.8050      0.00000
    395       3.8307      0.00000
    396       3.9824      0.00000
 spin component 2
 k-point     1 :       0.1880    0.3950    0.4580
  band No.  band energies     occupation
    386       2.1685      1.00000
    387       2.2021      1.00000
    388       2.2409      1.00000
    389       2.3319      1.00000
    390       2.3869      1.00000
    391       2.4985      1.00000
    392       3.4836      0.00000
    393       4.0713      0.00000
    394       4.1211      0.00000
    395       4.1966      0.00000
    396       4.3221      0.00000
    397       4.3306      0.00000
```

The mean potential at the atoms differs from the perfect cell's so that −0.038 eV is added to each, and the perfect cell's highest filled level, 2.426 eV, is taken away. The shares are from VASP's projections on the atoms.

| Spin | Band | Level (eV) | Filling | Atoms spanned | Largest shares |
|---|---|---|---|---|---|
| up | 390 | 0.02 | 1.00 | 2.2 | Cu92 65%, Cu98 15%, Cl45 7% |
| up | 391 | 0.88 | 0.00 | 4.4 | P13 29%, Cl68 27%, Cl33 25% |
| down | 391 | 0.03 | 1.00 | 2.5 | Cu92 60%, Cu98 17%, Cl45 7% |
| down | 392 | 1.02 | 0.00 | 5 | P15 33%, Cl71 17%, Cl70 16% |

VASP's potentials at the atoms were these, in eV.

```
       1 -34.1519       2 -33.4709       3 -33.8076       4 -33.6153       5 -81.6450
       6 -82.2343       7 -81.6421       8 -81.5000       9 -81.7539      10 -81.8251
      11 -81.3312      12 -91.7704      13 -91.7020      14 -91.4897      15 -94.3153
      16 -97.0076      17 -97.7006      18 -97.6887      19 -97.6141      20 -96.7935
      21 -96.7732      22 -96.9392      23 -96.9100      24 -98.0221      25 -96.8724
      26 -97.3903      27 -97.0038      28 -96.7393      29 -97.5998      30 -97.6495
      31 -97.6782      32 -99.2873      33 -96.6305      34 -97.4050      35 -97.4200
      36 -96.3762      37 -96.8429      38 -97.1919      39 -96.6187      40 -96.8196
      41 -95.9238      42 -97.1207      43 -96.6486      44 -97.0634      45 -96.0240
      46 -97.4162      47 -96.7766      48 -96.5214      49 -97.0033      50 -96.3008
      51 -97.1046      52 -97.1349      53 -97.3960      54 -97.4192      55 -97.3683
      56 -97.0040      57 -96.9214      58 -97.0880      59 -97.1162      60 -96.9922
      61 -97.0494      62 -97.0872      63 -97.3786      64 -96.6170      65 -97.2410
      66 -97.5060      67 -96.8650      68 -96.5379      69 -99.2305      70 -99.2262
      71 -99.2754      72 -96.4244      73 -96.8790      74 -96.4443      75 -96.7491
      76 -97.0047      77 -96.3150      78 -96.8534      79 -96.9386      80 -96.7150
      81 -96.2546      82 -96.7265      83 -97.0746      84 -96.3951      85 -97.1554
      86 -96.5369      87 -97.2677      88 -91.8206      89 -92.1262      90 -91.9964
      91 -92.2856      92 -72.1425      93 -73.6783      94 -72.8434      95 -72.4760
      96 -73.1278      97 -73.0581      98 -72.7557      99 -73.2353     100 -72.4339
     101 -73.4182     102 -72.8090     103 -72.7598     104 -72.5715     105 -73.1766
     106 -73.6274     107 -73.0727     108 -72.3717
```

Cl68, 9.4 Å away, lies 2.8 V from the far atoms' median. So the alignment leaves out P13 and Cl68. P13, 8.8 Å away, lies 2.7 V from the far atoms' median. So the alignment leaves out Cl33, Cl34 and Cl35.

The point-charge model gives +0.276 eV for the images. Beyond 6.31 Å the 60 remaining far atoms' potentials differ from the model's by −0.089 V, with a scatter of 0.118 V. So E_corr = 0.276 − (−1)(−0.089) = +0.187 eV.

E_defect − E_perfect = −863.6399 − (−869.9112) = 6.271 eV.

With the second sampling of k the same atoms gave this.

```
   1 F= -.86365239E+03 E0= -.86365239E+03  d E =-.275970E-27  mag=    -1.0000
```

There the difference is −863.6524 − (−869.8993) = 6.247 eV. The error bar is √(0.024² + 0.118² + 0.010²), which is rounded to 0.12 eV.

Against the pure elements, with E_F = 0, E_f = 6.271 + (0.187) − (−6.668) + (−10.534) + (−1)(2.439) = 0.15 ± 0.12 eV. It becomes 0.15 − (−3.86) + (0.04) = 4.05 eV when fixed by the rival phases.

##### Its transition levels

Its lowest states cross where E_F = (−1.30 − (−1.49))/2 = 0.10 eV, from +2 to 0.

#### The Al-on-B antisite, on site B1

##### Charge +2, started with one P oxidised by two

VASP printed this energy after each step of the relaxation, in eV, and then these last iterations.

```
   1 F= -.87607623E+03 E0= -.87606467E+03  d E =-.231136E-01  mag=    -0.5295
   1 F= -.87636526E+03 E0= -.87635389E+03  d E =-.876365E+03  mag=    -0.5705
   2 F= -.87640715E+03 E0= -.87639625E+03  d E =-.876407E+03  mag=    -0.6472
   3 F= -.87590040E+03 E0= -.87589075E+03  d E =-.875900E+03  mag=    -0.8333
   1 F= -.87617823E+03 E0= -.87617155E+03  d E =-.133641E-01  mag=    -1.2955
   1 F= -.87400011E+03 E0= -.87399664E+03  d E =-.694963E-02  mag=     0.4225
   1 F= -.87603225E+03 E0= -.87602969E+03  d E =-.876032E+03  mag=     0.1889
   2 F= -.87605846E+03 E0= -.87605563E+03  d E =-.876058E+03  mag=     0.2136
   3 F= -.87632224E+03 E0= -.87631922E+03  d E =-.876322E+03  mag=     0.2351
   4 F= -.87634951E+03 E0= -.87634620E+03  d E =-.876350E+03  mag=     0.2557
   5 F= -.87532752E+03 E0= -.87532361E+03  d E =-.875328E+03  mag=     0.1656
   6 F= -.87635493E+03 E0= -.87635153E+03  d E =-.876355E+03  mag=     0.2413
   7 F= -.87612331E+03 E0= -.87612044E+03  d E =-.876123E+03  mag=     0.2147
   8 F= -.87637921E+03 E0= -.87637694E+03  d E =-.876379E+03  mag=     0.1214
   9 F= -.87627435E+03 E0= -.87627116E+03  d E =-.876274E+03  mag=     0.2559
  10 F= -.87636044E+03 E0= -.87635801E+03  d E =-.876360E+03  mag=     0.1500
  11 F= -.87622735E+03 E0= -.87622496E+03  d E =-.876227E+03  mag=     0.1483
  12 F= -.87554180E+03 E0= -.87553924E+03  d E =-.875542E+03  mag=     0.1858
  13 F= -.87617190E+03 E0= -.87616865E+03  d E =-.876172E+03  mag=     0.2569
  14 F= -.87620419E+03 E0= -.87620131E+03  d E =-.876204E+03  mag=     0.1147
  15 F= -.87627527E+03 E0= -.87627243E+03  d E =-.876275E+03  mag=     0.2084
   1 F= -.87628920E+03 E0= -.87628916E+03  d E =-.757617E-04  mag=     0.2102
   1 F= -.87640400E+03 E0= -.87640050E+03  d E =-.700996E-02  mag=     0.2195

       N       E                     dE             d eps       ncg     rms          rms(c)
DAV:   1    -0.876404478739E+03   -0.87640E+03   -0.78877E-03  1155   0.262E-01    0.880E-01
DAV:   2    -0.876403977854E+03    0.50089E-03   -0.20640E-03   900   0.178E-01    0.375E-01
DAV:   3    -0.876404000571E+03   -0.22716E-04   -0.56970E-04   900   0.771E-02
   1 F= -.87640400E+03 E0= -.87640050E+03  d E =-.700996E-02  mag=     0.2195

  free  energy   TOTEN  =      -876.40400057 eV
  energy  without entropy=     -876.39699062  energy(sigma->0) =     -876.40049559
```

It started from the atoms of charge 0, with that cation's neighbours drawn in. In 23 steps F fell by 0.33 eV, E0 ended at −876.4005 eV, and the largest force ended at 0.295 eV/Å. The optimiser still expected 1.54 eV from the forces, but its steps no longer bore that out: the lowest energy so far fell by only 0.025 eV over the last eight. That is taken as what is left in the error bar, and the energy is an upper bound. The cell's moment is 0.23 μB, against 0.00 without the defect. The last 18 of those steps, a run of their own, and the second sampling of k took 140 min of wall time on 60 CPU cores.

Its atoms are B 1 to 3, Al 4 to 10, P 11 to 14, Cl 15 to 86, Co 87 to 90 and Cu 91 to 108. These are the relaxed atoms nearest to the defect, and any others that moved far, with the moments that VASP found in their spheres.

| Atom | From the defect (Å) | Offset x, y, z (Å) | Moved (Å) | Moment (μB) |
|---|---|---|---|---|
| Al4 (the defect's) | 0.00 | 0.00 0.00 0.00 | 0.11 | 0.00 |
| Cl27 | 2.09 | −0.38 2.04 0.24 | 0.39 | 0.00 |
| Cl30 | 2.15 | −1.53 −1.22 −0.90 | 0.32 | 0.00 |
| Cl28 | 2.18 | 0.72 −0.92 1.84 | 0.24 | 0.00 |
| Cl29 | 2.19 | 1.66 −0.10 −1.43 | 0.22 | −0.03 |
| Cu93 | 3.65 | 1.30 −3.12 1.38 | 0.12 | 0.00 |
| Cu94 | 3.68 | −3.53 −0.95 0.41 | 0.22 | −0.11 |
| Co88 | 3.75 | 2.41 −2.28 −1.76 | 0.10 | −2.69 |
| Cl48 | 4.00 | −3.76 1.27 0.52 | 0.11 | −0.01 |
| Cl49 | 4.05 | −2.78 1.72 −2.38 | 0.07 | 0.00 |
| Cl23 | 4.09 | −2.66 −2.05 2.33 | 0.15 | 0.00 |
| Cl22 | 4.13 | −1.46 1.45 3.58 | 0.06 | 0.00 |
| Cl43 | 4.23 | 4.15 0.20 0.84 | 0.04 | 0.01 |
| Cl21 | 4.27 | 1.85 2.30 3.10 | 0.08 | 0.00 |

VASP's levels round the last filled one were these, in eV.

```
 spin component 1
 k-point     1 :       0.1880    0.3950    0.4580
  band No.  band energies     occupation
    388       1.8698      1.00000
    389       1.8815      1.00000
    390       1.9058      1.00000
    391       1.9168      1.00000
    392       1.9448      1.00000
    393       1.9776      1.00000
    394       2.0751      0.11728
    395       3.5975      0.00000
    396       3.6801      0.00000
    397       3.9191      0.00000
    398       3.9585      0.00000
    399       3.9775      0.00000
 spin component 2
 k-point     1 :       0.1880    0.3950    0.4580
  band No.  band energies     occupation
    388       1.9186      1.00000
    389       1.9334      1.00000
    390       1.9551      1.00000
    391       1.9728      1.00000
    392       2.0343      0.95487
    393       2.0392      0.91072
    394       2.0882      0.01713
    395       3.5942      0.00000
    396       3.6755      0.00000
    397       4.1144      0.00000
    398       4.1615      0.00000
    399       4.2685      0.00000
```

The mean potential at the atoms differs from the perfect cell's so that +0.013 eV is added to each, and the perfect cell's highest filled level, 2.426 eV, is taken away. The shares are from VASP's projections on the atoms.

| Spin | Band | Level (eV) | Filling | Atoms spanned | Largest shares |
|---|---|---|---|---|---|
| up | 393 | −0.44 | 1.00 | 2 | Cu102 70%, Cu107 6%, Cl82 3% |
| up | 394 | −0.34 | 0.12 | 7.1 | Cu100 21%, Cu107 20%, Cu99 18% |
| down | 393 | −0.37 | 0.91 | 2.7 | Cu104 52%, Cu95 31%, Cl35 3% |
| down | 394 | −0.33 | 0.02 | 8 | Cu98 20%, Cu91 19%, Cu108 16% |

The orbital that holds the hole, or part of it, spans 7.1 atoms and lies near the valence band's edge, so the hole has gone to the band. From this start the defect doesn't localise that carrier, so this isn't counted as a charge state of its own. The carrier is taken as free, which leaves out any weaker binding.

##### Charge +1

VASP printed this energy after each step of the relaxation, in eV, and then these last iterations.

```
   1 F= -.86994053E+03 E0= -.86993495E+03  d E =-.111523E-01  mag=    -0.9943
   1 F= -.87399909E+03 E0= -.87399349E+03  d E =-.111831E-01  mag=     1.0000
   1 F= -.87435093E+03 E0= -.87434532E+03  d E =-.112104E-01  mag=     1.0000
   1 F= -.87441391E+03 E0= -.87440833E+03  d E =-.111785E-01  mag=    -1.0008
   1 F= -.87443569E+03 E0= -.87443008E+03  d E =-.112307E-01  mag=    -0.9865
   1 F= -.87444817E+03 E0= -.87444254E+03  d E =-.112507E-01  mag=     1.0000
   1 F= -.87444965E+03 E0= -.87444404E+03  d E =-.112167E-01  mag=     1.0000
   1 F= -.87445362E+03 E0= -.87444800E+03  d E =-.112412E-01  mag=     1.0000
   1 F= -.87444882E+03 E0= -.87444325E+03  d E =-.111501E-01  mag=     1.0000
   1 F= -.87445529E+03 E0= -.87444967E+03  d E =-.112433E-01  mag=     1.0000

       N       E                     dE             d eps       ncg     rms          rms(c)
DAV:   1    -0.874457321725E+03   -0.87446E+03   -0.85855E-03  1088   0.649E-01    0.172E+00
DAV:   2    -0.874455083877E+03    0.22378E-02   -0.31544E-03   944   0.229E-01    0.738E-01
DAV:   3    -0.874455288113E+03   -0.20424E-03   -0.18462E-03   912   0.132E-01
   1 F= -.87445529E+03 E0= -.87444967E+03  d E =-.112433E-01  mag=     1.0000

  free  energy   TOTEN  =      -874.45528811 eV
  energy  without entropy=     -874.44404480  energy(sigma->0) =     -874.44966645
```

It started from the perfect crystal's positions, with the bonds round one or two ions bent to hold the extra charge, slightly shaken. In 10 steps F fell by 4.51 eV, E0 ended at −874.4497 eV, and the largest force ended at 0.041 eV/Å. The cell's moment is 1.00 μB, against 0.00 without the defect. The relaxation and the second sampling of k took 399 min of wall time on 16 CPU cores.

Its atoms are B 1 to 3, Al 4 to 10, P 11 to 14, Cl 15 to 86, Co 87 to 90 and Cu 91 to 108. These are the relaxed atoms nearest to the defect, and any others that moved far, with the moments that VASP found in their spheres.

| Atom | From the defect (Å) | Offset x, y, z (Å) | Moved (Å) | Moment (μB) |
|---|---|---|---|---|
| Al4 (the defect's) | 0.00 | 0.00 0.00 0.00 | 0.10 | 0.00 |
| Cl27 | 2.10 | −0.36 2.05 0.23 | 0.41 | 0.00 |
| Cl30 | 2.14 | −1.53 −1.22 −0.87 | 0.27 | 0.00 |
| Cl28 | 2.17 | 0.70 −0.90 1.84 | 0.25 | 0.00 |
| Cl29 | 2.20 | 1.64 −0.12 −1.46 | 0.24 | −0.03 |
| Cu93 | 3.62 | 1.32 −3.09 1.36 | 0.07 | −0.02 |
| Cu94 | 3.71 | −3.54 −0.95 0.54 | 0.11 | 0.05 |
| Co88 | 3.76 | 2.43 −2.29 −1.73 | 0.11 | −2.68 |
| Cl48 | 4.02 | −3.76 1.29 0.55 | 0.06 | 0.00 |
| Cl49 | 4.04 | −2.79 1.72 −2.36 | 0.04 | 0.00 |
| Cl23 | 4.12 | −2.62 −2.09 2.41 | 0.03 | 0.00 |
| Cl22 | 4.16 | −1.45 1.49 3.61 | 0.02 | 0.00 |
| Cl43 | 4.19 | 4.10 0.21 0.81 | 0.02 | 0.01 |
| Cl21 | 4.27 | 1.83 2.37 3.04 | 0.02 | 0.00 |

VASP's levels round the last filled one were these, in eV.

```
 spin component 1
 k-point     1 :       0.1880    0.3950    0.4580
  band No.  band energies     occupation
    389       2.0162      1.00000
    390       2.0339      1.00000
    391       2.0618      1.00000
    392       2.0690      1.00000
    393       2.0847      1.00000
    394       2.0901      1.00000
    395       3.5896      0.00000
    396       3.5948      0.00000
    397       3.9068      0.00000
    398       3.9522      0.00000
    399       4.0068      0.00000
    400       4.0708      0.00000
 spin component 2
 k-point     1 :       0.1880    0.3950    0.4580
  band No.  band energies     occupation
    388       2.0835      1.00000
    389       2.0896      1.00000
    390       2.0992      1.00000
    391       2.1105      1.00000
    392       2.1194      1.00000
    393       2.1989      0.53378
    394       2.2013      0.46622
    395       3.5835      0.00000
    396       3.5919      0.00000
    397       4.0916      0.00000
    398       4.1103      0.00000
    399       4.2693      0.00000
```

The mean potential at the atoms differs from the perfect cell's so that −0.019 eV is added to each, and the perfect cell's highest filled level, 2.426 eV, is taken away. The shares are from VASP's projections on the atoms.

| Spin | Band | Level (eV) | Filling | Atoms spanned | Largest shares |
|---|---|---|---|---|---|
| up | 394 | −0.36 | 1.00 | 2.2 | Cu95 66%, Cu104 17%, Cl71 4% |
| up | 395 | 1.14 | 0.00 | 4.9 | P14 33%, Cl31 16%, Cl68 15% |
| down | 393 | −0.25 | 0.53 | 10.1 | Cu91 18%, Cu98 16%, Cu108 14% |
| down | 394 | −0.24 | 0.47 | 9.9 | Cu100 20%, Cu107 15%, Cu99 13% |

The orbital that holds the hole, or part of it, spans 10.1 atoms and lies near the valence band's edge, so the hole has gone to the band. From this start the defect doesn't localise that carrier, so this isn't counted as a charge state of its own. The carrier is taken as free, which leaves out any weaker binding.

##### Charge 0

VASP printed this energy after each step of the relaxation, in eV, and then these last iterations.

```
   1 F= -.87205921E+03 E0= -.87205921E+03  d E =-.118377E-11  mag=    -0.0001
   1 F= -.87210352E+03 E0= -.87210352E+03  d E =-.872104E+03  mag=    -0.0000
   2 F= -.87212263E+03 E0= -.87212263E+03  d E =-.872123E+03  mag=    -0.0000
   3 F= -.87212484E+03 E0= -.87212484E+03  d E =-.872125E+03  mag=    -0.0000
   4 F= -.87212391E+03 E0= -.87212391E+03  d E =-.872124E+03  mag=    -0.0000
   5 F= -.87212757E+03 E0= -.87212757E+03  d E =-.872128E+03  mag=    -0.0000
   6 F= -.87212823E+03 E0= -.87212823E+03  d E =-.872128E+03  mag=    -0.0000
   7 F= -.87213060E+03 E0= -.87213060E+03  d E =-.872131E+03  mag=    -0.0000
   8 F= -.87201156E+03 E0= -.87201156E+03  d E =-.872012E+03  mag=    -0.0000
   9 F= -.87212855E+03 E0= -.87212855E+03  d E =-.872129E+03  mag=    -0.0000
  10 F= -.87213070E+03 E0= -.87213070E+03  d E =-.872131E+03  mag=    -0.0000
  11 F= -.87212143E+03 E0= -.87212143E+03  d E =-.872121E+03  mag=    -0.0000
  12 F= -.87212856E+03 E0= -.87212856E+03  d E =-.872129E+03  mag=    -0.0000
   1 F= -.87212864E+03 E0= -.87212864E+03  d E =-.504957E-16  mag=    -0.0000

       N       E                     dE             d eps       ncg     rms          rms(c)
DAV:   1    -0.872128613265E+03   -0.87213E+03   -0.62896E-05   864   0.132E-01    0.152E-02
DAV:   2    -0.872128629319E+03   -0.16055E-04   -0.14921E-04   872   0.499E-02    0.152E-02
DAV:   3    -0.872128637625E+03   -0.83055E-05   -0.81079E-05   864   0.324E-02    0.154E-02
DAV:   4    -0.872128642009E+03   -0.43845E-05   -0.44040E-05   864   0.173E-02
   1 F= -.87212864E+03 E0= -.87212864E+03  d E =-.504957E-16  mag=    -0.0000

  free  energy   TOTEN  =      -872.12864201 eV
  energy  without entropy=     -872.12864201  energy(sigma->0) =     -872.12864201
```

At this charge every ion could keep its nominal one. It started from PET-MAD's structure, slightly shaken. In 14 steps F fell by 0.07 eV, E0 ended at −872.1286 eV, and the largest force ended at 0.084 eV/Å. The cell's moment is 0.00 μB, against 0.00 without the defect. The relaxation and the second sampling of k took 51 min of wall time on 16 CPU cores.

Its atoms are B 1 to 3, Al 4 to 10, P 11 to 14, Cl 15 to 86, Co 87 to 90 and Cu 91 to 108. These are the relaxed atoms nearest to the defect, and any others that moved far, with the moments that VASP found in their spheres.

| Atom | From the defect (Å) | Offset x, y, z (Å) | Moved (Å) | Moment (μB) |
|---|---|---|---|---|
| Al4 (the defect's) | 0.00 | 0.00 0.00 0.00 | 0.12 | 0.00 |
| Cl27 | 2.10 | −0.34 2.06 0.24 | 0.41 | 0.00 |
| Cl30 | 2.13 | −1.54 −1.21 −0.85 | 0.29 | 0.00 |
| Cl28 | 2.17 | 0.71 −0.89 1.84 | 0.24 | 0.00 |
| Cl29 | 2.20 | 1.64 −0.13 −1.45 | 0.23 | −0.03 |
| Cu93 | 3.59 | 1.33 −3.06 1.32 | 0.02 | −0.03 |
| Cu94 | 3.77 | −3.61 −0.93 0.57 | 0.17 | 0.00 |
| Co88 | 3.77 | 2.45 −2.29 −1.73 | 0.11 | −2.67 |
| Cl48 | 4.00 | −3.74 1.31 0.55 | 0.04 | 0.00 |
| Cl49 | 4.02 | −2.76 1.73 −2.36 | 0.03 | 0.00 |
| Cl23 | 4.12 | −2.60 −2.08 2.41 | 0.04 | 0.00 |
| Cl22 | 4.15 | −1.43 1.49 3.60 | 0.03 | 0.00 |
| Cl43 | 4.21 | 4.13 0.20 0.81 | 0.01 | 0.00 |
| Cl21 | 4.27 | 1.86 2.36 3.04 | 0.03 | 0.00 |

VASP's levels round the last filled one were these, in eV.

```
 spin component 1
 k-point     1 :       0.1880    0.3950    0.4580
  band No.  band energies     occupation
    389       2.3828      1.00000
    390       2.3915      1.00000
    391       2.4137      1.00000
    392       2.4238      1.00000
    393       2.4607      1.00000
    394       2.4657      1.00000
    395       3.5043      0.00000
    396       3.5147      0.00000
    397       3.9003      0.00000
    398       3.9451      0.00000
    399       4.0193      0.00000
    400       4.0868      0.00000
 spin component 2
 k-point     1 :       0.1880    0.3950    0.4580
  band No.  band energies     occupation
    389       2.3826      1.00000
    390       2.3907      1.00000
    391       2.4128      1.00000
    392       2.4228      1.00000
    393       2.4609      1.00000
    394       2.4656      1.00000
    395       3.4995      0.00000
    396       3.5113      0.00000
    397       4.0746      0.00000
    398       4.0996      0.00000
    399       4.2309      0.00000
    400       4.2682      0.00000
```

The mean potential at the atoms differs from the perfect cell's so that −0.053 eV is added to each, and the perfect cell's highest filled level, 2.426 eV, is taken away. The shares are from VASP's projections on the atoms.

| Spin | Band | Level (eV) | Filling | Atoms spanned | Largest shares |
|---|---|---|---|---|---|
| up | 394 | −0.01 | 1.00 | 4 | Cu91 37%, Cu100 31%, Cu98 8% |
| up | 395 | 1.02 | 0.00 | 4.7 | P14 34%, Cl31 16%, Cl68 16% |
| down | 394 | −0.01 | 1.00 | 4.1 | Cu91 37%, Cu100 31%, Cu98 8% |
| down | 395 | 1.02 | 0.00 | 5.4 | P14 31%, Cl31 15%, Cl68 15% |

E_defect − E_perfect = −872.1286 − (−869.9112) = −2.217 eV.

With the second sampling of k the same atoms gave this.

```
   1 F= -.87211751E+03 E0= -.87211751E+03  d E =-.163438E-32  mag=    -0.0000
```

There the difference is −872.1175 − (−869.8993) = −2.218 eV. The error bar is √(0.001² + 0.008²), which is rounded to 0.01 eV.

Against the pure elements, with E_F = 0, E_f = −2.217 − (−6.668) + (−7.321) = −2.87 ± 0.01 eV. It becomes −2.87 − (−3.86) + (−1.11) = −0.11 eV when fixed by the rival phases.

Another start, from B2, ended at nearly the same energy, in 80 min of wall time on 16 CPU cores.

```
1 F= -.87212275E+03 E0= -.87212275E+03  d E =-.606225E-23  mag=    -0.0000
```

##### Charge −1

VASP printed this energy after each step of the relaxation, in eV, and then these last iterations.

```
   1 F= -.86698788E+03 E0= -.86698063E+03  d E =-.144975E-01  mag=     1.0005
   1 F= -.86866306E+03 E0= -.86865768E+03  d E =-.107795E-01  mag=    -1.0000
   1 F= -.86878790E+03 E0= -.86878256E+03  d E =-.106911E-01  mag=    -1.0000
   1 F= -.86883083E+03 E0= -.86882523E+03  d E =-.111911E-01  mag=    -0.9958
   1 F= -.86883386E+03 E0= -.86882857E+03  d E =-.105942E-01  mag=    -1.0000

       N       E                     dE             d eps       ncg     rms          rms(c)
DAV:   1    -0.868836465859E+03   -0.86884E+03   -0.50140E-03   936   0.117E-01    0.187E+00
DAV:   2    -0.868835335764E+03    0.11301E-02   -0.14182E-03   944   0.988E-02    0.246E+00
DAV:   3    -0.868833862800E+03    0.14730E-02   -0.45858E-04   864   0.604E-02
   1 F= -.86883386E+03 E0= -.86882857E+03  d E =-.105942E-01  mag=    -1.0000

  free  energy   TOTEN  =      -868.83386280 eV
  energy  without entropy=     -868.82326864  energy(sigma->0) =     -868.82856572
```

It has 1 electron more than the nominal charges would give. It started from the perfect crystal's positions, with the bonds round one or two ions bent to hold the extra charge, slightly shaken. In 5 steps F fell by 1.85 eV, E0 ended at −868.8286 eV, and the largest force ended at 0.148 eV/Å. The cell's moment is −1.00 μB, against 0.00 without the defect. The relaxation and the second sampling of k took 421 min of wall time on 16 CPU cores.

Its atoms are B 1 to 3, Al 4 to 10, P 11 to 14, Cl 15 to 86, Co 87 to 90 and Cu 91 to 108. These are the relaxed atoms nearest to the defect, and any others that moved far, with the moments that VASP found in their spheres.

| Atom | From the defect (Å) | Offset x, y, z (Å) | Moved (Å) | Moment (μB) |
|---|---|---|---|---|
| Al4 (the defect's) | 0.00 | 0.00 0.00 0.00 | 0.11 | 0.00 |
| Cl27 | 2.09 | −0.37 2.04 0.26 | 0.41 | 0.00 |
| Cl30 | 2.14 | −1.54 −1.22 −0.85 | 0.26 | 0.00 |
| Cl28 | 2.17 | 0.70 −0.90 1.84 | 0.25 | 0.00 |
| Cl29 | 2.19 | 1.63 −0.14 −1.45 | 0.23 | −0.03 |
| Cu93 | 3.59 | 1.33 −3.07 1.32 | 0.03 | −0.03 |
| Cu94 | 3.72 | −3.55 −0.94 0.58 | 0.10 | 0.00 |
| Co88 | 3.76 | 2.42 −2.30 −1.73 | 0.10 | −2.67 |
| Cl48 | 4.01 | −3.75 1.30 0.54 | 0.03 | 0.00 |
| Cl49 | 4.01 | −2.75 1.73 −2.35 | 0.01 | 0.00 |
| Cl23 | 4.13 | −2.60 −2.09 2.42 | 0.02 | 0.00 |
| Cl22 | 4.16 | −1.46 1.48 3.60 | 0.02 | 0.00 |
| Cl43 | 4.18 | 4.10 0.20 0.81 | 0.02 | 0.00 |
| Cl34 | 4.25 | 0.82 2.76 −3.13 | 0.06 | −0.07 |

VASP's levels round the last filled one were these, in eV.

```
 spin component 1
 k-point     1 :       0.1880    0.3950    0.4580
  band No.  band energies     occupation
    389       2.2950      1.00000
    390       2.3180      1.00000
    391       2.3402      1.00000
    392       2.3595      1.00000
    393       2.3733      1.00000
    394       2.3925      1.00000
    395       3.5790      0.00000
    396       3.5853      0.00000
    397       3.8094      0.00000
    398       3.8525      0.00000
    399       3.9131      0.00000
    400       3.9740      0.00000
 spin component 2
 k-point     1 :       0.1880    0.3950    0.4580
  band No.  band energies     occupation
    390       2.3175      1.00000
    391       2.3388      1.00000
    392       2.3580      1.00000
    393       2.3728      1.00000
    394       2.3916      1.00000
    395       3.1369      0.63876
    396       3.1470      0.36124
    397       4.0199      0.00000
    398       4.0499      0.00000
    399       4.1425      0.00000
    400       4.1810      0.00000
    401       4.2610      0.00000
```

The mean potential at the atoms differs from the perfect cell's so that −0.077 eV is added to each, and the perfect cell's highest filled level, 2.426 eV, is taken away. The shares are from VASP's projections on the atoms.

| Spin | Band | Level (eV) | Filling | Atoms spanned | Largest shares |
|---|---|---|---|---|---|
| up | 394 | −0.11 | 1.00 | 2.1 | Cu91 68%, Cu98 13%, Cl44 7% |
| up | 395 | 1.08 | 0.00 | 5.2 | P14 30%, Cl31 17%, Cl68 15% |
| down | 395 | 0.63 | 0.64 | 5.3 | P12 30%, Cl67 17%, Cl32 16% |
| down | 396 | 0.64 | 0.36 | 5.3 | P14 30%, Cl31 18%, Cl68 15% |

Some of these orbitals are only partly filled, so a further distortion or another spin state could lower the energy.

VASP's potentials at the atoms were these, in eV.

```
       1 -33.6308       2 -33.7628       3 -33.6138       4 -81.6032       5 -81.8113
       6 -81.7876       7 -81.4692       8 -81.8085       9 -81.7338      10 -81.4519
      11 -91.6409      12 -93.0910      13 -91.6486      14 -93.1188      15 -97.0566
      16 -97.5608      17 -97.5619      18 -97.5082      19 -96.9044      20 -97.0372
      21 -97.0183      22 -97.0890      23 -97.0081      24 -96.8055      25 -97.0570
      26 -96.9019      27 -96.1935      28 -97.1083      29 -97.3260      30 -96.7461
      31 -98.1772      32 -98.1972      33 -98.1996      34 -98.1902      35 -96.4437
      36 -96.8971      37 -97.2248      38 -96.7238      39 -96.8454      40 -96.0648
      41 -97.0483      42 -96.7496      43 -97.1553      44 -96.0514      45 -96.7639
      46 -96.9289      47 -96.5148      48 -97.3550      49 -96.4862      50 -97.1931
      51 -97.0385      52 -97.5667      53 -97.5695      54 -97.5245      55 -96.9125
      56 -97.0257      57 -97.0298      58 -97.0571      59 -96.9549      60 -96.8400
      61 -97.0119      62 -96.9491      63 -96.5204      64 -97.2390      65 -97.4506
      66 -96.9486      67 -98.1584      68 -98.2287      69 -98.2278      70 -98.2292
      71 -96.4213      72 -96.8603      73 -97.2508      74 -96.7612      75 -96.8720
      76 -96.0616      77 -97.0569      78 -96.7788      79 -97.1613      80 -96.0778
      81 -96.7913      82 -96.8644      83 -96.5219      84 -97.3264      85 -96.4730
      86 -97.1867      87 -92.0089      88 -92.1782      89 -91.9768      90 -92.1369
      91 -72.1627      92 -73.5688      93 -72.6711      94 -72.8483      95 -72.4919
      96 -73.1253      97 -73.1280      98 -72.7638      99 -72.4345     100 -72.1842
     101 -73.5983     102 -72.6706     103 -72.8126     104 -72.5137     105 -73.1764
     106 -73.1601     107 -72.7873     108 -72.4535
```

The point-charge model gives +0.276 eV for the images. Beyond 6.31 Å the 65 far atoms' potentials differ from the model's by −0.181 V, with a scatter of 0.318 V. So E_corr = 0.276 − (−1)(−0.181) = +0.095 eV.

E_defect − E_perfect = −868.8286 − (−869.9112) = 1.083 eV.

With the second sampling of k the same atoms gave this.

```
   1 F= -.86882991E+03 E0= -.86882430E+03  d E =-.112082E-01  mag=    -1.0000
```

There the difference is −868.8243 − (−869.8993) = 1.075 eV. The error bar is √(0.008² + 0.318² + 0.171²), which is rounded to 0.36 eV.

Against the pure elements, with E_F = 0, E_f = 1.083 + (0.095) − (−6.668) + (−7.321) + (−1)(2.439) = −1.92 ± 0.36 eV. It becomes −1.92 − (−3.86) + (−1.11) = 0.84 eV when fixed by the rival phases.

##### Its transition levels

Its lowest states cross where E_F = (−1.92 − (−2.87))/1 = 0.96 eV, from 0 to −1.

#### The Al-on-P antisite, on site P2

##### Charge 0

VASP printed this energy after each step of the relaxation, in eV, and then these last iterations.

```
   1 F= -.87087763E+03 E0= -.87087037E+03  d E =-.145321E-01  mag=     1.7628
   1 F= -.87109729E+03 E0= -.87109106E+03  d E =-.124566E-01  mag=     1.8233
   1 F= -.87109515E+03 E0= -.87108842E+03  d E =-.134593E-01  mag=     1.8885
   1 F= -.87114980E+03 E0= -.87114293E+03  d E =-.871150E+03  mag=     1.9171
   2 F= -.87115061E+03 E0= -.87114391E+03  d E =-.871151E+03  mag=     1.9340
   3 F= -.87118911E+03 E0= -.87118305E+03  d E =-.871189E+03  mag=     1.9606
   4 F= -.87119139E+03 E0= -.87118557E+03  d E =-.871191E+03  mag=     2.0000
   5 F= -.87126515E+03 E0= -.87125922E+03  d E =-.871265E+03  mag=     2.0000
   6 F= -.87126872E+03 E0= -.87126266E+03  d E =-.871269E+03  mag=     2.0000
   7 F= -.87130250E+03 E0= -.87129689E+03  d E =-.871302E+03  mag=     2.0000
   8 F= -.87120136E+03 E0= -.87119612E+03  d E =-.871201E+03  mag=     2.0000
   9 F= -.87132176E+03 E0= -.87131623E+03  d E =-.871322E+03  mag=     2.0000
  10 F= -.87131515E+03 E0= -.87130964E+03  d E =-.871315E+03  mag=     2.0000
  11 F= -.87129727E+03 E0= -.87129185E+03  d E =-.871297E+03  mag=     2.0000
  12 F= -.87127797E+03 E0= -.87127270E+03  d E =-.871278E+03  mag=     2.0000
  13 F= -.87124295E+03 E0= -.87123734E+03  d E =-.871243E+03  mag=     2.0000
  14 F= -.86955448E+03 E0= -.86954921E+03  d E =-.869554E+03  mag=     2.0000
  15 F= -.87116183E+03 E0= -.87115684E+03  d E =-.871162E+03  mag=     2.0000
  16 F= -.87125829E+03 E0= -.87125299E+03  d E =-.871258E+03  mag=     2.0000
   1 F= -.87126630E+03 E0= -.87126181E+03  d E =-.898584E-02  mag=     2.0000
   1 F= -.87132540E+03 E0= -.87132091E+03  d E =-.899304E-02  mag=     2.0000

       N       E                     dE             d eps       ncg     rms          rms(c)
DAV:   1    -0.871333479123E+03   -0.87133E+03   -0.77593E-02  1365   0.437E-01    0.300E+00
DAV:   2    -0.871326681393E+03    0.67977E-02   -0.62891E-03  1035   0.406E-01    0.168E+00
DAV:   3    -0.871325404025E+03    0.12774E-02   -0.39870E-03   990   0.240E-01
   1 F= -.87132540E+03 E0= -.87132091E+03  d E =-.899304E-02  mag=     2.0000

  free  energy   TOTEN  =      -871.32540402 eV
  energy  without entropy=     -871.31641098  energy(sigma->0) =     -871.32090750
```

It started from PET-MAD's structure, slightly shaken. In 21 steps F fell by 0.45 eV, E0 ended at −871.3209 eV, and the largest force ended at 0.125 eV/Å. The cell's moment is 2.00 μB, against 0.00 without the defect. The last 19 of those steps, a run of their own, and the second sampling of k took 91 min of wall time on 60 CPU cores.

Its atoms are B 1 to 4, Al 5 to 11, P 12 to 14, Cl 15 to 86, Co 87 to 90 and Cu 91 to 108. These are the relaxed atoms nearest to the defect, and any others that moved far, with the moments that VASP found in their spheres.

| Atom | From the defect (Å) | Offset x, y, z (Å) | Moved (Å) | Moment (μB) |
|---|---|---|---|---|
| Al8 (the defect's) | 0.00 | 0.00 0.00 0.00 | 0.11 | 0.00 |
| Cl34 | 2.14 | −1.67 −1.13 −0.70 | 0.16 | 0.00 |
| Cl32 | 2.15 | 0.60 −0.74 1.92 | 0.21 | 0.00 |
| Cl67 | 2.16 | −0.56 2.07 0.20 | 0.34 | 0.00 |
| Cl33 | 2.16 | 1.66 −0.16 −1.37 | 0.29 | 0.00 |
| Cl38 | 4.11 | 0.37 2.72 −3.07 | 0.12 | 0.04 |
| Cl61 | 4.20 | 1.54 2.44 3.06 | 0.08 | 0.00 |
| Cl72 | 4.22 | 2.95 3.01 −0.20 | 0.10 | −0.01 |
| Cl53 | 4.22 | −2.98 1.37 −2.66 | 0.03 | 0.00 |
| Cl50 | 4.27 | 3.22 −2.76 0.46 | 0.11 | 0.01 |
| Cl29 | 4.31 | −0.93 −4.04 1.18 | 0.07 | −0.04 |
| Cl26 | 4.36 | −1.75 1.43 3.72 | 0.05 | 0.01 |
| Cl40 | 4.41 | 0.40 −3.42 −2.75 | 0.14 | 0.00 |
| Cl39 | 4.51 | −0.70 −0.59 −4.41 | 0.05 | 0.00 |
| B4 | 4.96 | 4.62 −1.68 0.64 | 0.53 | 0.00 |
| Cl84 | 6.87 | 5.30 −2.76 3.39 | 0.43 | 0.03 |

VASP's levels round the last filled one were these, in eV.

```
 spin component 1
 k-point     1 :       0.1880    0.3950    0.4580
  band No.  band energies     occupation
    389       1.6519      1.00000
    390       1.6618      1.00000
    391       1.6899      1.00000
    392       1.6978      1.00000
    393       1.7054      1.00000
    394       1.7570      1.00000
    395       3.1559      0.00000
    396       3.6828      0.00000
    397       3.7780      0.00000
    398       3.7794      0.00000
    399       3.8327      0.00000
    400       3.9702      0.00000
 spin component 2
 k-point     1 :       0.1880    0.3950    0.4580
  band No.  band energies     occupation
    387       1.7541      1.00000
    388       1.7594      1.00000
    389       1.7781      0.99999
    390       1.7909      0.99971
    391       1.8196      0.91967
    392       1.8230      0.87744
    393       1.8512      0.20319
    394       1.9308      0.00000
    395       3.1531      0.00000
    396       3.8732      0.00000
    397       4.0105      0.00000
    398       4.0623      0.00000
```

The mean potential at the atoms differs from the perfect cell's so that +0.085 eV is added to each, and the perfect cell's highest filled level, 2.426 eV, is taken away. The shares are from VASP's projections on the atoms.

| Spin | Band | Level (eV) | Filling | Atoms spanned | Largest shares |
|---|---|---|---|---|---|
| up | 394 | −0.58 | 1.00 | 1.8 | Cu102 74%, Cu107 5%, Cl61 5% |
| up | 395 | 0.81 | 0.00 | 4.6 | P14 34%, Cl31 17%, Cl68 16% |
| down | 392 | −0.52 | 0.88 | 8.8 | Cu97 21%, Cu104 20%, Cu95 11% |
| down | 393 | −0.49 | 0.20 | 7.9 | Cu100 19%, Cu107 19%, Cu99 18% |
| down | 395 | 0.81 | 0.00 | 4.6 | P14 34%, Cl31 16%, Cl70 16% |

The defect, or an ion beside it, has taken one or more electrons from the host, each of which leaves a hole. The orbital that holds the hole, or part of it, spans 7.9 atoms and lies near the valence band's edge, so the hole has gone to the band. From this start the defect doesn't localise that carrier, so this isn't counted as a charge state of its own. The carrier is taken as free, which leaves out any weaker binding.

##### Charge −1

VASP printed this energy after each step of the relaxation, in eV, and then these last iterations.

```
   1 F= -.86878244E+03 E0= -.86877831E+03  d E =-.826614E-02  mag=     1.0000
   1 F= -.86909629E+03 E0= -.86909238E+03  d E =-.869096E+03  mag=     1.0000
   2 F= -.86918739E+03 E0= -.86918331E+03  d E =-.869187E+03  mag=     1.0000
   3 F= -.86922210E+03 E0= -.86921819E+03  d E =-.869222E+03  mag=     1.0000
   4 F= -.86924238E+03 E0= -.86923853E+03  d E =-.869242E+03  mag=     1.0000
   5 F= -.86924792E+03 E0= -.86924387E+03  d E =-.869248E+03  mag=     1.0000
   6 F= -.86927091E+03 E0= -.86926694E+03  d E =-.869271E+03  mag=     1.0000
   7 F= -.86925153E+03 E0= -.86924762E+03  d E =-.869252E+03  mag=     1.0000
   8 F= -.86925049E+03 E0= -.86924631E+03  d E =-.869250E+03  mag=     1.0000
   9 F= -.86926127E+03 E0= -.86925714E+03  d E =-.869261E+03  mag=     1.0000
  10 F= -.86926295E+03 E0= -.86925879E+03  d E =-.869263E+03  mag=     1.0000
  11 F= -.86926078E+03 E0= -.86925673E+03  d E =-.869261E+03  mag=     1.0000
  12 F= -.86925267E+03 E0= -.86924868E+03  d E =-.869253E+03  mag=     1.0000
  13 F= -.86926383E+03 E0= -.86925962E+03  d E =-.869264E+03  mag=     1.0000
   1 F= -.86926837E+03 E0= -.86926330E+03  d E =-.101426E-01  mag=     1.0000

       N       E                     dE             d eps       ncg     rms          rms(c)
DAV:   1    -0.869289057884E+03   -0.86929E+03   -0.20513E-01  1104   0.286E-01    0.475E+00
DAV:   2    -0.869269060411E+03    0.19997E-01   -0.64280E-03  1096   0.552E-01    0.248E+00
DAV:   3    -0.869268368558E+03    0.69185E-03   -0.17562E-02   944   0.317E-01
   1 F= -.86926837E+03 E0= -.86926330E+03  d E =-.101426E-01  mag=     1.0000

  free  energy   TOTEN  =      -869.26836856 eV
  energy  without entropy=     -869.25822597  energy(sigma->0) =     -869.26329726
```

It started from the perfect crystal's positions, with the bonds round one or two ions bent to hold the extra charge, slightly shaken. In 15 steps F fell by 0.49 eV, E0 ended at −869.2633 eV, and the largest force ended at 0.126 eV/Å. The cell's moment is 1.00 μB, against 0.00 without the defect. The relaxation and the second sampling of k took 290 min of wall time on 16 CPU cores.

Its atoms are B 1 to 4, Al 5 to 11, P 12 to 14, Cl 15 to 86, Co 87 to 90 and Cu 91 to 108. These are the relaxed atoms nearest to the defect, and any others that moved far, with the moments that VASP found in their spheres.

| Atom | From the defect (Å) | Offset x, y, z (Å) | Moved (Å) | Moment (μB) |
|---|---|---|---|---|
| Al8 (the defect's) | 0.00 | 0.00 0.00 0.00 | 0.09 | 0.00 |
| Cl34 | 2.14 | −1.67 −1.13 −0.72 | 0.17 | 0.00 |
| Cl33 | 2.15 | 1.66 −0.18 −1.35 | 0.25 | 0.00 |
| Cl32 | 2.15 | 0.57 −0.73 1.94 | 0.25 | 0.00 |
| Cl67 | 2.16 | −0.57 2.08 0.18 | 0.32 | 0.00 |
| Cl38 | 4.14 | 0.42 2.71 −3.10 | 0.12 | 0.04 |
| Cl61 | 4.22 | 1.56 2.47 3.04 | 0.07 | 0.00 |
| Cl53 | 4.24 | −2.96 1.35 −2.72 | 0.04 | 0.00 |
| Cl72 | 4.26 | 2.99 3.02 −0.28 | 0.09 | −0.01 |
| Cl29 | 4.31 | −0.94 −4.04 1.15 | 0.06 | −0.04 |
| Cl26 | 4.35 | −1.72 1.48 3.72 | 0.01 | 0.01 |
| Cl50 | 4.36 | 3.34 −2.76 0.51 | 0.06 | 0.01 |
| Cl40 | 4.45 | 0.42 −3.43 −2.80 | 0.16 | 0.00 |
| Cl27 | 4.51 | −2.78 −2.30 2.70 | 0.09 | 0.00 |

VASP's levels round the last filled one were these, in eV.

```
 spin component 1
 k-point     1 :       0.1880    0.3950    0.4580
  band No.  band energies     occupation
    389       1.8264      1.00000
    390       1.8405      1.00000
    391       1.8610      1.00000
    392       1.8640      1.00000
    393       1.8701      1.00000
    394       1.8885      1.00000
    395       3.0830      0.00000
    396       3.6672      0.00000
    397       3.7623      0.00000
    398       3.7827      0.00000
    399       3.8731      0.00000
    400       3.9793      0.00000
 spin component 2
 k-point     1 :       0.1880    0.3950    0.4580
  band No.  band energies     occupation
    388       1.8677      1.00000
    389       1.8802      1.00000
    390       1.8899      1.00000
    391       1.9173      1.00000
    392       1.9211      1.00000
    393       1.9791      0.67790
    394       1.9922      0.32210
    395       3.0804      0.00000
    396       3.8502      0.00000
    397       3.9786      0.00000
    398       4.0297      0.00000
    399       4.0672      0.00000
```

The mean potential at the atoms differs from the perfect cell's so that +0.055 eV is added to each, and the perfect cell's highest filled level, 2.426 eV, is taken away. The shares are from VASP's projections on the atoms.

| Spin | Band | Level (eV) | Filling | Atoms spanned | Largest shares |
|---|---|---|---|---|---|
| up | 394 | −0.48 | 1.00 | 7.4 | Cu104 24%, Cu99 17%, Cu94 14% |
| up | 395 | 0.71 | 0.00 | 4.6 | P14 34%, Cl70 16%, Cl68 16% |
| down | 393 | −0.39 | 0.68 | 5.9 | Cu100 29%, Cu107 20%, Cu99 18% |
| down | 394 | −0.38 | 0.32 | 7.1 | Cu98 23%, Cu108 19%, Cu91 17% |
| down | 395 | 0.71 | 0.00 | 4.6 | P14 34%, Cl70 16%, Cl68 16% |

The defect, or an ion beside it, has taken one or more electrons from the host, each of which leaves a hole. The orbital that holds the hole, or part of it, spans 5.9 atoms and lies near the valence band's edge, so the hole has gone to the band. From this start the defect doesn't localise that carrier, so this isn't counted as a charge state of its own. The carrier is taken as free, which leaves out any weaker binding.

##### Charge −2

VASP printed this energy after each step of the relaxation, in eV, and then these last iterations.

```
   1 F= -.86639284E+03 E0= -.86639284E+03  d E =-.136526E-10  mag=     0.0004
   1 F= -.86678071E+03 E0= -.86678071E+03  d E =-.178872E-23  mag=    -0.0000
   1 F= -.86701079E+03 E0= -.86701079E+03  d E =-.585179E-12  mag=    -0.0000
   1 F= -.86705943E+03 E0= -.86705943E+03  d E =-.311849E-31  mag=    -0.0014
   1 F= -.86707440E+03 E0= -.86707440E+03  d E =-.359452E-32  mag=     0.0000
   1 F= -.86707460E+03 E0= -.86707460E+03  d E =-.273640E-15  mag=     0.0000
   1 F= -.86709072E+03 E0= -.86709072E+03  d E =-.285681E-12  mag=     0.0000
   1 F= -.86708172E+03 E0= -.86708172E+03  d E =-.105406E-30  mag=     0.0012
   1 F= -.86710092E+03 E0= -.86710092E+03  d E =-.247631E-16  mag=     0.0000
   1 F= -.86692192E+03 E0= -.86692192E+03  d E =-.189421E-23  mag=     0.0002
   1 F= -.86709333E+03 E0= -.86709333E+03  d E =-.129865E-16  mag=    -0.0001
   1 F= -.86710187E+03 E0= -.86710187E+03  d E =-.117505E-30  mag=     0.0000
   1 F= -.86688201E+03 E0= -.86688201E+03  d E =-.180193E-26  mag=     0.0005
   1 F= -.86709358E+03 E0= -.86709358E+03  d E =-.815788E-20  mag=     0.0000

       N       E                     dE             d eps       ncg     rms          rms(c)
DAV:   1    -0.867093527611E+03   -0.86709E+03   -0.13250E-03   920   0.110E-01    0.884E-02
DAV:   2    -0.867093560484E+03   -0.32873E-04   -0.38106E-04   912   0.699E-02    0.789E-02
DAV:   3    -0.867093575825E+03   -0.15341E-04   -0.16783E-04   912   0.361E-02
   1 F= -.86709358E+03 E0= -.86709358E+03  d E =-.815788E-20  mag=     0.0000

  free  energy   TOTEN  =      -867.09357583 eV
  energy  without entropy=     -867.09357583  energy(sigma->0) =     -867.09357583
```

It has 2 electrons more than the nominal charges would give. It started from the perfect crystal's positions, with the bonds round one or two ions bent to hold the extra charge, slightly shaken. In 14 steps F fell by 0.70 eV, E0 ended at −867.0936 eV, and the largest force ended at 0.078 eV/Å. The cell's moment is 0.00 μB, against 0.00 without the defect. The relaxation and the second sampling of k took 254 min of wall time on 16 CPU cores.

Its atoms are B 1 to 4, Al 5 to 11, P 12 to 14, Cl 15 to 86, Co 87 to 90 and Cu 91 to 108. These are the relaxed atoms nearest to the defect, and any others that moved far, with the moments that VASP found in their spheres.

| Atom | From the defect (Å) | Offset x, y, z (Å) | Moved (Å) | Moment (μB) |
|---|---|---|---|---|
| Al8 (the defect's) | 0.00 | 0.00 0.00 0.00 | 0.09 | 0.00 |
| Cl33 | 2.14 | 1.64 −0.20 −1.35 | 0.24 | 0.00 |
| Cl32 | 2.14 | 0.56 −0.75 1.93 | 0.25 | 0.00 |
| Cl34 | 2.14 | −1.68 −1.12 −0.72 | 0.18 | 0.00 |
| Cl67 | 2.15 | −0.55 2.07 0.17 | 0.32 | 0.00 |
| Cl38 | 4.17 | 0.41 2.74 −3.12 | 0.12 | 0.04 |
| Cl61 | 4.19 | 1.54 2.46 3.01 | 0.06 | 0.00 |
| Cl53 | 4.25 | −2.94 1.39 −2.74 | 0.06 | 0.00 |
| Cl72 | 4.27 | 3.00 3.02 −0.30 | 0.09 | −0.01 |
| Cl29 | 4.31 | −0.95 −4.05 1.14 | 0.06 | −0.04 |
| Cl26 | 4.33 | −1.75 1.48 3.68 | 0.05 | 0.00 |
| Cl50 | 4.37 | 3.35 −2.77 0.49 | 0.06 | 0.00 |
| Cl40 | 4.43 | 0.38 −3.39 −2.82 | 0.13 | 0.00 |
| Cl27 | 4.50 | −2.79 −2.29 2.69 | 0.09 | 0.00 |

VASP's levels round the last filled one were these, in eV.

```
 spin component 1
 k-point     1 :       0.1880    0.3950    0.4580
  band No.  band energies     occupation
    389       2.1298      1.00000
    390       2.1439      1.00000
    391       2.2779      1.00000
    392       2.3870      1.00000
    393       2.4898      1.00000
    394       2.5117      1.00000
    395       2.9115      0.00000
    396       3.6050      0.00000
    397       3.7100      0.00000
    398       3.7949      0.00000
    399       3.9524      0.00000
    400       3.9638      0.00000
 spin component 2
 k-point     1 :       0.1880    0.3950    0.4580
  band No.  band energies     occupation
    389       2.1254      1.00000
    390       2.1475      1.00000
    391       2.2735      1.00000
    392       2.3869      1.00000
    393       2.4900      1.00000
    394       2.5114      1.00000
    395       2.9091      0.00000
    396       3.7637      0.00000
    397       3.9728      0.00000
    398       4.0052      0.00000
    399       4.0117      0.00000
    400       4.1052      0.00000
```

The mean potential at the atoms differs from the perfect cell's so that +0.019 eV is added to each, and the perfect cell's highest filled level, 2.426 eV, is taken away. The shares are from VASP's projections on the atoms.

| Spin | Band | Level (eV) | Filling | Atoms spanned | Largest shares |
|---|---|---|---|---|---|
| up | 394 | 0.10 | 1.00 | 2.5 | Cu91 59%, Cu98 18%, Cl44 8% |
| up | 395 | 0.50 | 0.00 | 4.7 | P14 34%, Cl31 16%, Cl68 16% |
| down | 394 | 0.10 | 1.00 | 2.5 | Cu91 60%, Cu98 18%, Cl44 8% |
| down | 395 | 0.50 | 0.00 | 4.7 | P14 34%, Cl31 16%, Cl70 16% |

VASP's potentials at the atoms were these, in eV.

```
       1 -33.7495       2 -33.8972       3 -34.0446       4 -33.6823       5 -81.7380
       6 -82.0505       7 -81.7839       8 -79.9026       9 -82.1798      10 -81.7209
      11 -81.4316      12 -91.9709      13 -91.5703      14 -94.9078      15 -97.0278
      16 -97.8946      17 -97.9023      18 -97.7894      19 -96.8537      20 -97.4373
      21 -96.9998      22 -97.0720      23 -97.2178      24 -96.8607      25 -97.2638
      26 -96.7521      27 -96.3944      28 -97.2994      29 -97.3783      30 -97.1147
      31 -99.7898      32 -94.9639      33 -94.9178      34 -94.9265      35 -96.5923
      36 -97.0943      37 -97.2738      38 -96.5632      39 -96.8129      40 -95.8825
      41 -97.1422      42 -96.7424      43 -97.0338      44 -95.8697      45 -97.1612
      46 -96.8583      47 -96.5503      48 -97.5904      49 -96.6662      50 -97.1531
      51 -97.3485      52 -97.4252      53 -97.4169      54 -97.4737      55 -97.2916
      56 -96.9650      57 -97.3105      58 -97.3903      59 -96.9491      60 -97.0378
      61 -96.9141      62 -97.3640      63 -96.8908      64 -97.5122      65 -97.7617
      66 -97.0510      67 -95.0341      68 -99.7728      69 -99.7534      70 -99.7731
      71 -96.5127      72 -96.8542      73 -97.4445      74 -97.1643      75 -97.1896
      76 -96.4959      77 -97.2300      78 -97.0897      79 -97.5416      80 -96.4807
      81 -96.6843      82 -97.1707      83 -96.8535      84 -97.1902      85 -96.6850
      86 -97.5750      87 -92.2217      88 -92.1882      89 -92.0290      90 -92.3759
      91 -72.0738      92 -73.8741      93 -72.7789      94 -73.0439      95 -72.5350
      96 -73.0600      97 -73.0747      98 -72.6960      99 -72.8194     100 -72.5801
     101 -73.5887     102 -72.8663     103 -72.8271     104 -72.7248     105 -73.5496
     106 -73.4559     107 -73.1315     108 -72.4020
```

The point-charge model gives +1.104 eV for the images. Beyond 6.31 Å the 66 far atoms' potentials differ from the model's by +0.061 V, with a scatter of 0.071 V. So E_corr = 1.104 − (−2)(0.061) = +1.226 eV.

E_defect − E_perfect = −867.0936 − (−869.9112) = 2.818 eV.

With the second sampling of k the same atoms gave this.

```
   1 F= -.86708512E+03 E0= -.86708512E+03  d E =-.242938E-24  mag=     0.0001
```

There the difference is −867.0851 − (−869.8993) = 2.814 eV. The error bar is √(0.003² + 0.143² + 0.012²), which is rounded to 0.15 eV.

Against the pure elements, with E_F = 0, E_f = 2.818 + (1.226) − (−6.668) + (−8.894) + (−2)(2.439) = −3.06 ± 0.15 eV. It becomes −3.06 − (−3.86) + (−0.10) = 0.70 eV when fixed by the rival phases.

##### Its transition levels

Only charge −2 counts as a state of its own, so no level is found.

#### The Co vacancy, on site Co2

##### Charge 0

VASP printed this energy after each step of the relaxation, in eV, and then these last iterations.

```
   1 F= -.84911757E+03 E0= -.84911126E+03  d E =-.126355E-01  mag=     5.0000
   1 F= -.85485685E+03 E0= -.85484943E+03  d E =-.854857E+03  mag=     5.0000
   2 F= -.85533463E+03 E0= -.85532867E+03  d E =-.855335E+03  mag=     5.0000
   3 F= -.85574645E+03 E0= -.85574036E+03  d E =-.855746E+03  mag=     5.0000
   4 F= -.85609833E+03 E0= -.85609189E+03  d E =-.856098E+03  mag=     5.0000
   5 F= -.85528206E+03 E0= -.85527615E+03  d E =-.855282E+03  mag=     5.0000
   6 F= -.85624282E+03 E0= -.85623650E+03  d E =-.856243E+03  mag=     5.0000
   7 F= -.85631225E+03 E0= -.85630630E+03  d E =-.856312E+03  mag=     5.0000
   8 F= -.85630983E+03 E0= -.85630411E+03  d E =-.856310E+03  mag=     5.0000
   9 F= -.85631572E+03 E0= -.85631031E+03  d E =-.856316E+03  mag=     5.0000
  10 F= -.85638112E+03 E0= -.85637594E+03  d E =-.856381E+03  mag=     5.0000
  11 F= -.85634995E+03 E0= -.85634456E+03  d E =-.856350E+03  mag=     5.0000
  12 F= -.85641381E+03 E0= -.85640855E+03  d E =-.856414E+03  mag=     5.0000
  13 F= -.85628732E+03 E0= -.85628179E+03  d E =-.856287E+03  mag=     5.0000
  14 F= -.85641328E+03 E0= -.85640803E+03  d E =-.856413E+03  mag=     5.0000
  15 F= -.85635226E+03 E0= -.85634704E+03  d E =-.856352E+03  mag=     5.0000
  16 F= -.85640343E+03 E0= -.85639821E+03  d E =-.856403E+03  mag=     5.0000
  17 F= -.85637497E+03 E0= -.85636985E+03  d E =-.856375E+03  mag=     5.0000
  18 F= -.85640881E+03 E0= -.85640342E+03  d E =-.856409E+03  mag=     5.0000
  19 F= -.85636359E+03 E0= -.85635870E+03  d E =-.856364E+03  mag=     5.0000
   1 F= -.85642080E+03 E0= -.85641595E+03  d E =-.969441E-02  mag=     5.0000
   1 F= -.85641446E+03 E0= -.85640984E+03  d E =-.924059E-02  mag=     5.0000
   1 F= -.85644218E+03 E0= -.85643721E+03  d E =-.993525E-02  mag=     5.0000
   1 F= -.85639986E+03 E0= -.85639498E+03  d E =-.975360E-02  mag=     5.0000
   1 F= -.85644175E+03 E0= -.85643667E+03  d E =-.101551E-01  mag=     5.0000
   1 F= -.85643717E+03 E0= -.85643124E+03  d E =-.118564E-01  mag=     1.2103
   1 F= -.85588637E+03 E0= -.85588041E+03  d E =-.855886E+03  mag=     0.8471
   1 F= -.85645845E+03 E0= -.85645455E+03  d E =-.779609E-02  mag=     5.0000
   1 F= -.85646384E+03 E0= -.85645891E+03  d E =-.984881E-02  mag=     5.0000

       N       E                     dE             d eps       ncg     rms          rms(c)
DAV:   1    -0.856468334202E+03   -0.85647E+03   -0.45756E-02  1200   0.394E-01    0.220E+00
DAV:   2    -0.856464308858E+03    0.40253E-02   -0.10452E-02   912   0.351E-01    0.117E+00
DAV:   3    -0.856463837964E+03    0.47089E-03   -0.26689E-03   904   0.162E-01
   1 F= -.85646384E+03 E0= -.85645891E+03  d E =-.984881E-02  mag=     5.0000

  free  energy   TOTEN  =      -856.46383796 eV
  energy  without entropy=     -856.45398915  energy(sigma->0) =     -856.45891356
```

It started from PET-MAD's structure, with the bonds round one or two ions bent to hold the extra charge, slightly shaken. In 29 steps F fell by 7.35 eV, E0 ended at −856.4589 eV, and the largest force ended at 0.093 eV/Å. The cell's moment is 5.00 μB, against 0.00 without the defect. The last 4 of those steps, a run of their own, and the second sampling of k took 430 min of wall time on 16 CPU cores.

Its atoms are B 1 to 4, Al 5 to 10, P 11 to 14, Cl 15 to 86, Co 87 to 89 and Cu 90 to 107. These are the relaxed atoms nearest to the defect, and any others that moved far, with the moments that VASP found in their spheres.

| Atom | From the defect (Å) | Offset x, y, z (Å) | Moved (Å) | Moment (μB) |
|---|---|---|---|---|
| Cl46 | 2.01 | 0.88 −1.09 1.44 | 0.40 | 0.04 |
| Cl29 | 2.25 | −0.84 2.04 0.47 | 0.11 | 0.01 |
| Cl15 | 2.31 | 1.50 0.88 −1.52 | 0.20 | 0.05 |
| Cl36 | 2.38 | −1.42 −1.53 −1.15 | 0.15 | 0.07 |
| Cu92 | 2.95 | −0.34 −0.11 2.92 | 0.94 | 0.15 |
| B1 | 3.55 | −2.22 2.27 1.60 | 0.13 | 0.00 |
| Cu107 | 3.60 | 3.45 0.92 −0.52 | 0.41 | 0.28 |
| Cu100 | 3.63 | 1.60 −0.54 −3.22 | 0.14 | 0.04 |
| Co87 | 3.64 | −2.16 −0.46 −2.90 | 0.14 | 2.70 |
| Cu97 | 3.81 | 2.46 −0.60 2.85 | 1.07 | 0.17 |
| Cl30 | 3.98 | −3.67 1.26 0.91 | 0.07 | 0.01 |
| Cl52 | 4.00 | 2.86 −2.71 −0.70 | 0.11 | 0.00 |
| Cl25 | 4.06 | −2.81 −1.90 2.23 | 0.12 | 0.00 |
| Cl28 | 4.08 | −1.79 1.50 3.35 | 0.13 | 0.01 |
| Cl43 | 4.14 | 1.63 2.53 2.85 | 0.38 | 0.04 |
| Cu95 | 4.87 | 1.51 1.10 4.50 | 0.78 | 0.16 |
| Cu96 | 5.98 | 3.57 3.06 3.69 | 0.31 | 0.10 |

VASP's levels round the last filled one were these, in eV.

```
 spin component 1
 k-point     1 :       0.1880    0.3950    0.4580
  band No.  band energies     occupation
    387       1.7480      1.00000
    388       1.7623      1.00000
    389       1.7699      1.00000
    390       1.8064      1.00000
    391       1.8117      1.00000
    392       1.8702      1.00000
    393       3.4125      0.00000
    394       3.4422      0.00000
    395       3.6187      0.00000
    396       3.7091      0.00000
    397       3.9312      0.00000
    398       4.7548      0.00000
 spin component 2
 k-point     1 :       0.1880    0.3950    0.4580
  band No.  band energies     occupation
    382       1.8427      1.00000
    383       1.8593      1.00000
    384       1.8651      1.00000
    385       1.9009      1.00000
    386       1.9275      0.99867
    387       1.9624      0.70381
    388       1.9775      0.29751
    389       2.0920      0.00000
    390       3.4108      0.00000
    391       3.4397      0.00000
    392       3.9194      0.00000
    393       4.0745      0.00000
```

The mean potential at the atoms differs from the perfect cell's so that +0.124 eV is added to each, and the perfect cell's highest filled level, 2.426 eV, is taken away. The shares are from VASP's projections on the atoms.

| Spin | Band | Level (eV) | Filling | Atoms spanned | Largest shares |
|---|---|---|---|---|---|
| up | 392 | −0.43 | 1.00 | 1.3 | Cu94 87%, Cl71 4%, Cl21 4% |
| up | 393 | 1.11 | 0.00 | 4.5 | P12 34%, Cl33 16%, Cl67 16% |
| down | 387 | −0.34 | 0.70 | 8 | Cu107 29%, Cu92 14%, Cu96 7% |
| down | 388 | −0.32 | 0.30 | 8.8 | Cu99 21%, Cu106 17%, Cu93 15% |

The orbital that holds the hole, or part of it, spans 8 atoms and lies near the valence band's edge, so the hole has gone to the band. From this start the defect doesn't localise that carrier, so this isn't counted as a charge state of its own. The carrier is taken as free, which leaves out any weaker binding.

##### Charge −1

VASP printed this energy after each step of the relaxation, in eV, and then these last iterations.

```
   1 F= -.85312493E+03 E0= -.85312138E+03  d E =-.709841E-02  mag=     3.9999
   1 F= -.85393877E+03 E0= -.85393683E+03  d E =-.853939E+03  mag=     4.0000
   2 F= -.85410641E+03 E0= -.85410419E+03  d E =-.854106E+03  mag=     4.0000
   3 F= -.85418132E+03 E0= -.85417917E+03  d E =-.854181E+03  mag=     4.0000
   4 F= -.85412824E+03 E0= -.85412674E+03  d E =-.854128E+03  mag=     3.9997
   5 F= -.85422710E+03 E0= -.85422526E+03  d E =-.854227E+03  mag=     4.0000
   6 F= -.85421625E+03 E0= -.85421436E+03  d E =-.854216E+03  mag=     4.0000
   7 F= -.85427060E+03 E0= -.85426884E+03  d E =-.854271E+03  mag=     4.0000
   8 F= -.85426872E+03 E0= -.85426715E+03  d E =-.854269E+03  mag=     3.9999
   9 F= -.85386593E+03 E0= -.85386492E+03  d E =-.853866E+03  mag=     3.9995
  10 F= -.85425864E+03 E0= -.85425795E+03  d E =-.854259E+03  mag=     3.9999
  11 F= -.85429125E+03 E0= -.85429018E+03  d E =-.854291E+03  mag=     4.0000
  12 F= -.85432770E+03 E0= -.85432648E+03  d E =-.854328E+03  mag=     3.9999
  13 F= -.85433817E+03 E0= -.85433725E+03  d E =-.854338E+03  mag=     3.9999
  14 F= -.85434339E+03 E0= -.85434272E+03  d E =-.854343E+03  mag=     3.9999
  15 F= -.85432453E+03 E0= -.85432398E+03  d E =-.854325E+03  mag=     4.0000
  16 F= -.85432603E+03 E0= -.85432540E+03  d E =-.854326E+03  mag=     3.9999
  17 F= -.85436058E+03 E0= -.85435985E+03  d E =-.854361E+03  mag=     4.0000
  18 F= -.85437441E+03 E0= -.85437364E+03  d E =-.854374E+03  mag=     3.9999
  19 F= -.85437604E+03 E0= -.85437538E+03  d E =-.854376E+03  mag=     4.0000
  20 F= -.85438395E+03 E0= -.85438303E+03  d E =-.854384E+03  mag=     4.0000
  21 F= -.85438091E+03 E0= -.85438030E+03  d E =-.854381E+03  mag=     4.0000
  22 F= -.85435498E+03 E0= -.85435433E+03  d E =-.854355E+03  mag=     3.9999
  23 F= -.85439127E+03 E0= -.85439078E+03  d E =-.854391E+03  mag=     3.9999
  24 F= -.85426532E+03 E0= -.85426467E+03  d E =-.854265E+03  mag=     4.0000
  25 F= -.85440049E+03 E0= -.85439985E+03  d E =-.854400E+03  mag=     4.0000
  26 F= -.85439844E+03 E0= -.85439785E+03  d E =-.854398E+03  mag=     4.0000
  27 F= -.85439913E+03 E0= -.85439860E+03  d E =-.854399E+03  mag=     3.9999
  28 F= -.85439970E+03 E0= -.85439922E+03  d E =-.854400E+03  mag=     3.9999
  29 F= -.85440040E+03 E0= -.85439997E+03  d E =-.854400E+03  mag=     3.9999
  30 F= -.85439640E+03 E0= -.85439599E+03  d E =-.854396E+03  mag=     3.9999
  31 F= -.85440151E+03 E0= -.85440115E+03  d E =-.854402E+03  mag=     3.9997
  32 F= -.85440048E+03 E0= -.85440002E+03  d E =-.854400E+03  mag=     3.9994
   1 F= -.85440249E+03 E0= -.85440177E+03  d E =-.143409E-02  mag=     3.9996

       N       E                     dE             d eps       ncg     rms          rms(c)
DAV:   1    -0.854402557246E+03   -0.85440E+03   -0.11595E-03   880   0.905E-02    0.237E-01
DAV:   2    -0.854402515400E+03    0.41846E-04   -0.23170E-04   872   0.680E-02    0.199E-01
DAV:   3    -0.854402489323E+03    0.26078E-04   -0.14394E-04   856   0.278E-02
   1 F= -.85440249E+03 E0= -.85440177E+03  d E =-.143409E-02  mag=     3.9996

  free  energy   TOTEN  =      -854.40248932 eV
  energy  without entropy=     -854.40105524  energy(sigma->0) =     -854.40177228
```

It started from the perfect crystal's positions, with the bonds round one or two ions bent to hold the extra charge, slightly shaken. In 34 steps F fell by 1.28 eV, E0 ended at −854.4018 eV, and the largest force ended at 0.135 eV/Å. The cell's moment is 4.00 μB, against 0.00 without the defect. The relaxation and the second sampling of k took 222 min of wall time on 16 CPU cores.

Its atoms are B 1 to 4, Al 5 to 10, P 11 to 14, Cl 15 to 86, Co 87 to 89 and Cu 90 to 107. These are the relaxed atoms nearest to the defect, and any others that moved far, with the moments that VASP found in their spheres.

| Atom | From the defect (Å) | Offset x, y, z (Å) | Moved (Å) | Moment (μB) |
|---|---|---|---|---|
| Cl46 | 2.04 | 0.75 −1.13 1.52 | 0.36 | 0.06 |
| Cl15 | 2.22 | 1.51 0.83 −1.41 | 0.14 | 0.03 |
| Cl29 | 2.25 | −0.89 2.02 0.46 | 0.13 | 0.00 |
| Cl36 | 2.42 | −1.48 −1.54 −1.13 | 0.16 | 0.07 |
| Cu92 | 2.94 | −0.91 −0.49 2.75 | 0.36 | 0.20 |
| B1 | 3.57 | −2.26 2.25 1.61 | 0.08 | 0.00 |
| Cu100 | 3.59 | 1.64 −0.54 −3.15 | 0.20 | 0.01 |
| Cu97 | 3.62 | 2.34 −0.29 2.74 | 0.89 | 0.26 |
| Co87 | 3.65 | −2.15 −0.46 −2.91 | 0.14 | 2.69 |
| Cu107 | 3.72 | 3.55 0.91 −0.62 | 0.36 | 0.16 |
| Cl43 | 3.93 | 1.81 2.38 2.56 | 0.15 | 0.00 |
| Cl52 | 3.98 | 2.85 −2.71 −0.62 | 0.10 | 0.00 |
| Cl30 | 4.06 | −3.73 1.28 0.96 | 0.08 | 0.00 |
| Cl25 | 4.06 | −2.81 −1.88 2.25 | 0.13 | 0.01 |

VASP's levels round the last filled one were these, in eV.

```
 spin component 1
 k-point     1 :       0.1880    0.3950    0.4580
  band No.  band energies     occupation
    387       2.0450      1.00000
    388       2.0651      1.00000
    389       2.0957      1.00000
    390       2.1182      1.00000
    391       2.2103      0.99998
    392       2.2210      0.99963
    393       3.3432      0.00000
    394       3.3721      0.00000
    395       3.6177      0.00000
    396       3.7593      0.00000
    397       3.9635      0.00000
    398       4.6690      0.00000
 spin component 2
 k-point     1 :       0.1880    0.3950    0.4580
  band No.  band energies     occupation
    383       2.0656      1.00000
    384       2.0786      1.00000
    385       2.1061      1.00000
    386       2.1316      1.00000
    387       2.2200      0.99972
    388       2.2398      0.97981
    389       2.2976      0.02085
    390       3.3404      0.00000
    391       3.3679      0.00000
    392       3.8026      0.00000
    393       3.9276      0.00000
    394       4.0195      0.00000
```

The mean potential at the atoms differs from the perfect cell's so that +0.083 eV is added to each, and the perfect cell's highest filled level, 2.426 eV, is taken away. The shares are from VASP's projections on the atoms.

| Spin | Band | Level (eV) | Filling | Atoms spanned | Largest shares |
|---|---|---|---|---|---|
| up | 392 | −0.12 | 1.00 | 3 | Cu99 54%, Cu106 19%, Cl80 6% |
| up | 393 | 1.00 | 0.00 | 4.5 | P12 34%, Cl67 16%, Cl33 16% |
| down | 388 | −0.10 | 0.98 | 3 | Cu99 54%, Cu106 18%, Cl80 6% |
| down | 389 | −0.04 | 0.02 | 6.1 | Cu97 28%, Cu92 22%, Cu107 17% |

The orbital that holds the hole, or part of it, spans 6.1 atoms and lies near the valence band's edge, so the hole has gone to the band. From this start the defect doesn't localise that carrier, so this isn't counted as a charge state of its own. The carrier is taken as free, which leaves out any weaker binding.

##### Charge −1, another start, started with one P oxidised by two

VASP printed this energy after each step of the relaxation, in eV, and then these last iterations.

```
   1 F= -.85383472E+03 E0= -.85382965E+03  d E =-.101307E-01  mag=     4.0000
   1 F= -.85417313E+03 E0= -.85416862E+03  d E =-.854173E+03  mag=     4.0000
   2 F= -.85418555E+03 E0= -.85418114E+03  d E =-.854186E+03  mag=     4.0000
   3 F= -.85424567E+03 E0= -.85424126E+03  d E =-.854246E+03  mag=     4.0000
   4 F= -.85427609E+03 E0= -.85427176E+03  d E =-.854276E+03  mag=     4.0000
   5 F= -.85428492E+03 E0= -.85428084E+03  d E =-.854285E+03  mag=     4.0000
   6 F= -.85429714E+03 E0= -.85429295E+03  d E =-.854297E+03  mag=     4.0000
   7 F= -.85427107E+03 E0= -.85426703E+03  d E =-.854271E+03  mag=     4.0000
   8 F= -.85429562E+03 E0= -.85429131E+03  d E =-.854296E+03  mag=     4.0000
   9 F= -.85428985E+03 E0= -.85428561E+03  d E =-.854290E+03  mag=     4.0000
  10 F= -.85422286E+03 E0= -.85421909E+03  d E =-.854223E+03  mag=     4.0000
  11 F= -.85429337E+03 E0= -.85428946E+03  d E =-.854293E+03  mag=     4.0000
  12 F= -.85428234E+03 E0= -.85427864E+03  d E =-.854282E+03  mag=     4.0000
  13 F= -.85430231E+03 E0= -.85429880E+03  d E =-.854302E+03  mag=     4.0000
   1 F= -.85430428E+03 E0= -.85430039E+03  d E =-.777736E-02  mag=     4.0000
   1 F= -.85347584E+03 E0= -.85347221E+03  d E =-.724376E-02  mag=     4.0000
   1 F= -.85433697E+03 E0= -.85433322E+03  d E =-.749499E-02  mag=     4.0000

       N       E                     dE             d eps       ncg     rms          rms(c)
DAV:   1    -0.854338682468E+03   -0.85434E+03   -0.10103E-02  1400   0.363E-01    0.119E+00
DAV:   2    -0.854337488400E+03    0.11941E-02   -0.19943E-03   912   0.179E-01    0.869E-01
DAV:   3    -0.854336967776E+03    0.52062E-03   -0.75560E-04   880   0.129E-01
   1 F= -.85433697E+03 E0= -.85433322E+03  d E =-.749499E-02  mag=     4.0000

  free  energy   TOTEN  =      -854.33696778 eV
  energy  without entropy=     -854.32947279  energy(sigma->0) =     -854.33322028
```

It started from the atoms of charge −2, with that cation's neighbours drawn in. In 17 steps F fell by 0.50 eV, E0 ended at −854.3332 eV, and the largest force ended at 0.145 eV/Å. The cell's moment is 4.00 μB, against 0.00 without the defect. The relaxation and the second sampling of k took 424 min of wall time on 16 CPU cores.

Its atoms are B 1 to 4, Al 5 to 10, P 11 to 14, Cl 15 to 86, Co 87 to 89 and Cu 90 to 107. These are the relaxed atoms nearest to the defect, and any others that moved far, with the moments that VASP found in their spheres.

| Atom | From the defect (Å) | Offset x, y, z (Å) | Moved (Å) | Moment (μB) |
|---|---|---|---|---|
| Cl46 | 2.03 | 0.91 −0.96 1.53 | 0.27 | 0.03 |
| Cl29 | 2.24 | −0.91 1.99 0.46 | 0.15 | 0.00 |
| Cl36 | 2.31 | −1.38 −1.48 −1.12 | 0.08 | 0.07 |
| Cl15 | 2.33 | 1.53 0.93 −1.49 | 0.22 | 0.02 |
| Cu92 | 3.09 | −0.40 −0.14 3.07 | 0.88 | 0.09 |
| Cu100 | 3.57 | 1.59 −0.53 −3.16 | 0.22 | 0.01 |
| B1 | 3.59 | −2.28 2.27 1.59 | 0.10 | 0.00 |
| Cu107 | 3.62 | 3.47 0.90 −0.47 | 0.42 | 0.18 |
| Co87 | 3.62 | −2.14 −0.42 −2.89 | 0.15 | 2.69 |
| Cu97 | 3.85 | 2.37 −0.35 3.02 | 0.88 | 0.18 |
| Cl52 | 3.93 | 2.81 −2.68 −0.63 | 0.05 | 0.00 |
| Cl43 | 3.98 | 1.76 2.51 2.53 | 0.07 | 0.01 |
| Cl25 | 4.06 | −2.79 −1.85 2.29 | 0.17 | 0.00 |
| Cl30 | 4.08 | −3.75 1.28 0.96 | 0.11 | 0.00 |
| Cu95 | 4.80 | 1.19 1.60 4.37 | 0.34 | 0.06 |

VASP's levels round the last filled one were these, in eV.

```
 spin component 1
 k-point     1 :       0.1880    0.3950    0.4580
  band No.  band energies     occupation
    387       1.9423      1.00000
    388       1.9651      1.00000
    389       2.0023      1.00000
    390       2.0270      1.00000
    391       2.0615      1.00000
    392       2.0876      1.00000
    393       3.3554      0.00000
    394       3.3935      0.00000
    395       3.6152      0.00000
    396       3.7307      0.00000
    397       3.9303      0.00000
    398       4.7061      0.00000
 spin component 2
 k-point     1 :       0.1880    0.3950    0.4580
  band No.  band energies     occupation
    383       1.9913      1.00000
    384       2.0206      1.00000
    385       2.0265      1.00000
    386       2.0832      1.00000
    387       2.1014      1.00000
    388       2.1561      0.81716
    389       2.1817      0.18284
    390       3.3528      0.00000
    391       3.3908      0.00000
    392       3.8006      0.00000
    393       3.9327      0.00000
    394       4.0330      0.00000
```

The mean potential at the atoms differs from the perfect cell's so that +0.090 eV is added to each, and the perfect cell's highest filled level, 2.426 eV, is taken away. The shares are from VASP's projections on the atoms.

| Spin | Band | Level (eV) | Filling | Atoms spanned | Largest shares |
|---|---|---|---|---|---|
| up | 392 | −0.25 | 1.00 | 5.7 | Cu98 32%, Cu93 16%, Cu103 16% |
| up | 393 | 1.02 | 0.00 | 4.6 | P12 34%, Cl67 17%, Cl33 17% |
| down | 388 | −0.18 | 0.82 | 4.2 | Cu99 42%, Cu106 21%, Cu93 8% |
| down | 389 | −0.15 | 0.18 | 7.6 | Cu97 23%, Cu107 22%, Cu92 11% |

The orbital that holds the hole, or part of it, spans 4.2 atoms and lies near the valence band's edge, so the hole has gone to the band. From this start the defect doesn't localise that carrier, so this isn't counted as a charge state of its own. The carrier is taken as free, which leaves out any weaker binding.

##### Charge −2

VASP printed this energy after each step of the relaxation, in eV, and then these last iterations.

```
   1 F= -.85076358E+03 E0= -.85076271E+03  d E =-.173863E-02  mag=     3.0000
   1 F= -.85150150E+03 E0= -.85150150E+03  d E =-.851501E+03  mag=     3.0000
   2 F= -.85170687E+03 E0= -.85170687E+03  d E =-.851707E+03  mag=     3.0000
   3 F= -.85177463E+03 E0= -.85177463E+03  d E =-.851775E+03  mag=     3.0000
   4 F= -.85181034E+03 E0= -.85181034E+03  d E =-.851810E+03  mag=     3.0000
   5 F= -.85184097E+03 E0= -.85184097E+03  d E =-.851841E+03  mag=     3.0000
   6 F= -.85183284E+03 E0= -.85183284E+03  d E =-.851833E+03  mag=     3.0000
   7 F= -.85187030E+03 E0= -.85187030E+03  d E =-.851870E+03  mag=     3.0000
   8 F= -.85188103E+03 E0= -.85188103E+03  d E =-.851881E+03  mag=     3.0000
   9 F= -.85187915E+03 E0= -.85187915E+03  d E =-.851879E+03  mag=     3.0000
  10 F= -.85187456E+03 E0= -.85187456E+03  d E =-.851875E+03  mag=     3.0000
  11 F= -.85191802E+03 E0= -.85191802E+03  d E =-.851918E+03  mag=     3.0000
  12 F= -.85184293E+03 E0= -.85184293E+03  d E =-.851843E+03  mag=     3.0000
  13 F= -.85195976E+03 E0= -.85195976E+03  d E =-.851960E+03  mag=     3.0000
  14 F= -.85197191E+03 E0= -.85197191E+03  d E =-.851972E+03  mag=     3.0000
  15 F= -.85198076E+03 E0= -.85198076E+03  d E =-.851981E+03  mag=     3.0000
  16 F= -.85198733E+03 E0= -.85198733E+03  d E =-.851987E+03  mag=     3.0000
  17 F= -.85198956E+03 E0= -.85198956E+03  d E =-.851990E+03  mag=     3.0000
  18 F= -.85195448E+03 E0= -.85195448E+03  d E =-.851954E+03  mag=     3.0000
  19 F= -.85200014E+03 E0= -.85200014E+03  d E =-.852000E+03  mag=     3.0000
  20 F= -.85200717E+03 E0= -.85200717E+03  d E =-.852007E+03  mag=     3.0000
  21 F= -.85198949E+03 E0= -.85198949E+03  d E =-.851989E+03  mag=     3.0000
  22 F= -.85194053E+03 E0= -.85194053E+03  d E =-.851941E+03  mag=     3.0000
  23 F= -.85199473E+03 E0= -.85199473E+03  d E =-.851995E+03  mag=     3.0000
  24 F= -.85198143E+03 E0= -.85198143E+03  d E =-.851981E+03  mag=     3.0000
  25 F= -.85200485E+03 E0= -.85200485E+03  d E =-.852005E+03  mag=     3.0000
  26 F= -.85186499E+03 E0= -.85186499E+03  d E =-.851865E+03  mag=     3.0000
  27 F= -.85200664E+03 E0= -.85200664E+03  d E =-.852007E+03  mag=     3.0000
   1 F= -.85200812E+03 E0= -.85200812E+03  d E =-.842539E-26  mag=     3.0000

       N       E                     dE             d eps       ncg     rms          rms(c)
DAV:   1    -0.852008113083E+03   -0.85201E+03   -0.34073E-04   880   0.743E-02    0.419E-02
DAV:   2    -0.852008116896E+03   -0.38133E-05   -0.69279E-05   880   0.243E-02    0.412E-02
DAV:   3    -0.852008120025E+03   -0.31286E-05   -0.32911E-05   832   0.140E-02
   1 F= -.85200812E+03 E0= -.85200812E+03  d E =-.842539E-26  mag=     3.0000

  free  energy   TOTEN  =      -852.00812002 eV
  energy  without entropy=     -852.00812002  energy(sigma->0) =     -852.00812002
```

It has 1 hole more than the nominal charges would give. It started from the perfect crystal's positions, with the bonds round one or two ions bent to hold the extra charge, slightly shaken. In 29 steps F fell by 1.24 eV, E0 ended at −852.0081 eV, and the largest force ended at 0.079 eV/Å. The cell's moment is 3.00 μB, against 0.00 without the defect. The relaxation and the second sampling of k took 280 min of wall time on 16 CPU cores.

Its atoms are B 1 to 4, Al 5 to 10, P 11 to 14, Cl 15 to 86, Co 87 to 89 and Cu 90 to 107. These are the relaxed atoms nearest to the defect, and any others that moved far, with the moments that VASP found in their spheres.

| Atom | From the defect (Å) | Offset x, y, z (Å) | Moved (Å) | Moment (μB) |
|---|---|---|---|---|
| Cl46 | 2.16 | 1.04 −0.92 1.66 | 0.22 | 0.00 |
| Cl15 | 2.24 | 1.48 0.90 −1.42 | 0.21 | 0.00 |
| Cl29 | 2.26 | −0.93 2.01 0.48 | 0.16 | 0.00 |
| Cl36 | 2.39 | −1.46 −1.52 −1.12 | 0.12 | 0.07 |
| Cu92 | 3.02 | −0.36 −0.01 3.00 | 1.00 | 0.00 |
| Cu100 | 3.55 | 1.64 −0.52 −3.10 | 0.26 | 0.00 |
| Cu107 | 3.55 | 3.43 0.80 −0.44 | 0.51 | 0.00 |
| B1 | 3.61 | −2.29 2.28 1.61 | 0.10 | 0.00 |
| Co87 | 3.64 | −2.15 −0.44 −2.90 | 0.14 | 2.69 |
| Cl52 | 3.97 | 2.80 −2.75 −0.62 | 0.11 | 0.00 |
| Cu97 | 3.99 | 2.56 −0.10 3.06 | 0.56 | 0.00 |
| Cl25 | 4.09 | −2.83 −1.88 2.28 | 0.14 | 0.00 |
| Cl30 | 4.11 | −3.77 1.29 0.98 | 0.13 | 0.00 |
| Cl43 | 4.11 | 1.71 2.76 2.52 | 0.29 | 0.00 |
| Cu96 | 5.63 | 3.60 2.40 3.60 | 0.36 | 0.01 |

VASP's levels round the last filled one were these, in eV.

```
 spin component 1
 k-point     1 :       0.1880    0.3950    0.4580
  band No.  band energies     occupation
    387       2.1965      1.00000
    388       2.2737      1.00000
    389       2.3039      1.00000
    390       2.3248      1.00000
    391       2.5282      1.00000
    392       2.6530      1.00000
    393       3.2383      0.00000
    394       3.3515      0.00000
    395       3.5081      0.00000
    396       3.6803      0.00000
    397       3.8757      0.00000
    398       4.5668      0.00000
 spin component 2
 k-point     1 :       0.1880    0.3950    0.4580
  band No.  band energies     occupation
    384       2.1963      1.00000
    385       2.2746      1.00000
    386       2.3050      1.00000
    387       2.3262      1.00000
    388       2.5285      1.00000
    389       2.6537      1.00000
    390       3.2352      0.00000
    391       3.3488      0.00000
    392       3.7672      0.00000
    393       3.9230      0.00000
    394       4.0394      0.00000
    395       4.4374      0.00000
```

The mean potential at the atoms differs from the perfect cell's so that +0.064 eV is added to each, and the perfect cell's highest filled level, 2.426 eV, is taken away. The shares are from VASP's projections on the atoms.

| Spin | Band | Level (eV) | Filling | Atoms spanned | Largest shares |
|---|---|---|---|---|---|
| up | 391 | 0.17 | 1.00 | 2.1 | Cu107 68%, Cl15 7%, Cu102 5% |
| up | 392 | 0.29 | 1.00 | 1.5 | Cu107 81%, Cl15 5%, Cl81 3% |
| up | 393 | 0.88 | 0.00 | 4.6 | P14 34%, Cl31 16%, Cl68 16% |
| down | 388 | 0.17 | 1.00 | 2.1 | Cu107 68%, Cl15 7%, Cu102 5% |
| down | 389 | 0.29 | 1.00 | 1.5 | Cu107 81%, Cl15 5%, Cl81 3% |
| down | 390 | 0.87 | 0.00 | 4.7 | P14 34%, Cl31 16%, Cl68 16% |

VASP's potentials at the atoms were these, in eV.

```
       1 -33.2424       2 -33.7582       3 -34.1013       4 -33.6511       5 -81.7511
       6 -81.6457       7 -81.7509       8 -82.0501       9 -82.0525      10 -81.4967
      11 -92.0472      12 -94.4659      13 -91.5531      14 -94.5893      15 -95.6743
      16 -97.9503      17 -97.9658      18 -97.8981      19 -96.9241      20 -97.2802
      21 -97.0497      22 -96.8773      23 -96.9583      24 -97.0816      25 -96.3175
      26 -97.1632      27 -96.2535      28 -96.9440      29 -96.1091      30 -96.6238
      31 -99.4427      32 -99.3210      33 -99.3448      34 -99.3262      35 -96.2120
      36 -95.0858      37 -97.4334      38 -96.8658      39 -96.7045      40 -96.0446
      41 -97.1769      42 -96.8864      43 -96.6273      44 -96.4209      45 -97.0061
      46 -95.8193      47 -96.6330      48 -97.4704      49 -96.6013      50 -96.8789
      51 -97.3745      52 -97.4600      53 -97.4467      54 -97.4065      55 -97.1184
      56 -96.7840      57 -97.1686      58 -97.3350      59 -97.2071      60 -96.8197
      61 -97.3918      62 -97.1297      63 -96.9014      64 -97.5805      65 -97.8033
      66 -97.2493      67 -99.3837      68 -99.4660      69 -99.4123      70 -99.4705
      71 -96.6849      72 -97.2091      73 -96.9713      74 -96.6728      75 -97.1592
      76 -96.4460      77 -97.1638      78 -97.0044      79 -97.3029      80 -96.3459
      81 -96.7103      82 -97.0388      83 -96.6358      84 -97.3513      85 -96.5641
      86 -97.4138      87 -91.4564      88 -92.2357      89 -92.4362      90 -72.4246
      91 -73.9599      92 -72.5764      93 -72.8704      94 -72.6840      95 -73.0956
      96 -73.0796      97 -72.7871      98 -72.6983      99 -72.4130     100 -73.3263
     101 -73.0046     102 -73.0431     103 -72.4787     104 -73.2609     105 -73.2723
     106 -72.9945     107 -71.9728
```

The point-charge model gives +1.104 eV for the images. Beyond 6.31 Å the 64 far atoms' potentials differ from the model's by +0.019 V, with a scatter of 0.086 V. So E_corr = 1.104 − (−2)(0.019) = +1.142 eV.

E_defect − E_perfect = −852.0081 − (−869.9112) = 17.903 eV.

With the second sampling of k the same atoms gave this.

```
   1 F= -.85200723E+03 E0= -.85200723E+03  d E =-.110245E-15  mag=     3.0000
```

There the difference is −852.0072 − (−869.8993) = 17.892 eV. The error bar is √(0.011² + 0.173² + 0.006²), which is rounded to 0.18 eV.

Against the pure elements, with E_F = 0, E_f = 17.903 + (1.142) + (−10.916) + (−2)(2.439) = 3.25 ± 0.18 eV. It becomes 3.25 + (−2.21) = 1.04 eV when fixed by the rival phases.

##### Charge −3

VASP printed this energy after each step of the relaxation, in eV, and then these last iterations.

```
   1 F= -.84773325E+03 E0= -.84772720E+03  d E =-.121068E-01  mag=     3.1677
   1 F= -.84842533E+03 E0= -.84841903E+03  d E =-.125961E-01  mag=     2.6282
   1 F= -.84868030E+03 E0= -.84867816E+03  d E =-.428240E-02  mag=     2.0000
   1 F= -.84867457E+03 E0= -.84866927E+03  d E =-.106024E-01  mag=     2.0000
   1 F= -.84883451E+03 E0= -.84883262E+03  d E =-.848835E+03  mag=     2.0000
   2 F= -.84875132E+03 E0= -.84875132E+03  d E =-.848751E+03  mag=     2.0000
   3 F= -.84890061E+03 E0= -.84890050E+03  d E =-.848901E+03  mag=     2.0010
   4 F= -.84894918E+03 E0= -.84894918E+03  d E =-.848949E+03  mag=     2.0000
   5 F= -.84897755E+03 E0= -.84897755E+03  d E =-.848978E+03  mag=     2.0000
   6 F= -.84902029E+03 E0= -.84902029E+03  d E =-.849020E+03  mag=     2.0000
   7 F= -.84906713E+03 E0= -.84906713E+03  d E =-.849067E+03  mag=     2.0000
   8 F= -.84908342E+03 E0= -.84908342E+03  d E =-.849083E+03  mag=     2.0000
   9 F= -.84910050E+03 E0= -.84910050E+03  d E =-.849101E+03  mag=     2.0000
  10 F= -.84910415E+03 E0= -.84910415E+03  d E =-.849104E+03  mag=     2.0000
  11 F= -.84911713E+03 E0= -.84911713E+03  d E =-.849117E+03  mag=     2.0000
  12 F= -.84911294E+03 E0= -.84911294E+03  d E =-.849113E+03  mag=     2.0000
  13 F= -.84912723E+03 E0= -.84912723E+03  d E =-.849127E+03  mag=     2.0000
  14 F= -.84913140E+03 E0= -.84913140E+03  d E =-.849131E+03  mag=     2.0000
  15 F= -.84916042E+03 E0= -.84916042E+03  d E =-.849160E+03  mag=     2.0000
  16 F= -.84917397E+03 E0= -.84917397E+03  d E =-.849174E+03  mag=     2.0000
  17 F= -.84918102E+03 E0= -.84918102E+03  d E =-.849181E+03  mag=     2.0000
  18 F= -.84922282E+03 E0= -.84922282E+03  d E =-.849223E+03  mag=     2.0000
  19 F= -.84924140E+03 E0= -.84924140E+03  d E =-.849241E+03  mag=     2.0000
  20 F= -.84925713E+03 E0= -.84925713E+03  d E =-.849257E+03  mag=     2.0000
  21 F= -.84925837E+03 E0= -.84925837E+03  d E =-.849258E+03  mag=     2.0000
  22 F= -.84928948E+03 E0= -.84928948E+03  d E =-.849289E+03  mag=     2.0000
  23 F= -.84927091E+03 E0= -.84927091E+03  d E =-.849271E+03  mag=     2.0000
  24 F= -.84930667E+03 E0= -.84930667E+03  d E =-.849307E+03  mag=     2.0000
  25 F= -.84911009E+03 E0= -.84911009E+03  d E =-.849110E+03  mag=     2.0000
  26 F= -.84931032E+03 E0= -.84931032E+03  d E =-.849310E+03  mag=     2.0000
  27 F= -.84930903E+03 E0= -.84930903E+03  d E =-.849309E+03  mag=     2.0000
  28 F= -.84931764E+03 E0= -.84931764E+03  d E =-.849318E+03  mag=     2.0000
  29 F= -.84931899E+03 E0= -.84931899E+03  d E =-.849319E+03  mag=     2.0000
  30 F= -.84931787E+03 E0= -.84931787E+03  d E =-.849318E+03  mag=     2.0000
  31 F= -.84931855E+03 E0= -.84931855E+03  d E =-.849319E+03  mag=     2.0000
  32 F= -.84931949E+03 E0= -.84931949E+03  d E =-.849319E+03  mag=     2.0000
  33 F= -.84932492E+03 E0= -.84932492E+03  d E =-.849325E+03  mag=     2.0000
  34 F= -.84932376E+03 E0= -.84932376E+03  d E =-.849324E+03  mag=     2.0000
  35 F= -.84932665E+03 E0= -.84932665E+03  d E =-.849327E+03  mag=     2.0000
  36 F= -.84932615E+03 E0= -.84932615E+03  d E =-.849326E+03  mag=     2.0000
  37 F= -.84932733E+03 E0= -.84932733E+03  d E =-.849327E+03  mag=     2.0000
  38 F= -.84932230E+03 E0= -.84932230E+03  d E =-.849322E+03  mag=     2.0000
  39 F= -.84932764E+03 E0= -.84932764E+03  d E =-.849328E+03  mag=     2.0000
  40 F= -.84931674E+03 E0= -.84931674E+03  d E =-.849317E+03  mag=     2.0000
   1 F= -.84931755E+03 E0= -.84931755E+03  d E =-.509786E-12  mag=     2.0000

       N       E                     dE             d eps       ncg     rms          rms(c)
DAV:   1    -0.849317540113E+03   -0.84932E+03   -0.20849E-04   900   0.431E-02    0.382E-02
DAV:   2    -0.849317547750E+03   -0.76368E-05   -0.94036E-05   900   0.335E-02    0.366E-02
DAV:   3    -0.849317550433E+03   -0.26823E-05   -0.39478E-05   900   0.151E-02
   1 F= -.84931755E+03 E0= -.84931755E+03  d E =-.509786E-12  mag=     2.0000

  free  energy   TOTEN  =      -849.31755043 eV
  energy  without entropy=     -849.31755043  energy(sigma->0) =     -849.31755043
```

At this charge every ion could keep its nominal one. It started from the perfect crystal's positions, slightly shaken. In 45 steps F fell by 1.58 eV, E0 ended at −849.3175 eV, and the largest force ended at 0.142 eV/Å. The cell's moment is 2.00 μB, against 0.00 without the defect. The last 42 of those steps, a run of their own, and the second sampling of k took 88 min of wall time on 60 CPU cores.

Its atoms are B 1 to 4, Al 5 to 10, P 11 to 14, Cl 15 to 86, Co 87 to 89 and Cu 90 to 107. These are the relaxed atoms nearest to the defect, and any others that moved far, with the moments that VASP found in their spheres.

| Atom | From the defect (Å) | Offset x, y, z (Å) | Moved (Å) | Moment (μB) |
|---|---|---|---|---|
| Cl46 | 2.17 | 1.02 −0.93 1.67 | 0.20 | 0.00 |
| Cl36 | 2.23 | −1.19 −1.47 −1.19 | 0.26 | 0.07 |
| Cl29 | 2.27 | −0.92 2.02 0.49 | 0.15 | 0.00 |
| Cl15 | 2.30 | 1.54 0.95 −1.41 | 0.24 | 0.00 |
| Cu92 | 3.07 | −0.37 −0.03 3.05 | 0.99 | 0.00 |
| Cu100 | 3.50 | 1.58 −0.50 −3.08 | 0.30 | 0.00 |
| Co87 | 3.60 | −2.10 −0.42 −2.89 | 0.16 | 2.69 |
| B1 | 3.62 | −2.29 2.29 1.62 | 0.11 | 0.00 |
| Cu107 | 3.64 | 3.51 0.82 −0.47 | 0.44 | 0.00 |
| Cl52 | 3.93 | 2.74 −2.75 −0.61 | 0.12 | 0.00 |
| Cu97 | 4.00 | 2.56 −0.14 3.07 | 0.58 | 0.00 |
| Cl25 | 4.05 | −2.74 −1.83 2.36 | 0.25 | 0.00 |
| Cl30 | 4.10 | −3.76 1.30 0.99 | 0.14 | 0.00 |
| Cl43 | 4.10 | 1.71 2.73 2.54 | 0.27 | 0.00 |
| Cu95 | 4.77 | 1.23 1.61 4.32 | 0.32 | 0.01 |
| Cl31 | 5.20 | −4.68 −2.22 −0.47 | 0.60 | −0.21 |
| Cu96 | 5.65 | 3.61 2.42 3.61 | 0.33 | 0.01 |
| P14 | 6.45 | −4.72 −4.31 −0.89 | 0.44 | −0.23 |
| Cl68 | 6.54 | −4.03 −5.08 0.84 | 0.34 | −0.03 |
| Cl70 | 8.59 | −6.02 −5.92 −1.57 | 0.35 | −0.23 |

VASP's levels round the last filled one were these, in eV.

```
 spin component 1
 k-point     1 :       0.1880    0.3950    0.4580
  band No.  band energies     occupation
    387       2.1076      1.00000
    388       2.1320      1.00000
    389       2.1656      1.00000
    390       2.2131      1.00000
    391       2.3492      1.00000
    392       2.4558      1.00000
    393       3.0997      0.00000
    394       3.1044      0.00000
    395       3.5045      0.00000
    396       3.6438      0.00000
    397       3.8041      0.00000
    398       4.4518      0.00000
 spin component 2
 k-point     1 :       0.1880    0.3950    0.4580
  band No.  band energies     occupation
    385       2.1098      1.00000
    386       2.1330      1.00000
    387       2.1651      1.00000
    388       2.2138      1.00000
    389       2.3494      1.00000
    390       2.4566      1.00000
    391       3.1018      0.00000
    392       3.6432      0.00000
    393       3.8088      0.00000
    394       3.9179      0.00000
    395       4.4222      0.00000
    396       4.4601      0.00000
```

The mean potential at the atoms differs from the perfect cell's so that +0.041 eV is added to each, and the perfect cell's highest filled level, 2.426 eV, is taken away. The shares are from VASP's projections on the atoms.

| Spin | Band | Level (eV) | Filling | Atoms spanned | Largest shares |
|---|---|---|---|---|---|
| up | 392 | 0.07 | 1.00 | 1.6 | Cu107 79%, Cl15 6%, Cl81 3% |
| up | 393 | 0.71 | 0.00 | 4.3 | P14 29%, Cl70 27%, Cl31 25% |
| up | 394 | 0.72 | 0.00 | 4.9 | P12 33%, Cl67 17%, Cl33 16% |
| down | 390 | 0.07 | 1.00 | 1.6 | Cu107 79%, Cl15 6%, Cl81 3% |
| down | 391 | 0.72 | 0.00 | 4.8 | P12 33%, Cl67 17%, Cl33 16% |

VASP's potentials at the atoms were these, in eV.

```
       1 -33.4091       2 -33.7707       3 -34.1005       4 -33.8127       5 -81.9373
       6 -81.6303       7 -81.7409       8 -82.0508       9 -82.2142      10 -81.6520
      11 -92.0554      12 -94.7194      13 -91.6737      14 -92.0514      15 -95.8051
      16 -97.9381      17 -97.9559      18 -97.9235      19 -97.1309      20 -97.2798
      21 -97.2047      22 -97.0017      23 -96.9788      24 -97.2355      25 -96.2491
      26 -97.3689      27 -96.4394      28 -97.1024      29 -96.2792      30 -96.7468
      31 -96.9458      32 -99.5748      33 -99.6011      34 -99.5769      35 -96.2653
      36 -94.9900      37 -97.5354      38 -97.0467      39 -96.8801      40 -96.2249
      41 -97.2902      42 -97.0674      43 -96.8214      44 -96.6274      45 -96.9312
      46 -95.9816      47 -96.8555      48 -97.4703      49 -96.6741      50 -97.1155
      51 -97.3953      52 -97.5729      53 -97.5738      54 -97.5242      55 -97.1415
      56 -97.0219      57 -97.1864      58 -97.3744      59 -97.3205      60 -96.8718
      61 -97.5408      62 -97.0141      63 -96.8218      64 -97.6019      65 -97.7727
      66 -97.3341      67 -99.6395      68 -97.7615      69 -97.7130      70 -96.8443
      71 -96.7804      72 -97.3243      73 -96.9921      74 -96.5798      75 -97.1545
      76 -96.3155      77 -97.2231      78 -97.0537      79 -97.2905      80 -96.2371
      81 -96.9027      82 -97.0675      83 -96.5910      84 -97.4314      85 -96.6912
      86 -97.3699      87 -91.4510      88 -92.3518      89 -92.4716      90 -72.6377
      91 -73.9656      92 -72.7527      93 -72.8749      94 -72.8103      95 -73.2977
      96 -73.2562      97 -72.9733      98 -72.6949      99 -72.3796     100 -73.3947
     101 -73.0544     102 -73.1640     103 -72.5238     104 -73.2550     105 -73.2720
     106 -72.9578     107 -72.1826
```

Cl70, 8.6 Å away, lies 2.8 V from the far atoms' median. So the alignment leaves out P14 and Cl70. P14, 6.5 Å away, lies 2.5 V from the far atoms' median. So the alignment leaves out Cl68.

The point-charge model gives +2.484 eV for the images. Beyond 6.31 Å the 61 remaining far atoms' potentials differ from the model's by −0.042 V, with a scatter of 0.165 V. So E_corr = 2.484 − (−3)(−0.042) = +2.357 eV.

E_defect − E_perfect = −849.3175 − (−869.9112) = 20.594 eV.

With the second sampling of k the same atoms gave this.

```
   1 F= -.84932143E+03 E0= -.84932143E+03  d E =-.924049E-21  mag=     2.0000
```

There the difference is −849.3214 − (−869.8993) = 20.578 eV. The error bar is √(0.016² + 0.494² + 0.016²), which is rounded to 0.50 eV.

Against the pure elements, with E_F = 0, E_f = 20.594 + (2.357) + (−10.916) + (−3)(2.439) = 4.72 ± 0.50 eV. It becomes 4.72 + (−2.21) = 2.51 eV when fixed by the rival phases.

##### Its transition levels

Of these states, that at −2 is lowest for every Fermi level in the gap.

#### The Co interstitial, from void 98

##### Charge +3, from void 22

VASP printed this energy after each step of the relaxation, in eV, and then these last iterations.

```
   1 F= -.88769805E+03 E0= -.88768751E+03  d E =-.210742E-01  mag=     2.3630
   1 F= -.88791893E+03 E0= -.88790857E+03  d E =-.207072E-01  mag=     2.3404
   1 F= -.88792514E+03 E0= -.88791565E+03  d E =-.189839E-01  mag=     4.6592
   1 F= -.88763202E+03 E0= -.88762215E+03  d E =-.887632E+03  mag=     4.6819
   2 F= -.88812366E+03 E0= -.88811397E+03  d E =-.888124E+03  mag=     4.6415
   3 F= -.88789632E+03 E0= -.88788604E+03  d E =-.887896E+03  mag=     4.7219
   4 F= -.88812851E+03 E0= -.88811810E+03  d E =-.888129E+03  mag=     4.7412
   5 F= -.88692571E+03 E0= -.88691442E+03  d E =-.886926E+03  mag=     4.8853
   6 F= -.88802079E+03 E0= -.88800997E+03  d E =-.888021E+03  mag=     4.8255
   7 F= -.88816488E+03 E0= -.88815432E+03  d E =-.888165E+03  mag=     4.7924
   8 F= -.88812369E+03 E0= -.88811312E+03  d E =-.888124E+03  mag=     4.8401
   9 F= -.88816542E+03 E0= -.88815478E+03  d E =-.888165E+03  mag=     4.8965
  10 F= -.88804652E+03 E0= -.88803707E+03  d E =-.888047E+03  mag=     5.0157
  11 F= -.88770664E+03 E0= -.88769726E+03  d E =-.887707E+03  mag=     5.0743
  12 F= -.88814401E+03 E0= -.88813459E+03  d E =-.888144E+03  mag=     5.0505
  13 F= -.88816815E+03 E0= -.88815940E+03  d E =-.888168E+03  mag=     5.1564
  14 F= -.88813788E+03 E0= -.88813014E+03  d E =-.888138E+03  mag=     5.3594
   1 F= -.88821010E+03 E0= -.88820217E+03  d E =-.158737E-01  mag=     5.7266
   1 F= -.88828541E+03 E0= -.88827854E+03  d E =-.137376E-01  mag=     5.7530
   1 F= -.88834440E+03 E0= -.88833755E+03  d E =-.137016E-01  mag=     5.7657
   1 F= -.88839167E+03 E0= -.88838599E+03  d E =-.113645E-01  mag=     5.9887
   1 F= -.88813820E+03 E0= -.88813268E+03  d E =-.110554E-01  mag=     6.0000
   1 F= -.88843365E+03 E0= -.88842798E+03  d E =-.113551E-01  mag=     6.0000
   1 F= -.88844025E+03 E0= -.88843451E+03  d E =-.114843E-01  mag=     6.0000
   1 F= -.88849495E+03 E0= -.88848961E+03  d E =-.106748E-01  mag=     6.0000
   1 F= -.88853702E+03 E0= -.88853194E+03  d E =-.101752E-01  mag=     6.0000
   1 F= -.88857534E+03 E0= -.88857019E+03  d E =-.102979E-01  mag=     6.0000
   1 F= -.88836704E+03 E0= -.88836208E+03  d E =-.992841E-02  mag=     6.0000
   1 F= -.88857583E+03 E0= -.88857085E+03  d E =-.997321E-02  mag=     6.0000

       N       E                     dE             d eps       ncg     rms          rms(c)
DAV:   1    -0.888577376396E+03   -0.88858E+03   -0.15512E-02  1230   0.254E-01    0.119E+00
DAV:   2    -0.888576171792E+03    0.12046E-02   -0.27651E-03   945   0.169E-01    0.822E-01
DAV:   3    -0.888575834395E+03    0.33740E-03   -0.16926E-03   930   0.104E-01
   1 F= -.88857583E+03 E0= -.88857085E+03  d E =-.997321E-02  mag=     6.0000

  free  energy   TOTEN  =      -888.57583439 eV
  energy  without entropy=     -888.56586119  energy(sigma->0) =     -888.57084779
```

It started from PET-OMat's structure, slightly shaken. In 29 steps F fell by 0.88 eV, E0 ended at −888.5708 eV, and the largest force ended at 0.312 eV/Å. The relaxation hadn't ended, with about 0.06 eV still to gain, so the energy is an upper bound. The cell's moment is 6.00 μB, against 0.00 without the defect. The last 27 of those steps, a run of their own, and the second sampling of k took 339 min of wall time on 60 CPU cores.

Its atoms are B 1 to 4, Al 5 to 10, P 11 to 14, Cl 15 to 86, Co 87 to 91 and Cu 92 to 109. These are the relaxed atoms nearest to the defect, and any others that moved far, with the moments that VASP found in their spheres.

| Atom | From the defect (Å) | Offset x, y, z (Å) | Moved (Å) | Moment (μB) |
|---|---|---|---|---|
| Co91 (the defect's) | 0.00 | 0.00 0.00 0.00 |  | 2.67 |
| Cl69 | 2.16 | 1.91 −0.06 1.01 | 1.27 | 0.10 |
| Cl75 | 2.45 | −1.48 −0.49 −1.90 | 0.17 | 0.01 |
| P14 | 2.45 | −1.22 −0.02 2.13 | 0.69 | 0.03 |
| Cl74 | 2.52 | −0.31 2.47 −0.40 | 0.23 | 0.05 |
| Cl76 | 2.70 | −0.27 −2.69 0.11 | 0.72 | 0.02 |
| Cl80 | 3.01 | 1.95 0.44 −2.25 | 0.33 | 0.06 |
| Al7 | 3.34 | −0.79 −2.60 −1.95 | 0.18 | 0.00 |
| Cl31 | 3.70 | −1.58 1.85 2.79 | 0.30 | 0.01 |
| Cl68 | 3.73 | −0.17 −0.82 3.64 | 0.68 | 0.00 |
| Cl70 | 3.85 | −2.97 −0.98 2.24 | 0.81 | 0.01 |
| Cu106 | 3.90 | 0.09 3.03 −2.44 | 0.37 | 0.07 |
| Cu101 | 3.90 | 2.71 −1.63 −2.28 | 0.21 | 0.20 |
| Cl17 | 4.01 | −3.76 1.40 −0.08 | 0.16 | 0.00 |
| Cu108 | 4.74 | 1.60 1.35 −4.26 | 0.42 | 0.23 |
| Cl54 | 5.08 | 5.04 0.27 0.55 | 0.37 | 0.00 |
| Cl83 | 5.57 | 3.91 −0.22 3.96 | 0.31 | 0.00 |
| B2 | 5.65 | 4.10 −1.85 3.42 | 0.30 | 0.00 |
| Cu107 | 5.77 | 2.60 4.09 −3.14 | 0.40 | 0.19 |
| Cu95 | 7.22 | 4.98 2.22 −4.74 | 0.44 | 0.23 |
| Cl48 | 7.61 | 4.36 4.34 −4.48 | 0.36 | 0.05 |
| Cu99 | 9.82 | 6.24 4.45 6.15 | 0.47 | 0.24 |

These pairs are much closer than any of their kind in the perfect crystal: P–Co at 2.45 Å.

VASP's levels round the last filled one were these, in eV.

```
 spin component 1
 k-point     1 :       0.1880    0.3950    0.4580
  band No.  band energies     occupation
    395       1.6791      1.00000
    396       1.6948      1.00000
    397       1.7047      1.00000
    398       1.7100      1.00000
    399       1.7329      1.00000
    400       1.7578      1.00000
    401       3.7070      0.00000
    402       3.8787      0.00000
    403       3.9140      0.00000
    404       3.9296      0.00000
    405       3.9519      0.00000
    406       4.0979      0.00000
 spin component 2
 k-point     1 :       0.1880    0.3950    0.4580
  band No.  band energies     occupation
    389       1.8156      1.00000
    390       1.8452      1.00000
    391       1.8538      1.00000
    392       1.8767      1.00000
    393       1.9357      0.97224
    394       1.9528      0.75903
    395       1.9715      0.26872
    396       2.0273      0.00000
    397       2.0675      0.00000
    398       3.6005      0.00000
    399       3.7052      0.00000
    400       4.0029      0.00000
```

The mean potential at the atoms differs from the perfect cell's so that +0.001 eV is added to each, and the perfect cell's highest filled level, 2.426 eV, is taken away. The shares are from VASP's projections on the atoms.

| Spin | Band | Level (eV) | Filling | Atoms spanned | Largest shares |
|---|---|---|---|---|---|
| up | 400 | −0.67 | 1.00 | 3.1 | Cu103 55%, Cu108 9%, Cu105 5% |
| up | 401 | 1.28 | 0.00 | 4.5 | P12 35%, Cl34 16%, Cl32 16% |
| down | 394 | −0.47 | 0.76 | 15 | Cu98 16%, Cu97 10%, Cu105 8% |
| down | 395 | −0.45 | 0.27 | 15.8 | Cu101 15%, Cu98 10%, Cu97 8% |

The defect, or an ion beside it, has taken one or more electrons from the host, each of which leaves a hole. The orbital that holds the hole, or part of it, spans 15 atoms and lies near the valence band's edge, so the hole has gone to the band. From this start the defect doesn't localise that carrier, so this isn't counted as a charge state of its own. The carrier is taken as free, which leaves out any weaker binding.

##### Charge +3, another start

VASP printed this energy after each step of the relaxation, in eV, and then these last iterations.

```
   1 F= -.88373226E+03 E0= -.88372359E+03  d E =-.173402E-01  mag=     1.6667
   1 F= -.88626351E+03 E0= -.88625398E+03  d E =-.190682E-01  mag=     3.5483
   1 F= -.88643715E+03 E0= -.88642835E+03  d E =-.176193E-01  mag=     5.1778
   1 F= -.88735562E+03 E0= -.88734683E+03  d E =-.887356E+03  mag=     5.2703
   2 F= -.88738599E+03 E0= -.88737732E+03  d E =-.887386E+03  mag=     5.2794
   3 F= -.88757354E+03 E0= -.88756502E+03  d E =-.887574E+03  mag=     5.4392
   4 F= -.88724017E+03 E0= -.88723266E+03  d E =-.887240E+03  mag=     5.7426
   5 F= -.88775609E+03 E0= -.88774866E+03  d E =-.887756E+03  mag=     5.7690
   6 F= -.88778105E+03 E0= -.88777345E+03  d E =-.887781E+03  mag=     5.7763
   7 F= -.88741135E+03 E0= -.88740369E+03  d E =-.887411E+03  mag=     5.8617
   8 F= -.88789289E+03 E0= -.88788491E+03  d E =-.887893E+03  mag=     5.8372
   9 F= -.88794035E+03 E0= -.88793267E+03  d E =-.887940E+03  mag=     5.8328
  10 F= -.88797604E+03 E0= -.88796842E+03  d E =-.887976E+03  mag=     5.8344
  11 F= -.88797779E+03 E0= -.88796992E+03  d E =-.887978E+03  mag=     5.8387
  12 F= -.88767746E+03 E0= -.88767054E+03  d E =-.887677E+03  mag=     5.9005
  13 F= -.88800471E+03 E0= -.88799804E+03  d E =-.888005E+03  mag=     5.9351
  14 F= -.88795177E+03 E0= -.88794579E+03  d E =-.887952E+03  mag=     5.9903
  15 F= -.88801245E+03 E0= -.88800640E+03  d E =-.888012E+03  mag=     6.0000
  16 F= -.88798991E+03 E0= -.88798395E+03  d E =-.887990E+03  mag=     6.0000
  17 F= -.88803999E+03 E0= -.88803414E+03  d E =-.888040E+03  mag=     6.0000
  18 F= -.88802652E+03 E0= -.88802061E+03  d E =-.888027E+03  mag=     6.0000
  19 F= -.88807989E+03 E0= -.88807409E+03  d E =-.888080E+03  mag=     6.0000
  20 F= -.88810513E+03 E0= -.88809953E+03  d E =-.888105E+03  mag=     6.0000
  21 F= -.88814217E+03 E0= -.88813648E+03  d E =-.888142E+03  mag=     6.0000
  22 F= -.88813538E+03 E0= -.88812947E+03  d E =-.888135E+03  mag=     6.0000
  23 F= -.88816188E+03 E0= -.88815602E+03  d E =-.888162E+03  mag=     6.0000
  24 F= -.88817406E+03 E0= -.88816831E+03  d E =-.888174E+03  mag=     6.0000
  25 F= -.88818574E+03 E0= -.88817996E+03  d E =-.888186E+03  mag=     6.0000
  26 F= -.88817304E+03 E0= -.88816725E+03  d E =-.888173E+03  mag=     6.0000
  27 F= -.88816311E+03 E0= -.88815751E+03  d E =-.888163E+03  mag=     6.0000
  28 F= -.88819116E+03 E0= -.88818564E+03  d E =-.888191E+03  mag=     6.0000
  29 F= -.88810723E+03 E0= -.88810189E+03  d E =-.888107E+03  mag=     6.0000
  30 F= -.88821631E+03 E0= -.88821096E+03  d E =-.888216E+03  mag=     6.0000
  31 F= -.88820454E+03 E0= -.88819915E+03  d E =-.888205E+03  mag=     6.0000
  32 F= -.88821644E+03 E0= -.88821104E+03  d E =-.888216E+03  mag=     6.0000
  33 F= -.88818299E+03 E0= -.88817759E+03  d E =-.888183E+03  mag=     6.0000
  34 F= -.88823131E+03 E0= -.88822587E+03  d E =-.888231E+03  mag=     6.0000
  35 F= -.88821679E+03 E0= -.88821129E+03  d E =-.888217E+03  mag=     6.0000
  36 F= -.88823361E+03 E0= -.88822816E+03  d E =-.888234E+03  mag=     6.0000
  37 F= -.88759742E+03 E0= -.88759191E+03  d E =-.887597E+03  mag=     6.0000
  38 F= -.88821754E+03 E0= -.88821207E+03  d E =-.888218E+03  mag=     6.0000
  39 F= -.88817207E+03 E0= -.88816653E+03  d E =-.888172E+03  mag=     6.0000
  40 F= -.88827117E+03 E0= -.88826570E+03  d E =-.888271E+03  mag=     6.0000
  41 F= -.88827230E+03 E0= -.88826690E+03  d E =-.888272E+03  mag=     6.0000
  42 F= -.88829606E+03 E0= -.88829063E+03  d E =-.888296E+03  mag=     6.0000
  43 F= -.88827578E+03 E0= -.88827025E+03  d E =-.888276E+03  mag=     6.0000
  44 F= -.88831824E+03 E0= -.88831276E+03  d E =-.888318E+03  mag=     6.0000
  45 F= -.88830301E+03 E0= -.88829750E+03  d E =-.888303E+03  mag=     6.0000
  46 F= -.88834354E+03 E0= -.88833803E+03  d E =-.888344E+03  mag=     6.0000
   1 F= -.88834973E+03 E0= -.88834423E+03  d E =-.109896E-01  mag=     6.0000

       N       E                     dE             d eps       ncg     rms          rms(c)
DAV:   1    -0.888350474200E+03   -0.88835E+03   -0.97368E-03   945   0.337E-01    0.913E-01
DAV:   2    -0.888349895773E+03    0.57843E-03   -0.27115E-03   960   0.130E-01    0.599E-01
DAV:   3    -0.888349725272E+03    0.17050E-03   -0.11124E-03   885   0.854E-02
   1 F= -.88834973E+03 E0= -.88834423E+03  d E =-.109896E-01  mag=     6.0000

  free  energy   TOTEN  =      -888.34972527 eV
  energy  without entropy=     -888.33873565  energy(sigma->0) =     -888.34423046
```

It started from PET-MAD's structure, slightly shaken. In 50 steps F fell by 4.62 eV, E0 ended at −888.3442 eV, and the largest force ended at 0.129 eV/Å. The cell's moment is 6.00 μB, against 0.00 without the defect. The last 48 of those steps, a run of their own, and the second sampling of k took 326 min of wall time on 60 CPU cores.

Its atoms are B 1 to 4, Al 5 to 10, P 11 to 14, Cl 15 to 86, Co 87 to 91 and Cu 92 to 109. These are the relaxed atoms nearest to the defect, and any others that moved far, with the moments that VASP found in their spheres.

| Atom | From the defect (Å) | Offset x, y, z (Å) | Moved (Å) | Moment (μB) |
|---|---|---|---|---|
| Co91 (the defect's) | 0.00 | 0.00 0.00 0.00 |  | 2.62 |
| Cl31 | 2.12 | −1.62 0.70 1.18 | 1.22 | 0.12 |
| P14 | 2.32 | −0.24 −2.29 0.27 | 0.57 | 0.03 |
| Cl74 | 2.35 | −0.28 0.67 −2.24 | 0.37 | 0.07 |
| Cl36 | 2.40 | 2.23 0.87 0.14 | 0.12 | 0.03 |
| Co87 | 3.17 | 1.56 2.10 −1.80 | 0.20 | 2.68 |
| Cl69 | 3.51 | 1.11 −3.21 −0.87 | 1.05 | 0.02 |
| Cl68 | 3.64 | −0.04 −2.94 2.14 | 0.14 | 0.01 |
| Cl70 | 3.64 | −2.00 −3.03 −0.30 | 0.39 | 0.01 |
| Cl25 | 3.67 | 0.90 0.23 3.55 | 0.25 | 0.00 |
| Cl20 | 4.07 | −2.72 2.83 −1.07 | 0.10 | 0.01 |
| Cl30 | 4.08 | 0.07 3.44 2.18 | 0.22 | 0.01 |
| Cu106 | 4.13 | 0.51 −0.28 −4.09 | 1.21 | 0.16 |
| Cl35 | 4.40 | 0.83 4.12 −1.31 | 0.14 | 0.06 |
| Cl45 | 5.12 | −3.65 2.45 2.63 | 0.33 | 0.07 |
| Cu95 | 5.31 | −1.87 3.66 3.36 | 0.39 | 0.19 |
| Cl86 | 5.85 | 2.43 −5.13 1.42 | 0.57 | 0.01 |
| Cl79 | 5.95 | 0.65 1.25 −5.78 | 0.89 | 0.05 |
| Cl76 | 6.20 | −0.42 −5.61 −2.60 | 0.33 | 0.00 |
| Cl49 | 6.34 | −1.67 6.08 0.61 | 0.36 | 0.00 |
| Cu107 | 6.41 | 2.53 2.40 −5.37 | 0.73 | 0.17 |
| Cu108 | 6.49 | 1.44 −0.91 −6.27 | 0.45 | 0.25 |
| Cl48 | 7.29 | −2.39 5.82 3.69 | 0.36 | 0.03 |
| Cu99 | 7.98 | 6.49 2.35 4.00 | 0.42 | 0.22 |

These pairs are much closer than any of their kind in the perfect crystal: P–Co at 2.32 Å and Co–Co at 3.17 Å.

VASP's levels round the last filled one were these, in eV.

```
 spin component 1
 k-point     1 :       0.1880    0.3950    0.4580
  band No.  band energies     occupation
    395       1.7310      1.00000
    396       1.7481      1.00000
    397       1.7594      1.00000
    398       1.7765      1.00000
    399       1.7839      1.00000
    400       1.7983      1.00000
    401       3.4741      0.00000
    402       3.6825      0.00000
    403       3.7151      0.00000
    404       3.7705      0.00000
    405       3.9324      0.00000
    406       3.9914      0.00000
 spin component 2
 k-point     1 :       0.1880    0.3950    0.4580
  band No.  band energies     occupation
    389       1.8516      1.00000
    390       1.8611      1.00000
    391       1.8833      1.00000
    392       1.9165      1.00000
    393       1.9613      0.99999
    394       2.0179      0.59201
    395       2.0245      0.40788
    396       2.0730      0.00013
    397       2.1695      0.00000
    398       3.4575      0.00000
    399       3.5158      0.00000
    400       3.6605      0.00000
```

The mean potential at the atoms differs from the perfect cell's so that −0.005 eV is added to each, and the perfect cell's highest filled level, 2.426 eV, is taken away. The shares are from VASP's projections on the atoms.

| Spin | Band | Level (eV) | Filling | Atoms spanned | Largest shares |
|---|---|---|---|---|---|
| up | 400 | −0.63 | 1.00 | 2.5 | Cu103 62%, Cu105 7%, Cu93 5% |
| up | 401 | 1.04 | 0.00 | 1.3 | Co88 88%, Cl46 3% |
| down | 394 | −0.41 | 0.59 | 13.8 | Cu107 13%, Cu95 13%, Cu98 12% |
| down | 395 | −0.41 | 0.41 | 13.6 | Cu98 15%, Cu96 12%, Cu101 11% |

The defect, or an ion beside it, has taken one or more electrons from the host, each of which leaves a hole. The orbital that holds the hole, or part of it, spans 13.8 atoms and lies near the valence band's edge, so the hole has gone to the band. From this start the defect doesn't localise that carrier, so this isn't counted as a charge state of its own. The carrier is taken as free, which leaves out any weaker binding.

##### Charge +2

VASP printed this energy after each step of the relaxation, in eV, and then these last iterations.

```
   1 F= -.88294118E+03 E0= -.88293535E+03  d E =-.116711E-01  mag=     4.7981
   1 F= -.88293015E+03 E0= -.88292630E+03  d E =-.769033E-02  mag=     4.9906
   1 F= -.88513319E+03 E0= -.88512980E+03  d E =-.677684E-02  mag=     5.0000
   1 F= -.88562736E+03 E0= -.88562465E+03  d E =-.542722E-02  mag=     5.0000
   1 F= -.88591046E+03 E0= -.88590750E+03  d E =-.591275E-02  mag=     3.0000
   1 F= -.88602374E+03 E0= -.88602126E+03  d E =-.495333E-02  mag=     1.0061
   1 F= -.88610038E+03 E0= -.88609717E+03  d E =-.642439E-02  mag=     3.0003
   1 F= -.88613247E+03 E0= -.88613084E+03  d E =-.326071E-02  mag=     3.0000
   1 F= -.88614973E+03 E0= -.88614689E+03  d E =-.568562E-02  mag=     3.0000
   1 F= -.88615018E+03 E0= -.88614798E+03  d E =-.439536E-02  mag=     2.8958
   1 F= -.88616456E+03 E0= -.88616284E+03  d E =-.345300E-02  mag=     2.9018
   1 F= -.88617659E+03 E0= -.88617387E+03  d E =-.544544E-02  mag=     3.0000
   1 F= -.88617473E+03 E0= -.88617227E+03  d E =-.492021E-02  mag=     2.9999
   1 F= -.88618821E+03 E0= -.88618589E+03  d E =-.464680E-02  mag=     3.0000
   1 F= -.88615949E+03 E0= -.88615678E+03  d E =-.542971E-02  mag=     3.0000
   1 F= -.88619519E+03 E0= -.88619240E+03  d E =-.558504E-02  mag=     3.0000

       N       E                     dE             d eps       ncg     rms          rms(c)
DAV:   1    -0.886196704955E+03   -0.88620E+03   -0.82109E-03  1230   0.341E-01    0.167E+00
DAV:   2    -0.886195037278E+03    0.16677E-02   -0.27292E-03  1080   0.204E-01    0.566E-01
DAV:   3    -0.886195189187E+03   -0.15191E-03   -0.98922E-04   945   0.118E-01
   1 F= -.88619519E+03 E0= -.88619240E+03  d E =-.558504E-02  mag=     3.0000

  free  energy   TOTEN  =      -886.19518919 eV
  energy  without entropy=     -886.18960414  energy(sigma->0) =     -886.19239666
```

It started from PET-MAD's structure, with the bonds round one or two ions bent to hold the extra charge, slightly shaken. In 16 steps F fell by 3.25 eV, E0 ended at −886.1924 eV, and the largest force ended at 0.047 eV/Å. The cell's moment is 3.00 μB, against 0.00 without the defect. The last 15 of those steps, a run of their own, and the second sampling of k took 310 min of wall time on 60 CPU cores.

Its atoms are B 1 to 4, Al 5 to 10, P 11 to 14, Cl 15 to 86, Co 87 to 91 and Cu 92 to 109. These are the relaxed atoms nearest to the defect, and any others that moved far, with the moments that VASP found in their spheres.

| Atom | From the defect (Å) | Offset x, y, z (Å) | Moved (Å) | Moment (μB) |
|---|---|---|---|---|
| Co91 (the defect's) | 0.00 | 0.00 0.00 0.00 |  | 2.61 |
| Cl31 | 2.12 | −1.63 0.64 1.19 | 1.17 | 0.11 |
| P14 | 2.32 | −0.20 −2.29 0.29 | 0.62 | 0.03 |
| Cl74 | 2.35 | −0.27 0.76 −2.21 | 0.32 | 0.05 |
| Cl36 | 2.39 | 2.20 0.92 0.16 | 0.06 | 0.03 |
| Co87 | 3.23 | 1.56 2.20 −1.76 | 0.31 | 2.68 |
| Cl69 | 3.51 | 1.19 −3.20 −0.81 | 1.03 | 0.02 |
| Cl68 | 3.62 | 0.01 −2.90 2.17 | 0.18 | 0.01 |
| Cl70 | 3.66 | −1.93 −3.09 −0.27 | 0.44 | 0.01 |
| Cl25 | 3.74 | 0.86 0.24 3.63 | 0.16 | 0.00 |
| Cl20 | 4.06 | −2.69 2.88 −1.02 | 0.09 | −0.01 |
| Cu106 | 4.10 | 0.57 −0.17 −4.05 | 1.05 | −0.12 |
| Cl30 | 4.12 | 0.04 3.45 2.24 | 0.15 | −0.01 |
| Cl17 | 4.33 | −3.68 −0.77 −2.14 | 0.05 | 0.00 |
| Cu95 | 5.37 | −1.94 3.64 3.44 | 0.31 | −0.12 |
| Cl86 | 5.90 | 2.48 −5.14 1.48 | 0.50 | 0.00 |
| Cl79 | 5.96 | 0.56 1.30 −5.79 | 0.78 | −0.03 |
| Cl76 | 6.15 | −0.41 −5.62 −2.47 | 0.30 | 0.00 |
| Cu108 | 6.43 | 1.50 −0.81 −6.21 | 0.39 | −0.23 |

These pairs are much closer than any of their kind in the perfect crystal: P–Co at 2.32 Å.

VASP's levels round the last filled one were these, in eV.

```
 spin component 1
 k-point     1 :       0.1880    0.3950    0.4580
  band No.  band energies     occupation
    394       1.8935      1.00000
    395       1.9095      1.00000
    396       1.9215      1.00000
    397       1.9328      1.00000
    398       1.9460      1.00000
    399       1.9657      0.99999
    400       2.1990      0.00000
    401       3.4683      0.00000
    402       3.6377      0.00000
    403       3.7499      0.00000
    404       3.8171      0.00000
    405       3.9687      0.00000
 spin component 2
 k-point     1 :       0.1880    0.3950    0.4580
  band No.  band energies     occupation
    391       1.8883      1.00000
    392       1.8940      1.00000
    393       1.9034      1.00000
    394       1.9245      1.00000
    395       1.9394      1.00000
    396       2.0086      0.88221
    397       2.0422      0.11780
    398       3.3986      0.00000
    399       3.4442      0.00000
    400       3.6085      0.00000
    401       3.6680      0.00000
    402       3.8263      0.00000
```

The mean potential at the atoms differs from the perfect cell's so that −0.032 eV is added to each, and the perfect cell's highest filled level, 2.426 eV, is taken away. The shares are from VASP's projections on the atoms.

| Spin | Band | Level (eV) | Filling | Atoms spanned | Largest shares |
|---|---|---|---|---|---|
| up | 399 | −0.49 | 1.00 | 5.5 | Cu95 28%, Cu100 26%, Cu101 16% |
| up | 400 | −0.26 | 0.00 | 8.1 | Cu108 24%, Cu100 13%, Cu106 13% |
| down | 396 | −0.45 | 0.88 | 1.7 | Cu96 76%, Cl71 4%, Cl21 3% |
| down | 397 | −0.42 | 0.12 | 7 | Cu92 23%, Cu99 21%, Cu109 15% |

The defect, or an ion beside it, has taken one or more electrons from the host, each of which leaves a hole. The orbital that holds the hole, or part of it, spans 7 atoms and lies near the valence band's edge, so the hole has gone to the band. From this start the defect doesn't localise that carrier, so this isn't counted as a charge state of its own. The carrier is taken as free, which leaves out any weaker binding.

##### Charge +1

VASP printed this energy after each step of the relaxation, in eV, and then these last iterations.

```
   1 F= -.88104652E+03 E0= -.88103972E+03  d E =-.135909E-01  mag=     0.9156
   1 F= -.88284587E+03 E0= -.88284010E+03  d E =-.115399E-01  mag=     4.0000
   1 F= -.88340228E+03 E0= -.88339655E+03  d E =-.114697E-01  mag=     4.0000
   1 F= -.88340252E+03 E0= -.88339699E+03  d E =-.110524E-01  mag=     4.0000
   1 F= -.88369685E+03 E0= -.88369124E+03  d E =-.883697E+03  mag=     4.0000
   2 F= -.88375330E+03 E0= -.88374790E+03  d E =-.883753E+03  mag=     4.0000
   3 F= -.88387093E+03 E0= -.88386545E+03  d E =-.883871E+03  mag=     4.0000
   4 F= -.88371127E+03 E0= -.88370605E+03  d E =-.883711E+03  mag=     4.0000
   5 F= -.88392286E+03 E0= -.88391748E+03  d E =-.883923E+03  mag=     4.0000
   6 F= -.88384341E+03 E0= -.88383806E+03  d E =-.883843E+03  mag=     4.0000
   7 F= -.88395722E+03 E0= -.88395181E+03  d E =-.883957E+03  mag=     4.0000
   8 F= -.88388433E+03 E0= -.88387900E+03  d E =-.883884E+03  mag=     4.0000
   9 F= -.88396512E+03 E0= -.88395974E+03  d E =-.883965E+03  mag=     4.0000
  10 F= -.88397518E+03 E0= -.88396984E+03  d E =-.883975E+03  mag=     4.0000
  11 F= -.88398510E+03 E0= -.88397980E+03  d E =-.883985E+03  mag=     4.0000
  12 F= -.88397787E+03 E0= -.88397246E+03  d E =-.883978E+03  mag=     4.0000
  13 F= -.88391404E+03 E0= -.88390858E+03  d E =-.883914E+03  mag=     4.0000
  14 F= -.88397619E+03 E0= -.88397081E+03  d E =-.883976E+03  mag=     4.0000
  15 F= -.88397640E+03 E0= -.88397099E+03  d E =-.883976E+03  mag=     4.0000
  16 F= -.88396345E+03 E0= -.88395801E+03  d E =-.883963E+03  mag=     4.0000
  17 F= -.88399057E+03 E0= -.88398520E+03  d E =-.883991E+03  mag=     4.0000
  18 F= -.88396394E+03 E0= -.88395856E+03  d E =-.883964E+03  mag=     4.0000
   1 F= -.88399443E+03 E0= -.88398912E+03  d E =-.106203E-01  mag=     4.0000
   1 F= -.88398333E+03 E0= -.88397809E+03  d E =-.104911E-01  mag=     4.0000
   1 F= -.88400725E+03 E0= -.88400188E+03  d E =-.107360E-01  mag=     4.0000
   1 F= -.88400562E+03 E0= -.88400015E+03  d E =-.109395E-01  mag=     4.0000
   1 F= -.88394965E+03 E0= -.88394425E+03  d E =-.107951E-01  mag=     4.0000
   1 F= -.88400424E+03 E0= -.88399895E+03  d E =-.105811E-01  mag=     4.0000
   1 F= -.88401081E+03 E0= -.88400609E+03  d E =-.943518E-02  mag=     4.0000
   1 F= -.88398927E+03 E0= -.88398404E+03  d E =-.104754E-01  mag=     4.0000
   1 F= -.88401419E+03 E0= -.88400882E+03  d E =-.107337E-01  mag=     4.0000
   1 F= -.88401131E+03 E0= -.88400608E+03  d E =-.104589E-01  mag=     4.0000
   1 F= -.88395994E+03 E0= -.88395453E+03  d E =-.108255E-01  mag=     4.0000
   1 F= -.88401038E+03 E0= -.88400562E+03  d E =-.952003E-02  mag=     4.0000
   1 F= -.88400846E+03 E0= -.88400316E+03  d E =-.106018E-01  mag=     4.0000
   1 F= -.88401357E+03 E0= -.88400821E+03  d E =-.107361E-01  mag=     4.0000

       N       E                     dE             d eps       ncg     rms          rms(c)
DAV:   1    -0.884013895374E+03   -0.88401E+03   -0.44204E-03   930   0.247E-01    0.670E-01
DAV:   2    -0.884013632013E+03    0.26336E-03   -0.16399E-03   930   0.117E-01    0.423E-01
DAV:   3    -0.884013573798E+03    0.58215E-04   -0.51021E-04   840   0.835E-02
   1 F= -.88401357E+03 E0= -.88400821E+03  d E =-.107361E-01  mag=     4.0000

  free  energy   TOTEN  =      -884.01357380 eV
  energy  without entropy=     -884.00283766  energy(sigma->0) =     -884.00820573
```

It started from PET-MAD's structure, with the bonds round one or two ions bent to hold the extra charge, slightly shaken. In 36 steps F fell by 2.97 eV, E0 ended at −884.0082 eV, and the largest force ended at 0.096 eV/Å. The cell's moment is 4.00 μB, against 0.00 without the defect. The last 33 of those steps, a run of their own, and the second sampling of k took 288 min of wall time on 60 CPU cores.

Its atoms are B 1 to 4, Al 5 to 10, P 11 to 14, Cl 15 to 86, Co 87 to 91 and Cu 92 to 109. These are the relaxed atoms nearest to the defect, and any others that moved far, with the moments that VASP found in their spheres.

| Atom | From the defect (Å) | Offset x, y, z (Å) | Moved (Å) | Moment (μB) |
|---|---|---|---|---|
| Co91 (the defect's) | 0.00 | 0.00 0.00 0.00 |  | 2.61 |
| Cl31 | 2.12 | −1.67 0.61 1.16 | 1.14 | 0.12 |
| P14 | 2.32 | −0.19 −2.29 0.30 | 0.64 | 0.03 |
| Cl74 | 2.35 | −0.31 0.75 −2.20 | 0.35 | 0.07 |
| Cl36 | 2.38 | 2.19 0.93 0.13 | 0.07 | 0.03 |
| Co87 | 3.22 | 1.52 2.20 −1.80 | 0.29 | 2.67 |
| Cl69 | 3.53 | 1.19 −3.22 −0.81 | 1.06 | 0.02 |
| Cl70 | 3.64 | −1.92 −3.07 −0.27 | 0.46 | 0.01 |
| Cl68 | 3.64 | 0.01 −2.92 2.18 | 0.19 | 0.01 |
| Cl25 | 3.69 | 0.83 0.25 3.58 | 0.15 | 0.00 |
| Cu106 | 4.07 | 0.61 −0.15 −4.02 | 1.08 | 0.10 |
| Cl20 | 4.08 | −2.70 2.88 −1.03 | 0.09 | 0.00 |
| Cl30 | 4.11 | −0.01 3.46 2.21 | 0.12 | 0.01 |
| Cl17 | 4.36 | −3.72 −0.79 −2.15 | 0.05 | 0.00 |
| Cl86 | 5.91 | 2.47 −5.16 1.47 | 0.53 | 0.00 |
| Cl79 | 5.93 | 0.54 1.32 −5.76 | 0.84 | 0.02 |
| Cu108 | 6.40 | 1.53 −0.78 −6.17 | 0.31 | 0.16 |

These pairs are much closer than any of their kind in the perfect crystal: P–Co at 2.32 Å.

VASP's levels round the last filled one were these, in eV.

```
 spin component 1
 k-point     1 :       0.1880    0.3950    0.4580
  band No.  band energies     occupation
    395       2.0077      1.00000
    396       2.0342      1.00000
    397       2.0536      1.00000
    398       2.1046      1.00000
    399       2.1222      1.00000
    400       2.1775      1.00000
    401       3.4645      0.00000
    402       3.5791      0.00000
    403       3.7920      0.00000
    404       3.8835      0.00000
    405       3.9590      0.00000
    406       3.9980      0.00000
 spin component 2
 k-point     1 :       0.1880    0.3950    0.4580
  band No.  band energies     occupation
    391       2.0610      1.00000
    392       2.0851      1.00000
    393       2.1390      1.00000
    394       2.1724      1.00000
    395       2.2088      0.99995
    396       2.2590      0.62417
    397       2.2680      0.37588
    398       3.3492      0.00000
    399       3.3839      0.00000
    400       3.5569      0.00000
    401       3.6206      0.00000
    402       3.7785      0.00000
```

The mean potential at the atoms differs from the perfect cell's so that −0.065 eV is added to each, and the perfect cell's highest filled level, 2.426 eV, is taken away. The shares are from VASP's projections on the atoms.

| Spin | Band | Level (eV) | Filling | Atoms spanned | Largest shares |
|---|---|---|---|---|---|
| up | 400 | −0.31 | 1.00 | 1.5 | Cu96 82%, Cl71 5%, Cl21 3% |
| up | 401 | 0.97 | 0.00 | 1.3 | Co88 87%, Cu94 3%, Cl46 3% |
| down | 396 | −0.23 | 0.62 | 6.7 | Cu92 24%, Cu99 20%, Cu109 19% |
| down | 397 | −0.22 | 0.38 | 8 | Cu108 25%, Cu100 14%, Cu106 13% |
| down | 398 | 0.86 | 0.00 | 1.7 | Co87 76%, Co91 9% |
| down | 399 | 0.89 | 0.00 | 1.7 | Co91 75%, Co87 13%, Cl31 4% |

The defect, or an ion beside it, has taken one or more electrons from the host, each of which leaves a hole. The orbital that holds the hole, or part of it, spans 6.7 atoms and lies near the valence band's edge, so the hole has gone to the band. From this start the defect doesn't localise that carrier, so this isn't counted as a charge state of its own. The carrier is taken as free, which leaves out any weaker binding.

##### Charge 0

VASP printed this energy after each step of the relaxation, in eV, and then these last iterations.

```
   1 F= -.87879456E+03 E0= -.87879032E+03  d E =-.846957E-02  mag=     3.0000
   1 F= -.88039126E+03 E0= -.88038767E+03  d E =-.880391E+03  mag=     3.0000
   2 F= -.88074797E+03 E0= -.88074681E+03  d E =-.880748E+03  mag=     3.0000
   3 F= -.88098105E+03 E0= -.88098105E+03  d E =-.880981E+03  mag=     3.0000
   4 F= -.88112674E+03 E0= -.88112674E+03  d E =-.881127E+03  mag=     3.0000
   5 F= -.88120362E+03 E0= -.88120362E+03  d E =-.881204E+03  mag=     3.0000
   6 F= -.88129287E+03 E0= -.88129287E+03  d E =-.881293E+03  mag=     3.0000
   7 F= -.88128815E+03 E0= -.88128815E+03  d E =-.881288E+03  mag=     3.0000
   8 F= -.88129592E+03 E0= -.88129592E+03  d E =-.881296E+03  mag=     3.0000
   9 F= -.88140290E+03 E0= -.88140290E+03  d E =-.881403E+03  mag=     3.0000
  10 F= -.88154930E+03 E0= -.88154930E+03  d E =-.881549E+03  mag=     3.0000
  11 F= -.88157314E+03 E0= -.88157314E+03  d E =-.881573E+03  mag=     3.0000
  12 F= -.88160846E+03 E0= -.88160846E+03  d E =-.881608E+03  mag=     3.0000
  13 F= -.88152375E+03 E0= -.88152375E+03  d E =-.881524E+03  mag=     3.0000
  14 F= -.88161660E+03 E0= -.88161660E+03  d E =-.881617E+03  mag=     3.0000
  15 F= -.88162248E+03 E0= -.88162248E+03  d E =-.881622E+03  mag=     3.0000
  16 F= -.88160125E+03 E0= -.88160125E+03  d E =-.881601E+03  mag=     3.0000
  17 F= -.88162721E+03 E0= -.88162721E+03  d E =-.881627E+03  mag=     3.0000
  18 F= -.88162846E+03 E0= -.88162846E+03  d E =-.881628E+03  mag=     3.0000
  19 F= -.88163025E+03 E0= -.88163025E+03  d E =-.881630E+03  mag=     3.0000
  20 F= -.88162945E+03 E0= -.88162945E+03  d E =-.881629E+03  mag=     3.0000
  21 F= -.88161809E+03 E0= -.88161809E+03  d E =-.881618E+03  mag=     3.0000
  22 F= -.88161305E+03 E0= -.88161305E+03  d E =-.881613E+03  mag=     3.0000
  23 F= -.88161939E+03 E0= -.88161939E+03  d E =-.881619E+03  mag=     3.0000
  24 F= -.88152594E+03 E0= -.88152594E+03  d E =-.881526E+03  mag=     3.0000
   1 F= -.88162063E+03 E0= -.88162063E+03  d E =-.130527E-19  mag=     3.0000

       N       E                     dE             d eps       ncg     rms          rms(c)
DAV:   1    -0.881620598760E+03   -0.88162E+03   -0.12363E-03   920   0.101E-01    0.592E-02
DAV:   2    -0.881620622735E+03   -0.23975E-04   -0.30397E-04   896   0.633E-02    0.570E-02
DAV:   3    -0.881620632587E+03   -0.98524E-05   -0.12410E-04   848   0.330E-02
   1 F= -.88162063E+03 E0= -.88162063E+03  d E =-.130527E-19  mag=     3.0000

  free  energy   TOTEN  =      -881.62063259 eV
  energy  without entropy=     -881.62063259  energy(sigma->0) =     -881.62063259
```

It has 3 electrons more than the nominal charges would give. It started from PET-MAD's structure, with the bonds round one or two ions bent to hold the extra charge, slightly shaken. In 26 steps F fell by 2.83 eV, E0 ended at −881.6206 eV, and the largest force ended at 0.099 eV/Å. The cell's moment is 3.00 μB, against 0.00 without the defect. The relaxation and the second sampling of k took 294 min of wall time on 16 CPU cores.

Its atoms are B 1 to 4, Al 5 to 10, P 11 to 14, Cl 15 to 86, Co 87 to 91 and Cu 92 to 109. These are the relaxed atoms nearest to the defect, and any others that moved far, with the moments that VASP found in their spheres.

| Atom | From the defect (Å) | Offset x, y, z (Å) | Moved (Å) | Moment (μB) |
|---|---|---|---|---|
| Co91 (the defect's) | 0.00 | 0.00 0.00 0.00 |  | 2.59 |
| Cl31 | 2.11 | −1.69 0.57 1.14 | 1.04 | 0.12 |
| P14 | 2.31 | −0.20 −2.29 0.29 | 0.72 | 0.03 |
| Cl74 | 2.34 | −0.29 0.75 −2.19 | 0.32 | 0.07 |
| Cl36 | 2.38 | 2.19 0.91 0.17 | 0.13 | 0.03 |
| Co87 | 3.17 | 1.49 2.21 −1.72 | 0.30 | 2.66 |
| Cl69 | 3.54 | 1.16 −3.25 −0.80 | 1.13 | 0.02 |
| Cl70 | 3.61 | −1.95 −3.02 −0.29 | 0.53 | 0.01 |
| Cl68 | 3.64 | −0.04 −2.92 2.17 | 0.22 | 0.01 |
| Cl25 | 3.73 | 0.74 0.27 3.64 | 0.14 | 0.00 |
| Cl20 | 4.12 | −2.75 2.89 −1.01 | 0.07 | 0.00 |
| Cu106 | 4.16 | 0.63 0.03 −4.11 | 0.92 | 0.03 |
| Cl30 | 4.19 | −0.14 3.50 2.30 | 0.08 | 0.00 |
| Cl17 | 4.40 | −3.79 −0.76 −2.11 | 0.06 | 0.00 |
| Cl86 | 5.86 | 2.42 −5.12 1.50 | 0.50 | 0.00 |
| Cl79 | 6.03 | 0.43 1.40 −5.85 | 0.71 | 0.01 |
| Cl76 | 6.14 | −0.49 −5.60 −2.47 | 0.31 | 0.00 |

These pairs are much closer than any of their kind in the perfect crystal: P–Co at 2.31 Å and Co–Co at 3.17 Å.

VASP's levels round the last filled one were these, in eV.

```
 spin component 1
 k-point     1 :       0.1880    0.3950    0.4580
  band No.  band energies     occupation
    395       2.2817      1.00000
    396       2.3439      1.00000
    397       2.3820      1.00000
    398       2.3883      1.00000
    399       2.4331      1.00000
    400       2.5133      1.00000
    401       3.4310      0.00000
    402       3.4697      0.00000
    403       3.7918      0.00000
    404       3.8895      0.00000
    405       4.0191      0.00000
    406       4.0800      0.00000
 spin component 2
 k-point     1 :       0.1880    0.3950    0.4580
  band No.  band energies     occupation
    392       2.2819      1.00000
    393       2.3433      1.00000
    394       2.3799      1.00000
    395       2.3850      1.00000
    396       2.4331      1.00000
    397       2.5101      1.00000
    398       3.3622      0.00000
    399       3.3901      0.00000
    400       3.4676      0.00000
    401       3.6529      0.00000
    402       3.8043      0.00000
    403       4.0809      0.00000
```

The mean potential at the atoms differs from the perfect cell's so that −0.096 eV is added to each, and the perfect cell's highest filled level, 2.426 eV, is taken away. The shares are from VASP's projections on the atoms.

| Spin | Band | Level (eV) | Filling | Atoms spanned | Largest shares |
|---|---|---|---|---|---|
| up | 400 | −0.01 | 1.00 | 5.5 | Cu108 34%, Cu106 17%, Cu101 13% |
| up | 401 | 0.91 | 0.00 | 1.3 | Co88 86%, Cu94 3%, Cl46 3% |
| down | 397 | −0.01 | 1.00 | 5.7 | Cu108 33%, Cu106 16%, Cu100 14% |
| down | 398 | 0.84 | 0.00 | 2.5 | Co87 59%, Co91 22% |
| down | 399 | 0.87 | 0.00 | 2.2 | Co91 61%, Co87 26%, Cl31 4% |

E_defect − E_perfect = −881.6206 − (−869.9112) = −11.709 eV.

With the second sampling of k the same atoms gave this.

```
   1 F= -.88161174E+03 E0= -.88161174E+03  d E =-.134136E-23  mag=     3.0000
```

There the difference is −881.6117 − (−869.8993) = −11.712 eV. The error bar is √(0.003² + 0.016²), which is rounded to 0.02 eV.

Against the pure elements, with E_F = 0, E_f = −11.709 − (−10.916) = −0.79 ± 0.02 eV. It becomes −0.79 − (−2.21) = 1.41 eV when fixed by the rival phases.

##### Charge −1

VASP printed this energy after each step of the relaxation, in eV, and then these last iterations.

```
   1 F= -.87603864E+03 E0= -.87603864E+03  d E =-.141268E-29  mag=     1.9956
   1 F= -.87777985E+03 E0= -.87777985E+03  d E =-.242744E-12  mag=     3.9998
   1 F= -.87816429E+03 E0= -.87816429E+03  d E =-.972307E-24  mag=     2.0000
   1 F= -.87790316E+03 E0= -.87790316E+03  d E =-.383096E-13  mag=    -2.0003
   1 F= -.87795047E+03 E0= -.87795047E+03  d E =-.251895E-28  mag=     2.0000
   1 F= -.87837952E+03 E0= -.87837952E+03  d E =-.165108E-25  mag=     2.0028
   1 F= -.87843172E+03 E0= -.87843172E+03  d E =-.380044E-18  mag=     2.0010
   1 F= -.87846546E+03 E0= -.87846546E+03  d E =-.220930E-16  mag=     2.0000
   1 F= -.87847813E+03 E0= -.87847813E+03  d E =-.123380E-22  mag=     2.0000
   1 F= -.87849086E+03 E0= -.87849086E+03  d E =-.380793E-28  mag=     2.0000
   1 F= -.87849595E+03 E0= -.87849595E+03  d E =-.585036E-22  mag=     1.9974
   1 F= -.87850795E+03 E0= -.87850795E+03  d E =-.102514E-32  mag=     2.0000
   1 F= -.87844450E+03 E0= -.87844450E+03  d E =-.374406E-26  mag=     2.0015
   1 F= -.87851441E+03 E0= -.87851441E+03  d E =-.499211E-20  mag=     2.0102

       N       E                     dE             d eps       ncg     rms          rms(c)
...
DAV:  28    -0.878518521436E+03    0.78487E-03   -0.11109E-03  1288   0.157E-01    0.386E-01
DAV:  29    -0.878517825417E+03    0.69602E-03   -0.26846E-04   976   0.115E-01    0.367E-01
DAV:  30    -0.878516347247E+03    0.14782E-02   -0.59519E-04  1264   0.274E-01    0.320E-01
DAV:  31    -0.878514681825E+03    0.16654E-02   -0.17415E-03  1600   0.364E-01    0.253E-01
DAV:  32    -0.878514443661E+03    0.23816E-03   -0.27774E-03  1808   0.138E-01    0.218E-01
DAV:  33    -0.878514408608E+03    0.35053E-04   -0.30255E-04   944   0.628E-02
   1 F= -.87851441E+03 E0= -.87851441E+03  d E =-.499211E-20  mag=     2.0102

  free  energy   TOTEN  =      -878.51440861 eV
  energy  without entropy=     -878.51440861  energy(sigma->0) =     -878.51440861
```

It has 4 electrons more than the nominal charges would give. It started from PET-MAD's structure, with the bonds round one or two ions bent to hold the extra charge, slightly shaken. In 14 steps F fell by 2.48 eV, E0 ended at −878.5144 eV, and the largest force ended at 0.060 eV/Å. The cell's moment is 2.00 μB, against 0.00 without the defect. The relaxation and the second sampling of k took 219 min of wall time on 16 CPU cores.

Its atoms are B 1 to 4, Al 5 to 10, P 11 to 14, Cl 15 to 86, Co 87 to 91 and Cu 92 to 109. These are the relaxed atoms nearest to the defect, and any others that moved far, with the moments that VASP found in their spheres.

| Atom | From the defect (Å) | Offset x, y, z (Å) | Moved (Å) | Moment (μB) |
|---|---|---|---|---|
| Co91 (the defect's) | 0.00 | 0.00 0.00 0.00 |  | 2.35 |
| Cl31 | 2.16 | −1.75 0.05 1.27 | 1.03 | 0.06 |
| Cl74 | 2.34 | −0.50 0.07 −2.29 | 0.22 | 0.04 |
| Cl36 | 2.36 | 2.34 0.27 0.22 | 0.34 | 0.00 |
| P14 | 2.37 | −0.05 −2.36 0.23 | 0.94 | 0.02 |
| Co87 | 2.58 | 1.36 1.40 −1.68 | 0.10 | 2.29 |
| Cl70 | 3.69 | −1.79 −3.21 −0.33 | 0.83 | 0.01 |
| Cl35 | 3.71 | 0.66 3.48 −1.10 | 0.21 | 0.02 |
| Cl69 | 3.74 | 1.30 −3.40 −0.83 | 0.99 | 0.01 |
| Cl68 | 3.75 | 0.12 −3.10 2.11 | 0.49 | 0.01 |
| Cl20 | 3.77 | −2.74 2.40 −0.97 | 0.08 | 0.00 |
| Cl25 | 3.81 | 0.78 −0.14 3.73 | 0.16 | 0.00 |
| Cl30 | 3.85 | −0.10 3.02 2.39 | 0.12 | 0.00 |
| Cu106 | 4.21 | 0.65 −0.16 −4.16 | 0.67 | 0.02 |
| Cl79 | 6.13 | 0.50 1.00 −6.03 | 0.47 | 0.00 |
| Cl86 | 6.18 | 2.49 −5.47 1.43 | 0.35 | 0.00 |

These pairs are much closer than any of their kind in the perfect crystal: P–Co at 2.37 Å and Co–Co at 2.58 Å.

VASP's levels round the last filled one were these, in eV.

```
 spin component 1
 k-point     1 :       0.1880    0.3950    0.4580
  band No.  band energies     occupation
    395       2.2439      1.00000
    396       2.2569      1.00000
    397       2.2644      1.00000
    398       2.3023      1.00000
    399       2.4316      1.00000
    400       2.5481      1.00000
    401       3.2707      0.00000
    402       3.6352      0.00000
    403       3.7951      0.00000
    404       3.9205      0.00000
    405       3.9281      0.00000
    406       4.0428      0.00000
 spin component 2
 k-point     1 :       0.1880    0.3950    0.4580
  band No.  band energies     occupation
    393       2.2589      1.00000
    394       2.2629      1.00000
    395       2.2933      1.00000
    396       2.4165      1.00000
    397       2.4971      1.00000
    398       2.5418      1.00000
    399       3.2691      0.00000
    400       3.7342      0.00000
    401       3.9884      0.00000
    402       4.1715      0.00000
    403       4.2326      0.00000
    404       4.6526      0.00000
```

The mean potential at the atoms differs from the perfect cell's so that −0.108 eV is added to each, and the perfect cell's highest filled level, 2.426 eV, is taken away. The shares are from VASP's projections on the atoms.

| Spin | Band | Level (eV) | Filling | Atoms spanned | Largest shares |
|---|---|---|---|---|---|
| up | 400 | 0.01 | 1.00 | 6.1 | Cu108 27%, Cu106 19%, Cu101 16% |
| up | 401 | 0.74 | 0.00 | 4.7 | P12 34%, Cl67 16%, Cl32 16% |
| down | 398 | 0.01 | 1.00 | 6.5 | Cu108 27%, Cu106 17%, Cu101 16% |
| down | 399 | 0.73 | 0.00 | 4.7 | P12 34%, Cl67 16%, Cl32 16% |

VASP's potentials at the atoms were these, in eV.

```
       1 -33.8640       2 -33.4711       3 -33.6526       4 -33.6865       5 -81.8857
       6 -81.6632       7 -81.4362       8 -81.6154       9 -81.8422      10 -81.5245
      11 -91.4851      12 -94.5420      13 -91.7450      14 -91.2611      15 -97.1491
      16 -97.3627      17 -97.3837      18 -97.3652      19 -97.0036      20 -96.9066
      21 -97.0713      22 -97.1106      23 -96.9465      24 -96.8343      25 -96.8967
      26 -97.1038      27 -96.6890      28 -97.3511      29 -97.6050      30 -96.9830
      31 -95.1333      32 -99.4166      33 -99.3940      34 -99.4075      35 -96.1743
      36 -97.4526      37 -97.2389      38 -96.8807      39 -96.9554      40 -96.2169
      41 -97.0953      42 -96.8082      43 -97.2528      44 -96.2258      45 -96.6227
      46 -97.0161      47 -96.6229      48 -97.2717      49 -96.4188      50 -97.3222
      51 -96.9793      52 -97.6699      53 -97.6801      54 -97.5945      55 -96.8601
      56 -97.1436      57 -96.8085      58 -96.9545      59 -97.0248      60 -96.6702
      61 -97.1378      62 -96.7831      63 -96.3702      64 -97.1218      65 -97.3264
      66 -96.9327      67 -99.4319      68 -97.1900      69 -97.1759      70 -97.1763
      71 -96.4132      72 -96.8995      73 -96.9664      74 -96.9544      75 -96.8497
      76 -95.9470      77 -96.9416      78 -96.7912      79 -96.5228      80 -96.4612
      81 -96.9059      82 -96.8197      83 -96.3889      84 -97.3754      85 -96.4892
      86 -96.9592      87 -90.1967      88 -92.3345      89 -92.0146      90 -92.0577
      91 -90.5517      92 -72.2997      93 -73.4751      94 -72.7451      95 -72.6998
      96 -72.4650      97 -73.2327      98 -73.1964      99 -72.8649     100 -72.3095
     101 -72.2331     102 -73.6564     103 -72.7461     104 -72.8266     105 -72.3168
     106 -72.8810     107 -72.8302     108 -72.6854     109 -72.5583
```

The point-charge model gives +0.276 eV for the images. Beyond 6.31 Å the 65 far atoms' potentials differ from the model's by −0.052 V, with a scatter of 0.076 V. So E_corr = 0.276 − (−1)(−0.052) = +0.224 eV.

E_defect − E_perfect = −878.5144 − (−869.9112) = −8.603 eV.

With the second sampling of k the same atoms gave this.

```
   1 F= -.87850837E+03 E0= -.87850837E+03  d E =-.880752E-14  mag=     2.0000
```

There the difference is −878.5084 − (−869.8993) = −8.609 eV. The error bar is √(0.006² + 0.076² + 0.004²), which is rounded to 0.08 eV.

Against the pure elements, with E_F = 0, E_f = −8.603 + (0.224) − (−10.916) + (−1)(2.439) = 0.10 ± 0.08 eV. It becomes 0.10 − (−2.21) = 2.30 eV when fixed by the rival phases.

##### Its transition levels

Its lowest states cross where E_F = (0.10 − (−0.79))/1 = 0.89 eV, from 0 to −1.

#### The Co-on-Al antisite, on site Al1

##### Charge 0

VASP printed this energy after each step of the relaxation, in eV, and then these last iterations.

```
   1 F= -.87159488E+03 E0= -.87159112E+03  d E =-.752225E-02  mag=     3.8717
   1 F= -.87225021E+03 E0= -.87224620E+03  d E =-.800896E-02  mag=     4.0000
   1 F= -.87237055E+03 E0= -.87236698E+03  d E =-.712559E-02  mag=     4.0000
   1 F= -.87243462E+03 E0= -.87243068E+03  d E =-.788702E-02  mag=     4.0000
   1 F= -.87246131E+03 E0= -.87245813E+03  d E =-.636180E-02  mag=     3.9901
   1 F= -.87247541E+03 E0= -.87247132E+03  d E =-.817871E-02  mag=     4.0000

       N       E                     dE             d eps       ncg     rms          rms(c)
DAV:   1    -0.872482945591E+03   -0.87248E+03   -0.61293E-02  1216   0.301E-01    0.340E+00
DAV:   2    -0.872474122754E+03    0.88228E-02   -0.35858E-02   992   0.449E-01    0.105E+00
DAV:   3    -0.872475412652E+03   -0.12899E-02   -0.15634E-03   968   0.168E-01
   1 F= -.87247541E+03 E0= -.87247132E+03  d E =-.817871E-02  mag=     4.0000

  free  energy   TOTEN  =      -872.47541265 eV
  energy  without entropy=     -872.46723395  energy(sigma->0) =     -872.47132330
```

It started from PET-MAD's structure, slightly shaken. In 6 steps F fell by 0.88 eV, E0 ended at −872.4713 eV, and the largest force ended at 0.125 eV/Å. The cell's moment is 4.00 μB, against 0.00 without the defect. The relaxation and the second sampling of k took 433 min of wall time on 16 CPU cores.

Its atoms are B 1 to 4, Al 5 to 9, P 10 to 13, Cl 14 to 85, Co 86 to 90 and Cu 91 to 108. These are the relaxed atoms nearest to the defect, and any others that moved far, with the moments that VASP found in their spheres.

| Atom | From the defect (Å) | Offset x, y, z (Å) | Moved (Å) | Moment (μB) |
|---|---|---|---|---|
| Co86 (the defect's) | 0.00 | 0.00 0.00 0.00 | 0.04 | 2.69 |
| Cl21 | 2.25 | −1.72 −1.10 −0.95 | 0.11 | 0.05 |
| Cl18 | 2.26 | −0.57 2.14 0.44 | 0.18 | 0.05 |
| Cl55 | 2.28 | 0.67 −1.04 1.92 | 0.16 | 0.05 |
| Cl20 | 2.33 | 1.65 −0.14 −1.64 | 0.23 | 0.04 |
| Cu108 | 3.50 | −0.74 −0.25 3.41 | 0.21 | 0.12 |
| Cu101 | 3.55 | −2.84 −1.99 0.76 | 0.11 | 0.00 |
| Cu95 | 3.59 | 3.47 0.68 −0.58 | 0.18 | 0.04 |
| Cu91 | 3.64 | −1.22 3.08 −1.50 | 0.13 | 0.21 |
| Cu96 | 3.84 | 2.91 −2.01 −1.50 | 1.19 | 0.10 |
| Cl14 | 4.08 | −2.99 −0.69 2.69 | 0.04 | −0.04 |
| Cl23 | 4.19 | 2.78 3.08 −0.57 | 0.05 | 0.00 |
| Cl70 | 4.34 | 4.05 0.31 1.52 | 0.06 | 0.05 |
| Cl25 | 4.36 | 0.45 2.90 −3.22 | 0.10 | 0.00 |

VASP's levels round the last filled one were these, in eV.

```
 spin component 1
 k-point     1 :       0.1880    0.3950    0.4580
  band No.  band energies     occupation
    394       1.9876      1.00000
    395       2.0047      1.00000
    396       2.0391      1.00000
    397       2.0846      1.00000
    398       2.1134      1.00000
    399       2.1599      1.00000
    400       3.4076      0.00000
    401       3.4853      0.00000
    402       3.8510      0.00000
    403       3.8835      0.00000
    404       3.9666      0.00000
    405       3.9897      0.00000
 spin component 2
 k-point     1 :       0.1880    0.3950    0.4580
  band No.  band energies     occupation
    390       2.0301      1.00000
    391       2.0805      1.00000
    392       2.1155      1.00000
    393       2.1296      1.00000
    394       2.1916      1.00000
    395       2.2495      0.78881
    396       2.2722      0.21119
    397       3.4042      0.00000
    398       3.4771      0.00000
    399       4.0620      0.00000
    400       4.0729      0.00000
    401       4.1610      0.00000
```

The mean potential at the atoms differs from the perfect cell's so that +0.029 eV is added to each, and the perfect cell's highest filled level, 2.426 eV, is taken away. The shares are from VASP's projections on the atoms.

| Spin | Band | Level (eV) | Filling | Atoms spanned | Largest shares |
|---|---|---|---|---|---|
| up | 399 | −0.24 | 1.00 | 5.9 | Cu99 26%, Cu107 24%, Cu100 17% |
| up | 400 | 1.01 | 0.00 | 4.6 | P13 34%, Cl30 16%, Cl67 16% |
| down | 395 | −0.15 | 0.79 | 5 | Cu100 34%, Cu107 21%, Cu99 18% |
| down | 396 | −0.12 | 0.21 | 6 | Cu91 26%, Cu98 24%, Cu108 15% |

The defect, or an ion beside it, has taken one or more electrons from the host, each of which leaves a hole. The orbital that holds the hole, or part of it, spans 5 atoms and lies near the valence band's edge, so the hole has gone to the band. From this start the defect doesn't localise that carrier, so this isn't counted as a charge state of its own. The carrier is taken as free, which leaves out any weaker binding.

##### Charge 0, another start, from Al2

VASP printed this energy after each step of the relaxation, in eV, and then these last iterations.

```
   1 F= -.87219529E+03 E0= -.87218850E+03  d E =-.135885E-01  mag=     4.0000
   1 F= -.87226729E+03 E0= -.87226004E+03  d E =-.872267E+03  mag=     4.0000
   2 F= -.87222533E+03 E0= -.87221845E+03  d E =-.872225E+03  mag=     4.0000
   3 F= -.87157356E+03 E0= -.87156805E+03  d E =-.871574E+03  mag=     4.0000
   4 F= -.87198183E+03 E0= -.87197606E+03  d E =-.871982E+03  mag=     4.0000
   5 F= -.87136398E+03 E0= -.87135922E+03  d E =-.871364E+03  mag=     4.0000
   6 F= -.87209284E+03 E0= -.87208768E+03  d E =-.872093E+03  mag=     4.0000
   7 F= -.87206413E+03 E0= -.87205904E+03  d E =-.872064E+03  mag=     4.0000
   8 F= -.87210662E+03 E0= -.87210148E+03  d E =-.872107E+03  mag=     4.0000
   9 F= -.87211296E+03 E0= -.87210786E+03  d E =-.872113E+03  mag=     4.0000
  10 F= -.87203143E+03 E0= -.87202656E+03  d E =-.872031E+03  mag=     4.0000
  11 F= -.87214217E+03 E0= -.87213727E+03  d E =-.872142E+03  mag=     4.0000
  12 F= -.87211284E+03 E0= -.87210789E+03  d E =-.872113E+03  mag=     4.0000
   1 F= -.87215167E+03 E0= -.87214647E+03  d E =-.103909E-01  mag=     4.0000
   1 F= -.87227417E+03 E0= -.87226695E+03  d E =-.144436E-01  mag=     4.0000
   1 F= -.87227456E+03 E0= -.87226730E+03  d E =-.145143E-01  mag=     4.0000
   1 F= -.87226570E+03 E0= -.87225930E+03  d E =-.872266E+03  mag=     4.0000
   2 F= -.87210753E+03 E0= -.87210354E+03  d E =-.872108E+03  mag=     4.0000
   3 F= -.87226128E+03 E0= -.87225597E+03  d E =-.872261E+03  mag=     4.0000
   4 F= -.87219504E+03 E0= -.87219030E+03  d E =-.872195E+03  mag=     4.0000
   5 F= -.87218100E+03 E0= -.87217601E+03  d E =-.872181E+03  mag=     4.0000
   6 F= -.87223095E+03 E0= -.87222597E+03  d E =-.872231E+03  mag=     4.0000
   7 F= -.87225997E+03 E0= -.87225482E+03  d E =-.872260E+03  mag=     4.0000
   8 F= -.87228183E+03 E0= -.87227663E+03  d E =-.872282E+03  mag=     4.0000
   9 F= -.87229286E+03 E0= -.87228764E+03  d E =-.872293E+03  mag=     4.0000
  10 F= -.87226938E+03 E0= -.87226440E+03  d E =-.872269E+03  mag=     4.0000
  11 F= -.87229520E+03 E0= -.87229005E+03  d E =-.872295E+03  mag=     4.0000
  12 F= -.87227028E+03 E0= -.87226507E+03  d E =-.872270E+03  mag=     4.0000
  13 F= -.87227959E+03 E0= -.87227441E+03  d E =-.872280E+03  mag=     4.0000
   1 F= -.87230782E+03 E0= -.87230254E+03  d E =-.105614E-01  mag=     4.0000

       N       E                     dE             d eps       ncg     rms          rms(c)
DAV:   1    -0.872326159027E+03   -0.87233E+03   -0.15801E-01  1144   0.583E-01    0.611E+00
DAV:   2    -0.872302215678E+03    0.23943E-01   -0.15211E-01  1296   0.681E-01    0.131E+00
DAV:   3    -0.872307666637E+03   -0.54510E-02   -0.11059E-02  1152   0.234E-01    0.543E-01
DAV:   4    -0.872307818325E+03   -0.15169E-03   -0.13627E-03   856   0.110E-01
   1 F= -.87230782E+03 E0= -.87230254E+03  d E =-.105614E-01  mag=     4.0000

  free  energy   TOTEN  =      -872.30781832 eV
  energy  without entropy=     -872.29725694  energy(sigma->0) =     -872.30253763
```

It started from PET-OMat's structure, slightly shaken. In 30 steps F fell by 0.11 eV, E0 ended at −872.3025 eV, and the largest force ended at 0.127 eV/Å. The cell's moment is 4.00 μB, against 0.00 without the defect. The last 15 of those steps, a run of their own, took 450 min of wall time on 16 CPU cores.

Its atoms are B 1 to 4, Al 5 to 9, P 10 to 13, Cl 14 to 85, Co 86 to 90 and Cu 91 to 108. These are the relaxed atoms nearest to the defect, and any others that moved far, with the moments that VASP found in their spheres.

| Atom | From the defect (Å) | Offset x, y, z (Å) | Moved (Å) | Moment (μB) |
|---|---|---|---|---|
| Co86 (the defect's) | 0.00 | 0.00 0.00 0.00 | 0.03 | 2.70 |
| Cl59 | 2.26 | 0.66 −0.83 2.00 | 0.11 | 0.06 |
| Cl24 | 2.27 | 1.60 −0.20 −1.60 | 0.16 | 0.05 |
| Cl22 | 2.30 | −0.62 2.17 0.45 | 0.14 | 0.05 |
| Cl61 | 2.31 | −1.70 −1.29 −0.87 | 0.20 | 0.06 |
| Cu100 | 3.34 | −3.22 −0.66 0.60 | 0.32 | 0.23 |
| Cu93 | 3.56 | 3.30 1.04 −0.87 | 0.18 | 0.01 |
| Cu104 | 3.77 | 1.36 −2.95 1.92 | 0.15 | 0.13 |
| Cu94 | 3.77 | −1.28 3.27 −1.37 | 0.14 | 0.07 |
| Cl44 | 4.09 | −2.67 1.80 −2.52 | 0.05 | 0.02 |
| Cl53 | 4.13 | −1.31 1.25 3.72 | 0.04 | 0.00 |
| Cl52 | 4.16 | 1.72 2.16 3.11 | 0.04 | 0.00 |
| Cl38 | 4.17 | 3.96 0.26 1.28 | 0.07 | 0.00 |
| Cl54 | 4.21 | −2.65 −1.85 2.69 | 0.11 | 0.01 |

VASP's levels round the last filled one were these, in eV.

```
 spin component 1
 k-point     1 :       0.1880    0.3950    0.4580
  band No.  band energies     occupation
    394       1.9750      1.00000
    395       2.0005      1.00000
    396       2.0072      1.00000
    397       2.0175      1.00000
    398       2.0283      1.00000
    399       2.0870      1.00000
    400       3.4265      0.00000
    401       3.5279      0.00000
    402       3.8163      0.00000
    403       3.8622      0.00000
    404       3.9556      0.00000
    405       3.9728      0.00000
 spin component 2
 k-point     1 :       0.1880    0.3950    0.4580
  band No.  band energies     occupation
    390       2.0471      1.00000
    391       2.0777      1.00000
    392       2.1020      1.00000
    393       2.1281      1.00000
    394       2.1686      0.96721
    395       2.1858      0.73544
    396       2.2022      0.29735
    397       3.4221      0.00000
    398       3.5236      0.00000
    399       3.9740      0.00000
    400       4.0600      0.00000
    401       4.1257      0.00000
```

The mean potential at the atoms differs from the perfect cell's so that +0.035 eV is added to each, and the perfect cell's highest filled level, 2.426 eV, is taken away. The shares are from VASP's projections on the atoms.

| Spin | Band | Level (eV) | Filling | Atoms spanned | Largest shares |
|---|---|---|---|---|---|
| up | 399 | −0.30 | 1.00 | 5.6 | Cu108 32%, Cu98 20%, Cu103 13% |
| up | 400 | 1.04 | 0.00 | 4.6 | P11 34%, Cl32 16%, Cl66 16% |
| down | 395 | −0.20 | 0.74 | 7.7 | Cu91 24%, Cu98 18%, Cu108 17% |
| down | 396 | −0.19 | 0.30 | 7.2 | Cu100 30%, Cu107 14%, Cu104 11% |

The defect, or an ion beside it, has taken one or more electrons from the host, each of which leaves a hole. The orbital that holds the hole, or part of it, spans 7.7 atoms and lies near the valence band's edge, so the hole has gone to the band. From this start the defect doesn't localise that carrier, so this isn't counted as a charge state of its own. The carrier is taken as free, which leaves out any weaker binding.

##### Charge −1

VASP printed this energy after each step of the relaxation, in eV, and then these last iterations.

```
   1 F= -.86974046E+03 E0= -.86974046E+03  d E =-.386785E-22  mag=     2.9998
   1 F= -.86986584E+03 E0= -.86986584E+03  d E =-.869866E+03  mag=     3.0000
   2 F= -.86991423E+03 E0= -.86991423E+03  d E =-.869914E+03  mag=     3.0000
   3 F= -.86993922E+03 E0= -.86993922E+03  d E =-.869939E+03  mag=     3.0000
   4 F= -.86994937E+03 E0= -.86994937E+03  d E =-.869949E+03  mag=     3.0000
   5 F= -.86995103E+03 E0= -.86995103E+03  d E =-.869951E+03  mag=     3.0000
   6 F= -.86989447E+03 E0= -.86989447E+03  d E =-.869894E+03  mag=     3.0000
   7 F= -.86995509E+03 E0= -.86995509E+03  d E =-.869955E+03  mag=     3.0000
   8 F= -.86995989E+03 E0= -.86995989E+03  d E =-.869960E+03  mag=     3.0000
   9 F= -.86995963E+03 E0= -.86995963E+03  d E =-.869960E+03  mag=     3.0000
  10 F= -.86995963E+03 E0= -.86995963E+03  d E =-.869960E+03  mag=     3.0000
  11 F= -.86996261E+03 E0= -.86996261E+03  d E =-.869963E+03  mag=     3.0000
  12 F= -.86996389E+03 E0= -.86996389E+03  d E =-.869964E+03  mag=     3.0000
  13 F= -.86995971E+03 E0= -.86995971E+03  d E =-.869960E+03  mag=     3.0000
  14 F= -.86996138E+03 E0= -.86996138E+03  d E =-.869961E+03  mag=     3.0000
  15 F= -.86994814E+03 E0= -.86994814E+03  d E =-.869948E+03  mag=     3.0000
   1 F= -.86994837E+03 E0= -.86994837E+03  d E =-.531852E-24  mag=     3.0000
   1 F= -.86996406E+03 E0= -.86996406E+03  d E =-.774278E-26  mag=     3.0000

       N       E                     dE             d eps       ncg     rms          rms(c)
...
DAV:   8    -0.869971061853E+03    0.43796E-02   -0.35147E-02  2728   0.747E-01    0.779E-01
DAV:   9    -0.869964738671E+03    0.63232E-02   -0.37483E-02  2488   0.123E+00    0.479E-01
DAV:  10    -0.869964705087E+03    0.33584E-04   -0.11231E-02  2616   0.568E-01    0.218E-01
DAV:  11    -0.869964557247E+03    0.14784E-03   -0.31877E-03  1840   0.331E-01    0.138E-01
DAV:  12    -0.869964262268E+03    0.29498E-03   -0.93760E-04  1256   0.289E-01    0.763E-02
DAV:  13    -0.869964059184E+03    0.20308E-03   -0.12020E-03  1512   0.147E-01
   1 F= -.86996406E+03 E0= -.86996406E+03  d E =-.774278E-26  mag=     3.0000

  free  energy   TOTEN  =      -869.96405918 eV
  energy  without entropy=     -869.96405918  energy(sigma->0) =     -869.96405918
```

It has 1 electron more than the nominal charges would give. It started from the perfect crystal's positions, with the bonds round one or two ions bent to hold the extra charge, slightly shaken. In 18 steps F fell by 0.22 eV, E0 ended at −869.9641 eV, and the largest force ended at 0.043 eV/Å. The cell's moment is 3.00 μB, against 0.00 without the defect. The relaxation and the second sampling of k took 128 min of wall time on 16 CPU cores.

Its atoms are B 1 to 4, Al 5 to 9, P 10 to 13, Cl 14 to 85, Co 86 to 90 and Cu 91 to 108. These are the relaxed atoms nearest to the defect, and any others that moved far, with the moments that VASP found in their spheres.

| Atom | From the defect (Å) | Offset x, y, z (Å) | Moved (Å) | Moment (μB) |
|---|---|---|---|---|
| Co86 (the defect's) | 0.00 | 0.00 0.00 0.00 | 0.11 | 2.69 |
| Cl18 | 2.26 | −0.55 2.14 0.47 | 0.11 | 0.04 |
| Cl21 | 2.28 | −1.81 −1.05 −0.90 | 0.12 | 0.04 |
| Cl55 | 2.29 | 0.55 −1.02 1.97 | 0.21 | 0.04 |
| Cl20 | 2.31 | 1.66 −0.21 −1.59 | 0.26 | 0.04 |
| Cu95 | 3.42 | 3.30 0.77 −0.48 | 0.21 | 0.04 |
| Cu101 | 3.56 | −2.88 −1.90 0.87 | 0.16 | 0.00 |
| Cu108 | 3.62 | −0.78 −0.19 3.53 | 0.21 | −0.01 |
| Cu91 | 3.69 | −1.29 3.18 −1.34 | 0.24 | 0.02 |
| Cl14 | 4.19 | −3.07 −0.61 2.78 | 0.04 | −0.05 |
| Cl23 | 4.21 | 2.72 3.18 −0.53 | 0.06 | 0.00 |
| Cl37 | 4.21 | 2.84 −3.09 0.40 | 0.05 | 0.04 |
| Cl70 | 4.32 | 3.99 0.45 1.59 | 0.12 | 0.05 |
| Cl25 | 4.33 | 0.36 2.93 −3.16 | 0.04 | 0.00 |
| Cu96 | 4.49 | 3.26 −2.61 −1.64 | 0.36 | 0.01 |

VASP's levels round the last filled one were these, in eV.

```
 spin component 1
 k-point     1 :       0.1880    0.3950    0.4580
  band No.  band energies     occupation
    394       2.3508      1.00000
    395       2.4090      1.00000
    396       2.4940      1.00000
    397       2.5602      1.00000
    398       2.6904      1.00000
    399       2.7313      1.00000
    400       3.2563      0.00000
    401       3.4651      0.00000
    402       3.7740      0.00000
    403       3.8948      0.00000
    404       3.9034      0.00000
    405       4.0204      0.00000
 spin component 2
 k-point     1 :       0.1880    0.3950    0.4580
  band No.  band energies     occupation
    391       2.3559      1.00000
    392       2.4013      1.00000
    393       2.5038      1.00000
    394       2.5649      1.00000
    395       2.6906      1.00000
    396       2.7189      1.00000
    397       3.2521      0.00000
    398       3.4568      0.00000
    399       3.9666      0.00000
    400       4.0305      0.00000
    401       4.1218      0.00000
    402       4.1635      0.00000
```

The mean potential at the atoms differs from the perfect cell's so that +0.004 eV is added to each, and the perfect cell's highest filled level, 2.426 eV, is taken away. The shares are from VASP's projections on the atoms.

| Spin | Band | Level (eV) | Filling | Atoms spanned | Largest shares |
|---|---|---|---|---|---|
| up | 397 | 0.14 | 1.00 | 3.3 | Cu91 43%, Cu108 34%, Cu98 7% |
| up | 398 | 0.27 | 1.00 | 2.8 | Cu91 56%, Cu108 14%, Cu98 12% |
| up | 399 | 0.31 | 1.00 | 2.2 | Cu91 66%, Cu98 10%, Cl43 5% |
| up | 400 | 0.83 | 0.00 | 4.7 | P13 34%, Cl30 16%, Cl67 16% |
| down | 394 | 0.14 | 1.00 | 3.4 | Cu91 43%, Cu108 31%, Cu98 8% |
| down | 395 | 0.27 | 1.00 | 2.3 | Cu91 64%, Cu98 11%, Cu108 8% |
| down | 396 | 0.30 | 1.00 | 2.3 | Cu91 65%, Cu98 10%, Cu108 6% |
| down | 397 | 0.83 | 0.00 | 4.7 | P13 34%, Cl30 16%, Cl67 16% |

VASP's potentials at the atoms were these, in eV.

```
       1 -33.7867       2 -33.7137       3 -33.8188       4 -33.5750       5 -81.8661
       6 -81.5063       7 -81.9246       8 -81.6492       9 -81.4596      10 -91.7350
      11 -94.3355      12 -91.5680      13 -94.5569      14 -96.8338      15 -97.6598
      16 -97.6648      17 -97.5805      18 -95.8637      19 -97.1809      20 -96.2550
      21 -95.9780      22 -97.0351      23 -96.6067      24 -97.1520      25 -96.7080
      26 -96.5292      27 -97.2343      28 -97.4672      29 -97.0094      30 -99.4485
      31 -99.2087      32 -99.1987      33 -99.2241      34 -96.5250      35 -96.9251
      36 -97.2084      37 -96.6583      38 -96.8789      39 -96.0749      40 -96.8676
      41 -96.5776      42 -97.1073      43 -95.7881      44 -96.9386      45 -96.7698
      46 -96.5339      47 -97.4695      48 -96.5546      49 -97.0881      50 -97.1442
      51 -97.4920      52 -97.4972      53 -97.4460      54 -97.0125      55 -95.9996
      56 -97.1382      57 -97.1498      58 -96.8855      59 -96.9099      60 -97.0158
      61 -97.1043      62 -96.6335      63 -97.2867      64 -97.5354      65 -96.8917
      66 -99.2146      67 -99.4349      68 -99.4068      69 -99.4134      70 -96.4370
      71 -96.9149      72 -97.1456      73 -96.9024      74 -96.9444      75 -96.1985
      76 -97.1335      77 -96.8308      78 -97.2874      79 -96.2318      80 -96.4762
      81 -96.8995      82 -96.6198      83 -97.2166      84 -96.4261      85 -97.3105
      86 -91.2403      87 -92.0670      88 -92.0542      89 -91.9611      90 -92.2077
      91 -71.8617      92 -73.6830      93 -72.6547      94 -72.8985      95 -72.3967
      96 -72.9997      97 -73.0395      98 -72.5835      99 -72.5582     100 -72.2979
     101 -73.3921     102 -72.7074     103 -72.7028     104 -72.5995     105 -73.2819
     106 -73.2319     107 -72.8972     108 -72.0928
```

The point-charge model gives +0.276 eV for the images. Beyond 6.31 Å the 67 far atoms' potentials differ from the model's by −0.014 V, with a scatter of 0.041 V. So E_corr = 0.276 − (−1)(−0.014) = +0.262 eV.

E_defect − E_perfect = −869.9641 − (−869.9112) = −0.053 eV.

With the second sampling of k the same atoms gave this.

```
   1 F= -.86994352E+03 E0= -.86994352E+03  d E =-.297603E-14  mag=     3.0000
```

There the difference is −869.9435 − (−869.8993) = −0.044 eV. The error bar is √(0.009² + 0.041² + 0.006²), which is rounded to 0.04 eV.

Against the pure elements, with E_F = 0, E_f = −0.053 + (0.262) + (−6.668) − (−10.916) + (−1)(2.439) = 2.02 ± 0.04 eV. It becomes 2.02 + (−3.86) − (−2.21) = 0.36 eV when fixed by the rival phases.

##### Its transition levels

Only charge −1 counts as a state of its own, so no level is found.

#### The Co-on-Cu antisite, on site Cu3

##### Charge +2, from Cu8

VASP printed this energy after each step of the relaxation, in eV, and then these last iterations.

```
   1 F= -.87596207E+03 E0= -.87595719E+03  d E =-.975555E-02  mag=     3.9239
   1 F= -.87619683E+03 E0= -.87619235E+03  d E =-.876197E+03  mag=     3.9919
   2 F= -.87606655E+03 E0= -.87606301E+03  d E =-.876067E+03  mag=     4.0000
   3 F= -.87626703E+03 E0= -.87626274E+03  d E =-.876267E+03  mag=     3.9999
   4 F= -.87624534E+03 E0= -.87624148E+03  d E =-.876245E+03  mag=     4.0000
   5 F= -.87626026E+03 E0= -.87625623E+03  d E =-.876260E+03  mag=     4.0000
   6 F= -.87631657E+03 E0= -.87631281E+03  d E =-.876317E+03  mag=     4.0000
   7 F= -.87593909E+03 E0= -.87593559E+03  d E =-.875939E+03  mag=     4.0000
   8 F= -.87630456E+03 E0= -.87630032E+03  d E =-.876305E+03  mag=     4.0000
   9 F= -.87600420E+03 E0= -.87600030E+03  d E =-.876004E+03  mag=     4.0000
  10 F= -.87626203E+03 E0= -.87625807E+03  d E =-.876262E+03  mag=     4.0000
  11 F= -.87634068E+03 E0= -.87633677E+03  d E =-.876341E+03  mag=     4.0000
  12 F= -.87634045E+03 E0= -.87633667E+03  d E =-.876340E+03  mag=     4.0000
  13 F= -.87636735E+03 E0= -.87636346E+03  d E =-.876367E+03  mag=     4.0000
  14 F= -.87628558E+03 E0= -.87628159E+03  d E =-.876286E+03  mag=     4.0000
  15 F= -.87636943E+03 E0= -.87636553E+03  d E =-.876369E+03  mag=     4.0000
   1 F= -.87639846E+03 E0= -.87639425E+03  d E =-.842720E-02  mag=     4.0000

       N       E                     dE             d eps       ncg     rms          rms(c)
DAV:   1    -0.876400540314E+03   -0.87640E+03   -0.17371E-02  1008   0.222E-01    0.149E+00
DAV:   2    -0.876398731713E+03    0.18086E-02   -0.26215E-03   864   0.178E-01    0.808E-01
DAV:   3    -0.876398462458E+03    0.26925E-03   -0.10922E-03   864   0.973E-02
   1 F= -.87639846E+03 E0= -.87639425E+03  d E =-.842720E-02  mag=     4.0000

  free  energy   TOTEN  =      -876.39846246 eV
  energy  without entropy=     -876.39003526  energy(sigma->0) =     -876.39424886
```

It started from the perfect crystal's positions, slightly shaken. In 17 steps F fell by 0.44 eV, E0 ended at −876.3943 eV, and the largest force ended at 0.107 eV/Å. The cell's moment is 4.00 μB, against 0.00 without the defect. The relaxation and the second sampling of k took 448 min of wall time on 16 CPU cores.

Its atoms are B 1 to 4, Al 5 to 10, P 11 to 14, Cl 15 to 86, Co 87 to 91 and Cu 92 to 108. These are the relaxed atoms nearest to the defect, and any others that moved far, with the moments that VASP found in their spheres.

| Atom | From the defect (Å) | Offset x, y, z (Å) | Moved (Å) | Moment (μB) |
|---|---|---|---|---|
| Co89 (the defect's) | 0.00 | 0.00 0.00 0.00 | 0.48 | 2.67 |
| Cl44 | 2.23 | 0.47 −0.68 2.08 | 0.25 | 0.05 |
| Cl81 | 2.29 | 1.74 −0.15 −1.48 | 0.13 | 0.04 |
| Cl46 | 2.35 | −1.82 −1.16 −0.92 | 0.14 | −0.01 |
| Cl43 | 2.37 | −0.73 2.25 −0.06 | 0.19 | 0.03 |
| Cu97 | 3.11 | −1.32 2.02 1.97 | 0.35 | 0.02 |
| Cu98 | 3.32 | 1.13 2.91 1.11 | 0.32 | 0.02 |
| Cu103 | 3.49 | 3.21 1.31 −0.40 | 0.24 | 0.05 |
| Cu92 | 3.58 | 1.03 −2.87 1.87 | 0.06 | 0.08 |
| Cu108 | 3.68 | 1.19 1.10 −3.30 | 0.10 | 0.03 |
| Co88 | 3.84 | −2.67 −0.08 −2.76 | 0.14 | −2.68 |
| Cu94 | 3.84 | −3.73 −0.85 0.40 | 0.14 | −0.01 |
| Cl42 | 4.15 | −0.71 −4.00 0.82 | 0.03 | 0.00 |
| Cl26 | 4.16 | 2.78 −3.08 0.26 | 0.09 | 0.00 |

VASP's levels round the last filled one were these, in eV.

```
 spin component 1
 k-point     1 :       0.1880    0.3950    0.4580
  band No.  band energies     occupation
    389       1.9227      1.00000
    390       1.9346      1.00000
    391       1.9666      1.00000
    392       1.9729      1.00000
    393       1.9865      1.00000
    394       1.9962      1.00000
    395       3.6094      0.00000
    396       3.6722      0.00000
    397       3.6919      0.00000
    398       3.8497      0.00000
    399       3.9250      0.00000
    400       3.9421      0.00000
 spin component 2
 k-point     1 :       0.1880    0.3950    0.4580
  band No.  band energies     occupation
    385       1.9970      1.00000
    386       2.0175      1.00000
    387       2.0334      0.99967
    388       2.0406      0.99812
    389       2.0549      0.96997
    390       2.0676      0.83787
    391       2.0937      0.19437
    392       3.5884      0.00000
    393       3.6654      0.00000
    394       3.6713      0.00000
    395       3.9175      0.00000
    396       4.0676      0.00000
```

The mean potential at the atoms differs from the perfect cell's so that +0.023 eV is added to each, and the perfect cell's highest filled level, 2.426 eV, is taken away. The shares are from VASP's projections on the atoms.

| Spin | Band | Level (eV) | Filling | Atoms spanned | Largest shares |
|---|---|---|---|---|---|
| up | 394 | −0.41 | 1.00 | 2.8 | Cu96 57%, Cu103 13%, Cu108 10% |
| up | 395 | 1.21 | 0.00 | 4.6 | P12 34%, Cl67 16%, Cl32 16% |
| down | 390 | −0.34 | 0.84 | 6.2 | Cu92 30%, Cu96 16%, Cu103 16% |
| down | 391 | −0.31 | 0.19 | 7.3 | Cu100 22%, Cu107 20%, Cu99 17% |

The defect, or an ion beside it, has taken one or more electrons from the host, each of which leaves a hole. The orbital that holds the hole, or part of it, spans 6.2 atoms and lies near the valence band's edge, so the hole has gone to the band. From this start the defect doesn't localise that carrier, so this isn't counted as a charge state of its own. The carrier is taken as free, which leaves out any weaker binding.

##### Charge +2, another start

VASP printed this energy after each step of the relaxation, in eV, and then these last iterations.

```
   1 F= -.87573058E+03 E0= -.87572185E+03  d E =-.174588E-01  mag=     2.7126
   1 F= -.87597842E+03 E0= -.87597215E+03  d E =-.875978E+03  mag=     2.7308
   2 F= -.87602702E+03 E0= -.87601963E+03  d E =-.876027E+03  mag=     2.6550
   3 F= -.87607102E+03 E0= -.87606464E+03  d E =-.876071E+03  mag=     2.8949
   4 F= -.87610123E+03 E0= -.87609577E+03  d E =-.876101E+03  mag=     3.1135
   5 F= -.87611312E+03 E0= -.87610787E+03  d E =-.876113E+03  mag=     3.1846
   6 F= -.87612096E+03 E0= -.87611532E+03  d E =-.876121E+03  mag=     3.2038
   7 F= -.87600982E+03 E0= -.87600418E+03  d E =-.876010E+03  mag=     3.0694
   8 F= -.87611827E+03 E0= -.87611267E+03  d E =-.876118E+03  mag=     3.0852
   9 F= -.87611468E+03 E0= -.87610908E+03  d E =-.876115E+03  mag=     3.0751
  10 F= -.87612659E+03 E0= -.87612100E+03  d E =-.876127E+03  mag=     3.0765
  11 F= -.87613219E+03 E0= -.87612657E+03  d E =-.876132E+03  mag=     3.0828
  12 F= -.87613574E+03 E0= -.87613010E+03  d E =-.876136E+03  mag=     3.0843
  13 F= -.87612813E+03 E0= -.87612255E+03  d E =-.876128E+03  mag=     3.0659
  14 F= -.87613746E+03 E0= -.87613187E+03  d E =-.876137E+03  mag=     3.0736
  15 F= -.87613420E+03 E0= -.87612857E+03  d E =-.876134E+03  mag=     3.0777
  16 F= -.87614596E+03 E0= -.87614035E+03  d E =-.876146E+03  mag=     3.0732
  17 F= -.87614619E+03 E0= -.87614058E+03  d E =-.876146E+03  mag=     3.0723
  18 F= -.87614794E+03 E0= -.87614231E+03  d E =-.876148E+03  mag=     3.0679
  19 F= -.87613887E+03 E0= -.87613326E+03  d E =-.876139E+03  mag=     3.0503
  20 F= -.87614738E+03 E0= -.87614177E+03  d E =-.876147E+03  mag=     3.0561
  21 F= -.87613706E+03 E0= -.87613143E+03  d E =-.876137E+03  mag=     3.0701
  22 F= -.87614834E+03 E0= -.87614271E+03  d E =-.876148E+03  mag=     3.0600
  23 F= -.87614631E+03 E0= -.87614068E+03  d E =-.876146E+03  mag=     3.0494
   1 F= -.87614984E+03 E0= -.87614421E+03  d E =-.112621E-01  mag=     3.0678

       N       E                     dE             d eps       ncg     rms          rms(c)
...
DAV:   9    -0.876152234583E+03    0.78058E-02   -0.45905E-02  2544   0.175E+00    0.282E+00
DAV:  10    -0.876154082822E+03   -0.18482E-02   -0.30049E-02  2408   0.155E+00    0.219E+00
DAV:  11    -0.876148963312E+03    0.51195E-02   -0.19962E-02  2592   0.124E+00    0.959E-01
DAV:  12    -0.876150947292E+03   -0.19840E-02   -0.12398E-02  2376   0.600E-01    0.707E-01
DAV:  13    -0.876149922685E+03    0.10246E-02   -0.44796E-03  2000   0.326E-01    0.392E-01
DAV:  14    -0.876149836312E+03    0.86373E-04   -0.15971E-03  1392   0.364E-01
   1 F= -.87614984E+03 E0= -.87614421E+03  d E =-.112621E-01  mag=     3.0678

  free  energy   TOTEN  =      -876.14983631 eV
  energy  without entropy=     -876.13857423  energy(sigma->0) =     -876.14420527
```

It started from the perfect crystal's positions, slightly shaken. In 25 steps F fell by 0.42 eV, E0 ended at −876.1442 eV, and the largest force ended at 0.035 eV/Å. The cell's moment is 2.95 μB, against 0.00 without the defect. The relaxation and the second sampling of k took 248 min of wall time on 16 CPU cores.

Its atoms are B 1 to 4, Al 5 to 10, P 11 to 14, Cl 15 to 86, Co 87 to 91 and Cu 92 to 108. These are the relaxed atoms nearest to the defect, and any others that moved far, with the moments that VASP found in their spheres.

| Atom | From the defect (Å) | Offset x, y, z (Å) | Moved (Å) | Moment (μB) |
|---|---|---|---|---|
| Co89 (the defect's) | 0.00 | 0.00 0.00 0.00 | 0.11 | 2.71 |
| Cl46 | 2.25 | 1.80 −0.25 −1.32 | 0.24 | 0.01 |
| Cl39 | 2.29 | 0.70 −0.83 2.02 | 0.02 | 0.04 |
| Cl28 | 2.29 | −0.53 2.22 0.27 | 0.04 | 0.04 |
| Cl25 | 2.30 | −1.79 −1.24 −0.76 | 0.06 | 0.03 |
| Co88 | 3.48 | 1.08 0.81 −3.20 | 0.19 | −2.69 |
| B1 | 3.51 | −1.15 2.99 −1.43 | 0.08 | 0.00 |
| Al6 | 3.65 | −3.40 −1.08 0.77 | 0.12 | 0.00 |
| Al10 | 3.72 | 1.36 −2.95 1.81 | 0.07 | 0.00 |
| Cl30 | 3.81 | −2.49 1.96 −2.10 | 0.07 | 0.00 |
| Cl29 | 3.96 | 0.31 2.92 −2.65 | 0.05 | −0.03 |
| Cl23 | 4.05 | −3.78 1.02 1.07 | 0.05 | 0.00 |
| Cu96 | 4.09 | 2.55 2.79 1.54 | 0.17 | −0.01 |
| Cl60 | 4.16 | −2.65 −1.92 2.58 | 0.01 | 0.00 |
| Cu98 | 4.40 | 4.18 1.37 0.09 | 0.31 | −0.11 |
| Cu97 | 6.20 | 4.78 3.88 0.74 | 0.35 | 0.01 |

VASP's levels round the last filled one were these, in eV.

```
 spin component 1
 k-point     1 :       0.1880    0.3950    0.4580
  band No.  band energies     occupation
    388       2.0235      1.00000
    389       2.0382      1.00000
    390       2.0688      1.00000
    391       2.0765      1.00000
    392       2.0999      1.00000
    393       2.1139      1.00000
    394       2.2149      0.47526
    395       3.6006      0.00000
    396       3.6362      0.00000
    397       3.6454      0.00000
    398       3.7421      0.00000
    399       3.9289      0.00000
 spin component 2
 k-point     1 :       0.1880    0.3950    0.4580
  band No.  band energies     occupation
    386       2.0411      1.00000
    387       2.0553      1.00000
    388       2.0750      1.00000
    389       2.0911      1.00000
    390       2.1114      1.00000
    391       2.2132      0.52474
    392       3.2369      0.00000
    393       3.3332      0.00000
    394       3.3504      0.00000
    395       3.6287      0.00000
    396       3.6387      0.00000
    397       4.0962      0.00000
```

The mean potential at the atoms differs from the perfect cell's so that +0.022 eV is added to each, and the perfect cell's highest filled level, 2.426 eV, is taken away. The shares are from VASP's projections on the atoms.

| Spin | Band | Level (eV) | Filling | Atoms spanned | Largest shares |
|---|---|---|---|---|---|
| up | 393 | −0.29 | 1.00 | 5 | Cu92 39%, Cu108 14%, Cu103 8% |
| up | 394 | −0.19 | 0.48 | 6 | Cu92 25%, Cu98 21%, Cu108 20% |
| down | 391 | −0.19 | 0.52 | 6.2 | Cu100 24%, Cu107 22%, Cu99 20% |
| down | 392 | 0.83 | 0.00 | 1.2 | Co89 92%, Cl46 3% |

The defect, or an ion beside it, has taken one or more electrons from the host, each of which leaves a hole. The orbital that holds the hole, or part of it, spans 6.2 atoms and lies near the valence band's edge, so the hole has gone to the band. From this start the defect doesn't localise that carrier, so this isn't counted as a charge state of its own. The carrier is taken as free, which leaves out any weaker binding.

##### Charge +1, from the atoms of charge 0

VASP printed this energy after each step of the relaxation, in eV, and then these last iterations.

```
   1 F= -.87339248E+03 E0= -.87338618E+03  d E =-.125956E-01  mag=     3.0000
   1 F= -.87345467E+03 E0= -.87344856E+03  d E =-.873455E+03  mag=     3.0000
   2 F= -.87344238E+03 E0= -.87343985E+03  d E =-.873442E+03  mag=     3.0000
   3 F= -.87285093E+03 E0= -.87284865E+03  d E =-.872851E+03  mag=     3.0000
   4 F= -.87350557E+03 E0= -.87350515E+03  d E =-.873506E+03  mag=     2.9903
   5 F= -.87385639E+03 E0= -.87385639E+03  d E =-.873856E+03  mag=     3.0000
   6 F= -.87391507E+03 E0= -.87391507E+03  d E =-.873915E+03  mag=     3.0000
   7 F= -.87403086E+03 E0= -.87403086E+03  d E =-.874031E+03  mag=     3.0000
   8 F= -.87408105E+03 E0= -.87408105E+03  d E =-.874081E+03  mag=     3.0000
   9 F= -.87411735E+03 E0= -.87411735E+03  d E =-.874117E+03  mag=     3.0000
  10 F= -.87414738E+03 E0= -.87414738E+03  d E =-.874147E+03  mag=     3.0000
  11 F= -.87415653E+03 E0= -.87415653E+03  d E =-.874157E+03  mag=     3.0000
  12 F= -.87417031E+03 E0= -.87417031E+03  d E =-.874170E+03  mag=     3.0000
  13 F= -.87418544E+03 E0= -.87418544E+03  d E =-.874185E+03  mag=     3.0000
  14 F= -.87419139E+03 E0= -.87419139E+03  d E =-.874191E+03  mag=     3.0000
  15 F= -.87419806E+03 E0= -.87419806E+03  d E =-.874198E+03  mag=     3.0000
  16 F= -.87420317E+03 E0= -.87420317E+03  d E =-.874203E+03  mag=     3.0000
  17 F= -.87420347E+03 E0= -.87420347E+03  d E =-.874203E+03  mag=     3.0000
  18 F= -.87420500E+03 E0= -.87420500E+03  d E =-.874205E+03  mag=     3.0000
  19 F= -.87420734E+03 E0= -.87420734E+03  d E =-.874207E+03  mag=     3.0000
  20 F= -.87420602E+03 E0= -.87420602E+03  d E =-.874206E+03  mag=     3.0000
  21 F= -.87420955E+03 E0= -.87420955E+03  d E =-.874210E+03  mag=     3.0000
  22 F= -.87420697E+03 E0= -.87420697E+03  d E =-.874207E+03  mag=     3.0000
  23 F= -.87421136E+03 E0= -.87421136E+03  d E =-.874211E+03  mag=     3.0000
  24 F= -.87420906E+03 E0= -.87420906E+03  d E =-.874209E+03  mag=     3.0000
  25 F= -.87421242E+03 E0= -.87421242E+03  d E =-.874212E+03  mag=     3.0000
  26 F= -.87420763E+03 E0= -.87420763E+03  d E =-.874208E+03  mag=     3.0000
   1 F= -.87420896E+03 E0= -.87420896E+03  d E =-.243906E-17  mag=     3.0000

       N       E                     dE             d eps       ncg     rms          rms(c)
DAV:   1    -0.874208949784E+03   -0.87421E+03   -0.12735E-04   864   0.367E-02    0.213E-02
DAV:   2    -0.874208954025E+03   -0.42407E-05   -0.50990E-05   864   0.253E-02    0.194E-02
DAV:   3    -0.874208955971E+03   -0.19458E-05   -0.21005E-05   864   0.127E-02
   1 F= -.87420896E+03 E0= -.87420896E+03  d E =-.243906E-17  mag=     3.0000

  free  energy   TOTEN  =      -874.20895597 eV
  energy  without entropy=     -874.20895597  energy(sigma->0) =     -874.20895597
```

It has 1 electron more than the nominal charges would give. It started from an earlier relaxed structure of charge 0, whose atoms had ended in other places. In 28 steps F fell by 0.82 eV, E0 ended at −874.2090 eV, and the largest force ended at 0.135 eV/Å. The cell's moment is 3.00 μB, against 0.00 without the defect. The relaxation and the second sampling of k took 281 min of wall time on 16 CPU cores.

Its atoms are B 1 to 4, Al 5 to 10, P 11 to 14, Cl 15 to 86, Co 87 to 91 and Cu 92 to 108. These are the relaxed atoms nearest to the defect, and any others that moved far, with the moments that VASP found in their spheres.

| Atom | From the defect (Å) | Offset x, y, z (Å) | Moved (Å) | Moment (μB) |
|---|---|---|---|---|
| Co89 (the defect's) | 0.00 | 0.00 0.00 0.00 | 0.48 | 2.66 |
| Cl44 | 2.23 | 0.47 −0.66 2.08 | 0.24 | 0.05 |
| Cl81 | 2.28 | 1.71 −0.18 −1.51 | 0.12 | 0.04 |
| Cl46 | 2.34 | −1.78 −1.18 −0.94 | 0.15 | −0.01 |
| Cl43 | 2.35 | −0.69 2.24 −0.02 | 0.23 | 0.03 |
| Cu97 | 3.22 | −1.34 2.13 2.01 | 0.54 | 0.02 |
| Cu92 | 3.50 | 1.02 −2.83 1.80 | 0.07 | 0.03 |
| Cu103 | 3.63 | 3.38 1.18 −0.61 | 0.37 | 0.01 |
| Cu98 | 3.67 | 0.99 3.33 1.19 | 0.81 | 0.02 |
| Cu108 | 3.67 | 1.13 1.06 −3.33 | 0.14 | 0.00 |
| Co88 | 3.85 | −2.64 −0.13 −2.79 | 0.16 | −2.68 |
| Cu94 | 3.85 | −3.72 −0.91 0.37 | 0.19 | −0.01 |
| Cl59 | 4.13 | 3.90 0.05 1.38 | 0.04 | 0.00 |
| Cl42 | 4.16 | −0.69 −4.02 0.80 | 0.07 | 0.00 |

VASP's levels round the last filled one were these, in eV.

```
 spin component 1
 k-point     1 :       0.1880    0.3950    0.4580
  band No.  band energies     occupation
    389       2.2399      1.00000
    390       2.3055      1.00000
    391       2.3736      1.00000
    392       2.4521      1.00000
    393       2.5283      1.00000
    394       2.5580      1.00000
    395       3.4505      0.00000
    396       3.6273      0.00000
    397       3.6518      0.00000
    398       3.7911      0.00000
    399       3.8925      0.00000
    400       3.9808      0.00000
 spin component 2
 k-point     1 :       0.1880    0.3950    0.4580
  band No.  band energies     occupation
    386       2.2366      1.00000
    387       2.3118      1.00000
    388       2.3686      1.00000
    389       2.4510      1.00000
    390       2.5265      1.00000
    391       2.5583      1.00000
    392       3.4354      0.00000
    393       3.6424      0.00000
    394       3.6584      0.00000
    395       3.9407      0.00000
    396       4.0652      0.00000
    397       4.0706      0.00000
```

The mean potential at the atoms differs from the perfect cell's so that −0.014 eV is added to each, and the perfect cell's highest filled level, 2.426 eV, is taken away. The shares are from VASP's projections on the atoms.

| Spin | Band | Level (eV) | Filling | Atoms spanned | Largest shares |
|---|---|---|---|---|---|
| up | 394 | 0.12 | 1.00 | 2.4 | Cu100 61%, Cu107 16%, Cl80 6% |
| up | 395 | 1.01 | 0.00 | 4.5 | P12 34%, Cl32 17%, Cl67 16% |
| down | 391 | 0.12 | 1.00 | 2.5 | Cu100 61%, Cu107 16%, Cl80 6% |
| down | 392 | 1.00 | 0.00 | 4.8 | P12 33%, Cl32 16%, Cl67 16% |

VASP's potentials at the atoms were these, in eV.

```
       1 -33.7644       2 -33.4356       3 -33.7011       4 -33.5290       5 -81.9065
       6 -81.6198       7 -81.5182       8 -81.5745       9 -81.7204      10 -81.4183
      11 -91.4964      12 -94.3717      13 -91.5742      14 -94.1522      15 -97.1403
      16 -97.4015      17 -97.4091      18 -97.3655      19 -96.9957      20 -96.8155
      21 -97.2798      22 -97.0381      23 -96.7921      24 -96.7763      25 -97.0172
      26 -96.9999      27 -96.5501      28 -97.2934      29 -97.5304      30 -96.8798
      31 -99.0432      32 -99.2139      33 -99.2295      34 -99.2056      35 -96.3017
      36 -96.9038      37 -97.1399      38 -96.8388      39 -96.8993      40 -96.0481
      41 -97.5180      42 -96.7736      43 -97.7334      44 -96.5728      45 -96.6608
      46 -97.5842      47 -96.4326      48 -97.1643      49 -96.2894      50 -97.1675
      51 -96.8507      52 -97.4942      53 -97.4939      54 -97.4021      55 -96.7029
      56 -97.1249      57 -96.8081      58 -96.8630      59 -96.9317      60 -96.6440
      61 -96.9516      62 -96.7761      63 -96.4628      64 -97.1706      65 -97.3897
      66 -97.0994      67 -99.2394      68 -99.0229      69 -99.0037      70 -99.0210
      71 -96.4253      72 -96.7796      73 -97.1002      74 -96.5829      75 -96.8488
      76 -96.0858      77 -96.8906      78 -96.6915      79 -96.9174      80 -95.9072
      81 -97.2822      82 -96.7401      83 -96.3611      84 -97.2912      85 -96.3613
      86 -97.0174      87 -91.8719      88 -92.3846      89 -92.2081      90 -91.9639
      91 -91.9793      92 -72.4325      93 -73.4389      94 -72.7521      95 -72.6767
      96 -72.6287      97 -73.3411      98 -72.9441      99 -72.2276     100 -72.0140
     101 -73.5290     102 -72.5886     103 -72.5653     104 -72.3153     105 -72.8990
     106 -72.9378     107 -72.5585     108 -72.6561
```

The point-charge model gives +0.276 eV for the images. Beyond 6.31 Å the 64 far atoms' potentials differ from the model's by +0.023 V, with a scatter of 0.058 V. So E_corr = 0.276 − (+1)(0.023) = +0.253 eV.

E_defect − E_perfect = −874.2090 − (−869.9112) = −4.298 eV.

With the second sampling of k the same atoms gave this.

```
   1 F= -.87420428E+03 E0= -.87420428E+03  d E =-.834227E-12  mag=     3.0000
```

There the difference is −874.2043 − (−869.8993) = −4.305 eV. The error bar is √(0.007² + 0.058² + 0.009²), which is rounded to 0.06 eV.

Against the pure elements, with E_F = 0, E_f = −4.298 + (0.253) − (−10.916) + (−10.534) + (+1)(2.439) = −1.22 ± 0.06 eV. It becomes −1.22 − (−2.21) + (0.04) = 1.02 eV when fixed by the rival phases.

##### Charge +1, another start

VASP printed this energy after each step of the relaxation, in eV, and then these last iterations.

```
   1 F= -.87317680E+03 E0= -.87317339E+03  d E =-.682526E-02  mag=     3.0005
   1 F= -.87359792E+03 E0= -.87359792E+03  d E =-.873598E+03  mag=     2.9970
   2 F= -.87371576E+03 E0= -.87371576E+03  d E =-.873716E+03  mag=     3.0023
   3 F= -.87375099E+03 E0= -.87375099E+03  d E =-.873751E+03  mag=     3.0006
   4 F= -.87378083E+03 E0= -.87378083E+03  d E =-.873781E+03  mag=     3.0002
   5 F= -.87379311E+03 E0= -.87379311E+03  d E =-.873793E+03  mag=     2.9995
   6 F= -.87380221E+03 E0= -.87380221E+03  d E =-.873802E+03  mag=     2.9998
   7 F= -.87376238E+03 E0= -.87376238E+03  d E =-.873762E+03  mag=     3.0004
   8 F= -.87380936E+03 E0= -.87380936E+03  d E =-.873809E+03  mag=     3.0007
   9 F= -.87381283E+03 E0= -.87381283E+03  d E =-.873813E+03  mag=     3.0003
  10 F= -.87368380E+03 E0= -.87368380E+03  d E =-.873684E+03  mag=     3.0005
  11 F= -.87381396E+03 E0= -.87381396E+03  d E =-.873814E+03  mag=     2.9990
  12 F= -.87381603E+03 E0= -.87381603E+03  d E =-.873816E+03  mag=     3.0000
  13 F= -.87379679E+03 E0= -.87379679E+03  d E =-.873797E+03  mag=     3.0004
  14 F= -.87381491E+03 E0= -.87381491E+03  d E =-.873815E+03  mag=     2.9999
  15 F= -.87381548E+03 E0= -.87381548E+03  d E =-.873815E+03  mag=     3.0002
  16 F= -.87381680E+03 E0= -.87381680E+03  d E =-.873817E+03  mag=     2.9999
   1 F= -.87381689E+03 E0= -.87381689E+03  d E =-.135997E-11  mag=     3.0000

       N       E                     dE             d eps       ncg     rms          rms(c)
DAV:   1    -0.873816871646E+03   -0.87382E+03   -0.23078E-04   992   0.201E-01    0.257E-02
DAV:   2    -0.873816874597E+03   -0.29511E-05   -0.17947E-04   880   0.931E-02    0.148E-02
DAV:   3    -0.873816885471E+03   -0.10875E-04   -0.11862E-04   864   0.308E-02    0.164E-02
DAV:   4    -0.873816890394E+03   -0.49225E-05   -0.52415E-05   864   0.250E-02
   1 F= -.87381689E+03 E0= -.87381689E+03  d E =-.135997E-11  mag=     3.0000

  free  energy   TOTEN  =      -873.81689039 eV
  energy  without entropy=     -873.81689039  energy(sigma->0) =     -873.81689039
```

It has 1 electron more than the nominal charges would give. It started from the perfect crystal's positions, with the bonds round one or two ions bent to hold the extra charge, slightly shaken. In 18 steps F fell by 0.64 eV, E0 ended at −873.8169 eV, and the largest force ended at 0.063 eV/Å. The cell's moment is 3.00 μB, against 0.00 without the defect. The relaxation and the second sampling of k took 139 min of wall time on 16 CPU cores.

Its atoms are B 1 to 4, Al 5 to 10, P 11 to 14, Cl 15 to 86, Co 87 to 91 and Cu 92 to 108. These are the relaxed atoms nearest to the defect, and any others that moved far, with the moments that VASP found in their spheres.

| Atom | From the defect (Å) | Offset x, y, z (Å) | Moved (Å) | Moment (μB) |
|---|---|---|---|---|
| Co89 (the defect's) | 0.00 | 0.00 0.00 0.00 | 0.10 | 2.71 |
| Cl46 | 2.24 | 1.80 −0.26 −1.32 | 0.24 | 0.01 |
| Cl28 | 2.29 | −0.53 2.21 0.27 | 0.05 | 0.04 |
| Cl39 | 2.29 | 0.69 −0.84 2.02 | 0.03 | 0.04 |
| Cl25 | 2.30 | −1.79 −1.24 −0.75 | 0.06 | 0.03 |
| Co88 | 3.47 | 1.08 0.80 −3.20 | 0.19 | −2.68 |
| B1 | 3.51 | −1.17 2.99 −1.43 | 0.08 | 0.00 |
| Al6 | 3.67 | −3.42 −1.08 0.77 | 0.12 | 0.00 |
| Al10 | 3.73 | 1.37 −2.96 1.80 | 0.07 | 0.00 |
| Cl30 | 3.81 | −2.52 1.96 −2.08 | 0.05 | 0.00 |
| Cl29 | 3.94 | 0.30 2.91 −2.64 | 0.04 | −0.03 |
| Cu96 | 4.04 | 2.62 2.67 1.53 | 0.14 | 0.01 |
| Cl23 | 4.07 | −3.80 1.01 1.07 | 0.03 | 0.00 |
| Cl60 | 4.17 | −2.65 −1.92 2.58 | 0.01 | 0.00 |
| Cu98 | 4.45 | 4.26 1.28 0.12 | 0.34 | 0.00 |

VASP's levels round the last filled one were these, in eV.

```
 spin component 1
 k-point     1 :       0.1880    0.3950    0.4580
  band No.  band energies     occupation
    389       2.3184      1.00000
    390       2.3808      1.00000
    391       2.3903      1.00000
    392       2.4279      1.00000
    393       2.4573      1.00000
    394       2.4612      1.00000
    395       3.5233      0.00000
    396       3.5434      0.00000
    397       3.5819      0.00000
    398       3.6788      0.00000
    399       3.8838      0.00000
    400       4.0339      0.00000
 spin component 2
 k-point     1 :       0.1880    0.3950    0.4580
  band No.  band energies     occupation
    386       2.3195      1.00000
    387       2.3808      1.00000
    388       2.3881      1.00000
    389       2.4279      1.00000
    390       2.4581      1.00000
    391       2.4628      1.00000
    392       3.1613      0.00000
    393       3.2674      0.00000
    394       3.2947      0.00000
    395       3.5314      0.00000
    396       3.5756      0.00000
    397       4.0338      0.00000
```

The mean potential at the atoms differs from the perfect cell's so that −0.011 eV is added to each, and the perfect cell's highest filled level, 2.426 eV, is taken away. The shares are from VASP's projections on the atoms.

| Spin | Band | Level (eV) | Filling | Atoms spanned | Largest shares |
|---|---|---|---|---|---|
| up | 394 | 0.02 | 1.00 | 4 | Cu100 46%, Cu92 16%, Cu107 11% |
| up | 395 | 1.09 | 0.00 | 2.6 | Co88 60%, P12 11%, Cl32 5% |
| down | 391 | 0.03 | 1.00 | 3.3 | Cu100 52%, Cu107 13%, Cu92 8% |
| down | 392 | 0.72 | 0.00 | 1.2 | Co89 92%, Cl46 3% |
| down | 393 | 0.83 | 0.00 | 1.2 | Co89 92% |
| down | 394 | 0.86 | 0.00 | 1.2 | Co89 92%, Cl39 3% |

VASP's potentials at the atoms were these, in eV.

```
       1 -34.0964       2 -33.5483       3 -33.5782       4 -33.4588       5 -81.6808
       6 -82.0100       7 -81.3240       8 -81.6484       9 -81.5990      10 -81.7540
      11 -91.4284      12 -94.2686      13 -91.6402      14 -94.2227      15 -97.1170
      16 -97.3454      17 -97.3529      18 -97.2850      19 -96.7907      20 -96.8844
      21 -96.8903      22 -96.9650      23 -97.0711      24 -96.6296      25 -97.7587
      26 -96.8859      27 -96.7908      28 -97.7824      29 -97.7547      30 -97.1308
      31 -99.1303      32 -99.1398      33 -99.1172      34 -99.1538      35 -96.4368
      36 -97.0256      37 -97.0458      38 -96.6572      39 -97.6084      40 -96.3020
      41 -96.9827      42 -96.8505      43 -97.0532      44 -96.0767      45 -96.7308
      46 -97.3572      47 -96.3635      48 -97.2514      49 -96.4085      50 -97.0912
      51 -96.8496      52 -97.5452      53 -97.5630      54 -97.4851      55 -96.7726
      56 -96.9399      57 -96.9588      58 -96.8515      59 -96.7958      60 -96.9347
      61 -96.8834      62 -97.0432      63 -96.3547      64 -97.0524      65 -97.2732
      66 -96.7724      67 -99.1453      68 -99.1093      69 -99.0728      70 -99.0709
      71 -96.2630      72 -96.6961      73 -97.1946      74 -96.7147      75 -96.7047
      76 -95.9385      77 -97.1729      78 -96.6109      79 -97.0823      80 -95.9607
      81 -96.7647      82 -96.7224      83 -96.4856      84 -97.1746      85 -96.2985
      86 -97.1007      87 -91.9842      88 -92.4566      89 -92.9622      90 -91.8395
      91 -91.9473      92 -72.1191      93 -73.3819      94 -72.8612      95 -72.3330
      96 -73.0974      97 -73.0424      98 -72.7509      99 -72.2866     100 -72.1061
     101 -73.5861     102 -72.4892     103 -72.6926     104 -72.5219     105 -73.0735
     106 -73.0742     107 -72.6643     108 -72.3980
```

The point-charge model gives +0.276 eV for the images. Beyond 6.31 Å the 66 far atoms' potentials differ from the model's by +0.012 V, with a scatter of 0.040 V. So E_corr = 0.276 − (+1)(0.012) = +0.264 eV.

E_defect − E_perfect = −873.8169 − (−869.9112) = −3.906 eV.

With the second sampling of k the same atoms gave this.

```
   1 F= -.87380364E+03 E0= -.87380364E+03  d E =-.137971E-30  mag=     3.0000
```

There the difference is −873.8036 − (−869.8993) = −3.904 eV. The error bar is √(0.001² + 0.040² + 0.004²), which is rounded to 0.04 eV.

Against the pure elements, with E_F = 0, E_f = −3.906 + (0.264) − (−10.916) + (−10.534) + (+1)(2.439) = −0.82 ± 0.04 eV. It becomes −0.82 − (−2.21) + (0.04) = 1.43 eV when fixed by the rival phases. The first start shown for this charge has a formation energy lower by 0.403 eV, and that one counts.

##### Charge 0, from Cu8

VASP printed this energy after each step of the relaxation, in eV, and then these last iterations.

```
   1 F= -.87028329E+03 E0= -.87027813E+03  d E =-.103256E-01  mag=     2.5128
   1 F= -.87048362E+03 E0= -.87048051E+03  d E =-.870484E+03  mag=     2.2172
   2 F= -.87040262E+03 E0= -.87040262E+03  d E =-.870403E+03  mag=     2.0000
   3 F= -.87060910E+03 E0= -.87060889E+03  d E =-.870609E+03  mag=     2.0007
   4 F= -.87065274E+03 E0= -.87065274E+03  d E =-.870653E+03  mag=     2.0000
   5 F= -.87083923E+03 E0= -.87083923E+03  d E =-.870839E+03  mag=     2.0000
   6 F= -.87051302E+03 E0= -.87051302E+03  d E =-.870513E+03  mag=     2.0000
   7 F= -.87101483E+03 E0= -.87101483E+03  d E =-.871015E+03  mag=     2.0000
   8 F= -.87101564E+03 E0= -.87101564E+03  d E =-.871016E+03  mag=     2.0000
   1 F= -.87101922E+03 E0= -.87101922E+03  d E =-.502728E-26  mag=     2.0000
   1 F= -.87101758E+03 E0= -.87101758E+03  d E =-.177307E-22  mag=     1.9993
   1 F= -.87111326E+03 E0= -.87111326E+03  d E =-.474466E-19  mag=     2.0000
   1 F= -.87117579E+03 E0= -.87117579E+03  d E =-.871028E-32  mag=     2.0000
   1 F= -.87119105E+03 E0= -.87119105E+03  d E =-.953493E-29  mag=     2.0000
   1 F= -.87120250E+03 E0= -.87120250E+03  d E =-.321065E-11  mag=     4.0002
   1 F= -.87125370E+03 E0= -.87125370E+03  d E =-.329577E-28  mag=     2.0013
   1 F= -.87126227E+03 E0= -.87126227E+03  d E =-.360029E-12  mag=     1.9967
   1 F= -.87127432E+03 E0= -.87127432E+03  d E =-.685116E-15  mag=     2.0000
   1 F= -.87128201E+03 E0= -.87128201E+03  d E =-.282530E-18  mag=     2.0000
   1 F= -.87123927E+03 E0= -.87123927E+03  d E =-.160907E-23  mag=     2.0002
   1 F= -.87128826E+03 E0= -.87128826E+03  d E =-.373202E-12  mag=     2.0000
   1 F= -.87129130E+03 E0= -.87129130E+03  d E =-.116248E-21  mag=     2.0000
   1 F= -.87129473E+03 E0= -.87129473E+03  d E =-.518723E-16  mag=     2.0000

       N       E                     dE             d eps       ncg     rms          rms(c)
...
DAV:   9    -0.871304103409E+03   -0.10794E-02   -0.43769E-02  2256   0.417E-01    0.103E+00
DAV:  10    -0.871300626825E+03    0.34766E-02   -0.58090E-03  2536   0.253E-01    0.822E-01
DAV:  11    -0.871299381851E+03    0.12450E-02   -0.36138E-03  2128   0.129E-01    0.697E-01
DAV:  12    -0.871295544619E+03    0.38372E-02   -0.84812E-03  2728   0.333E-01    0.292E-01
DAV:  13    -0.871294930409E+03    0.61421E-03   -0.90700E-03  2656   0.214E-01    0.193E-01
DAV:  14    -0.871294726061E+03    0.20435E-03   -0.19106E-03  1832   0.138E-01
   1 F= -.87129473E+03 E0= -.87129473E+03  d E =-.518723E-16  mag=     2.0000

  free  energy   TOTEN  =      -871.29472606 eV
  energy  without entropy=     -871.29472606  energy(sigma->0) =     -871.29472606
```

It has 2 electrons more than the nominal charges would give. It started from PET-OMat's structure, with the bonds round one or two ions bent to hold the extra charge, slightly shaken. In 23 steps F fell by 1.01 eV, E0 ended at −871.2947 eV, and the largest force ended at 0.045 eV/Å. The cell's moment is 2.00 μB, against 0.00 without the defect. The last 13 of those steps, a run of their own, and the second sampling of k took 163 min of wall time on 16 CPU cores.

Its atoms are B 1 to 4, Al 5 to 10, P 11 to 14, Cl 15 to 86, Co 87 to 91 and Cu 92 to 108. These are the relaxed atoms nearest to the defect, and any others that moved far, with the moments that VASP found in their spheres.

| Atom | From the defect (Å) | Offset x, y, z (Å) | Moved (Å) | Moment (μB) |
|---|---|---|---|---|
| Co89 (the defect's) | 0.00 | 0.00 0.00 0.00 | 0.52 | 2.66 |
| Cl44 | 2.23 | 0.48 −0.67 2.07 | 0.26 | 0.05 |
| Cl81 | 2.28 | 1.71 −0.19 −1.49 | 0.07 | 0.04 |
| Cl43 | 2.34 | −0.66 2.24 −0.11 | 0.19 | 0.03 |
| Cl46 | 2.35 | −1.81 −1.16 −0.94 | 0.18 | −0.01 |
| Cu97 | 3.15 | −1.31 2.13 1.91 | 0.43 | 0.02 |
| Cu92 | 3.51 | 1.06 −2.82 1.80 | 0.09 | 0.03 |
| Cu103 | 3.59 | 3.33 1.19 −0.60 | 0.38 | 0.01 |
| Cu98 | 3.62 | 1.01 3.28 1.13 | 0.68 | 0.02 |
| Cu108 | 3.68 | 1.21 1.10 −3.29 | 0.09 | 0.00 |
| Co88 | 3.83 | −2.66 −0.05 −2.76 | 0.17 | −2.68 |
| Cu94 | 3.84 | −3.71 −0.90 0.39 | 0.15 | −0.01 |
| Cl59 | 4.14 | 3.91 0.03 1.36 | 0.10 | 0.00 |
| Cl42 | 4.14 | −0.71 −3.99 0.84 | 0.04 | 0.00 |
| Cl32 | 5.55 | −1.82 5.07 −1.36 | 0.45 | −0.21 |
| Cl67 | 5.57 | 3.82 −2.30 −3.33 | 0.57 | −0.22 |
| Cl33 | 6.16 | −0.90 −1.17 5.98 | 0.43 | −0.04 |
| P12 | 6.87 | 4.47 −4.32 −2.93 | 0.64 | −0.23 |
| Cl34 | 7.08 | 2.90 −5.36 −3.62 | 0.61 | −0.03 |

VASP's levels round the last filled one were these, in eV.

```
 spin component 1
 k-point     1 :       0.1880    0.3950    0.4580
  band No.  band energies     occupation
    389       2.0761      1.00000
    390       2.0919      1.00000
    391       2.1641      1.00000
    392       2.2433      1.00000
    393       2.2990      1.00000
    394       2.3214      1.00000
    395       3.3550      0.00000
    396       3.4064      0.00000
    397       3.6476      0.00000
    398       3.7853      0.00000
    399       3.8254      0.00000
    400       3.8459      0.00000
 spin component 2
 k-point     1 :       0.1880    0.3950    0.4580
  band No.  band energies     occupation
    387       2.0937      1.00000
    388       2.1033      1.00000
    389       2.1606      1.00000
    390       2.2422      1.00000
    391       2.2967      1.00000
    392       2.3221      1.00000
    393       3.3514      0.00000
    394       3.6879      0.00000
    395       3.9655      0.00000
    396       3.9972      0.00000
    397       4.0758      0.00000
    398       4.0982      0.00000
```

The mean potential at the atoms differs from the perfect cell's so that −0.030 eV is added to each, and the perfect cell's highest filled level, 2.426 eV, is taken away. The shares are from VASP's projections on the atoms.

| Spin | Band | Level (eV) | Filling | Atoms spanned | Largest shares |
|---|---|---|---|---|---|
| up | 394 | −0.14 | 1.00 | 2.9 | Cu100 55%, Cu107 17%, Cu99 7% |
| up | 395 | 0.90 | 0.00 | 4.7 | P14 34%, Cl31 16%, Cl68 16% |
| down | 392 | −0.13 | 1.00 | 3 | Cu100 54%, Cu107 17%, Cu99 8% |
| down | 393 | 0.89 | 0.00 | 4.7 | P14 34%, Cl31 16%, Cl68 16% |

E_defect − E_perfect = −871.2947 − (−869.9112) = −1.384 eV.

With the second sampling of k the same atoms gave this.

```
   1 F= -.87128627E+03 E0= -.87128627E+03  d E =-.144325E-32  mag=     1.9998
```

There the difference is −871.2863 − (−869.8993) = −1.387 eV. The error bar is √(0.003² + 0.002²), which is rounded to 0.01 eV.

Against the pure elements, with E_F = 0, E_f = −1.384 − (−10.916) + (−10.534) = −1.00 ± 0.01 eV. It becomes −1.00 − (−2.21) + (0.04) = 1.24 eV when fixed by the rival phases.

##### Charge 0, another start

VASP printed this energy after each step of the relaxation, in eV, and then these last iterations.

```
   1 F= -.87034396E+03 E0= -.87034396E+03  d E =-.477632E-16  mag=     2.0001
   1 F= -.86973423E+03 E0= -.86972906E+03  d E =-.869734E+03  mag=     4.0054
   1 F= -.87064826E+03 E0= -.87064826E+03  d E =-.367554E-26  mag=     2.0000
   1 F= -.87072406E+03 E0= -.87072406E+03  d E =-.420232E-26  mag=     2.0000
   1 F= -.87079496E+03 E0= -.87079496E+03  d E =-.745597E-15  mag=     2.0000
   1 F= -.87080764E+03 E0= -.87080764E+03  d E =-.169523E-26  mag=     2.0000
   1 F= -.87080893E+03 E0= -.87080893E+03  d E =-.223305E-21  mag=     2.0000
   1 F= -.87081197E+03 E0= -.87081197E+03  d E =-.473574E-25  mag=     2.0006
   1 F= -.87081417E+03 E0= -.87081417E+03  d E =-.695650E-28  mag=     2.0000
   1 F= -.87070848E+03 E0= -.87070848E+03  d E =-.292899E-25  mag=     1.9996
   1 F= -.87081257E+03 E0= -.87081257E+03  d E =-.540894E-12  mag=     2.0000

       N       E                     dE             d eps       ncg     rms          rms(c)
DAV:   1    -0.870812505802E+03   -0.87081E+03   -0.29052E-03  1032   0.328E-01    0.115E-01
DAV:   2    -0.870812547516E+03   -0.41713E-04   -0.64060E-04   912   0.724E-02    0.105E-01
DAV:   3    -0.870812568481E+03   -0.20965E-04   -0.29537E-04   912   0.492E-02
   1 F= -.87081257E+03 E0= -.87081257E+03  d E =-.540894E-12  mag=     2.0000

  free  energy   TOTEN  =      -870.81256848 eV
  energy  without entropy=     -870.81256848  energy(sigma->0) =     -870.81256848
```

It has 2 electrons more than the nominal charges would give. It started from PET-MAD's structure, with the bonds round one or two ions bent to hold the extra charge, slightly shaken. In 11 steps F fell by 0.47 eV, E0 ended at −870.8126 eV, and the largest force ended at 0.107 eV/Å. The cell's moment is 2.00 μB, against 0.00 without the defect. The relaxation and the second sampling of k took 447 min of wall time on 16 CPU cores.

Its atoms are B 1 to 4, Al 5 to 10, P 11 to 14, Cl 15 to 86, Co 87 to 91 and Cu 92 to 108. These are the relaxed atoms nearest to the defect, and any others that moved far, with the moments that VASP found in their spheres.

| Atom | From the defect (Å) | Offset x, y, z (Å) | Moved (Å) | Moment (μB) |
|---|---|---|---|---|
| Co89 (the defect's) | 0.00 | 0.00 0.00 0.00 | 0.18 | 1.89 |
| Cl46 | 2.24 | 1.91 −0.22 −1.14 | 0.16 | −0.04 |
| Cl28 | 2.36 | −0.80 2.18 0.43 | 0.05 | 0.00 |
| Cl39 | 2.38 | 0.47 −0.82 2.18 | 0.05 | 0.00 |
| Cl25 | 2.38 | −1.97 −1.20 −0.58 | 0.04 | 0.00 |
| Co88 | 3.16 | 0.96 0.79 −2.90 | 0.07 | −2.67 |
| B1 | 3.47 | −1.37 2.97 −1.16 | 0.01 | 0.00 |
| Al10 | 3.67 | 1.13 −2.87 1.99 | 0.02 | 0.00 |
| Cl29 | 3.78 | 0.08 2.88 −2.45 | 0.02 | −0.03 |
| Al6 | 3.79 | −3.52 −1.06 0.91 | 0.03 | 0.00 |
| Cu96 | 3.88 | 2.31 2.64 1.65 | 0.00 | 0.01 |
| Cl30 | 3.91 | −2.76 2.01 −1.91 | 0.02 | 0.00 |
| Cu98 | 4.00 | 3.82 1.17 0.17 | 0.04 | 0.00 |
| Cl36 | 4.01 | −0.49 −0.63 −3.93 | 0.01 | 0.00 |

These pairs are much closer than any of their kind in the perfect crystal: Co–Co at 3.16 Å.

VASP's levels round the last filled one were these, in eV.

```
 spin component 1
 k-point     1 :       0.1880    0.3950    0.4580
  band No.  band energies     occupation
    389       2.3422      1.00000
    390       2.3605      1.00000
    391       2.3679      1.00000
    392       2.3885      1.00000
    393       2.4191      1.00000
    394       2.4350      1.00000
    395       3.4680      0.00000
    396       3.4709      0.00000
    397       3.8715      0.00000
    398       3.8965      0.00000
    399       3.9359      0.00000
    400       4.0286      0.00000
 spin component 2
 k-point     1 :       0.1880    0.3950    0.4580
  band No.  band energies     occupation
    387       2.3847      1.00000
    388       2.4155      1.00000
    389       2.4226      1.00000
    390       2.4348      1.00000
    391       2.5070      1.00000
    392       2.8945      1.00000
    393       3.4625      0.00000
    394       3.4683      0.00000
    395       4.0514      0.00000
    396       4.0567      0.00000
    397       4.2017      0.00000
    398       4.2127      0.00000
```

The mean potential at the atoms differs from the perfect cell's so that −0.010 eV is added to each, and the perfect cell's highest filled level, 2.426 eV, is taken away. The shares are from VASP's projections on the atoms.

| Spin | Band | Level (eV) | Filling | Atoms spanned | Largest shares |
|---|---|---|---|---|---|
| up | 394 | 0.00 | 1.00 | 2.2 | Cu100 66%, Cu107 13%, Cl80 6% |
| up | 395 | 1.03 | 0.00 | 5.8 | P12 30%, Cl67 14%, Cl32 14% |
| down | 392 | 0.46 | 1.00 | 1.2 | Co89 90%, Cl46 4% |
| down | 393 | 1.03 | 0.00 | 8.1 | P12 23%, Cl67 11%, Cl32 11% |

E_defect − E_perfect = −870.8126 − (−869.9112) = −0.901 eV.

With the second sampling of k the same atoms gave this.

```
   1 F= -.87080158E+03 E0= -.87080158E+03  d E =-.127588E-12  mag=     2.0000
```

There the difference is −870.8016 − (−869.8993) = −0.902 eV. The error bar is √(0.001² + 0.003²), which is rounded to 0.01 eV.

Against the pure elements, with E_F = 0, E_f = −0.901 − (−10.916) + (−10.534) = −0.52 ± 0.01 eV. It becomes −0.52 − (−2.21) + (0.04) = 1.73 eV when fixed by the rival phases. The first start shown for this charge has a formation energy lower by 0.482 eV, and that one counts.

Another start, from the atoms of charge +1, ended at nearly the same energy, in 276 min of wall time on 16 CPU cores.

```
1 F= -.87081028E+03 E0= -.87081028E+03  d E =-.398710E-21  mag=     2.0000
```

##### Charge −1

VASP printed this energy after each step of the relaxation, in eV, and then these last iterations.

```
   1 F= -.86667737E+03 E0= -.86667243E+03  d E =-.989269E-02  mag=     2.6102
   1 F= -.86716661E+03 E0= -.86715974E+03  d E =-.867167E+03  mag=     2.1970
   2 F= -.86724353E+03 E0= -.86723794E+03  d E =-.867244E+03  mag=     2.0990
   3 F= -.86743160E+03 E0= -.86742602E+03  d E =-.867432E+03  mag=     2.1206
   4 F= -.86751730E+03 E0= -.86751177E+03  d E =-.867517E+03  mag=     2.1546
   5 F= -.86752975E+03 E0= -.86752415E+03  d E =-.867530E+03  mag=     2.1018
   6 F= -.86754830E+03 E0= -.86754272E+03  d E =-.867548E+03  mag=     2.1154
   7 F= -.86753162E+03 E0= -.86752608E+03  d E =-.867532E+03  mag=     2.1510
   8 F= -.86754781E+03 E0= -.86754227E+03  d E =-.867548E+03  mag=     2.1483
   9 F= -.86747649E+03 E0= -.86747105E+03  d E =-.867476E+03  mag=     2.2132
  10 F= -.86754853E+03 E0= -.86754302E+03  d E =-.867549E+03  mag=     2.1692
  11 F= -.86755975E+03 E0= -.86755426E+03  d E =-.867560E+03  mag=     2.1822
  12 F= -.86755305E+03 E0= -.86754761E+03  d E =-.867553E+03  mag=     2.2097
  13 F= -.86755683E+03 E0= -.86755147E+03  d E =-.867557E+03  mag=     2.2494
  14 F= -.86751140E+03 E0= -.86750647E+03  d E =-.867511E+03  mag=     2.3960
  15 F= -.86756986E+03 E0= -.86756481E+03  d E =-.867570E+03  mag=     2.3630
  16 F= -.86755804E+03 E0= -.86755397E+03  d E =-.867558E+03  mag=     2.5808
  17 F= -.86753769E+03 E0= -.86753704E+03  d E =-.867538E+03  mag=     2.9630
  18 F= -.86758877E+03 E0= -.86758628E+03  d E =-.867589E+03  mag=     2.7993
   1 F= -.86759294E+03 E0= -.86758866E+03  d E =-.854498E-02  mag=     2.7462

       N       E                     dE             d eps       ncg     rms          rms(c)
DAV:   1    -0.867596258192E+03   -0.86760E+03   -0.19309E-03   968   0.151E-01    0.209E+00
DAV:   2    -0.867595113606E+03    0.11446E-02   -0.17525E-03   936   0.126E-01    0.288E+00
DAV:   3    -0.867593038402E+03    0.20752E-02   -0.70362E-04   888   0.711E-02    0.260E+00
DAV:   4    -0.867592935682E+03    0.10272E-03   -0.22909E-04   864   0.556E-02
   1 F= -.86759294E+03 E0= -.86758866E+03  d E =-.854498E-02  mag=     2.7462

  free  energy   TOTEN  =      -867.59293568 eV
  energy  without entropy=     -867.58439071  energy(sigma->0) =     -867.58866319
```

It has 3 electrons more than the nominal charges would give. It started from the perfect crystal's positions, with the bonds round one or two ions bent to hold the extra charge, slightly shaken. In 20 steps F fell by 0.92 eV, E0 ended at −867.5887 eV, and the largest force ended at 0.362 eV/Å. The cell's moment is 2.54 μB, against 0.00 without the defect. The relaxation and the second sampling of k took 432 min of wall time on 16 CPU cores.

Its atoms are B 1 to 4, Al 5 to 10, P 11 to 14, Cl 15 to 86, Co 87 to 91 and Cu 92 to 108. These are the relaxed atoms nearest to the defect, and any others that moved far, with the moments that VASP found in their spheres.

| Atom | From the defect (Å) | Offset x, y, z (Å) | Moved (Å) | Moment (μB) |
|---|---|---|---|---|
| Co89 (the defect's) | 0.00 | 0.00 0.00 0.00 | 0.21 | 1.88 |
| Cl46 | 2.24 | 1.95 −0.18 −1.10 | 0.16 | −0.04 |
| Cl25 | 2.35 | −1.95 −1.20 −0.54 | 0.05 | 0.00 |
| Cl28 | 2.36 | −0.79 2.18 0.47 | 0.10 | 0.00 |
| Cl39 | 2.37 | 0.45 −0.79 2.19 | 0.09 | 0.01 |
| Co88 | 3.16 | 1.02 0.83 −2.87 | 0.10 | −2.66 |
| B1 | 3.46 | −1.37 2.97 −1.13 | 0.06 | 0.00 |
| Al10 | 3.66 | 1.11 −2.84 2.01 | 0.04 | 0.00 |
| Cl29 | 3.76 | 0.09 2.90 −2.40 | 0.05 | −0.03 |
| Al6 | 3.80 | −3.53 −1.06 0.92 | 0.07 | 0.00 |
| Cl30 | 3.88 | −2.75 2.00 −1.88 | 0.05 | 0.00 |
| Cu96 | 3.93 | 2.34 2.67 1.67 | 0.03 | 0.01 |
| Cl36 | 3.95 | −0.43 −0.60 −3.88 | 0.05 | −0.01 |
| Cu98 | 4.07 | 3.88 1.22 0.17 | 0.08 | 0.00 |

These pairs are much closer than any of their kind in the perfect crystal: Co–Co at 3.16 Å.

VASP's levels round the last filled one were these, in eV.

```
 spin component 1
 k-point     1 :       0.1880    0.3950    0.4580
  band No.  band energies     occupation
    390       2.2050      1.00000
    391       2.2731      1.00000
    392       2.3880      1.00000
    393       2.4404      1.00000
    394       2.4756      1.00000
    395       3.0088      0.77207
    396       3.1513      0.00000
    397       3.7509      0.00000
    398       3.8027      0.00000
    399       3.8583      0.00000
    400       4.0010      0.00000
    401       4.0434      0.00000
 spin component 2
 k-point     1 :       0.1880    0.3950    0.4580
  band No.  band energies     occupation
    387       2.3052      1.00000
    388       2.3867      1.00000
    389       2.4155      1.00000
    390       2.4396      1.00000
    391       2.4804      1.00000
    392       2.7861      1.00000
    393       3.0299      0.22793
    394       3.7881      0.00000
    395       3.9356      0.00000
    396       4.0544      0.00000
    397       4.1011      0.00000
    398       4.1403      0.00000
```

The mean potential at the atoms differs from the perfect cell's so that −0.033 eV is added to each, and the perfect cell's highest filled level, 2.426 eV, is taken away. The shares are from VASP's projections on the atoms.

| Spin | Band | Level (eV) | Filling | Atoms spanned | Largest shares |
|---|---|---|---|---|---|
| up | 395 | 0.55 | 0.77 | 5 | P14 28%, Cl31 23%, Cl69 17% |
| up | 396 | 0.69 | 0.00 | 4.7 | P12 33%, Cl67 17%, Cl32 16% |
| down | 392 | 0.33 | 1.00 | 1.2 | Co89 90%, Cl46 3% |
| down | 393 | 0.57 | 0.23 | 4.8 | P12 33%, Cl67 17%, Cl32 16% |

Some of these orbitals are only partly filled, so a further distortion or another spin state could lower the energy.

VASP's potentials at the atoms were these, in eV.

```
       1 -33.8219       2 -33.5875       3 -33.7410       4 -33.7606       5 -81.9631
       6 -81.6662       7 -81.4397       8 -81.7279       9 -81.9119      10 -81.5600
      11 -91.6006      12 -94.3002      13 -91.7689      14 -92.0556      15 -97.2239
      16 -97.4651      17 -97.4710      18 -97.4940      19 -97.0734      20 -96.9535
      21 -97.1758      22 -97.1915      23 -96.9065      24 -96.9148      25 -96.8287
      26 -97.1400      27 -96.6533      28 -97.2211      29 -97.5328      30 -96.9591
      31 -97.0372      32 -99.2117      33 -99.1984      34 -99.2058      35 -96.4364
      36 -96.8333      37 -97.3297      38 -96.9198      39 -96.9394      40 -96.2494
      41 -97.1050      42 -96.8918      43 -97.3224      44 -96.2991      45 -96.6906
      46 -97.0674      47 -96.6773      48 -97.2475      49 -96.4950      50 -97.3964
      51 -96.9858      52 -97.6991      53 -97.6894      54 -97.5778      55 -96.8251
      56 -97.2050      57 -96.9333      58 -97.0301      59 -97.1158      60 -96.7802
      61 -97.1895      62 -96.7959      63 -96.4576      64 -97.2357      65 -97.4030
      66 -97.0078      67 -99.2123      68 -97.3235      69 -97.2822      70 -97.5450
      71 -96.5124      72 -96.9634      73 -97.2013      74 -96.6622      75 -96.8295
      76 -95.9903      77 -97.0478      78 -96.7337      79 -97.0084      80 -95.9587
      81 -97.0250      82 -96.8425      83 -96.4735      84 -97.4460      85 -96.5807
      86 -97.1009      87 -91.9786      88 -92.2513      89 -88.5508      90 -92.0755
      91 -92.1197      92 -72.3542      93 -73.5711      94 -72.7607      95 -72.5952
      96 -73.2876      97 -73.2883      98 -72.9624      99 -72.3526     100 -72.0871
     101 -73.7149     102 -72.7005     103 -72.9605     104 -72.4593     105 -73.0466
     106 -73.0367     107 -72.6626     108 -72.6309
```

P14, 6.1 Å away, lies 2.3 V from the far atoms' median. So the alignment leaves out Cl69 and Cl70.

The point-charge model gives +0.276 eV for the images. Beyond 6.31 Å the 61 remaining far atoms' potentials differ from the model's by −0.076 V, with a scatter of 0.120 V. So E_corr = 0.276 − (−1)(−0.076) = +0.200 eV.

E_defect − E_perfect = −867.5887 − (−869.9112) = 2.322 eV.

With the second sampling of k the same atoms gave this.

```
   1 F= -.86759231E+03 E0= -.86759171E+03  d E =-.119613E-02  mag=     3.0000
```

There the difference is −867.5917 − (−869.8993) = 2.308 eV. The error bar is √(0.015² + 0.120² + 0.028²), which is rounded to 0.13 eV.

Against the pure elements, with E_F = 0, E_f = 2.322 + (0.200) − (−10.916) + (−10.534) + (−1)(2.439) = 0.46 ± 0.13 eV. It becomes 0.46 − (−2.21) + (0.04) = 2.71 eV when fixed by the rival phases.

##### Its transition levels

Its lowest states cross where E_F = (−1.00 − (−1.22))/1 = 0.22 eV, from +1 to 0.

#### The Co-on-B antisite, on site B1

##### Charge 0

VASP printed this energy after each step of the relaxation, in eV, and then these last iterations.

```
   1 F= -.87273058E+03 E0= -.87272738E+03  d E =-.640389E-02  mag=     4.0000
   1 F= -.87372230E+03 E0= -.87371751E+03  d E =-.873722E+03  mag=     4.0000
   2 F= -.87402522E+03 E0= -.87402001E+03  d E =-.874025E+03  mag=     4.0000
   3 F= -.87407798E+03 E0= -.87407249E+03  d E =-.874078E+03  mag=     4.0000
   4 F= -.87419290E+03 E0= -.87418744E+03  d E =-.874193E+03  mag=     4.0000
   5 F= -.87424443E+03 E0= -.87423896E+03  d E =-.874244E+03  mag=     4.0000
   6 F= -.87423221E+03 E0= -.87422670E+03  d E =-.874232E+03  mag=     4.0000
   7 F= -.87429762E+03 E0= -.87429214E+03  d E =-.874298E+03  mag=     4.0000
   8 F= -.87430388E+03 E0= -.87429842E+03  d E =-.874304E+03  mag=     4.0000
   9 F= -.87430244E+03 E0= -.87429703E+03  d E =-.874302E+03  mag=     4.0000
  10 F= -.87364492E+03 E0= -.87363969E+03  d E =-.873645E+03  mag=     4.0000
  11 F= -.87426107E+03 E0= -.87425570E+03  d E =-.874261E+03  mag=     4.0000
  12 F= -.87433021E+03 E0= -.87432482E+03  d E =-.874330E+03  mag=     4.0000
  13 F= -.87431800E+03 E0= -.87431270E+03  d E =-.874318E+03  mag=     4.0000
  14 F= -.87423993E+03 E0= -.87423459E+03  d E =-.874240E+03  mag=     4.0000
  15 F= -.87433424E+03 E0= -.87432885E+03  d E =-.874334E+03  mag=     4.0000
  16 F= -.87433322E+03 E0= -.87432782E+03  d E =-.874333E+03  mag=     4.0000
  17 F= -.87431998E+03 E0= -.87431456E+03  d E =-.874320E+03  mag=     4.0000
   1 F= -.87432379E+03 E0= -.87431827E+03  d E =-.110308E-01  mag=     4.0000
   1 F= -.87431846E+03 E0= -.87431311E+03  d E =-.107008E-01  mag=     1.9982
   1 F= -.87433592E+03 E0= -.87433041E+03  d E =-.874336E+03  mag=     2.0906
   2 F= -.87436000E+03 E0= -.87435478E+03  d E =-.874360E+03  mag=     2.0028
   3 F= -.87436405E+03 E0= -.87435857E+03  d E =-.874364E+03  mag=     2.0004
   4 F= -.87436751E+03 E0= -.87436205E+03  d E =-.874368E+03  mag=     1.9981
   5 F= -.87436680E+03 E0= -.87436141E+03  d E =-.874367E+03  mag=     1.9980
   6 F= -.87437510E+03 E0= -.87436968E+03  d E =-.874375E+03  mag=     1.9990
   7 F= -.87437794E+03 E0= -.87437254E+03  d E =-.874378E+03  mag=     2.0016
   8 F= -.87436626E+03 E0= -.87436076E+03  d E =-.874366E+03  mag=     1.9994
   9 F= -.87438125E+03 E0= -.87437577E+03  d E =-.874381E+03  mag=     1.9996
  10 F= -.87438218E+03 E0= -.87437672E+03  d E =-.874382E+03  mag=     2.0017
  11 F= -.87438197E+03 E0= -.87437655E+03  d E =-.874382E+03  mag=     1.9996
  12 F= -.87435253E+03 E0= -.87434711E+03  d E =-.874353E+03  mag=     1.9999
  13 F= -.87438132E+03 E0= -.87437588E+03  d E =-.874381E+03  mag=     1.9992
  14 F= -.87438322E+03 E0= -.87437775E+03  d E =-.874383E+03  mag=     2.0008
   1 F= -.87438534E+03 E0= -.87437989E+03  d E =-.108939E-01  mag=     2.0000

       N       E                     dE             d eps       ncg     rms          rms(c)
...
DAV:  11    -0.874420466155E+03   -0.32481E-01   -0.14992E-01  2824   0.209E+00    0.492E+00
DAV:  12    -0.874367579660E+03    0.52886E-01   -0.70046E-02  2512   0.189E+00    0.172E+00
DAV:  13    -0.874381461627E+03   -0.13882E-01   -0.43993E-02  2464   0.968E-01    0.793E-01
DAV:  14    -0.874385168276E+03   -0.37066E-02   -0.91409E-03  2152   0.552E-01    0.416E-01
DAV:  15    -0.874385206968E+03   -0.38692E-04   -0.24573E-03  1264   0.283E-01    0.199E-01
DAV:  16    -0.874385335427E+03   -0.12846E-03   -0.10457E-03  1280   0.167E-01
   1 F= -.87438534E+03 E0= -.87437989E+03  d E =-.108939E-01  mag=     2.0000

  free  energy   TOTEN  =      -874.38533543 eV
  energy  without entropy=     -874.37444149  energy(sigma->0) =     -874.37988846
```

It started from PET-MAD's structure, slightly shaken. In 35 steps F fell by 1.65 eV, E0 ended at −874.3799 eV, and the largest force ended at 0.044 eV/Å. The cell's moment is 2.00 μB, against 0.00 without the defect. The last 16 of those steps, a run of their own, and the second sampling of k took 77 min of wall time on 16 CPU cores.

Its atoms are B 1 to 3, Al 4 to 9, P 10 to 13, Cl 14 to 85, Co 86 to 90 and Cu 91 to 108. These are the relaxed atoms nearest to the defect, and any others that moved far, with the moments that VASP found in their spheres.

| Atom | From the defect (Å) | Offset x, y, z (Å) | Moved (Å) | Moment (μB) |
|---|---|---|---|---|
| Co86 (the defect's) | 0.00 | 0.00 0.00 0.00 | 0.16 | 2.69 |
| Cl26 | 2.19 | −0.35 2.15 0.27 | 0.56 | 0.06 |
| Cl29 | 2.28 | −1.43 −1.47 −0.99 | 0.45 | 0.03 |
| Cl28 | 2.30 | 1.79 −0.16 −1.44 | 0.37 | −0.01 |
| Cl27 | 2.35 | 0.72 −0.98 2.01 | 0.39 | 0.02 |
| Cu94 | 3.50 | −3.28 −1.19 0.23 | 0.50 | −0.11 |
| Cu93 | 3.66 | 1.38 −3.06 1.47 | 0.17 | −0.04 |
| Co88 | 3.78 | 2.47 −2.29 −1.71 | 0.17 | −2.68 |
| Cl48 | 3.94 | −2.77 1.56 −2.33 | 0.12 | 0.00 |
| Cl47 | 3.94 | −3.76 1.06 0.54 | 0.23 | 0.00 |
| Cu96 | 3.99 | 2.88 −0.56 2.71 | 0.85 | −0.10 |
| Cl33 | 4.13 | 0.87 2.65 −3.05 | 0.06 | 0.00 |
| Cl21 | 4.13 | −1.41 1.37 3.63 | 0.09 | 0.00 |
| Cl22 | 4.14 | −2.60 −2.17 2.38 | 0.09 | 0.00 |

VASP's levels round the last filled one were these, in eV.

```
 spin component 1
 k-point     1 :       0.1880    0.3950    0.4580
  band No.  band energies     occupation
    393       2.1107      1.00000
    394       2.1338      1.00000
    395       2.1556      1.00000
    396       2.1838      1.00000
    397       2.1942      1.00000
    398       2.3002      0.60457
    399       2.3077      0.39543
    400       3.4298      0.00000
    401       3.6624      0.00000
    402       3.8736      0.00000
    403       3.9569      0.00000
    404       4.1867      0.00000
 spin component 2
 k-point     1 :       0.1880    0.3950    0.4580
  band No.  band energies     occupation
    391       2.0604      1.00000
    392       2.0709      1.00000
    393       2.0737      1.00000
    394       2.0850      1.00000
    395       2.0976      1.00000
    396       2.1079      1.00000
    397       3.4244      0.00000
    398       3.6560      0.00000
    399       4.0804      0.00000
    400       4.1164      0.00000
    401       4.2500      0.00000
    402       4.2759      0.00000
```

The mean potential at the atoms differs from the perfect cell's so that −0.027 eV is added to each, and the perfect cell's highest filled level, 2.426 eV, is taken away. The shares are from VASP's projections on the atoms.

| Spin | Band | Level (eV) | Filling | Atoms spanned | Largest shares |
|---|---|---|---|---|---|
| up | 398 | −0.15 | 0.60 | 7.8 | Cu94 24%, Cu107 17%, Cu100 13% |
| up | 399 | −0.15 | 0.40 | 9 | Cu98 20%, Cu96 17%, Cu91 15% |
| down | 396 | −0.35 | 1.00 | 5.3 | Cu100 40%, Cu95 11%, Cu107 10% |
| down | 397 | 0.97 | 0.00 | 4.6 | P13 34%, Cl30 16%, Cl69 16% |

The defect, or an ion beside it, has taken one or more electrons from the host, each of which leaves a hole. The orbital that holds the hole, or part of it, spans 7.8 atoms and lies near the valence band's edge, so the hole has gone to the band. From this start the defect doesn't localise that carrier, so this isn't counted as a charge state of its own. The carrier is taken as free, which leaves out any weaker binding.

##### Charge −1

VASP printed this energy after each step of the relaxation, in eV, and then these last iterations.

```
   1 F= -.86893926E+03 E0= -.86893926E+03  d E =-.127420E-22  mag=     2.9991
   1 F= -.87145446E+03 E0= -.87145446E+03  d E =-.148353E-18  mag=     3.0000
   1 F= -.87183334E+03 E0= -.87183334E+03  d E =-.118279E-25  mag=     3.0015
   1 F= -.87190719E+03 E0= -.87190719E+03  d E =-.440843E-15  mag=     3.0000
   1 F= -.87192871E+03 E0= -.87192871E+03  d E =-.115316E-31  mag=     3.0000
   1 F= -.87194195E+03 E0= -.87194195E+03  d E =-.285759E-29  mag=     3.0000
   1 F= -.87194909E+03 E0= -.87194909E+03  d E =-.136855E-13  mag=     3.0000
   1 F= -.87195427E+03 E0= -.87195427E+03  d E =-.167049E-14  mag=     3.0000
   1 F= -.87196112E+03 E0= -.87196112E+03  d E =-.612737E-31  mag=     3.0000

       N       E                     dE             d eps       ncg     rms          rms(c)
...
DAV:  10    -0.871978038056E+03    0.17883E-02   -0.12173E-02  2544   0.456E-01    0.391E-01
DAV:  11    -0.871975717500E+03    0.23206E-02   -0.27043E-03  1832   0.295E-01    0.321E-01
DAV:  12    -0.871963982088E+03    0.11735E-01   -0.92838E-03  2840   0.128E+00    0.293E-01
DAV:  13    -0.871960519385E+03    0.34627E-02   -0.21987E-02  2848   0.670E-01    0.358E-01
DAV:  14    -0.871961303225E+03   -0.78384E-03   -0.16548E-02  2456   0.286E-01    0.161E-01
DAV:  15    -0.871961115618E+03    0.18761E-03   -0.77478E-04  1208   0.119E-01
   1 F= -.87196112E+03 E0= -.87196112E+03  d E =-.612737E-31  mag=     3.0000

  free  energy   TOTEN  =      -871.96111562 eV
  energy  without entropy=     -871.96111562  energy(sigma->0) =     -871.96111562
```

It has 1 electron more than the nominal charges would give. It started from the perfect crystal's positions, with the bonds round one or two ions bent to hold the extra charge, slightly shaken. In 9 steps F fell by 3.02 eV, E0 ended at −871.9611 eV, and the largest force ended at 0.082 eV/Å. The cell's moment is 3.00 μB, against 0.00 without the defect. The relaxation and the second sampling of k took 416 min of wall time on 16 CPU cores.

Its atoms are B 1 to 3, Al 4 to 9, P 10 to 13, Cl 14 to 85, Co 86 to 90 and Cu 91 to 108. These are the relaxed atoms nearest to the defect, and any others that moved far, with the moments that VASP found in their spheres.

| Atom | From the defect (Å) | Offset x, y, z (Å) | Moved (Å) | Moment (μB) |
|---|---|---|---|---|
| Co86 (the defect's) | 0.00 | 0.00 0.00 0.00 | 0.17 | 2.69 |
| Cl26 | 2.21 | −0.35 2.17 0.21 | 0.59 | 0.06 |
| Cl29 | 2.27 | −1.56 −1.39 −0.89 | 0.37 | 0.04 |
| Cl28 | 2.30 | 1.69 −0.18 −1.56 | 0.34 | −0.01 |
| Cl27 | 2.33 | 0.83 −0.91 1.98 | 0.42 | 0.03 |
| Cu93 | 3.59 | 1.43 −2.98 1.41 | 0.20 | −0.01 |
| Cu94 | 3.63 | −3.46 −1.03 0.43 | 0.18 | 0.01 |
| Co88 | 3.78 | 2.44 −2.28 −1.76 | 0.14 | −2.68 |
| Cl47 | 3.93 | −3.70 1.22 0.50 | 0.08 | 0.00 |
| Cl48 | 3.98 | −2.74 1.62 −2.39 | 0.07 | 0.00 |
| Cl21 | 4.08 | −1.43 1.39 3.56 | 0.07 | 0.00 |
| Cl22 | 4.13 | −2.58 −2.15 2.41 | 0.02 | 0.00 |
| Cl42 | 4.17 | 4.11 0.13 0.72 | 0.08 | 0.00 |
| Cl33 | 4.19 | 0.85 2.65 −3.13 | 0.08 | 0.00 |
| Cu96 | 4.26 | 3.31 −0.48 2.65 | 0.46 | 0.01 |

VASP's levels round the last filled one were these, in eV.

```
 spin component 1
 k-point     1 :       0.1880    0.3950    0.4580
  band No.  band energies     occupation
    394       2.3179      1.00000
    395       2.3496      1.00000
    396       2.3773      1.00000
    397       2.4042      1.00000
    398       2.4494      1.00000
    399       2.4871      1.00000
    400       3.3445      0.00000
    401       3.5727      0.00000
    402       3.8451      0.00000
    403       3.9517      0.00000
    404       4.1461      0.00000
    405       4.2038      0.00000
 spin component 2
 k-point     1 :       0.1880    0.3950    0.4580
  band No.  band energies     occupation
    391       2.3252      1.00000
    392       2.3491      1.00000
    393       2.3815      1.00000
    394       2.4047      1.00000
    395       2.4494      1.00000
    396       2.4894      1.00000
    397       3.3402      0.00000
    398       3.5668      0.00000
    399       4.0180      0.00000
    400       4.0727      0.00000
    401       4.2023      0.00000
    402       4.2184      0.00000
```

The mean potential at the atoms differs from the perfect cell's so that −0.055 eV is added to each, and the perfect cell's highest filled level, 2.426 eV, is taken away. The shares are from VASP's projections on the atoms.

| Spin | Band | Level (eV) | Filling | Atoms spanned | Largest shares |
|---|---|---|---|---|---|
| up | 399 | 0.01 | 1.00 | 3.8 | Cu91 46%, Cu98 17%, Cu96 11% |
| up | 400 | 0.86 | 0.00 | 4.7 | P13 34%, Cl30 17%, Cl67 16% |
| down | 396 | 0.01 | 1.00 | 4 | Cu91 44%, Cu98 17%, Cu96 12% |
| down | 397 | 0.86 | 0.00 | 4.7 | P13 34%, Cl30 16%, Cl69 16% |

VASP's potentials at the atoms were these, in eV.

```
       1 -33.5495       2 -33.8127       3 -33.5675       4 -81.7532       5 -81.7051
       6 -81.5181       7 -81.8202       8 -81.7135       9 -81.3871      10 -91.7278
      11 -94.2435      12 -91.5987      13 -94.4694      14 -96.8086      15 -97.6408
      16 -97.6576      17 -97.5804      18 -96.8440      19 -97.0400      20 -96.9694
      21 -96.9672      22 -96.8175      23 -96.8036      24 -96.8815      25 -96.8155
      26 -94.8643      27 -96.3365      28 -96.3380      29 -95.6819      30 -99.3505
      31 -99.0945      32 -99.1019      33 -99.0682      34 -96.3684      35 -96.7535
      36 -97.2312      37 -96.5910      38 -96.7321      39 -96.0534      40 -96.9942
      41 -96.6526      42 -96.9965      43 -95.9556      44 -96.7503      45 -96.7528
      46 -96.4988      47 -97.3018      48 -96.3354      49 -97.1111      50 -97.0204
      51 -97.4975      52 -97.5142      53 -97.4513      54 -96.9157      55 -96.9744
      56 -97.0320      57 -97.0823      58 -96.9641      59 -96.7573      60 -97.0538
      61 -97.0079      62 -96.6086      63 -97.2774      64 -97.5125      65 -96.9364
      66 -99.1480      67 -99.3353      68 -99.3109      69 -99.3517      70 -96.4443
      71 -96.8844      72 -97.1902      73 -96.8122      74 -96.9341      75 -96.1769
      76 -97.0494      77 -96.7834      78 -97.1706      79 -96.1313      80 -96.6739
      81 -96.8293      82 -96.4748      83 -97.2495      84 -96.4409      85 -97.1873
      86 -91.1389      87 -91.9847      88 -91.8471      89 -91.9428      90 -92.1578
      91 -72.0880      92 -73.6315      93 -72.3621      94 -72.5933      95 -72.4613
      96 -72.7426      97 -72.9622      98 -72.6192      99 -72.4239     100 -72.2091
     101 -73.5439     102 -72.6712     103 -72.7740     104 -72.5078     105 -73.1938
     106 -73.0964     107 -72.8014     108 -72.3412
```

The point-charge model gives +0.276 eV for the images. Beyond 6.31 Å the 63 far atoms' potentials differ from the model's by −0.081 V, with a scatter of 0.056 V. So E_corr = 0.276 − (−1)(−0.081) = +0.195 eV.

E_defect − E_perfect = −871.9611 − (−869.9112) = −2.050 eV.

With the second sampling of k the same atoms gave this.

```
   1 F= -.87195047E+03 E0= -.87195047E+03  d E =-.497154E-26  mag=     2.9999
```

There the difference is −871.9505 − (−869.8993) = −2.051 eV. The error bar is √(0.001² + 0.056² + 0.019²), which is rounded to 0.06 eV.

Against the pure elements, with E_F = 0, E_f = −2.050 + (0.195) − (−10.916) + (−7.321) + (−1)(2.439) = −0.70 ± 0.06 eV. It becomes −0.70 − (−2.21) + (−1.11) = 0.40 eV when fixed by the rival phases.

##### Its transition levels

Only charge −1 counts as a state of its own, so no level is found.

#### The Co-on-P antisite, on site P2

##### Charge 0

VASP printed this energy after each step of the relaxation, in eV, and then these last iterations.

```
   1 F= -.87108915E+03 E0= -.87108212E+03  d E =-.140644E-01  mag=     5.3265
   1 F= -.87108842E+03 E0= -.87108144E+03  d E =-.139630E-01  mag=     5.3237
   1 F= -.87180116E+03 E0= -.87179387E+03  d E =-.871801E+03  mag=     5.4637
   2 F= -.87174944E+03 E0= -.87174221E+03  d E =-.871749E+03  mag=     5.4900
   3 F= -.87183073E+03 E0= -.87182332E+03  d E =-.871831E+03  mag=     5.5535
   4 F= -.87174549E+03 E0= -.87173810E+03  d E =-.871745E+03  mag=     5.5434
   5 F= -.87170713E+03 E0= -.87169995E+03  d E =-.871707E+03  mag=     5.5107
   6 F= -.87186858E+03 E0= -.87186151E+03  d E =-.871869E+03  mag=     5.6857
   7 F= -.87188405E+03 E0= -.87187690E+03  d E =-.871884E+03  mag=     5.8034
   8 F= -.87182568E+03 E0= -.87181942E+03  d E =-.871826E+03  mag=     6.0000
   9 F= -.87118066E+03 E0= -.87117460E+03  d E =-.871181E+03  mag=     6.0000
  10 F= -.86960478E+03 E0= -.86959972E+03  d E =-.869605E+03  mag=     6.0000
  11 F= -.87104957E+03 E0= -.87104470E+03  d E =-.871050E+03  mag=     6.0000
  12 F= -.87141556E+03 E0= -.87141028E+03  d E =-.871416E+03  mag=     6.0000
  13 F= -.87153983E+03 E0= -.87153484E+03  d E =-.871540E+03  mag=     6.0000
  14 F= -.87170703E+03 E0= -.87170182E+03  d E =-.871707E+03  mag=     6.0000
   1 F= -.87172261E+03 E0= -.87171793E+03  d E =-.935412E-02  mag=     6.0000
   1 F= -.87192847E+03 E0= -.87192244E+03  d E =-.120520E-01  mag=     6.0000

       N       E                     dE             d eps       ncg     rms          rms(c)
DAV:   1    -0.871931213752E+03   -0.87193E+03   -0.35204E-02  1425   0.295E-01    0.130E+00
DAV:   2    -0.871929510385E+03    0.17034E-02   -0.11516E-03   930   0.206E-01    0.109E+00
DAV:   3    -0.871928468045E+03    0.10423E-02   -0.60793E-04   930   0.130E-01
   1 F= -.87192847E+03 E0= -.87192244E+03  d E =-.120520E-01  mag=     6.0000

  free  energy   TOTEN  =      -871.92846804 eV
  energy  without entropy=     -871.91641605  energy(sigma->0) =     -871.92244205
```

It started from PET-MAD's structure, slightly shaken. In 18 steps F fell by 0.84 eV, E0 ended at −871.9224 eV, and the largest force ended at 0.467 eV/Å. The relaxation hadn't ended, with about 0.08 eV still to gain, so the energy is an upper bound. The cell's moment is 6.00 μB, against 0.00 without the defect. The last 17 of those steps, a run of their own, and the second sampling of k took 130 min of wall time on 60 CPU cores.

Its atoms are B 1 to 4, Al 5 to 10, P 11 to 13, Cl 14 to 85, Co 86 to 90 and Cu 91 to 108. These are the relaxed atoms nearest to the defect, and any others that moved far, with the moments that VASP found in their spheres.

| Atom | From the defect (Å) | Offset x, y, z (Å) | Moved (Å) | Moment (μB) |
|---|---|---|---|---|
| Co86 (the defect's) | 0.00 | 0.00 0.00 0.00 | 0.16 | 2.98 |
| Cl31 | 2.16 | 0.51 −0.69 1.98 | 0.35 | 0.19 |
| Cl33 | 2.17 | −1.71 −1.10 −0.74 | 0.09 | 0.21 |
| Cl32 | 2.17 | 1.49 −0.05 −1.58 | 0.28 | 0.20 |
| Cl66 | 2.20 | −0.66 2.09 0.19 | 0.27 | 0.19 |
| Cl60 | 4.16 | 1.41 2.55 2.97 | 0.04 | 0.00 |
| Cl49 | 4.17 | 3.14 −2.72 0.36 | 0.08 | 0.01 |
| Cl37 | 4.26 | 0.32 2.91 −3.11 | 0.09 | 0.05 |
| Cl71 | 4.28 | 2.86 3.16 −0.36 | 0.06 | −0.01 |
| Cl28 | 4.30 | −1.03 −4.03 1.11 | 0.02 | −0.04 |
| Cl52 | 4.33 | −3.04 1.41 −2.75 | 0.03 | 0.00 |
| Cl46 | 4.38 | 4.22 −0.03 1.17 | 0.11 | 0.00 |
| Cl25 | 4.41 | −1.87 1.57 3.67 | 0.05 | 0.02 |
| Cl39 | 4.41 | 0.31 −3.32 −2.88 | 0.13 | 0.00 |
| B4 | 4.92 | 4.57 −1.68 0.71 | 0.34 | 0.00 |

VASP's levels round the last filled one were these, in eV.

```
 spin component 1
 k-point     1 :       0.1880    0.3950    0.4580
  band No.  band energies     occupation
    394       1.5726      1.00000
    395       1.5989      1.00000
    396       1.6128      1.00000
    397       1.6229      1.00000
    398       1.6435      1.00000
    399       1.6775      1.00000
    400       3.1468      0.00000
    401       3.6461      0.00000
    402       3.7438      0.00000
    403       3.7897      0.00000
    404       3.8914      0.00000
    405       3.9673      0.00000
 spin component 2
 k-point     1 :       0.1880    0.3950    0.4580
  band No.  band energies     occupation
    388       1.6960      1.00000
    389       1.7085      1.00000
    390       1.7306      0.99816
    391       1.7366      0.99344
    392       1.7458      0.96608
    393       1.7661      0.65318
    394       1.7757      0.38914
    395       1.8899      0.00000
    396       3.1440      0.00000
    397       3.3356      0.00000
    398       3.5600      0.00000
    399       3.6103      0.00000
```

The mean potential at the atoms differs from the perfect cell's so that +0.102 eV is added to each, and the perfect cell's highest filled level, 2.426 eV, is taken away. The shares are from VASP's projections on the atoms.

| Spin | Band | Level (eV) | Filling | Atoms spanned | Largest shares |
|---|---|---|---|---|---|
| up | 399 | −0.65 | 1.00 | 1.9 | Cu93 72%, Cl27 4%, Cu97 4% |
| up | 400 | 0.82 | 0.00 | 4.6 | P13 34%, Cl30 17%, Cl68 16% |
| down | 393 | −0.56 | 0.65 | 9.8 | Cu104 19%, Cu103 16%, Cu93 13% |
| down | 394 | −0.55 | 0.39 | 7.2 | Cu100 21%, Cu99 19%, Cu107 18% |
| down | 396 | 0.82 | 0.00 | 4.6 | P13 34%, Cl30 16%, Cl68 16% |

The defect, or an ion beside it, has taken one or more electrons from the host, each of which leaves a hole. The orbital that holds the hole, or part of it, spans 9.8 atoms and lies near the valence band's edge, so the hole has gone to the band. From this start the defect doesn't localise that carrier, so this isn't counted as a charge state of its own. The carrier is taken as free, which leaves out any weaker binding.

##### Charge −1

VASP printed this energy after each step of the relaxation, in eV, and then these last iterations.

```
   1 F= -.86948668E+03 E0= -.86948426E+03  d E =-.484764E-02  mag=     5.0000
   1 F= -.86994989E+03 E0= -.86994599E+03  d E =-.869950E+03  mag=     5.0000
   2 F= -.87002741E+03 E0= -.87002385E+03  d E =-.870027E+03  mag=     5.0000
   3 F= -.86994783E+03 E0= -.86994411E+03  d E =-.869948E+03  mag=     5.0000
   4 F= -.87007064E+03 E0= -.87006683E+03  d E =-.870071E+03  mag=     5.0000
   5 F= -.87006149E+03 E0= -.87005761E+03  d E =-.870061E+03  mag=     5.0000
   6 F= -.87008582E+03 E0= -.87008181E+03  d E =-.870086E+03  mag=     5.0000
   7 F= -.87007167E+03 E0= -.87006753E+03  d E =-.870072E+03  mag=     5.0000
   8 F= -.86936378E+03 E0= -.86936002E+03  d E =-.869364E+03  mag=     5.0000
   9 F= -.87006274E+03 E0= -.87005888E+03  d E =-.870063E+03  mag=     5.0000
  10 F= -.87006781E+03 E0= -.87006385E+03  d E =-.870068E+03  mag=     5.0000
  11 F= -.86991004E+03 E0= -.86990631E+03  d E =-.869910E+03  mag=     5.0000
  12 F= -.87007745E+03 E0= -.87007350E+03  d E =-.870077E+03  mag=     5.0000
  13 F= -.87008982E+03 E0= -.87008577E+03  d E =-.870090E+03  mag=     5.0000
   1 F= -.87009388E+03 E0= -.87008997E+03  d E =-.781698E-02  mag=     5.0000
   1 F= -.86989088E+03 E0= -.86988601E+03  d E =-.973856E-02  mag=     5.0000
   1 F= -.87002514E+03 E0= -.87002243E+03  d E =-.542364E-02  mag=     5.0000
   1 F= -.86997845E+03 E0= -.86997431E+03  d E =-.828108E-02  mag=     5.0000
   1 F= -.87007585E+03 E0= -.87007213E+03  d E =-.870076E+03  mag=     5.0000
   2 F= -.87006470E+03 E0= -.87006133E+03  d E =-.870065E+03  mag=     5.0000
   3 F= -.87003965E+03 E0= -.87003588E+03  d E =-.870040E+03  mag=     5.0000
   4 F= -.87009618E+03 E0= -.87009245E+03  d E =-.870096E+03  mag=     5.0000
   5 F= -.87007476E+03 E0= -.87007120E+03  d E =-.870075E+03  mag=     5.0000
   6 F= -.87010673E+03 E0= -.87010293E+03  d E =-.870107E+03  mag=     5.0000
   7 F= -.87010058E+03 E0= -.87009692E+03  d E =-.870101E+03  mag=     5.0000
   8 F= -.87010513E+03 E0= -.87010137E+03  d E =-.870105E+03  mag=     5.0000
   9 F= -.87005542E+03 E0= -.87005184E+03  d E =-.870055E+03  mag=     5.0000
  10 F= -.87010787E+03 E0= -.87010421E+03  d E =-.870108E+03  mag=     5.0000
  11 F= -.87006255E+03 E0= -.87005909E+03  d E =-.870063E+03  mag=     5.0000
  12 F= -.87010689E+03 E0= -.87010320E+03  d E =-.870107E+03  mag=     5.0000
  13 F= -.87007720E+03 E0= -.87007363E+03  d E =-.870077E+03  mag=     5.0000
   1 F= -.87011089E+03 E0= -.87010657E+03  d E =-.863893E-02  mag=     5.0000

       N       E                     dE             d eps       ncg     rms          rms(c)
DAV:   1    -0.870118041713E+03   -0.87012E+03   -0.52295E-02  1128   0.456E-01    0.298E+00
DAV:   2    -0.870110701132E+03    0.73406E-02   -0.22174E-02   936   0.438E-01    0.130E+00
DAV:   3    -0.870110892860E+03   -0.19173E-03   -0.13956E-03   848   0.190E-01
   1 F= -.87011089E+03 E0= -.87010657E+03  d E =-.863893E-02  mag=     5.0000

  free  energy   TOTEN  =      -870.11089286 eV
  energy  without entropy=     -870.10225393  energy(sigma->0) =     -870.10657339
```

It started from the perfect crystal's positions, with the bonds round one or two ions bent to hold the extra charge, slightly shaken. In 32 steps F fell by 0.62 eV, E0 ended at −870.1066 eV, and the largest force ended at 0.119 eV/Å. The cell's moment is 5.00 μB, against 0.00 without the defect. The last 15 of those steps, a run of their own, and the second sampling of k took 322 min of wall time on 16 CPU cores.

Its atoms are B 1 to 4, Al 5 to 10, P 11 to 13, Cl 14 to 85, Co 86 to 90 and Cu 91 to 108. These are the relaxed atoms nearest to the defect, and any others that moved far, with the moments that VASP found in their spheres.

| Atom | From the defect (Å) | Offset x, y, z (Å) | Moved (Å) | Moment (μB) |
|---|---|---|---|---|
| Co86 (the defect's) | 0.00 | 0.00 0.00 0.00 | 0.07 | 2.98 |
| Cl33 | 2.16 | −1.65 −1.15 −0.79 | 0.20 | 0.20 |
| Cl31 | 2.18 | 0.59 −0.70 1.97 | 0.30 | 0.19 |
| Cl32 | 2.19 | 1.67 −0.24 −1.39 | 0.29 | 0.19 |
| Cl66 | 2.19 | −0.58 2.10 0.25 | 0.32 | 0.18 |
| Cl37 | 4.16 | 0.43 2.75 −3.09 | 0.09 | 0.04 |
| Cl60 | 4.23 | 1.56 2.48 3.04 | 0.08 | 0.00 |
| Cl52 | 4.23 | −2.95 1.40 −2.70 | 0.03 | 0.00 |
| Cl28 | 4.25 | −0.91 −3.99 1.14 | 0.08 | −0.04 |
| Cl71 | 4.29 | 3.03 3.02 −0.28 | 0.13 | −0.01 |
| Cl49 | 4.34 | 3.31 −2.76 0.49 | 0.03 | 0.01 |
| Cl25 | 4.34 | −1.72 1.50 3.70 | 0.01 | 0.01 |
| Cl39 | 4.43 | 0.42 −3.39 −2.82 | 0.15 | 0.00 |
| Cl26 | 4.45 | −2.75 −2.22 2.69 | 0.05 | 0.00 |

VASP's levels round the last filled one were these, in eV.

```
 spin component 1
 k-point     1 :       0.1880    0.3950    0.4580
  band No.  band energies     occupation
    394       1.8435      1.00000
    395       1.8540      1.00000
    396       1.8576      1.00000
    397       1.8701      1.00000
    398       1.8776      1.00000
    399       1.9013      1.00000
    400       3.0738      0.00000
    401       3.6603      0.00000
    402       3.7519      0.00000
    403       3.7994      0.00000
    404       3.8653      0.00000
    405       3.9932      0.00000
 spin component 2
 k-point     1 :       0.1880    0.3950    0.4580
  band No.  band energies     occupation
    389       1.8722      1.00000
    390       1.8786      1.00000
    391       1.8942      1.00000
    392       1.9094      1.00000
    393       1.9284      1.00000
    394       1.9871      0.76757
    395       2.0078      0.23243
    396       3.0712      0.00000
    397       3.2395      0.00000
    398       3.3719      0.00000
    399       3.6353      0.00000
    400       3.8393      0.00000
```

The mean potential at the atoms differs from the perfect cell's so that +0.062 eV is added to each, and the perfect cell's highest filled level, 2.426 eV, is taken away. The shares are from VASP's projections on the atoms.

| Spin | Band | Level (eV) | Filling | Atoms spanned | Largest shares |
|---|---|---|---|---|---|
| up | 399 | −0.46 | 1.00 | 7.1 | Cu99 25%, Cu107 19%, Cu94 15% |
| up | 400 | 0.71 | 0.00 | 4.6 | P13 34%, Cl30 16%, Cl67 16% |
| down | 394 | −0.38 | 0.77 | 5.8 | Cu100 27%, Cu99 20%, Cu107 20% |
| down | 395 | −0.36 | 0.23 | 7 | Cu98 24%, Cu91 20%, Cu108 16% |
| down | 396 | 0.71 | 0.00 | 4.6 | P13 34%, Cl30 16%, Cl67 16% |
| down | 397 | 0.88 | 0.00 | 1.4 | Co86 84%, Cl33 5%, Cl31 4% |

The defect, or an ion beside it, has taken one or more electrons from the host, each of which leaves a hole. The orbital that holds the hole, or part of it, spans 5.8 atoms and lies near the valence band's edge, so the hole has gone to the band. From this start the defect doesn't localise that carrier, so this isn't counted as a charge state of its own. The carrier is taken as free, which leaves out any weaker binding.

##### Charge −2

VASP printed this energy after each step of the relaxation, in eV, and then these last iterations.

```
   1 F= -.86705205E+03 E0= -.86705205E+03  d E =-.201511E-13  mag=     4.0031
   1 F= -.86757117E+03 E0= -.86757117E+03  d E =-.653835E-17  mag=     3.9951
   1 F= -.86780170E+03 E0= -.86780170E+03  d E =-.193894E-33  mag=     4.0000
   1 F= -.86788816E+03 E0= -.86788816E+03  d E =-.284834E-25  mag=     4.0000
   1 F= -.86790872E+03 E0= -.86790872E+03  d E =-.533923E-24  mag=     3.9999
   1 F= -.86791891E+03 E0= -.86791891E+03  d E =-.432819E-24  mag=     3.9972
   1 F= -.86792539E+03 E0= -.86792539E+03  d E =-.214065E-25  mag=     4.0000
   1 F= -.86790247E+03 E0= -.86790247E+03  d E =-.274722E-27  mag=     4.0050
   1 F= -.86792920E+03 E0= -.86792920E+03  d E =-.430464E-24  mag=     4.0000
   1 F= -.86793610E+03 E0= -.86793610E+03  d E =-.826767E-26  mag=     4.0007
   1 F= -.86793663E+03 E0= -.86793663E+03  d E =-.595610E-18  mag=     4.0000
   1 F= -.86793288E+03 E0= -.86793288E+03  d E =-.136773E-26  mag=     4.0000
   1 F= -.86794009E+03 E0= -.86794009E+03  d E =-.140943E-30  mag=     4.0000
   1 F= -.86739986E+03 E0= -.86739986E+03  d E =-.635975E-31  mag=    -4.0022
   1 F= -.86791091E+03 E0= -.86791091E+03  d E =-.592793E-26  mag=     4.0000
   1 F= -.86791695E+03 E0= -.86791695E+03  d E =-.189113E-28  mag=     4.0000
   1 F= -.86793501E+03 E0= -.86793501E+03  d E =-.167825E-11  mag=     4.0006
   1 F= -.86793716E+03 E0= -.86793716E+03  d E =-.867937E+03  mag=     4.0000
   2 F= -.86793795E+03 E0= -.86793795E+03  d E =-.867938E+03  mag=     4.0000
   3 F= -.86793853E+03 E0= -.86793853E+03  d E =-.867939E+03  mag=     4.0000
   4 F= -.86793111E+03 E0= -.86793111E+03  d E =-.867931E+03  mag=     4.0000
   5 F= -.86793554E+03 E0= -.86793554E+03  d E =-.867936E+03  mag=     4.0000
   6 F= -.86789375E+03 E0= -.86789375E+03  d E =-.867894E+03  mag=     4.0000
   7 F= -.86793945E+03 E0= -.86793945E+03  d E =-.867939E+03  mag=     4.0000
   8 F= -.86794016E+03 E0= -.86794016E+03  d E =-.867940E+03  mag=     4.0000
   9 F= -.86792601E+03 E0= -.86792601E+03  d E =-.867926E+03  mag=     4.0000
  10 F= -.86794027E+03 E0= -.86794027E+03  d E =-.867940E+03  mag=     4.0000
  11 F= -.86794095E+03 E0= -.86794095E+03  d E =-.867941E+03  mag=     4.0000
  12 F= -.86793800E+03 E0= -.86793800E+03  d E =-.867938E+03  mag=     4.0000
   1 F= -.86794193E+03 E0= -.86794193E+03  d E =-.610124E-25  mag=     4.0000

       N       E                     dE             d eps       ncg     rms          rms(c)
...
DAV:   5    -0.867945757258E+03   -0.22245E-02   -0.85171E-02  2440   0.602E-01    0.695E-01
DAV:   6    -0.867945151635E+03    0.60562E-03   -0.64457E-03  2728   0.287E-01    0.542E-01
DAV:   7    -0.867943590758E+03    0.15609E-02   -0.13944E-03  1392   0.266E-01    0.257E-01
DAV:   8    -0.867941935019E+03    0.16557E-02   -0.54700E-03  2264   0.276E-01    0.108E-01
DAV:   9    -0.867941946806E+03   -0.11787E-04   -0.28743E-03  1912   0.136E-01    0.149E-01
DAV:  10    -0.867941932527E+03    0.14279E-04   -0.43860E-04   920   0.678E-02
   1 F= -.86794193E+03 E0= -.86794193E+03  d E =-.610124E-25  mag=     4.0000

  free  energy   TOTEN  =      -867.94193253 eV
  energy  without entropy=     -867.94193253  energy(sigma->0) =     -867.94193253
```

It has 2 electrons more than the nominal charges would give. It started from the perfect crystal's positions, with the bonds round one or two ions bent to hold the extra charge, slightly shaken. In 30 steps F fell by 0.89 eV, E0 ended at −867.9419 eV, and the largest force ended at 0.086 eV/Å. The cell's moment is 4.00 μB, against 0.00 without the defect. The last 14 of those steps, a run of their own, and the second sampling of k took 56 min of wall time on 16 CPU cores.

Its atoms are B 1 to 4, Al 5 to 10, P 11 to 13, Cl 14 to 85, Co 86 to 90 and Cu 91 to 108. These are the relaxed atoms nearest to the defect, and any others that moved far, with the moments that VASP found in their spheres.

| Atom | From the defect (Å) | Offset x, y, z (Å) | Moved (Å) | Moment (μB) |
|---|---|---|---|---|
| Co86 (the defect's) | 0.00 | 0.00 0.00 0.00 | 0.09 | 2.97 |
| Cl32 | 2.16 | 1.72 −0.19 −1.30 | 0.33 | 0.20 |
| Cl33 | 2.17 | −1.75 −1.08 −0.69 | 0.23 | 0.19 |
| Cl31 | 2.18 | 0.61 −0.77 1.94 | 0.22 | 0.19 |
| Cl66 | 2.18 | −0.60 2.09 0.18 | 0.33 | 0.18 |
| Cl37 | 4.12 | 0.41 2.74 −3.06 | 0.10 | 0.04 |
| Cl60 | 4.21 | 1.53 2.46 3.05 | 0.06 | 0.00 |
| Cl52 | 4.25 | −2.96 1.40 −2.70 | 0.06 | 0.00 |
| Cl71 | 4.26 | 2.98 3.03 −0.25 | 0.09 | −0.01 |
| Cl28 | 4.30 | −0.96 −4.02 1.17 | 0.07 | −0.04 |
| Cl25 | 4.35 | −1.75 1.47 3.70 | 0.05 | 0.00 |
| Cl39 | 4.36 | 0.36 −3.35 −2.77 | 0.11 | 0.00 |
| Cl49 | 4.36 | 3.33 −2.77 0.53 | 0.06 | 0.00 |
| Cl26 | 4.52 | −2.80 −2.27 2.73 | 0.09 | 0.00 |

VASP's levels round the last filled one were these, in eV.

```
 spin component 1
 k-point     1 :       0.1880    0.3950    0.4580
  band No.  band energies     occupation
    394       2.1278      1.00000
    395       2.1482      1.00000
    396       2.2787      1.00000
    397       2.3755      1.00000
    398       2.4921      1.00000
    399       2.5121      1.00000
    400       2.9071      0.00000
    401       3.6195      0.00000
    402       3.7254      0.00000
    403       3.7873      0.00000
    404       3.9631      0.00000
    405       3.9655      0.00000
 spin component 2
 k-point     1 :       0.1880    0.3950    0.4580
  band No.  band energies     occupation
    390       2.1205      1.00000
    391       2.1531      1.00000
    392       2.2770      1.00000
    393       2.3764      1.00000
    394       2.4899      1.00000
    395       2.5130      1.00000
    396       2.9047      0.00000
    397       3.2773      0.00000
    398       3.4467      0.00000
    399       3.6718      0.00000
    400       3.7312      0.00000
    401       3.9396      0.00000
```

The mean potential at the atoms differs from the perfect cell's so that +0.028 eV is added to each, and the perfect cell's highest filled level, 2.426 eV, is taken away. The shares are from VASP's projections on the atoms.

| Spin | Band | Level (eV) | Filling | Atoms spanned | Largest shares |
|---|---|---|---|---|---|
| up | 399 | 0.11 | 1.00 | 2.4 | Cu91 62%, Cu98 17%, Cl43 8% |
| up | 400 | 0.51 | 0.00 | 4.6 | P13 34%, Cl30 16%, Cl67 16% |
| down | 395 | 0.11 | 1.00 | 2.3 | Cu91 62%, Cu98 17%, Cl43 8% |
| down | 396 | 0.51 | 0.00 | 4.7 | P13 34%, Cl30 16%, Cl67 16% |
| down | 397 | 0.88 | 0.00 | 1.5 | Co86 82%, Cl32 6%, Cl33 5% |

VASP's potentials at the atoms were these, in eV.

```
       1 -33.7646       2 -33.9158       3 -34.0272       4 -33.7041       5 -81.7197
       6 -82.0857       7 -81.7674       8 -82.1971       9 -81.7030      10 -81.4690
      11 -91.9595      12 -91.5844      13 -94.9171      14 -97.0415      15 -97.8922
      16 -97.9016      17 -97.7813      18 -96.8341      19 -97.4593      20 -96.9567
      21 -97.0838      22 -97.2496      23 -96.8543      24 -97.2993      25 -96.7695
      26 -96.4108      27 -97.2944      28 -97.3960      29 -97.1271      30 -99.8049
      31 -95.0465      32 -95.1334      33 -95.1353      34 -96.6350      35 -97.1139
      36 -97.2548      37 -96.5368      38 -96.8462      39 -95.9226      40 -97.1257
      41 -96.7496      42 -96.9820      43 -95.9054      44 -97.1688      45 -96.8470
      46 -96.6099      47 -97.6046      48 -96.6864      49 -97.2051      50 -97.3470
      51 -97.4281      52 -97.4297      53 -97.4822      54 -97.3063      55 -96.9405
      56 -97.3475      57 -97.3844      58 -96.9329      59 -97.0642      60 -96.9023
      61 -97.3871      62 -96.8782      63 -97.5027      64 -97.7487      65 -97.0193
      66 -95.0884      67 -99.7834      68 -99.7620      69 -99.7715      70 -96.4802
      71 -96.8414      72 -97.4752      73 -97.1836      74 -97.1791      75 -96.4822
      76 -97.2340      77 -97.0806      78 -97.5470      79 -96.5048      80 -96.7026
      81 -97.1770      82 -96.8699      83 -97.0128      84 -96.7440      85 -97.5882
      86 -92.3561      87 -92.2610      88 -92.1915      89 -91.9935      90 -92.3604
      91 -72.0788      92 -73.8783      93 -72.7929      94 -73.0794      95 -72.4989
      96 -73.0281      97 -73.0302      98 -72.6901      99 -72.8309     100 -72.5957
     101 -73.6150     102 -72.8533     103 -72.7907     104 -72.7584     105 -73.5631
     106 -73.4765     107 -73.1541     108 -72.4083
```

The point-charge model gives +1.104 eV for the images. Beyond 6.31 Å the 66 far atoms' potentials differ from the model's by +0.064 V, with a scatter of 0.090 V. So E_corr = 1.104 − (−2)(0.064) = +1.232 eV.

E_defect − E_perfect = −867.9419 − (−869.9112) = 1.969 eV.

With the second sampling of k the same atoms gave this.

```
   1 F= -.86787954E+03 E0= -.86787954E+03  d E =-.202683E-13  mag=     4.0000
```

There the difference is −867.8795 − (−869.8993) = 2.020 eV. The error bar is √(0.051² + 0.180² + 0.006²), which is rounded to 0.19 eV.

Against the pure elements, with E_F = 0, E_f = 1.969 + (1.232) − (−10.916) + (−8.894) + (−2)(2.439) = 0.34 ± 0.19 eV. It becomes 0.34 − (−2.21) + (−0.10) = 2.45 eV when fixed by the rival phases.

##### Its transition levels

Only charge −2 counts as a state of its own, so no level is found.

#### The Cu vacancy, on site Cu7

##### Charge +1, started with one P oxidised by two

VASP printed this energy after each step of the relaxation, in eV, and then these last iterations.

```
   1 F= -.82477912E+03 E0= -.82477428E+03  d E =-.966965E-02  mag=     0.1426
   1 F= -.84484969E+03 E0= -.84484606E+03  d E =-.727023E-02  mag=     0.3584
   1 F= -.85185182E+03 E0= -.85184811E+03  d E =-.742457E-02  mag=     0.3446
   1 F= -.85482474E+03 E0= -.85482055E+03  d E =-.839294E-02  mag=    -1.5385
   1 F= -.85695827E+03 E0= -.85695211E+03  d E =-.123317E-01  mag=    -1.2627
   1 F= -.85696412E+03 E0= -.85695963E+03  d E =-.898181E-02  mag=    -0.3041
   1 F= -.85994892E+03 E0= -.85994842E+03  d E =-.859949E+03  mag=    -0.3543
   2 F= -.86044858E+03 E0= -.86044312E+03  d E =-.860449E+03  mag=    -0.8086
   3 F= -.86087818E+03 E0= -.86087105E+03  d E =-.860878E+03  mag=    -0.7437
   4 F= -.86101167E+03 E0= -.86101026E+03  d E =-.861012E+03  mag=    -0.6529
   1 F= -.86095240E+03 E0= -.86094560E+03  d E =-.136046E-01  mag=    -0.7232
   1 F= -.86128750E+03 E0= -.86127866E+03  d E =-.176973E-01  mag=     0.4865

       N       E                     dE             d eps       ncg     rms          rms(c)
DAV:   1    -0.861291461845E+03   -0.86129E+03   -0.27297E-02  1410   0.270E-01    0.242E+00
DAV:   2    -0.861287033506E+03    0.44283E-02   -0.12298E-02  1020   0.355E-01    0.880E-01
DAV:   3    -0.861287504329E+03   -0.47082E-03   -0.20950E-03   975   0.144E-01
   1 F= -.86128750E+03 E0= -.86127866E+03  d E =-.176973E-01  mag=     0.4865

  free  energy   TOTEN  =      -861.28750433 eV
  energy  without entropy=     -861.26980701  energy(sigma->0) =     -861.27865567
```

It started from the atoms of charge −1, with that cation's neighbours drawn in. In 12 steps F fell by 36.51 eV, E0 ended at −861.2787 eV, and the largest force ended at 0.635 eV/Å. The relaxation hadn't ended, with about 0.19 eV still to gain, so the energy is an upper bound. The cell's moment is 0.54 μB, against 0.00 without the defect. The last 7 of those steps, a run of their own, took 390 min of wall time on 60 CPU cores.

Its atoms are B 1 to 4, Al 5 to 10, P 11 to 14, Cl 15 to 86, Co 87 to 90 and Cu 91 to 107. These are the relaxed atoms nearest to the defect, and any others that moved far, with the moments that VASP found in their spheres.

| Atom | From the defect (Å) | Offset x, y, z (Å) | Moved (Å) | Moment (μB) |
|---|---|---|---|---|
| Cl37 | 2.18 | 0.42 −0.06 2.14 | 0.21 | 0.05 |
| Cl43 | 2.18 | −1.83 −0.36 −1.14 | 0.11 | 0.03 |
| Cl84 | 2.38 | 1.56 0.86 −1.58 | 0.16 | −0.01 |
| Cu97 | 2.58 | −0.94 −2.32 −0.61 | 0.16 | 0.27 |
| Cu96 | 2.69 | −2.43 −0.78 0.85 | 0.20 | 0.15 |
| Cu102 | 2.94 | 1.92 −1.35 −1.77 | 0.37 | −0.08 |
| Cl41 | 3.07 | −0.71 2.98 0.31 | 0.07 | 0.01 |
| Cl59 | 3.73 | 2.71 −2.55 0.29 | 0.18 | −0.01 |
| Cl44 | 3.73 | −0.61 −3.47 1.20 | 0.16 | 0.05 |
| Cl81 | 3.84 | 0.49 −2.97 −2.39 | 0.15 | 0.01 |
| Co89 | 3.88 | −1.21 0.25 3.68 | 0.04 | 2.70 |
| B4 | 3.91 | 1.25 1.62 −3.33 | 0.10 | 0.00 |
| Cu92 | 4.02 | 2.31 0.30 3.27 | 0.39 | −0.03 |
| Cl50 | 4.12 | −0.28 0.71 −4.05 | 0.15 | −0.01 |

VASP's levels round the last filled one were these, in eV.

```
 spin component 1
 k-point     1 :       0.1880    0.3950    0.4580
  band No.  band energies     occupation
    383       1.7592      1.00000
    384       1.7748      1.00000
    385       1.8044      1.00000
    386       1.8190      1.00000
    387       1.8360      1.00000
    388       1.8990      0.76757
    389       1.9092      0.50324
    390       3.4481      0.00000
    391       3.4869      0.00000
    392       3.7453      0.00000
    393       3.8558      0.00000
    394       3.9272      0.00000
 spin component 2
 k-point     1 :       0.1880    0.3950    0.4580
  band No.  band energies     occupation
    383       1.7930      1.00000
    384       1.8211      1.00000
    385       1.8347      1.00000
    386       1.8590      0.99981
    387       1.8668      0.99868
    388       1.9044      0.63731
    389       1.9280      0.09339
    390       3.4449      0.00000
    391       3.4849      0.00000
    392       3.9860      0.00000
    393       4.1474      0.00000
    394       4.2103      0.00000
```

The mean potential at the atoms differs from the perfect cell's so that +0.109 eV is added to each, and the perfect cell's highest filled level, 2.426 eV, is taken away. The shares are from VASP's projections on the atoms.

| Spin | Band | Level (eV) | Filling | Atoms spanned | Largest shares |
|---|---|---|---|---|---|
| up | 388 | −0.42 | 0.77 | 4.4 | Cu107 36%, Cu102 30%, Cu98 6% |
| up | 389 | −0.41 | 0.50 | 7.6 | Cu98 29%, Cu94 15%, Cu106 11% |
| down | 388 | −0.41 | 0.64 | 5.3 | Cu99 38%, Cu95 14%, Cu106 11% |
| down | 389 | −0.39 | 0.09 | 6.1 | Cu97 30%, Cu91 20%, Cu96 16% |

The orbital that holds the hole, or part of it, spans 4.4 atoms and lies near the valence band's edge, so the hole has gone to the band. From this start the defect doesn't localise that carrier, so this isn't counted as a charge state of its own. The carrier is taken as free, which leaves out any weaker binding.

##### Charge 0

VASP printed this energy after each step of the relaxation, in eV, and then these last iterations.

```
   1 F= -.85895108E+03 E0= -.85894548E+03  d E =-.111995E-01  mag=     0.6688
   1 F= -.85940276E+03 E0= -.85939717E+03  d E =-.859403E+03  mag=     0.6681
   2 F= -.85948996E+03 E0= -.85948629E+03  d E =-.859490E+03  mag=     0.9032
   3 F= -.85952289E+03 E0= -.85952282E+03  d E =-.859523E+03  mag=     1.0083
   4 F= -.85951605E+03 E0= -.85951605E+03  d E =-.859516E+03  mag=     1.0427
   1 F= -.85947461E+03 E0= -.85947175E+03  d E =-.571924E-02  mag=     1.0000
   1 F= -.85952228E+03 E0= -.85951790E+03  d E =-.876272E-02  mag=     0.9019

       N       E                     dE             d eps       ncg     rms          rms(c)
...
DAV:  15    -0.859525356310E+03    0.54811E-03   -0.85202E-03  2440   0.713E-01    0.886E-01
DAV:  16    -0.859523523275E+03    0.18330E-02   -0.50334E-03  1728   0.579E-01    0.768E-01
DAV:  17    -0.859521598170E+03    0.19251E-02   -0.94325E-03  2256   0.660E-01    0.505E-01
DAV:  18    -0.859522159836E+03   -0.56167E-03   -0.46140E-03  2224   0.271E-01    0.313E-01
DAV:  19    -0.859522453000E+03   -0.29316E-03   -0.59147E-04  1056   0.102E-01    0.353E-01
DAV:  20    -0.859522282578E+03    0.17042E-03   -0.13547E-04   880   0.555E-02
   1 F= -.85952228E+03 E0= -.85951790E+03  d E =-.876272E-02  mag=     0.9019

  free  energy   TOTEN  =      -859.52228258 eV
  energy  without entropy=     -859.51351985  energy(sigma->0) =     -859.51790122
```

It started from PET-MAD's structure, with the bonds round one or two ions bent to hold the extra charge, slightly shaken. In 7 steps F fell by 0.57 eV, E0 ended at −859.5179 eV, and the largest force ended at 0.103 eV/Å. The cell's moment is 0.94 μB, against 0.00 without the defect. The relaxation and the second sampling of k took 383 min of wall time on 16 CPU cores.

Its atoms are B 1 to 4, Al 5 to 10, P 11 to 14, Cl 15 to 86, Co 87 to 90 and Cu 91 to 107. These are the relaxed atoms nearest to the defect, and any others that moved far, with the moments that VASP found in their spheres.

| Atom | From the defect (Å) | Offset x, y, z (Å) | Moved (Å) | Moment (μB) |
|---|---|---|---|---|
| Cl43 | 2.14 | −1.82 −0.25 −1.10 | 0.12 | 0.02 |
| Cl37 | 2.21 | 0.52 0.11 2.15 | 0.07 | 0.05 |
| Cl84 | 2.31 | 1.49 0.85 −1.54 | 0.16 | 0.00 |
| Cu97 | 2.53 | −0.91 −2.26 −0.68 | 0.17 | 0.22 |
| Cu96 | 2.55 | −2.27 −0.73 0.90 | 0.18 | 0.11 |
| Cu102 | 2.88 | 1.90 −1.34 −1.69 | 0.30 | 0.08 |
| Cl41 | 3.15 | −0.68 3.06 0.30 | 0.02 | 0.00 |
| Cl44 | 3.64 | −0.60 −3.39 1.18 | 0.16 | 0.04 |
| Cl59 | 3.73 | 2.72 −2.54 0.33 | 0.14 | 0.00 |
| B4 | 3.83 | 1.20 1.56 −3.29 | 0.07 | 0.00 |
| Cl81 | 3.84 | 0.51 −2.95 −2.41 | 0.12 | 0.04 |
| Co89 | 3.86 | −1.15 0.32 3.67 | 0.08 | 2.69 |
| Cl50 | 4.08 | −0.32 0.65 −4.02 | 0.09 | 0.01 |
| Cu92 | 4.12 | 2.47 0.05 3.31 | 0.16 | 0.00 |

VASP's levels round the last filled one were these, in eV.

```
 spin component 1
 k-point     1 :       0.1880    0.3950    0.4580
  band No.  band energies     occupation
    384       1.9310      1.00000
    385       1.9936      1.00000
    386       1.9982      1.00000
    387       2.0105      1.00000
    388       2.0224      1.00000
    389       2.1254      0.96771
    390       3.3662      0.00000
    391       3.4014      0.00000
    392       3.7918      0.00000
    393       3.8377      0.00000
    394       3.9290      0.00000
    395       3.9448      0.00000
 spin component 2
 k-point     1 :       0.1880    0.3950    0.4580
  band No.  band energies     occupation
    383       2.0059      1.00000
    384       2.0175      1.00000
    385       2.0292      1.00000
    386       2.0643      1.00000
    387       2.0890      1.00000
    388       2.1384      0.82298
    389       2.1629      0.20931
    390       3.3630      0.00000
    391       3.3982      0.00000
    392       3.9400      0.00000
    393       4.1071      0.00000
    394       4.1808      0.00000
```

The mean potential at the atoms differs from the perfect cell's so that +0.077 eV is added to each, and the perfect cell's highest filled level, 2.426 eV, is taken away. The shares are from VASP's projections on the atoms.

| Spin | Band | Level (eV) | Filling | Atoms spanned | Largest shares |
|---|---|---|---|---|---|
| up | 389 | −0.22 | 0.97 | 4.4 | Cu98 40%, Cu106 19%, Cu94 14% |
| up | 390 | 1.02 | 0.00 | 4.6 | P14 34%, Cl31 16%, Cl68 16% |
| down | 388 | −0.21 | 0.82 | 4.4 | Cu99 40%, Cu106 19%, Cu98 13% |
| down | 389 | −0.19 | 0.21 | 6.3 | Cu97 29%, Cu107 16%, Cu91 13% |

The orbital that holds the hole, or part of it, spans 4.4 atoms and lies near the valence band's edge, so the hole has gone to the band. From this start the defect doesn't localise that carrier, so this isn't counted as a charge state of its own. The carrier is taken as free, which leaves out any weaker binding.

##### Charge −1

VASP printed this energy after each step of the relaxation, in eV, and then these last iterations.

```
   1 F= -.85683107E+03 E0= -.85683107E+03  d E =-.160483E-22  mag=     0.0011
   1 F= -.85679906E+03 E0= -.85679906E+03  d E =-.856799E+03  mag=    -0.0884
   2 F= -.85701820E+03 E0= -.85701820E+03  d E =-.857018E+03  mag=     0.0944
   3 F= -.85706344E+03 E0= -.85706344E+03  d E =-.857063E+03  mag=     0.0520
   4 F= -.85711732E+03 E0= -.85711732E+03  d E =-.857117E+03  mag=     0.0025
   5 F= -.85712335E+03 E0= -.85712335E+03  d E =-.857123E+03  mag=     0.0024
   6 F= -.85713373E+03 E0= -.85713373E+03  d E =-.857134E+03  mag=     0.0007
   7 F= -.85713556E+03 E0= -.85713556E+03  d E =-.857136E+03  mag=    -0.0036
   8 F= -.85708698E+03 E0= -.85708698E+03  d E =-.857087E+03  mag=     0.0002
   9 F= -.85714654E+03 E0= -.85714654E+03  d E =-.857147E+03  mag=     0.0009
  10 F= -.85715433E+03 E0= -.85715433E+03  d E =-.857154E+03  mag=    -0.0003
  11 F= -.85715028E+03 E0= -.85715028E+03  d E =-.857150E+03  mag=     0.0016
  12 F= -.85715973E+03 E0= -.85715973E+03  d E =-.857160E+03  mag=     0.0002
  13 F= -.85716028E+03 E0= -.85716028E+03  d E =-.857160E+03  mag=    -0.0008
  14 F= -.85715844E+03 E0= -.85715844E+03  d E =-.857158E+03  mag=     0.0003
  15 F= -.85716295E+03 E0= -.85716295E+03  d E =-.857163E+03  mag=     0.0009
  16 F= -.85715850E+03 E0= -.85715850E+03  d E =-.857158E+03  mag=     0.0006
  17 F= -.85716373E+03 E0= -.85716373E+03  d E =-.857164E+03  mag=    -0.0007
  18 F= -.85716295E+03 E0= -.85716295E+03  d E =-.857163E+03  mag=     0.0005
  19 F= -.85716691E+03 E0= -.85716691E+03  d E =-.857167E+03  mag=    -0.0005
  20 F= -.85716716E+03 E0= -.85716716E+03  d E =-.857167E+03  mag=    -0.0001
   1 F= -.85716828E+03 E0= -.85716828E+03  d E =-.464293E-31  mag=    -0.0000

       N       E                     dE             d eps       ncg     rms          rms(c)
...
DAV:   5    -0.857170733294E+03   -0.62504E-02   -0.73461E-02  2272   0.592E-01    0.834E-01
DAV:   6    -0.857171514848E+03   -0.78155E-03   -0.61264E-03  2360   0.244E-01    0.553E-01
DAV:   7    -0.857169039928E+03    0.24749E-02   -0.43988E-03  1984   0.223E-01    0.458E-01
DAV:   8    -0.857168372929E+03    0.66700E-03   -0.55606E-03  2128   0.303E-01    0.166E-01
DAV:   9    -0.857168373407E+03   -0.47799E-06   -0.24996E-03  1840   0.123E-01    0.145E-01
DAV:  10    -0.857168284461E+03    0.88946E-04   -0.26316E-04   896   0.545E-02
   1 F= -.85716828E+03 E0= -.85716828E+03  d E =-.464293E-31  mag=    -0.0000

  free  energy   TOTEN  =      -857.16828446 eV
  energy  without entropy=     -857.16828446  energy(sigma->0) =     -857.16828446
```

At this charge every ion could keep its nominal one. It started from the perfect crystal's positions, slightly shaken. In 22 steps F fell by 0.34 eV, E0 ended at −857.1683 eV, and the largest force ended at 0.059 eV/Å. The cell's moment is 0.00 μB, against 0.00 without the defect. The relaxation and the second sampling of k took 206 min of wall time on 16 CPU cores.

Its atoms are B 1 to 4, Al 5 to 10, P 11 to 14, Cl 15 to 86, Co 87 to 90 and Cu 91 to 107. These are the relaxed atoms nearest to the defect, and any others that moved far, with the moments that VASP found in their spheres.

| Atom | From the defect (Å) | Offset x, y, z (Å) | Moved (Å) | Moment (μB) |
|---|---|---|---|---|
| Cl43 | 2.13 | −1.78 −0.34 −1.11 | 0.16 | 0.00 |
| Cl37 | 2.22 | 0.53 0.12 2.15 | 0.07 | 0.05 |
| Cl84 | 2.35 | 1.53 0.89 −1.55 | 0.14 | 0.00 |
| Cu97 | 2.46 | −0.82 −2.27 −0.48 | 0.21 | 0.00 |
| Cu96 | 2.60 | −2.32 −0.77 0.89 | 0.14 | 0.01 |
| Cu102 | 2.87 | 1.83 −1.30 −1.79 | 0.41 | 0.00 |
| Cl41 | 3.15 | −0.68 3.06 0.31 | 0.02 | 0.00 |
| Cl44 | 3.74 | −0.60 −3.43 1.37 | 0.09 | 0.00 |
| Cl59 | 3.76 | 2.73 −2.56 0.35 | 0.11 | 0.00 |
| Co89 | 3.82 | −1.18 0.30 3.62 | 0.05 | 2.69 |
| Cl81 | 3.86 | 0.53 −3.01 −2.36 | 0.17 | 0.00 |
| B4 | 3.86 | 1.21 1.61 −3.29 | 0.07 | 0.00 |
| Cl50 | 4.11 | −0.27 0.68 −4.04 | 0.13 | 0.00 |
| Cu92 | 4.13 | 2.46 0.05 3.31 | 0.16 | 0.00 |

VASP's levels round the last filled one were these, in eV.

```
 spin component 1
 k-point     1 :       0.1880    0.3950    0.4580
  band No.  band energies     occupation
    384       2.2126      1.00000
    385       2.2585      1.00000
    386       2.4009      1.00000
    387       2.4535      1.00000
    388       2.5654      1.00000
    389       2.6822      1.00000
    390       3.2270      0.00000
    391       3.4050      0.00000
    392       3.7993      0.00000
    393       3.8020      0.00000
    394       3.8832      0.00000
    395       4.0190      0.00000
 spin component 2
 k-point     1 :       0.1880    0.3950    0.4580
  band No.  band energies     occupation
    384       2.2122      1.00000
    385       2.2579      1.00000
    386       2.4006      1.00000
    387       2.4530      1.00000
    388       2.5654      1.00000
    389       2.6819      1.00000
    390       3.2244      0.00000
    391       3.4000      0.00000
    392       3.8348      0.00000
    393       3.9885      0.00000
    394       4.0574      0.00000
    395       4.3196      0.00000
```

The mean potential at the atoms differs from the perfect cell's so that +0.043 eV is added to each, and the perfect cell's highest filled level, 2.426 eV, is taken away. The shares are from VASP's projections on the atoms.

| Spin | Band | Level (eV) | Filling | Atoms spanned | Largest shares |
|---|---|---|---|---|---|
| up | 388 | 0.18 | 1.00 | 3.1 | Cu91 47%, Cu97 31%, Cl44 6% |
| up | 389 | 0.30 | 1.00 | 3.5 | Cu97 48%, Cu96 20%, Cu91 8% |
| up | 390 | 0.84 | 0.00 | 4.7 | P14 34%, Cl31 16%, Cl68 16% |
| down | 388 | 0.18 | 1.00 | 3.1 | Cu91 47%, Cu97 31%, Cl44 6% |
| down | 389 | 0.30 | 1.00 | 3.5 | Cu97 48%, Cu96 21%, Cu91 8% |
| down | 390 | 0.84 | 0.00 | 4.7 | P14 34%, Cl31 16%, Cl68 16% |

VASP's potentials at the atoms were these, in eV.

```
       1 -33.8935       2 -33.8304       3 -33.8495       4 -33.2232       5 -81.7438
       6 -81.9511       7 -81.4837       8 -81.9027       9 -81.6595      10 -81.6208
      11 -91.6213      12 -94.3526      13 -91.8086      14 -94.5929      15 -96.9441
      16 -97.5441      17 -97.5648      18 -97.4643      19 -96.7957      20 -97.1793
      21 -96.9534      22 -97.0994      23 -97.1727      24 -96.7175      25 -97.1660
      26 -96.9717      27 -96.6842      28 -97.3480      29 -97.5463      30 -97.1079
      31 -99.4798      32 -99.2289      33 -99.1982      34 -99.2519      35 -96.6402
      36 -97.0129      37 -96.2938      38 -96.5753      39 -96.9944      40 -96.2463
      41 -96.8541      42 -96.8295      43 -96.1302      44 -95.8939      45 -97.0024
      46 -96.6943      47 -96.1754      48 -97.5400      49 -96.6854      50 -96.8711
      51 -97.0804      52 -97.6948      53 -97.7310      54 -97.6830      55 -97.0436
      56 -96.8853      57 -97.1712      58 -96.9855      59 -96.5744      60 -97.0122
      61 -97.0306      62 -97.1508      63 -96.6365      64 -97.3140      65 -97.5567
      66 -97.0125      67 -99.2544      68 -99.4775      69 -99.4486      70 -99.4327
      71 -96.2889      72 -96.8139      73 -97.3986      74 -96.9859      75 -96.9298
      76 -96.1652      77 -97.2233      78 -96.8103      79 -97.3294      80 -96.3094
      81 -96.6892      82 -96.9703      83 -96.7438      84 -96.7688      85 -96.0962
      86 -97.4055      87 -92.1936      88 -92.1492      89 -91.7404      90 -92.1956
      91 -72.1210      92 -73.4831      93 -72.7314      94 -73.0165      95 -72.3619
      96 -72.6129      97 -72.2343      98 -72.5919      99 -72.3383     100 -73.7226
     101 -72.7348     102 -72.4506     103 -72.6929     104 -73.3467     105 -73.3232
     106 -72.9523     107 -72.4097
```

The point-charge model gives +0.276 eV for the images. Beyond 6.31 Å the 62 far atoms' potentials differ from the model's by +0.045 V, with a scatter of 0.044 V. So E_corr = 0.276 − (−1)(0.045) = +0.321 eV.

E_defect − E_perfect = −857.1683 − (−869.9112) = 12.743 eV.

With the second sampling of k the same atoms gave this.

```
   1 F= -.85715023E+03 E0= -.85715023E+03  d E =-.292625E-23  mag=     0.0000
```

There the difference is −857.1502 − (−869.8993) = 12.749 eV. The error bar is √(0.006² + 0.044² + 0.003²), which is rounded to 0.05 eV.

Against the pure elements, with E_F = 0, E_f = 12.743 + (0.321) + (−10.534) + (−1)(2.439) = 0.09 ± 0.05 eV. It becomes 0.09 + (0.04) = 0.13 eV when fixed by the rival phases.

##### Its transition levels

Only charge −1 counts as a state of its own, so no level is found.

#### The Cu interstitial, from void 77

##### Charge +1, from void 22

VASP printed this energy after each step of the relaxation, in eV, and then these last iterations.

```
   1 F= -.88201507E+03 E0= -.88200932E+03  d E =-.115004E-01  mag=     2.0000
   1 F= -.88212546E+03 E0= -.88211946E+03  d E =-.882125E+03  mag=     2.0000
   2 F= -.88216775E+03 E0= -.88216197E+03  d E =-.882168E+03  mag=     2.0000
   3 F= -.88223376E+03 E0= -.88222809E+03  d E =-.882234E+03  mag=     2.0000
   4 F= -.88222055E+03 E0= -.88221481E+03  d E =-.882221E+03  mag=     2.0000
   5 F= -.88243014E+03 E0= -.88242460E+03  d E =-.882430E+03  mag=     2.0000
   6 F= -.88200283E+03 E0= -.88199749E+03  d E =-.882003E+03  mag=     2.0000
   7 F= -.88261379E+03 E0= -.88260831E+03  d E =-.882614E+03  mag=     2.0000
   8 F= -.88241033E+03 E0= -.88240515E+03  d E =-.882410E+03  mag=     2.0000
   9 F= -.88271424E+03 E0= -.88270893E+03  d E =-.882714E+03  mag=     2.0000
  10 F= -.88273273E+03 E0= -.88272744E+03  d E =-.882733E+03  mag=     2.0000
  11 F= -.88278712E+03 E0= -.88278183E+03  d E =-.882787E+03  mag=     2.0000
  12 F= -.88276838E+03 E0= -.88276268E+03  d E =-.882768E+03  mag=     2.0000
  13 F= -.88268485E+03 E0= -.88267928E+03  d E =-.882685E+03  mag=     2.0000
  14 F= -.88280558E+03 E0= -.88280015E+03  d E =-.882806E+03  mag=     2.0000
  15 F= -.88280632E+03 E0= -.88280099E+03  d E =-.882806E+03  mag=     2.0000
  16 F= -.88281945E+03 E0= -.88281394E+03  d E =-.882819E+03  mag=     2.0000
  17 F= -.88280886E+03 E0= -.88280338E+03  d E =-.882809E+03  mag=     2.0000
  18 F= -.88279407E+03 E0= -.88278860E+03  d E =-.882794E+03  mag=     2.0000
  19 F= -.88257164E+03 E0= -.88256621E+03  d E =-.882572E+03  mag=     2.0000
  20 F= -.88279347E+03 E0= -.88278806E+03  d E =-.882793E+03  mag=     2.0000
  21 F= -.88279075E+03 E0= -.88278548E+03  d E =-.882791E+03  mag=     2.0000
  22 F= -.88282406E+03 E0= -.88281871E+03  d E =-.882824E+03  mag=     2.0000
  23 F= -.88275241E+03 E0= -.88274712E+03  d E =-.882752E+03  mag=     2.0000
   1 F= -.88282965E+03 E0= -.88282431E+03  d E =-.106708E-01  mag=     2.0000
   1 F= -.88281800E+03 E0= -.88281264E+03  d E =-.107190E-01  mag=     2.0000
   1 F= -.88283635E+03 E0= -.88283099E+03  d E =-.107166E-01  mag=     2.0000
   1 F= -.88283774E+03 E0= -.88283236E+03  d E =-.107755E-01  mag=     2.0000
   1 F= -.88284227E+03 E0= -.88283732E+03  d E =-.989666E-02  mag=     2.0000

       N       E                     dE             d eps       ncg     rms          rms(c)
DAV:   1    -0.882852945626E+03   -0.88285E+03   -0.12031E-01  1112   0.618E-01    0.523E+00
DAV:   2    -0.882839051592E+03    0.13894E-01   -0.14399E-01  1264   0.496E-01    0.112E+00
DAV:   3    -0.882842498660E+03   -0.34471E-02   -0.69253E-03  1096   0.243E-01    0.732E-01
DAV:   4    -0.882842270232E+03    0.22843E-03   -0.10666E-03   848   0.122E-01
   1 F= -.88284227E+03 E0= -.88283732E+03  d E =-.989666E-02  mag=     2.0000

  free  energy   TOTEN  =      -882.84227023 eV
  energy  without entropy=     -882.83237357  energy(sigma->0) =     -882.83732190
```

It started from PET-OMat's structure, slightly shaken. In 29 steps F fell by 0.83 eV, E0 ended at −882.8373 eV, and the largest force ended at 0.132 eV/Å. The cell's moment is 2.00 μB, against 0.00 without the defect. The relaxation and the second sampling of k took 402 min of wall time on 16 CPU cores.

Its atoms are B 1 to 4, Al 5 to 10, P 11 to 14, Cl 15 to 86, Co 87 to 90 and Cu 91 to 109. These are the relaxed atoms nearest to the defect, and any others that moved far, with the moments that VASP found in their spheres.

| Atom | From the defect (Å) | Offset x, y, z (Å) | Moved (Å) | Moment (μB) |
|---|---|---|---|---|
| Cu109 (the defect's) | 0.00 | 0.00 0.00 0.00 |  | 0.05 |
| P14 | 2.14 | −0.96 −0.20 1.91 | 0.64 | 0.01 |
| Cl69 | 2.20 | 2.05 −0.80 0.00 | 1.56 | 0.08 |
| Cl74 | 2.42 | −0.05 2.32 −0.66 | 0.13 | 0.04 |
| Cl75 | 2.48 | −1.19 −0.75 −2.03 | 0.18 | 0.00 |
| Cl76 | 3.47 | −0.36 −3.45 −0.11 | 0.46 | 0.00 |
| Cl31 | 3.50 | −1.45 1.56 2.77 | 0.43 | 0.00 |
| Cl68 | 3.51 | 0.18 −1.03 3.35 | 0.68 | 0.00 |
| Cl70 | 3.57 | −2.65 −1.29 2.02 | 0.73 | 0.00 |
| Cu105 | 3.61 | 0.85 2.29 −2.66 | 0.37 | 0.11 |
| Al7 | 3.63 | −0.60 −2.89 −2.11 | 0.28 | 0.00 |
| Cl17 | 3.69 | −3.51 1.08 −0.34 | 0.10 | 0.00 |
| Cl80 | 3.71 | 2.28 0.47 −2.89 | 0.74 | 0.09 |
| Cu100 | 3.78 | 2.80 −1.60 −1.98 | 0.80 | 0.35 |
| Cl78 | 4.61 | 1.16 −3.00 −3.30 | 0.46 | 0.00 |
| Cl55 | 5.08 | 3.81 −3.30 −0.59 | 0.37 | 0.02 |
| Cu107 | 5.53 | 1.98 1.26 −5.00 | 0.82 | 0.16 |
| Cl62 | 6.16 | 4.33 −2.10 −3.85 | 0.51 | 0.02 |
| Cl45 | 6.53 | −3.03 4.08 4.11 | 0.31 | 0.03 |

VASP's levels round the last filled one were these, in eV.

```
 spin component 1
 k-point     1 :       0.1880    0.3950    0.4580
  band No.  band energies     occupation
    395       1.8668      1.00000
    396       1.8899      1.00000
    397       1.9084      1.00000
    398       1.9294      1.00000
    399       1.9437      1.00000
    400       1.9593      1.00000
    401       3.4745      0.00000
    402       3.8548      0.00000
    403       3.9035      0.00000
    404       3.9176      0.00000
    405       3.9333      0.00000
    406       4.0966      0.00000
 spin component 2
 k-point     1 :       0.1880    0.3950    0.4580
  band No.  band energies     occupation
    393       1.9498      1.00000
    394       1.9706      1.00000
    395       1.9836      1.00000
    396       2.0077      0.99992
    397       2.0275      0.99115
    398       2.0527      0.72244
    399       2.0691      0.28649
    400       2.4359      0.00000
    401       3.4717      0.00000
    402       3.9357      0.00000
    403       4.0498      0.00000
    404       4.1262      0.00000
```

The mean potential at the atoms differs from the perfect cell's so that −0.026 eV is added to each, and the perfect cell's highest filled level, 2.426 eV, is taken away. The shares are from VASP's projections on the atoms.

| Spin | Band | Level (eV) | Filling | Atoms spanned | Largest shares |
|---|---|---|---|---|---|
| up | 400 | −0.49 | 1.00 | 3 | Cu93 43%, Cu95 38% |
| up | 401 | 1.02 | 0.00 | 4.6 | P12 34%, Cl67 16%, Cl33 16% |
| down | 398 | −0.40 | 0.72 | 6.4 | Cu99 27%, Cu94 26%, Cu107 7% |
| down | 399 | −0.38 | 0.29 | 6.8 | Cu98 22%, Cu91 21%, Cu108 19% |

The defect, or an ion beside it, has taken one or more electrons from the host, each of which leaves a hole. The orbital that holds the hole, or part of it, spans 6.4 atoms and lies near the valence band's edge, so the hole has gone to the band. From this start the defect doesn't localise that carrier, so this isn't counted as a charge state of its own. The carrier is taken as free, which leaves out any weaker binding.

##### Charge +1, another start

VASP printed this energy after each step of the relaxation, in eV, and then these last iterations.

```
   1 F= -.88187234E+03 E0= -.88186628E+03  d E =-.121071E-01  mag=     1.9641
   1 F= -.88220225E+03 E0= -.88219643E+03  d E =-.882202E+03  mag=     2.0000
   2 F= -.88204926E+03 E0= -.88204339E+03  d E =-.882049E+03  mag=     2.0000
   3 F= -.88229518E+03 E0= -.88228929E+03  d E =-.882295E+03  mag=     2.0000
   4 F= -.88228417E+03 E0= -.88227826E+03  d E =-.882284E+03  mag=     2.0000
   5 F= -.88236027E+03 E0= -.88235451E+03  d E =-.882360E+03  mag=     2.0000
   6 F= -.88237111E+03 E0= -.88236535E+03  d E =-.882371E+03  mag=     2.0000
   7 F= -.88239453E+03 E0= -.88238872E+03  d E =-.882395E+03  mag=     2.0000
   8 F= -.88199423E+03 E0= -.88198877E+03  d E =-.881994E+03  mag=     2.0000
   9 F= -.88237000E+03 E0= -.88236436E+03  d E =-.882370E+03  mag=     2.0000
  10 F= -.88239021E+03 E0= -.88238476E+03  d E =-.882390E+03  mag=     2.0000
  11 F= -.88228897E+03 E0= -.88228375E+03  d E =-.882289E+03  mag=     2.0000
  12 F= -.88240477E+03 E0= -.88239910E+03  d E =-.882405E+03  mag=     2.0000
  13 F= -.88234141E+03 E0= -.88233619E+03  d E =-.882341E+03  mag=     2.0000
  14 F= -.88194876E+03 E0= -.88194385E+03  d E =-.881949E+03  mag=     2.0000
  15 F= -.88235337E+03 E0= -.88234832E+03  d E =-.882353E+03  mag=     2.0000
  16 F= -.88216855E+03 E0= -.88216355E+03  d E =-.882169E+03  mag=     2.0000
  17 F= -.88237837E+03 E0= -.88237319E+03  d E =-.882378E+03  mag=     2.0000
  18 F= -.88235380E+03 E0= -.88234799E+03  d E =-.882354E+03  mag=     2.0000
  19 F= -.88230760E+03 E0= -.88230200E+03  d E =-.882308E+03  mag=     2.0000
   1 F= -.88238765E+03 E0= -.88238283E+03  d E =-.963468E-02  mag=     2.0000
   1 F= -.88241117E+03 E0= -.88240570E+03  d E =-.109348E-01  mag=     2.0000

       N       E                     dE             d eps       ncg     rms          rms(c)
DAV:   1    -0.882411323106E+03   -0.88241E+03   -0.86577E-03  1184   0.182E-01    0.461E-01
DAV:   2    -0.882411191566E+03    0.13154E-03   -0.11371E-03   896   0.141E-01    0.337E-01
DAV:   3    -0.882411170963E+03    0.20603E-04   -0.64521E-04   872   0.709E-02
   1 F= -.88241117E+03 E0= -.88240570E+03  d E =-.109348E-01  mag=     2.0000

  free  energy   TOTEN  =      -882.41117096 eV
  energy  without entropy=     -882.40023615  energy(sigma->0) =     -882.40570355
```

It started from PET-MAD's structure, slightly shaken. In 22 steps F fell by 0.54 eV, E0 ended at −882.4057 eV, and the largest force ended at 0.205 eV/Å. The cell's moment is 2.00 μB, against 0.00 without the defect. The relaxation and the second sampling of k took 332 min of wall time on 16 CPU cores.

Its atoms are B 1 to 4, Al 5 to 10, P 11 to 14, Cl 15 to 86, Co 87 to 90 and Cu 91 to 109. These are the relaxed atoms nearest to the defect, and any others that moved far, with the moments that VASP found in their spheres.

| Atom | From the defect (Å) | Offset x, y, z (Å) | Moved (Å) | Moment (μB) |
|---|---|---|---|---|
| Cu109 (the defect's) | 0.00 | 0.00 0.00 0.00 |  | 0.13 |
| Cl69 | 2.11 | 1.69 1.25 −0.14 | 1.35 | 0.08 |
| P14 | 2.16 | −1.28 0.71 1.59 | 0.50 | 0.02 |
| Cl76 | 2.28 | −0.49 −2.02 −0.93 | 0.17 | 0.01 |
| Cl75 | 3.11 | −1.49 0.63 −2.65 | 0.15 | 0.00 |
| Al7 | 3.42 | −0.94 −1.44 −2.95 | 0.09 | 0.00 |
| Cl68 | 3.48 | −0.57 0.24 3.42 | 0.29 | 0.00 |
| Cl86 | 3.54 | 2.29 −1.59 2.17 | 0.19 | 0.00 |
| Cl31 | 3.55 | −1.45 2.72 1.76 | 0.27 | 0.01 |
| Cl70 | 3.55 | −3.19 0.08 1.57 | 0.90 | 0.01 |
| Cl55 | 3.78 | 3.15 −1.54 −1.43 | 0.18 | 0.01 |
| Cl80 | 4.11 | 1.90 1.77 −3.19 | 0.45 | 0.07 |
| Cl74 | 4.11 | −0.50 3.89 −1.26 | 0.10 | 0.04 |
| Cu100 | 4.16 | 2.50 −0.32 −3.31 | 0.26 | 0.15 |
| B2 | 4.44 | 3.72 −0.54 2.36 | 0.57 | 0.00 |
| Cu105 | 5.41 | 0.02 4.31 −3.27 | 0.37 | 0.07 |
| Cu107 | 6.07 | 1.74 2.50 −5.25 | 0.47 | 0.20 |
| Cl48 | 6.97 | 4.41 −1.68 5.13 | 0.44 | 0.04 |

VASP's levels round the last filled one were these, in eV.

```
 spin component 1
 k-point     1 :       0.1880    0.3950    0.4580
  band No.  band energies     occupation
    395       1.8957      1.00000
    396       1.9078      1.00000
    397       1.9362      1.00000
    398       1.9473      1.00000
    399       1.9860      1.00000
    400       2.0057      1.00000
    401       3.4958      0.00000
    402       3.7865      0.00000
    403       3.8448      0.00000
    404       3.9969      0.00000
    405       4.0184      0.00000
    406       4.0636      0.00000
 spin component 2
 k-point     1 :       0.1880    0.3950    0.4580
  band No.  band energies     occupation
    393       1.9874      1.00000
    394       1.9897      1.00000
    395       2.0053      1.00000
    396       2.0224      1.00000
    397       2.0782      0.96306
    398       2.0952      0.72032
    399       2.1102      0.31662
    400       2.2414      0.00000
    401       3.4931      0.00000
    402       4.0152      0.00000
    403       4.1806      0.00000
    404       4.2768      0.00000
```

The mean potential at the atoms differs from the perfect cell's so that −0.028 eV is added to each, and the perfect cell's highest filled level, 2.426 eV, is taken away. The shares are from VASP's projections on the atoms.

| Spin | Band | Level (eV) | Filling | Atoms spanned | Largest shares |
|---|---|---|---|---|---|
| up | 400 | −0.45 | 1.00 | 2.5 | Cu93 59%, Cu95 22%, Cu98 3% |
| up | 401 | 1.04 | 0.00 | 4.6 | P12 34%, Cl33 16%, Cl67 16% |
| down | 398 | −0.36 | 0.72 | 11.7 | Cu106 19%, Cu109 13%, Cu104 11% |
| down | 399 | −0.34 | 0.32 | 9 | Cu91 20%, Cu98 17%, Cu108 15% |

The defect, or an ion beside it, has taken one or more electrons from the host, each of which leaves a hole. The orbital that holds the hole, or part of it, spans 11.7 atoms and lies near the valence band's edge, so the hole has gone to the band. From this start the defect doesn't localise that carrier, so this isn't counted as a charge state of its own. The carrier is taken as free, which leaves out any weaker binding.

##### Charge 0, from void 22

VASP printed this energy after each step of the relaxation, in eV, and then these last iterations.

```
   1 F= -.87968332E+03 E0= -.87967900E+03  d E =-.864851E-02  mag=     1.0000
   1 F= -.87979781E+03 E0= -.87979355E+03  d E =-.879798E+03  mag=     1.0000
   2 F= -.87795859E+03 E0= -.87795431E+03  d E =-.877959E+03  mag=     1.0000
   3 F= -.87981210E+03 E0= -.87980801E+03  d E =-.879812E+03  mag=     1.0000
   4 F= -.87998724E+03 E0= -.87998337E+03  d E =-.879987E+03  mag=     1.0000
   5 F= -.87979170E+03 E0= -.87978746E+03  d E =-.879792E+03  mag=     1.0000
   6 F= -.88009782E+03 E0= -.88009353E+03  d E =-.880098E+03  mag=     1.0000
   7 F= -.88010901E+03 E0= -.88010507E+03  d E =-.880109E+03  mag=     1.0000
   8 F= -.88015786E+03 E0= -.88015406E+03  d E =-.880158E+03  mag=     1.0000
   9 F= -.88020252E+03 E0= -.88019931E+03  d E =-.880203E+03  mag=     1.0000
  10 F= -.88028820E+03 E0= -.88028529E+03  d E =-.880288E+03  mag=     1.0000
  11 F= -.88034632E+03 E0= -.88034462E+03  d E =-.880346E+03  mag=     1.0000
  12 F= -.88036546E+03 E0= -.88036290E+03  d E =-.880365E+03  mag=     1.0000
  13 F= -.88046969E+03 E0= -.88046788E+03  d E =-.880470E+03  mag=     1.0000
  14 F= -.88016365E+03 E0= -.88016204E+03  d E =-.880164E+03  mag=     1.0000
  15 F= -.88051192E+03 E0= -.88050995E+03  d E =-.880512E+03  mag=     1.0000
  16 F= -.88053631E+03 E0= -.88053453E+03  d E =-.880536E+03  mag=     1.0000
  17 F= -.87998118E+03 E0= -.87997896E+03  d E =-.879981E+03  mag=     0.9995
  18 F= -.88048961E+03 E0= -.88048779E+03  d E =-.880490E+03  mag=     1.0000
  19 F= -.88058653E+03 E0= -.88058470E+03  d E =-.880587E+03  mag=     1.0000
  20 F= -.88060309E+03 E0= -.88060139E+03  d E =-.880603E+03  mag=     1.0000
  21 F= -.88061943E+03 E0= -.88061773E+03  d E =-.880619E+03  mag=     1.0000
  22 F= -.88052223E+03 E0= -.88052093E+03  d E =-.880522E+03  mag=     1.0000
  23 F= -.88063246E+03 E0= -.88063132E+03  d E =-.880632E+03  mag=     1.0000
  24 F= -.88063550E+03 E0= -.88063401E+03  d E =-.880636E+03  mag=     1.0000
  25 F= -.88061881E+03 E0= -.88061754E+03  d E =-.880619E+03  mag=     1.0000
  26 F= -.88065036E+03 E0= -.88064918E+03  d E =-.880650E+03  mag=     1.0000
  27 F= -.88063031E+03 E0= -.88062936E+03  d E =-.880630E+03  mag=     1.0000
  28 F= -.88066267E+03 E0= -.88066160E+03  d E =-.880663E+03  mag=     1.0000
  29 F= -.88066830E+03 E0= -.88066737E+03  d E =-.880668E+03  mag=     1.0000
  30 F= -.88067201E+03 E0= -.88067112E+03  d E =-.880672E+03  mag=     1.0000
  31 F= -.88067601E+03 E0= -.88067498E+03  d E =-.880676E+03  mag=     1.0000
  32 F= -.88058135E+03 E0= -.88058026E+03  d E =-.880581E+03  mag=     1.0000
  33 F= -.88068189E+03 E0= -.88068089E+03  d E =-.880682E+03  mag=     0.9999
  34 F= -.88068838E+03 E0= -.88068722E+03  d E =-.880688E+03  mag=     1.0000
  35 F= -.88066320E+03 E0= -.88066204E+03  d E =-.880663E+03  mag=     1.0000
  36 F= -.88069317E+03 E0= -.88069199E+03  d E =-.880693E+03  mag=     1.0000
  37 F= -.88068124E+03 E0= -.88068006E+03  d E =-.880681E+03  mag=     1.0000
  38 F= -.88057333E+03 E0= -.88057272E+03  d E =-.880573E+03  mag=     0.9996
  39 F= -.88068998E+03 E0= -.88068905E+03  d E =-.880690E+03  mag=     1.0000
  40 F= -.88068242E+03 E0= -.88068160E+03  d E =-.880682E+03  mag=     0.9998
  41 F= -.88068997E+03 E0= -.88068895E+03  d E =-.880690E+03  mag=     1.0000
   1 F= -.88069296E+03 E0= -.88069205E+03  d E =-.182428E-02  mag=     1.0000

       N       E                     dE             d eps       ncg     rms          rms(c)
DAV:   1    -0.880692901786E+03   -0.88069E+03   -0.61318E-04   896   0.500E-01    0.151E-01
DAV:   2    -0.880692965832E+03   -0.64046E-04   -0.86993E-04   848   0.844E-02    0.148E-01
DAV:   3    -0.880692964029E+03    0.18032E-05   -0.24380E-04   848   0.575E-02
   1 F= -.88069296E+03 E0= -.88069205E+03  d E =-.182428E-02  mag=     1.0000

  free  energy   TOTEN  =      -880.69296403 eV
  energy  without entropy=     -880.69113975  energy(sigma->0) =     -880.69205189
```

It started from PET-OMat's structure, with the bonds round one or two ions bent to hold the extra charge, slightly shaken. In 43 steps F fell by 1.01 eV, E0 ended at −880.6920 eV, and the largest force ended at 0.120 eV/Å. The cell's moment is 1.00 μB, against 0.00 without the defect. The relaxation and the second sampling of k took 305 min of wall time on 16 CPU cores.

Its atoms are B 1 to 4, Al 5 to 10, P 11 to 14, Cl 15 to 86, Co 87 to 90 and Cu 91 to 109. These are the relaxed atoms nearest to the defect, and any others that moved far, with the moments that VASP found in their spheres.

| Atom | From the defect (Å) | Offset x, y, z (Å) | Moved (Å) | Moment (μB) |
|---|---|---|---|---|
| Cu109 (the defect's) | 0.00 | 0.00 0.00 0.00 |  | 0.04 |
| P14 | 2.14 | −0.98 −0.29 1.88 | 0.68 | 0.01 |
| Cl69 | 2.20 | 2.06 −0.78 −0.06 | 1.60 | 0.07 |
| Cl74 | 2.39 | −0.07 2.30 −0.65 | 0.12 | 0.03 |
| Cl75 | 2.48 | −1.19 −0.81 −2.02 | 0.17 | 0.00 |
| Cu105 | 3.38 | 0.97 1.97 −2.57 | 0.68 | 0.10 |
| Cl31 | 3.49 | −1.53 1.43 2.80 | 0.49 | 0.00 |
| Cl68 | 3.50 | 0.17 −1.14 3.31 | 0.74 | 0.00 |
| Cl76 | 3.52 | −0.33 −3.50 −0.14 | 0.42 | 0.00 |
| Cl70 | 3.57 | −2.65 −1.41 1.94 | 0.69 | 0.00 |
| Al7 | 3.68 | −0.61 −2.94 −2.13 | 0.25 | 0.00 |
| Cl17 | 3.68 | −3.53 1.01 −0.32 | 0.10 | 0.00 |
| Cu100 | 3.81 | 2.76 −1.70 −2.01 | 0.74 | 0.32 |
| Cl80 | 3.85 | 2.32 0.29 −3.05 | 0.86 | 0.09 |
| Cl78 | 4.67 | 1.15 −3.07 −3.33 | 0.41 | 0.00 |
| Cl55 | 5.05 | 3.75 −3.34 −0.57 | 0.32 | 0.02 |
| Cu107 | 5.74 | 2.16 1.45 −5.12 | 1.00 | 0.14 |
| Cl62 | 6.27 | 4.42 −2.24 −3.85 | 0.44 | 0.02 |
| Cl45 | 6.41 | −2.96 3.86 4.18 | 0.36 | 0.02 |

VASP's levels round the last filled one were these, in eV.

```
 spin component 1
 k-point     1 :       0.1880    0.3950    0.4580
  band No.  band energies     occupation
    395       2.1023      1.00000
    396       2.1572      1.00000
    397       2.1945      1.00000
    398       2.2713      1.00000
    399       2.3221      1.00000
    400       2.3405      0.99999
    401       3.4491      0.00000
    402       3.8893      0.00000
    403       3.8999      0.00000
    404       3.9359      0.00000
    405       3.9863      0.00000
    406       4.1032      0.00000
 spin component 2
 k-point     1 :       0.1880    0.3950    0.4580
  band No.  band energies     occupation
    394       2.1101      1.00000
    395       2.1674      1.00000
    396       2.1992      1.00000
    397       2.2795      1.00000
    398       2.3359      1.00000
    399       2.3727      0.97190
    400       2.4267      0.02812
    401       3.4455      0.00000
    402       3.9080      0.00000
    403       4.0443      0.00000
    404       4.1198      0.00000
    405       4.1681      0.00000
```

The mean potential at the atoms differs from the perfect cell's so that −0.053 eV is added to each, and the perfect cell's highest filled level, 2.426 eV, is taken away. The shares are from VASP's projections on the atoms.

| Spin | Band | Level (eV) | Filling | Atoms spanned | Largest shares |
|---|---|---|---|---|---|
| up | 400 | −0.14 | 1.00 | 5.3 | Cu91 27%, Cu108 24%, Cu98 22% |
| up | 401 | 0.97 | 0.00 | 4.6 | P12 34%, Cl67 16%, Cl34 16% |
| down | 399 | −0.11 | 0.97 | 2.6 | Cu91 59%, Cu98 15%, Cu108 6% |
| down | 400 | −0.05 | 0.03 | 5.5 | Cu100 36%, Cu107 15%, Cu105 10% |

The defect, or an ion beside it, has taken one or more electrons from the host, each of which leaves a hole. The orbital that holds the hole, or part of it, spans 5.5 atoms and lies near the valence band's edge, so the hole has gone to the band. From this start the defect doesn't localise that carrier, so this isn't counted as a charge state of its own. The carrier is taken as free, which leaves out any weaker binding.

##### Charge 0, another start

VASP printed this energy after each step of the relaxation, in eV, and then these last iterations.

```
   1 F= -.87951658E+03 E0= -.87951322E+03  d E =-.671345E-02  mag=     1.0000
   1 F= -.87993842E+03 E0= -.87993524E+03  d E =-.879938E+03  mag=     1.0000
   2 F= -.88007304E+03 E0= -.88007078E+03  d E =-.880073E+03  mag=     1.0000
   3 F= -.87996738E+03 E0= -.87996494E+03  d E =-.879967E+03  mag=     1.0000
   4 F= -.88016170E+03 E0= -.88015887E+03  d E =-.880162E+03  mag=     1.0000
   5 F= -.88014930E+03 E0= -.88014667E+03  d E =-.880149E+03  mag=     1.0000
   6 F= -.88015609E+03 E0= -.88015321E+03  d E =-.880156E+03  mag=     1.0000
   7 F= -.88021566E+03 E0= -.88021302E+03  d E =-.880216E+03  mag=     1.0000
   8 F= -.88024484E+03 E0= -.88024220E+03  d E =-.880245E+03  mag=     1.0000
   9 F= -.88025854E+03 E0= -.88025592E+03  d E =-.880259E+03  mag=     1.0000
  10 F= -.88026355E+03 E0= -.88026096E+03  d E =-.880264E+03  mag=     1.0000
  11 F= -.88023987E+03 E0= -.88023711E+03  d E =-.880240E+03  mag=     1.0000
  12 F= -.88027669E+03 E0= -.88027395E+03  d E =-.880277E+03  mag=     1.0000
  13 F= -.88027707E+03 E0= -.88027428E+03  d E =-.880277E+03  mag=     1.0000
  14 F= -.88027266E+03 E0= -.88026980E+03  d E =-.880273E+03  mag=     1.0000
  15 F= -.88025689E+03 E0= -.88025388E+03  d E =-.880257E+03  mag=     1.0000
  16 F= -.88026742E+03 E0= -.88026467E+03  d E =-.880267E+03  mag=     1.0000
  17 F= -.88022608E+03 E0= -.88022285E+03  d E =-.880226E+03  mag=     1.0000
  18 F= -.88027551E+03 E0= -.88027252E+03  d E =-.880276E+03  mag=     1.0000
  19 F= -.88026783E+03 E0= -.88026463E+03  d E =-.880268E+03  mag=     1.0000
   1 F= -.88027153E+03 E0= -.88026834E+03  d E =-.637139E-02  mag=     1.0000

       N       E                     dE             d eps       ncg     rms          rms(c)
DAV:   1    -0.880271536191E+03   -0.88027E+03   -0.24846E-03   872   0.131E-01    0.279E-01
DAV:   2    -0.880271537782E+03   -0.15914E-05   -0.78427E-04   848   0.108E-01    0.212E-01
DAV:   3    -0.880271525867E+03    0.11915E-04   -0.28897E-04   848   0.422E-02
   1 F= -.88027153E+03 E0= -.88026834E+03  d E =-.637139E-02  mag=     1.0000

  free  energy   TOTEN  =      -880.27152587 eV
  energy  without entropy=     -880.26515447  energy(sigma->0) =     -880.26834017
```

It started from PET-MAD's structure, with the bonds round one or two ions bent to hold the extra charge, slightly shaken. In 21 steps F fell by 0.75 eV, E0 ended at −880.2683 eV, and the largest force ended at 0.184 eV/Å. The cell's moment is 1.00 μB, against 0.00 without the defect. The relaxation and the second sampling of k took 322 min of wall time on 16 CPU cores.

Its atoms are B 1 to 4, Al 5 to 10, P 11 to 14, Cl 15 to 86, Co 87 to 90 and Cu 91 to 109. These are the relaxed atoms nearest to the defect, and any others that moved far, with the moments that VASP found in their spheres.

| Atom | From the defect (Å) | Offset x, y, z (Å) | Moved (Å) | Moment (μB) |
|---|---|---|---|---|
| Cu109 (the defect's) | 0.00 | 0.00 0.00 0.00 |  | 0.04 |
| P14 | 2.12 | −1.28 0.70 1.53 | 0.52 | 0.00 |
| Cl69 | 2.14 | 1.80 1.11 −0.25 | 1.37 | 0.04 |
| Cl76 | 2.33 | −0.42 −2.05 −1.02 | 0.20 | 0.00 |
| Cl75 | 3.22 | −1.48 0.58 −2.80 | 0.11 | 0.00 |
| Cl68 | 3.43 | −0.58 0.19 3.37 | 0.36 | 0.00 |
| Al7 | 3.50 | −0.88 −1.48 −3.04 | 0.09 | 0.00 |
| Cl86 | 3.53 | 2.36 −1.63 2.05 | 0.19 | 0.00 |
| Cl31 | 3.53 | −1.44 2.72 1.73 | 0.17 | 0.00 |
| Cl70 | 3.57 | −3.21 0.11 1.57 | 1.04 | 0.00 |
| Cl55 | 3.93 | 3.21 −1.64 −1.56 | 0.15 | 0.01 |
| Cl74 | 4.06 | −0.43 3.79 −1.39 | 0.09 | 0.04 |
| Cl80 | 4.20 | 1.96 1.67 −3.32 | 0.43 | 0.06 |
| Cu100 | 4.33 | 2.58 −0.43 −3.46 | 0.22 | 0.12 |
| B2 | 4.41 | 3.79 −0.56 2.19 | 0.60 | 0.00 |
| Cu107 | 6.17 | 1.79 2.51 −5.34 | 0.44 | 0.18 |
| Cl48 | 6.95 | 4.53 −1.70 4.99 | 0.43 | 0.02 |

VASP's levels round the last filled one were these, in eV.

```
 spin component 1
 k-point     1 :       0.1880    0.3950    0.4580
  band No.  band energies     occupation
    395       2.0754      1.00000
    396       2.0934      1.00000
    397       2.1035      1.00000
    398       2.1246      1.00000
    399       2.1411      1.00000
    400       2.1858      1.00000
    401       3.4157      0.00000
    402       3.7525      0.00000
    403       3.8395      0.00000
    404       3.9894      0.00000
    405       4.0114      0.00000
    406       4.0652      0.00000
 spin component 2
 k-point     1 :       0.1880    0.3950    0.4580
  band No.  band energies     occupation
    394       2.1106      1.00000
    395       2.1280      1.00000
    396       2.1431      1.00000
    397       2.1838      1.00000
    398       2.2095      1.00000
    399       2.2737      0.85750
    400       2.3039      0.14250
    401       3.4128      0.00000
    402       3.9752      0.00000
    403       4.1455      0.00000
    404       4.2356      0.00000
    405       4.3215      0.00000
```

The mean potential at the atoms differs from the perfect cell's so that −0.056 eV is added to each, and the perfect cell's highest filled level, 2.426 eV, is taken away. The shares are from VASP's projections on the atoms.

| Spin | Band | Level (eV) | Filling | Atoms spanned | Largest shares |
|---|---|---|---|---|---|
| up | 400 | −0.30 | 1.00 | 5.3 | Cu108 31%, Cu98 25%, Cu91 10% |
| up | 401 | 0.93 | 0.00 | 4.6 | P12 34%, Cl67 16%, Cl34 16% |
| down | 399 | −0.21 | 0.86 | 4.6 | Cu91 39%, Cu98 19%, Cu108 15% |
| down | 400 | −0.18 | 0.14 | 8.9 | Cu107 22%, Cu100 15%, Cu94 15% |

The defect, or an ion beside it, has taken one or more electrons from the host, each of which leaves a hole. The orbital that holds the hole, or part of it, spans 8.9 atoms and lies near the valence band's edge, so the hole has gone to the band. From this start the defect doesn't localise that carrier, so this isn't counted as a charge state of its own. The carrier is taken as free, which leaves out any weaker binding.

##### Charge −1

VASP printed this energy after each step of the relaxation, in eV, and then these last iterations.

```
   1 F= -.87683031E+03 E0= -.87683031E+03  d E =-.311597E-29  mag=     0.0094
   1 F= -.87720730E+03 E0= -.87720730E+03  d E =-.646439E-25  mag=    -0.0000
   1 F= -.87761064E+03 E0= -.87761064E+03  d E =-.325716E-30  mag=     0.0094
   1 F= -.87767106E+03 E0= -.87767106E+03  d E =-.437961E-23  mag=     0.0000
   1 F= -.87773533E+03 E0= -.87773533E+03  d E =-.225246E-22  mag=    -0.0029
   1 F= -.87776804E+03 E0= -.87776804E+03  d E =-.225244E-31  mag=    -0.0058
   1 F= -.87780105E+03 E0= -.87780105E+03  d E =-.119296E-17  mag=     0.0000
   1 F= -.87781807E+03 E0= -.87781807E+03  d E =-.243319E-20  mag=    -0.0000
   1 F= -.87783093E+03 E0= -.87783093E+03  d E =-.236070E-14  mag=    -0.0000
   1 F= -.87782507E+03 E0= -.87782507E+03  d E =-.305433E-17  mag=    -0.0006
   1 F= -.87784336E+03 E0= -.87784336E+03  d E =-.532985E-13  mag=     0.0000
   1 F= -.87778183E+03 E0= -.87778183E+03  d E =-.733573E-23  mag=     5.9995
   1 F= -.87784113E+03 E0= -.87784113E+03  d E =-.317414E-23  mag=     6.0007
   1 F= -.87784614E+03 E0= -.87784614E+03  d E =-.463617E-18  mag=     6.0000
   1 F= -.87784889E+03 E0= -.87784889E+03  d E =-.324665E-20  mag=     6.0000
   1 F= -.87785512E+03 E0= -.87785512E+03  d E =-.150886E-21  mag=     6.0000
   1 F= -.87785055E+03 E0= -.87785055E+03  d E =-.124013E-27  mag=     0.0000
   1 F= -.87787218E+03 E0= -.87787218E+03  d E =-.945927E-33  mag=     0.0175

       N       E                     dE             d eps       ncg     rms          rms(c)
...
DAV:  19    -0.877878855611E+03    0.10510E-02   -0.36663E-03  2416   0.221E-01    0.566E-01
DAV:  20    -0.877877383146E+03    0.14725E-02   -0.36740E-04  1112   0.305E-01    0.522E-01
DAV:  21    -0.877874247468E+03    0.31357E-02   -0.16579E-03  1464   0.454E-01    0.446E-01
DAV:  22    -0.877872392812E+03    0.18547E-02   -0.74540E-03  2864   0.428E-01    0.359E-01
DAV:  23    -0.877872291917E+03    0.10090E-03   -0.33110E-03  2376   0.154E-01    0.311E-01
DAV:  24    -0.877872180286E+03    0.11163E-03   -0.18725E-04   944   0.521E-02
   1 F= -.87787218E+03 E0= -.87787218E+03  d E =-.945927E-33  mag=     0.0175

  free  energy   TOTEN  =      -877.87218029 eV
  energy  without entropy=     -877.87218029  energy(sigma->0) =     -877.87218029
```

It has 2 electrons more than the nominal charges would give. It started from PET-MAD's structure, with the bonds round one or two ions bent to hold the extra charge, slightly shaken. In 18 steps F fell by 1.04 eV, E0 ended at −877.8722 eV, and the largest force ended at 0.051 eV/Å. The cell's moment is 0.00 μB, against 0.00 without the defect. The relaxation and the second sampling of k took 270 min of wall time on 16 CPU cores.

Its atoms are B 1 to 4, Al 5 to 10, P 11 to 14, Cl 15 to 86, Co 87 to 90 and Cu 91 to 109. These are the relaxed atoms nearest to the defect, and any others that moved far, with the moments that VASP found in their spheres.

| Atom | From the defect (Å) | Offset x, y, z (Å) | Moved (Å) | Moment (μB) |
|---|---|---|---|---|
| Cu109 (the defect's) | 0.00 | 0.00 0.00 0.00 |  | 0.00 |
| P14 | 2.12 | −1.29 0.72 1.52 | 0.56 | 0.00 |
| Cl69 | 2.12 | 1.91 0.92 0.07 | 1.32 | 0.00 |
| Cl76 | 2.33 | −0.36 −2.08 −0.98 | 0.21 | 0.00 |
| Cl75 | 3.15 | −1.47 0.52 −2.74 | 0.09 | 0.00 |
| Cl68 | 3.36 | −0.51 0.17 3.31 | 0.35 | 0.00 |
| Al7 | 3.46 | −0.83 −1.53 −2.99 | 0.10 | 0.00 |
| Cl31 | 3.57 | −1.47 2.72 1.79 | 0.16 | 0.00 |
| Cl70 | 3.62 | −3.22 0.10 1.64 | 1.11 | 0.00 |
| Cl86 | 3.78 | 2.51 −1.72 2.24 | 0.10 | 0.00 |
| Cl74 | 3.90 | −0.33 3.65 −1.33 | 0.13 | 0.04 |
| Cl55 | 4.00 | 3.29 −1.78 −1.42 | 0.06 | 0.00 |
| Cl80 | 4.02 | 2.01 1.49 −3.15 | 0.29 | 0.00 |
| Cu100 | 4.31 | 2.67 −0.61 −3.33 | 0.15 | 0.00 |
| B2 | 4.60 | 3.94 −0.66 2.29 | 0.54 | 0.00 |
| Cl48 | 7.11 | 4.65 −1.70 5.10 | 0.47 | 0.00 |

VASP's levels round the last filled one were these, in eV.

```
 spin component 1
 k-point     1 :       0.1880    0.3950    0.4580
  band No.  band energies     occupation
    395       2.3025      1.00000
    396       2.3434      1.00000
    397       2.4344      1.00000
    398       2.4433      1.00000
    399       2.5449      1.00000
    400       2.6500      1.00000
    401       3.2919      0.00000
    402       3.7741      0.00000
    403       3.9337      0.00000
    404       3.9754      0.00000
    405       4.0635      0.00000
    406       4.0771      0.00000
 spin component 2
 k-point     1 :       0.1880    0.3950    0.4580
  band No.  band energies     occupation
    395       2.3033      1.00000
    396       2.3437      1.00000
    397       2.4331      1.00000
    398       2.4436      1.00000
    399       2.5459      1.00000
    400       2.6507      1.00000
    401       3.2892      0.00000
    402       3.8673      0.00000
    403       4.0393      0.00000
    404       4.1235      0.00000
    405       4.3637      0.00000
    406       4.4181      0.00000
```

The mean potential at the atoms differs from the perfect cell's so that −0.086 eV is added to each, and the perfect cell's highest filled level, 2.426 eV, is taken away. The shares are from VASP's projections on the atoms.

| Spin | Band | Level (eV) | Filling | Atoms spanned | Largest shares |
|---|---|---|---|---|---|
| up | 400 | 0.14 | 1.00 | 5.4 | Cu107 30%, Cu100 26%, Cu94 9% |
| up | 401 | 0.78 | 0.00 | 4.6 | P12 34%, Cl67 16%, Cl32 16% |
| down | 400 | 0.14 | 1.00 | 5.5 | Cu107 30%, Cu100 26%, Cu94 10% |
| down | 401 | 0.78 | 0.00 | 4.7 | P12 34%, Cl67 16%, Cl32 16% |

VASP's potentials at the atoms were these, in eV.

```
       1 -33.6832       2 -33.8190       3 -33.7723       4 -33.7378       5 -81.8702
       6 -81.5223       7 -81.8609       8 -81.6817       9 -81.9275      10 -81.4779
      11 -91.6559      12 -94.5079      13 -91.5394      14 -91.3316      15 -97.0307
      16 -97.5451      17 -97.5479      18 -97.5414      19 -97.0317      20 -96.9686
      21 -97.1792      22 -97.0035      23 -96.5577      24 -96.9847      25 -96.8317
      26 -97.1056      27 -96.5178      28 -97.1677      29 -97.4016      30 -96.6912
      31 -97.2378      32 -99.3935      33 -99.3766      34 -99.3780      35 -96.2349
      36 -96.5590      37 -97.3899      38 -96.9669      39 -96.8578      40 -96.1547
      41 -97.2350      42 -96.8090      43 -97.2608      44 -96.2333      45 -96.7380
      46 -96.8861      47 -96.6849      48 -95.8301      49 -97.1575      50 -97.3208
      51 -97.1301      52 -97.5278      53 -97.5250      54 -97.4185      55 -96.8248
      56 -97.1536      57 -96.8992      58 -97.0690      59 -97.1061      60 -96.6905
      61 -97.2306      62 -96.7892      63 -96.4866      64 -97.2603      65 -97.4469
      66 -97.0522      67 -99.4136      68 -97.2384      69 -94.6655      70 -97.2239
      71 -96.5677      72 -97.0359      73 -96.8901      74 -96.3951      75 -97.1741
      76 -97.0965      77 -96.9192      78 -96.8732      79 -96.7992      80 -95.8184
      81 -96.8887      82 -96.8847      83 -97.0069      84 -97.5039      85 -96.5948
      86 -97.6593      87 -91.7197      88 -91.9639      89 -92.1330      90 -92.2066
      91 -72.3031      92 -73.6571      93 -72.5914      94 -72.4113      95 -72.6448
      96 -73.2897      97 -73.2628      98 -72.8819      99 -72.4986     100 -72.0949
     101 -73.5205     102 -72.8139     103 -72.9238     104 -72.3012     105 -72.7859
     106 -72.6099     107 -72.5293     108 -72.4989     109 -73.2337
```

Cl48, 7.1 Å away, lies 1.5 V from the far atoms' median. So the alignment leaves out Cl48, Cu94 and Cu106.

The point-charge model gives +0.276 eV for the images. Beyond 6.31 Å the 60 remaining far atoms' potentials differ from the model's by −0.064 V, with a scatter of 0.116 V. So E_corr = 0.276 − (−1)(−0.064) = +0.212 eV.

E_defect − E_perfect = −877.8722 − (−869.9112) = −7.961 eV.

With the second sampling of k the same atoms gave this.

```
   1 F= -.87786154E+03 E0= -.87786154E+03  d E =-.579819E-29  mag=     0.0000
```

There the difference is −877.8615 − (−869.8993) = −7.962 eV. The error bar is √(0.001² + 0.116² + 0.003²), which is rounded to 0.12 eV.

Against the pure elements, with E_F = 0, E_f = −7.961 + (0.212) − (−10.534) + (−1)(2.439) = 0.35 ± 0.12 eV. It becomes 0.35 − (0.04) = 0.31 eV when fixed by the rival phases.

##### Its transition levels

Only charge −1 counts as a state of its own, so no level is found.

#### The Cu-on-Al antisite, on site Al3

##### Charge 0

VASP printed this energy after each step of the relaxation, in eV, and then these last iterations.

```
   1 F= -.86827136E+03 E0= -.86826625E+03  d E =-.102286E-01  mag=     2.0000
   1 F= -.86907452E+03 E0= -.86906979E+03  d E =-.869075E+03  mag=     2.0000
   2 F= -.86906014E+03 E0= -.86905599E+03  d E =-.869060E+03  mag=     2.0000
   3 F= -.86917079E+03 E0= -.86916681E+03  d E =-.869171E+03  mag=     2.0000
   4 F= -.86919639E+03 E0= -.86919251E+03  d E =-.869196E+03  mag=     2.0000
   5 F= -.86903300E+03 E0= -.86902885E+03  d E =-.869033E+03  mag=     2.0000
   6 F= -.86928508E+03 E0= -.86928098E+03  d E =-.869285E+03  mag=     2.0000
   7 F= -.86929666E+03 E0= -.86929276E+03  d E =-.869297E+03  mag=     2.0000
   8 F= -.86935620E+03 E0= -.86935212E+03  d E =-.869356E+03  mag=     2.0000
   9 F= -.86940161E+03 E0= -.86939689E+03  d E =-.869402E+03  mag=     2.0000
  10 F= -.86944855E+03 E0= -.86944375E+03  d E =-.869449E+03  mag=     2.0000
  11 F= -.86934922E+03 E0= -.86934407E+03  d E =-.869349E+03  mag=     2.0000
  12 F= -.86949113E+03 E0= -.86948617E+03  d E =-.869491E+03  mag=     2.0000
  13 F= -.86935696E+03 E0= -.86935199E+03  d E =-.869357E+03  mag=     2.0000
  14 F= -.86952232E+03 E0= -.86951734E+03  d E =-.869522E+03  mag=     2.0000
  15 F= -.86947685E+03 E0= -.86947181E+03  d E =-.869477E+03  mag=     2.0000
  16 F= -.86952467E+03 E0= -.86951979E+03  d E =-.869525E+03  mag=     2.0000
  17 F= -.86947568E+03 E0= -.86947067E+03  d E =-.869476E+03  mag=     2.0000
   1 F= -.86953960E+03 E0= -.86953486E+03  d E =-.949437E-02  mag=     2.0000
   1 F= -.86953683E+03 E0= -.86953159E+03  d E =-.104707E-01  mag=     1.9882
   1 F= -.86957795E+03 E0= -.86957266E+03  d E =-.869578E+03  mag=     0.7109
   2 F= -.86959554E+03 E0= -.86959010E+03  d E =-.869596E+03  mag=     0.6790
   3 F= -.86960484E+03 E0= -.86959963E+03  d E =-.869605E+03  mag=     0.6918
   4 F= -.86961174E+03 E0= -.86960608E+03  d E =-.869612E+03  mag=     0.6978
   5 F= -.86957448E+03 E0= -.86956849E+03  d E =-.869574E+03  mag=     0.7835
   6 F= -.86962172E+03 E0= -.86961617E+03  d E =-.869622E+03  mag=     0.7436
   7 F= -.86963866E+03 E0= -.86963241E+03  d E =-.869639E+03  mag=     0.7577
   8 F= -.86968094E+03 E0= -.86967485E+03  d E =-.869681E+03  mag=     0.8088
   9 F= -.86971555E+03 E0= -.86970995E+03  d E =-.869716E+03  mag=     0.7857
  10 F= -.86968368E+03 E0= -.86967764E+03  d E =-.869684E+03  mag=     0.7367
  11 F= -.86978833E+03 E0= -.86978311E+03  d E =-.869788E+03  mag=     0.7772
  12 F= -.86950652E+03 E0= -.86950039E+03  d E =-.869507E+03  mag=     0.7804
  13 F= -.86983130E+03 E0= -.86982547E+03  d E =-.869831E+03  mag=     0.7708
  14 F= -.86986578E+03 E0= -.86986024E+03  d E =-.869866E+03  mag=     0.8031
  15 F= -.86990223E+03 E0= -.86989647E+03  d E =-.869902E+03  mag=     0.7946
  16 F= -.86969223E+03 E0= -.86968634E+03  d E =-.869692E+03  mag=     0.7536
  17 F= -.86992170E+03 E0= -.86991543E+03  d E =-.869922E+03  mag=     0.7897
  18 F= -.86997722E+03 E0= -.86997133E+03  d E =-.869977E+03  mag=     0.7936
  19 F= -.86999863E+03 E0= -.86999310E+03  d E =-.869999E+03  mag=     0.8123
  20 F= -.87002604E+03 E0= -.87002039E+03  d E =-.870026E+03  mag=     0.8293
  21 F= -.87004575E+03 E0= -.87004022E+03  d E =-.870046E+03  mag=     0.8203
  22 F= -.87006385E+03 E0= -.87005836E+03  d E =-.870064E+03  mag=     0.8143
  23 F= -.87007641E+03 E0= -.87007105E+03  d E =-.870076E+03  mag=     0.7798
  24 F= -.87009182E+03 E0= -.87008652E+03  d E =-.870092E+03  mag=     0.7501
  25 F= -.87009788E+03 E0= -.87009248E+03  d E =-.870098E+03  mag=     0.7512
  26 F= -.87010102E+03 E0= -.87009565E+03  d E =-.870101E+03  mag=     0.7496
  27 F= -.87010114E+03 E0= -.87009577E+03  d E =-.870101E+03  mag=     0.7382
  28 F= -.87010033E+03 E0= -.87009508E+03  d E =-.870100E+03  mag=     0.7363
  29 F= -.87009675E+03 E0= -.87009144E+03  d E =-.870097E+03  mag=     0.7256
  30 F= -.87010306E+03 E0= -.87009776E+03  d E =-.870103E+03  mag=     0.7445
  31 F= -.87010520E+03 E0= -.87009988E+03  d E =-.870105E+03  mag=     0.7489
  32 F= -.87010346E+03 E0= -.87009814E+03  d E =-.870103E+03  mag=     0.7462
  33 F= -.87010205E+03 E0= -.87009675E+03  d E =-.870102E+03  mag=     0.7420
   1 F= -.87010193E+03 E0= -.87009649E+03  d E =-.108760E-01  mag=     0.7510

       N       E                     dE             d eps       ncg     rms          rms(c)
...
DAV:   5    -0.870081316310E+03    0.18879E-01   -0.29652E-02  2128   0.125E+00    0.214E+00
DAV:   6    -0.870095943534E+03   -0.14627E-01   -0.86927E-03  2168   0.258E-01    0.189E+00
DAV:   7    -0.870098064587E+03   -0.21211E-02   -0.33494E-04   944   0.224E-01    0.136E+00
DAV:   8    -0.870099455530E+03   -0.13909E-02   -0.16358E-03  1376   0.353E-01    0.118E-01
DAV:   9    -0.870102123882E+03   -0.26684E-02   -0.21936E-03  2048   0.173E-01    0.468E-01
DAV:  10    -0.870101925520E+03    0.19836E-03   -0.38137E-04   936   0.165E-01
   1 F= -.87010193E+03 E0= -.87009649E+03  d E =-.108760E-01  mag=     0.7510

  free  energy   TOTEN  =      -870.10192552 eV
  energy  without entropy=     -870.09104954  energy(sigma->0) =     -870.09648753
```

It started from PET-MAD's structure, with the bonds round one or two ions bent to hold the extra charge, slightly shaken. In 54 steps F fell by 1.83 eV, E0 ended at −870.0965 eV, and the largest force ended at 0.086 eV/Å. The cell's moment is 0.78 μB, against 0.00 without the defect. The last 35 of those steps, a run of their own, and the second sampling of k took 246 min of wall time on 16 CPU cores.

Its atoms are B 1 to 4, Al 5 to 9, P 10 to 13, Cl 14 to 85, Co 86 to 89 and Cu 90 to 108. These are the relaxed atoms nearest to the defect, and any others that moved far, with the moments that VASP found in their spheres.

| Atom | From the defect (Å) | Offset x, y, z (Å) | Moved (Å) | Moment (μB) |
|---|---|---|---|---|
| Cu90 (the defect's) | 0.00 | 0.00 0.00 0.00 | 0.79 | 0.26 |
| Cl77 | 2.18 | 1.27 −0.91 −1.52 | 0.47 | 0.04 |
| Cl75 | 2.22 | −0.55 −1.05 1.88 | 0.53 | 0.08 |
| Cl74 | 2.27 | −0.96 1.99 0.51 | 0.51 | 0.04 |
| Cu100 | 2.60 | 2.39 0.74 −0.70 | 0.75 | 0.12 |
| Cl40 | 3.15 | −2.43 −1.67 −1.09 | 0.49 | 0.03 |
| Cu95 | 3.25 | −2.62 −1.59 1.10 | 1.23 | 0.28 |
| Cu102 | 3.52 | −1.63 2.71 −1.53 | 0.36 | 0.05 |
| Cl79 | 3.65 | 2.42 2.73 0.17 | 0.28 | 0.02 |
| Cl81 | 3.74 | 0.09 2.28 −2.97 | 0.16 | −0.05 |
| Cl54 | 3.76 | 3.30 −0.50 1.72 | 0.27 | 0.00 |
| Cu105 | 3.91 | 0.28 3.90 0.08 | 1.21 | 0.18 |
| Cl68 | 4.24 | 0.84 1.96 3.67 | 0.08 | 0.00 |
| Cu97 | 4.31 | −1.89 −3.79 −0.84 | 1.03 | 0.03 |
| Cu107 | 4.69 | 2.21 3.65 −1.96 | 0.37 | 0.04 |
| Cl78 | 5.75 | 0.87 5.49 −1.49 | 0.69 | 0.02 |
| Cl85 | 6.31 | 2.59 −0.71 5.71 | 0.36 | 0.00 |
| Cl42 | 6.53 | −3.25 −5.38 −1.79 | 0.54 | −0.03 |
| Cu96 | 6.70 | −4.62 −4.86 −0.12 | 1.12 | −0.04 |
| Cu103 | 6.74 | 0.63 −6.16 −2.66 | 0.39 | −0.04 |
| Cu98 | 8.01 | −2.30 −7.50 −1.60 | 0.37 | −0.21 |

VASP's levels round the last filled one were these, in eV.

```
 spin component 1
 k-point     1 :       0.1880    0.3950    0.4580
  band No.  band energies     occupation
    393       2.0485      1.00000
    394       2.0591      1.00000
    395       2.0657      1.00000
    396       2.0754      1.00000
    397       2.1671      1.00000
    398       2.1725      1.00000
    399       2.3649      0.39141
    400       3.4144      0.00000
    401       3.5150      0.00000
    402       3.7614      0.00000
    403       3.8297      0.00000
    404       3.8511      0.00000
 spin component 2
 k-point     1 :       0.1880    0.3950    0.4580
  band No.  band energies     occupation
    393       2.0754      1.00000
    394       2.0875      1.00000
    395       2.1367      1.00000
    396       2.1707      1.00000
    397       2.2680      1.00000
    398       2.3571      0.60837
    399       2.4107      0.00023
    400       3.4120      0.00000
    401       3.5111      0.00000
    402       4.0990      0.00000
    403       4.1435      0.00000
    404       4.1743      0.00000
```

The mean potential at the atoms differs from the perfect cell's so that +0.046 eV is added to each, and the perfect cell's highest filled level, 2.426 eV, is taken away. The shares are from VASP's projections on the atoms.

| Spin | Band | Level (eV) | Filling | Atoms spanned | Largest shares |
|---|---|---|---|---|---|
| up | 398 | −0.21 | 1.00 | 3.8 | Cu99 48%, Cu107 13%, Cu108 8% |
| up | 399 | −0.02 | 0.39 | 5.4 | Cu98 34%, Cu91 20%, Cu96 9% |
| down | 398 | −0.02 | 0.61 | 3.8 | Cu95 48%, Cu97 13%, Cl75 6% |
| down | 399 | 0.03 | 0.00 | 7.7 | Cu90 26%, Cu105 16%, Cu100 12% |

The orbital that holds the hole, or part of it, spans 3.8 atoms and lies near the valence band's edge, so the hole has gone to the band. From this start the defect doesn't localise that carrier, so this isn't counted as a charge state of its own. The carrier is taken as free, which leaves out any weaker binding.

##### Charge 0, another start, from Al1

VASP printed this energy after each step of the relaxation, in eV, and then these last iterations.

```
   1 F= -.86971769E+03 E0= -.86971342E+03  d E =-.855637E-02  mag=     2.0000
   1 F= -.86998805E+03 E0= -.86998396E+03  d E =-.869988E+03  mag=     2.0000
   2 F= -.86998901E+03 E0= -.86998483E+03  d E =-.869989E+03  mag=     2.0000
   3 F= -.86976835E+03 E0= -.86976447E+03  d E =-.869768E+03  mag=     2.0000
   4 F= -.86999422E+03 E0= -.86999010E+03  d E =-.869994E+03  mag=     2.0000
   5 F= -.86998720E+03 E0= -.86998305E+03  d E =-.869987E+03  mag=     2.0000
   6 F= -.87000162E+03 E0= -.86999746E+03  d E =-.870002E+03  mag=     2.0000
   7 F= -.86927496E+03 E0= -.86927051E+03  d E =-.869275E+03  mag=     2.0000
   8 F= -.86996439E+03 E0= -.86996004E+03  d E =-.869964E+03  mag=     2.0000
   9 F= -.87000705E+03 E0= -.87000279E+03  d E =-.870007E+03  mag=     2.0000
  10 F= -.87002090E+03 E0= -.87001687E+03  d E =-.870021E+03  mag=     2.0000
  11 F= -.86999698E+03 E0= -.86999307E+03  d E =-.869997E+03  mag=     2.0000
  12 F= -.87003361E+03 E0= -.87002959E+03  d E =-.870034E+03  mag=     2.0000
  13 F= -.87003154E+03 E0= -.87002750E+03  d E =-.870032E+03  mag=     2.0000
  14 F= -.87003761E+03 E0= -.87003355E+03  d E =-.870038E+03  mag=     2.0000
  15 F= -.86995147E+03 E0= -.86994734E+03  d E =-.869951E+03  mag=     2.0000
  16 F= -.87004544E+03 E0= -.87004130E+03  d E =-.870045E+03  mag=     2.0000
  17 F= -.87003079E+03 E0= -.87002658E+03  d E =-.870031E+03  mag=     2.0000
  18 F= -.87000461E+03 E0= -.87000042E+03  d E =-.870005E+03  mag=     2.0000
  19 F= -.87004812E+03 E0= -.87004395E+03  d E =-.870048E+03  mag=     2.0000
   1 F= -.87005356E+03 E0= -.87004969E+03  d E =-.774428E-02  mag=     2.0000

       N       E                     dE             d eps       ncg     rms          rms(c)
DAV:   1    -0.870053744251E+03   -0.87005E+03   -0.35701E-03   896   0.298E-01    0.549E-01
DAV:   2    -0.870053651884E+03    0.92367E-04   -0.21612E-03   920   0.119E-01    0.423E-01
DAV:   3    -0.870053560515E+03    0.91369E-04   -0.58393E-04   848   0.902E-02
   1 F= -.87005356E+03 E0= -.87004969E+03  d E =-.774428E-02  mag=     2.0000

  free  energy   TOTEN  =      -870.05356051 eV
  energy  without entropy=     -870.04581624  energy(sigma->0) =     -870.04968838
```

It started from PET-OMat's structure, with the bonds round one or two ions bent to hold the extra charge, slightly shaken. In 21 steps F fell by 0.34 eV, E0 ended at −870.0497 eV, and the largest force ended at 0.149 eV/Å. The cell's moment is 2.00 μB, against 0.00 without the defect. The relaxation took 450 min of wall time on 16 CPU cores.

Its atoms are B 1 to 4, Al 5 to 9, P 10 to 13, Cl 14 to 85, Co 86 to 89 and Cu 90 to 108. These are the relaxed atoms nearest to the defect, and any others that moved far, with the moments that VASP found in their spheres.

| Atom | From the defect (Å) | Offset x, y, z (Å) | Moved (Å) | Moment (μB) |
|---|---|---|---|---|
| Cu90 (the defect's) | 0.00 | 0.00 0.00 0.00 | 0.46 | 0.36 |
| Cl18 | 2.19 | −0.07 2.14 0.46 | 0.36 | 0.07 |
| Cl21 | 2.21 | −1.37 −1.37 −1.06 | 0.21 | 0.04 |
| Cl55 | 2.27 | 0.89 −1.13 1.75 | 0.10 | 0.08 |
| Cl20 | 2.70 | 1.94 −0.21 −1.86 | 0.46 | 0.03 |
| Cu91 | 3.28 | −0.92 2.80 −1.44 | 0.24 | 0.27 |
| Cu101 | 3.37 | −2.43 −2.22 0.71 | 0.15 | 0.01 |
| Cu108 | 3.48 | −0.33 −0.47 3.44 | 0.20 | 0.20 |
| Cu95 | 3.61 | 3.54 0.46 −0.51 | 0.41 | 0.11 |
| Cl14 | 3.85 | −2.62 −0.93 2.66 | 0.05 | −0.04 |
| Cu96 | 3.87 | 2.95 −2.08 −1.39 | 1.51 | 0.18 |
| Cl39 | 3.96 | −3.70 1.30 0.58 | 0.05 | 0.00 |
| Cl41 | 4.12 | −2.55 1.78 −2.70 | 0.05 | 0.01 |
| Cl25 | 4.31 | 0.81 2.72 −3.24 | 0.12 | 0.00 |
| Cl42 | 5.96 | 4.22 −2.67 −3.24 | 0.48 | 0.04 |

VASP's levels round the last filled one were these, in eV.

```
 spin component 1
 k-point     1 :       0.1880    0.3950    0.4580
  band No.  band energies     occupation
    394       1.9399      1.00000
    395       1.9554      1.00000
    396       1.9786      1.00000
    397       2.0198      1.00000
    398       2.0355      1.00000
    399       2.0920      1.00000
    400       3.3796      0.00000
    401       3.4937      0.00000
    402       3.7935      0.00000
    403       3.9109      0.00000
    404       3.9155      0.00000
    405       4.0062      0.00000
 spin component 2
 k-point     1 :       0.1880    0.3950    0.4580
  band No.  band energies     occupation
    392       1.9844      1.00000
    393       2.0225      1.00000
    394       2.0525      1.00000
    395       2.0902      1.00000
    396       2.1346      1.00000
    397       2.1926      0.80721
    398       2.2171      0.19279
    399       2.4360      0.00000
    400       3.3757      0.00000
    401       3.4940      0.00000
    402       4.0157      0.00000
    403       4.0608      0.00000
```

The mean potential at the atoms differs from the perfect cell's so that +0.056 eV is added to each, and the perfect cell's highest filled level, 2.426 eV, is taken away. The shares are from VASP's projections on the atoms.

| Spin | Band | Level (eV) | Filling | Atoms spanned | Largest shares |
|---|---|---|---|---|---|
| up | 399 | −0.28 | 1.00 | 6.1 | Cu99 25%, Cu107 23%, Cu100 15% |
| up | 400 | 1.01 | 0.00 | 4.6 | P13 34%, Cl30 16%, Cl67 16% |
| down | 397 | −0.18 | 0.81 | 5.2 | Cu100 32%, Cu107 21%, Cu99 18% |
| down | 398 | −0.15 | 0.19 | 7.9 | Cu96 22%, Cu108 17%, Cu98 17% |

The orbital that holds the hole, or part of it, spans 5.2 atoms and lies near the valence band's edge, so the hole has gone to the band. From this start the defect doesn't localise that carrier, so this isn't counted as a charge state of its own. The carrier is taken as free, which leaves out any weaker binding.

##### Charge 0, another start, started with one P oxidised by two

VASP printed this energy after each step of the relaxation, in eV, and then these last iterations.

```
   1 F= -.86910269E+03 E0= -.86909665E+03  d E =-.120701E-01  mag=     1.1149
   1 F= -.86940115E+03 E0= -.86939439E+03  d E =-.869401E+03  mag=     1.0737
   2 F= -.86936647E+03 E0= -.86935947E+03  d E =-.869366E+03  mag=     1.0941
   3 F= -.86943695E+03 E0= -.86943006E+03  d E =-.869437E+03  mag=     1.0178
   4 F= -.86933038E+03 E0= -.86932346E+03  d E =-.869330E+03  mag=     1.0501
   5 F= -.86946733E+03 E0= -.86946064E+03  d E =-.869467E+03  mag=     1.0500
   6 F= -.86934035E+03 E0= -.86933345E+03  d E =-.869340E+03  mag=     1.0355
   7 F= -.86948972E+03 E0= -.86948289E+03  d E =-.869490E+03  mag=     1.0337
   8 F= -.86945789E+03 E0= -.86945098E+03  d E =-.869458E+03  mag=     1.1249
   9 F= -.86949520E+03 E0= -.86948839E+03  d E =-.869495E+03  mag=     1.0021
  10 F= -.86946585E+03 E0= -.86945917E+03  d E =-.869466E+03  mag=     1.0331
  11 F= -.86899031E+03 E0= -.86898325E+03  d E =-.868990E+03  mag=     1.6748
   1 F= -.86950091E+03 E0= -.86949500E+03  d E =-.118172E-01  mag=     1.0532

       N       E                     dE             d eps       ncg     rms          rms(c)
DAV:   1    -0.869506687551E+03   -0.86951E+03   -0.17477E-02  1088   0.402E-01    0.255E+00
DAV:   2    -0.869501369760E+03    0.53178E-02   -0.37825E-03   912   0.427E-01    0.131E+00
DAV:   3    -0.869500907495E+03    0.46226E-03   -0.19021E-03   848   0.186E-01
   1 F= -.86950091E+03 E0= -.86949500E+03  d E =-.118172E-01  mag=     1.0532

  free  energy   TOTEN  =      -869.50090750 eV
  energy  without entropy=     -869.48909030  energy(sigma->0) =     -869.49499890
```

It started from the atoms of charge −1, with that cation's neighbours drawn in. In 13 steps F fell by 0.40 eV, E0 ended at −869.4950 eV, and the largest force ended at 0.176 eV/Å. The cell's moment is 0.91 μB, against 0.00 without the defect. The relaxation took 450 min of wall time on 16 CPU cores.

Its atoms are B 1 to 4, Al 5 to 9, P 10 to 13, Cl 14 to 85, Co 86 to 89 and Cu 90 to 108. These are the relaxed atoms nearest to the defect, and any others that moved far, with the moments that VASP found in their spheres.

| Atom | From the defect (Å) | Offset x, y, z (Å) | Moved (Å) | Moment (μB) |
|---|---|---|---|---|
| Cu90 (the defect's) | 0.00 | 0.00 0.00 0.00 | 0.23 | 0.46 |
| Cl75 | 2.17 | 0.15 −0.82 2.00 | 0.19 | 0.12 |
| Cl77 | 2.23 | 1.59 −0.59 −1.44 | 0.32 | 0.07 |
| Cl74 | 2.23 | −0.88 1.99 0.49 | 0.19 | 0.07 |
| Cl40 | 2.58 | −1.92 −1.41 −1.00 | 0.28 | 0.01 |
| Cu100 | 2.96 | 2.84 0.77 −0.28 | 0.37 | 0.23 |
| Cu102 | 3.45 | −1.27 2.84 −1.50 | 0.30 | 0.11 |
| Cu95 | 3.46 | −3.02 −1.43 0.90 | 0.38 | 0.07 |
| Cl81 | 3.91 | 0.48 2.55 −2.94 | 0.04 | −0.04 |
| Cu97 | 4.02 | −1.36 −3.66 −0.93 | 0.78 | 0.02 |
| Cl79 | 4.03 | 2.77 2.92 0.20 | 0.11 | 0.03 |
| Cl54 | 4.20 | 3.85 −0.22 1.69 | 0.12 | 0.01 |
| Cl60 | 4.28 | −3.14 1.58 −2.44 | 0.10 | 0.00 |
| Cl23 | 4.32 | −4.15 0.80 0.89 | 0.05 | 0.00 |

VASP's levels round the last filled one were these, in eV.

```
 spin component 1
 k-point     1 :       0.1880    0.3950    0.4580
  band No.  band energies     occupation
    393       1.9798      1.00000
    394       1.9994      1.00000
    395       2.0066      1.00000
    396       2.0191      1.00000
    397       2.0662      1.00000
    398       2.0763      1.00000
    399       2.1937      0.45327
    400       3.4412      0.00000
    401       3.5635      0.00000
    402       3.7518      0.00000
    403       3.8497      0.00000
    404       3.8677      0.00000
 spin component 2
 k-point     1 :       0.1880    0.3950    0.4580
  band No.  band energies     occupation
    393       1.9988      1.00000
    394       2.0083      1.00000
    395       2.0371      1.00000
    396       2.1126      1.00000
    397       2.1627      0.98125
    398       2.1897      0.56548
    399       2.4022      0.00000
    400       3.4365      0.00000
    401       3.5600      0.00000
    402       3.9533      0.00000
    403       3.9920      0.00000
    404       4.1311      0.00000
```

The mean potential at the atoms differs from the perfect cell's so that +0.054 eV is added to each, and the perfect cell's highest filled level, 2.426 eV, is taken away. The shares are from VASP's projections on the atoms.

| Spin | Band | Level (eV) | Filling | Atoms spanned | Largest shares |
|---|---|---|---|---|---|
| up | 398 | −0.30 | 1.00 | 6.6 | Cu91 33%, Cu99 12%, Cu108 10% |
| up | 399 | −0.18 | 0.45 | 6.1 | Cu98 28%, Cu91 21%, Cu108 15% |
| down | 398 | −0.18 | 0.57 | 4.7 | Cu100 43%, Cu107 12%, Cu90 8% |
| down | 399 | 0.03 | 0.00 | 3.8 | Cu90 47%, Cu102 12%, Cl75 12% |

The orbital that holds the hole, or part of it, spans 4.7 atoms and lies near the valence band's edge, so the hole has gone to the band. From this start the defect doesn't localise that carrier, so this isn't counted as a charge state of its own. The carrier is taken as free, which leaves out any weaker binding.

##### Charge −1

VASP printed this energy after each step of the relaxation, in eV, and then these last iterations.

```
   1 F= -.86544574E+03 E0= -.86544574E+03  d E =-.654346E-30  mag=     0.9941
   1 F= -.86680307E+03 E0= -.86680307E+03  d E =-.866803E+03  mag=    -5.0068
   2 F= -.86695062E+03 E0= -.86695062E+03  d E =-.866951E+03  mag=    -5.0124
   3 F= -.86703228E+03 E0= -.86703228E+03  d E =-.867032E+03  mag=    -4.9988
   4 F= -.86708741E+03 E0= -.86708741E+03  d E =-.867087E+03  mag=    -4.9833
   5 F= -.86712654E+03 E0= -.86712654E+03  d E =-.867127E+03  mag=    -5.0000
   6 F= -.86715841E+03 E0= -.86715841E+03  d E =-.867158E+03  mag=    -5.0006
   7 F= -.86717847E+03 E0= -.86717847E+03  d E =-.867178E+03  mag=    -5.0007
   8 F= -.86718928E+03 E0= -.86718928E+03  d E =-.867189E+03  mag=    -5.0019
   9 F= -.86719228E+03 E0= -.86719228E+03  d E =-.867192E+03  mag=    -5.0032
  10 F= -.86715497E+03 E0= -.86715497E+03  d E =-.867155E+03  mag=    -4.9995
  11 F= -.86719656E+03 E0= -.86719656E+03  d E =-.867197E+03  mag=    -4.9986
  12 F= -.86720091E+03 E0= -.86720091E+03  d E =-.867201E+03  mag=    -4.9985
  13 F= -.86717933E+03 E0= -.86717933E+03  d E =-.867179E+03  mag=    -5.0006
  14 F= -.86720419E+03 E0= -.86720419E+03  d E =-.867204E+03  mag=    -5.0025
  15 F= -.86720420E+03 E0= -.86720420E+03  d E =-.867204E+03  mag=    -5.0004
  16 F= -.86720674E+03 E0= -.86720674E+03  d E =-.867207E+03  mag=    -5.0003
  17 F= -.86720854E+03 E0= -.86720854E+03  d E =-.867209E+03  mag=    -4.9992
  18 F= -.86720916E+03 E0= -.86720916E+03  d E =-.867209E+03  mag=    -5.0008
  19 F= -.86721066E+03 E0= -.86721066E+03  d E =-.867211E+03  mag=    -4.9994
  20 F= -.86718330E+03 E0= -.86718330E+03  d E =-.867183E+03  mag=    -4.9994
  21 F= -.86721032E+03 E0= -.86721032E+03  d E =-.867210E+03  mag=    -4.9998
  22 F= -.86721233E+03 E0= -.86721233E+03  d E =-.867212E+03  mag=    -4.9998
  23 F= -.86719256E+03 E0= -.86719256E+03  d E =-.867193E+03  mag=    -4.9993
   1 F= -.86719269E+03 E0= -.86719269E+03  d E =-.781894E-11  mag=    -5.0000
   1 F= -.86721298E+03 E0= -.86721298E+03  d E =-.470650E-09  mag=    -4.9989

       N       E                     dE             d eps       ncg     rms          rms(c)
...
DAV:  11    -0.867216517066E+03    0.83610E-03   -0.29674E-02  2656   0.716E-01    0.380E-01
DAV:  12    -0.867216214842E+03    0.30222E-03   -0.49377E-03  2224   0.277E-01    0.306E-01
DAV:  13    -0.867214725994E+03    0.14888E-02   -0.13622E-03  1480   0.442E-01    0.256E-01
DAV:  14    -0.867212960487E+03    0.17655E-02   -0.52033E-03  2448   0.647E-01    0.199E-01
DAV:  15    -0.867213067901E+03   -0.10741E-03   -0.56450E-03  2400   0.203E-01    0.172E-01
DAV:  16    -0.867212980575E+03    0.87327E-04   -0.54890E-04  1072   0.180E-01
   1 F= -.86721298E+03 E0= -.86721298E+03  d E =-.470650E-09  mag=    -4.9989

  free  energy   TOTEN  =      -867.21298057 eV
  energy  without entropy=     -867.21298057  energy(sigma->0) =     -867.21298057
```

It has 1 hole more than the nominal charges would give. It started from the perfect crystal's positions, with the bonds round one or two ions bent to hold the extra charge, slightly shaken. In 26 steps F fell by 1.77 eV, E0 ended at −867.2130 eV, and the largest force ended at 0.055 eV/Å. The cell's moment is −5.00 μB, against 0.00 without the defect. The relaxation and the second sampling of k took 233 min of wall time on 16 CPU cores.

Its atoms are B 1 to 4, Al 5 to 9, P 10 to 13, Cl 14 to 85, Co 86 to 89 and Cu 90 to 108. These are the relaxed atoms nearest to the defect, and any others that moved far, with the moments that VASP found in their spheres.

| Atom | From the defect (Å) | Offset x, y, z (Å) | Moved (Å) | Moment (μB) |
|---|---|---|---|---|
| Cu90 (the defect's) | 0.00 | 0.00 0.00 0.00 | 0.20 | 0.42 |
| Cl75 | 2.16 | 0.20 −0.74 2.02 | 0.13 | 0.10 |
| Cl77 | 2.23 | 1.56 −0.41 −1.54 | 0.27 | 0.06 |
| Cl74 | 2.26 | −0.85 2.05 0.42 | 0.17 | 0.06 |
| Cl40 | 2.59 | −1.91 −1.42 −1.02 | 0.27 | 0.01 |
| Cu100 | 2.97 | 2.85 0.79 −0.27 | 0.35 | 0.14 |
| Cu95 | 3.46 | −3.02 −1.46 0.84 | 0.41 | −0.02 |
| Cu102 | 3.56 | −1.31 2.92 −1.55 | 0.30 | 0.06 |
| Cl81 | 3.99 | 0.46 2.63 −2.97 | 0.04 | −0.05 |
| Cl79 | 4.04 | 2.73 2.97 0.17 | 0.08 | 0.01 |
| Cu97 | 4.09 | −1.37 −3.71 −1.03 | 0.68 | 0.00 |
| Cl54 | 4.23 | 3.90 −0.15 1.65 | 0.07 | 0.00 |
| Cl68 | 4.30 | 1.24 2.35 3.39 | 0.09 | 0.00 |
| Cl57 | 4.31 | 2.76 −3.28 0.48 | 0.04 | 0.00 |
| Cu98 | 6.92 | −1.81 −6.48 −1.62 | 0.32 | 0.00 |

On the way, 1 of the magnetic ions' moments turned over, so this energy also has that change of spin order in it.

VASP's levels round the last filled one were these, in eV.

```
 spin component 1
 k-point     1 :       0.1880    0.3950    0.4580
  band No.  band energies     occupation
    391       2.2246      1.00000
    392       2.2876      1.00000
    393       2.3127      1.00000
    394       2.3426      1.00000
    395       2.4438      1.00000
    396       2.4514      1.00000
    397       3.3827      0.00000
    398       3.4155      0.00000
    399       3.6983      0.00000
    400       3.7817      0.00000
    401       3.9050      0.00000
    402       3.9805      0.00000
 spin component 2
 k-point     1 :       0.1880    0.3950    0.4580
  band No.  band energies     occupation
    396       2.2722      1.00000
    397       2.3040      1.00000
    398       2.3242      1.00000
    399       2.3434      1.00000
    400       2.4450      1.00000
    401       2.4502      1.00000
    402       2.6176      0.00000
    403       3.3811      0.00000
    404       3.4172      0.00000
    405       3.8823      0.00000
    406       4.0402      0.00000
    407       4.1193      0.00000
```

The mean potential at the atoms differs from the perfect cell's so that +0.024 eV is added to each, and the perfect cell's highest filled level, 2.426 eV, is taken away. The shares are from VASP's projections on the atoms.

| Spin | Band | Level (eV) | Filling | Atoms spanned | Largest shares |
|---|---|---|---|---|---|
| up | 396 | 0.05 | 1.00 | 3 | Cu91 53%, Cu98 22%, Cl43 6% |
| up | 397 | 0.98 | 0.00 | 4.7 | P11 34%, Cl66 16%, Cl33 16% |
| down | 401 | 0.05 | 1.00 | 2.7 | Cu91 57%, Cu98 20%, Cl43 7% |
| down | 402 | 0.22 | 0.00 | 3.9 | Cu90 46%, Cu100 14%, Cl75 9% |

VASP's potentials at the atoms were these, in eV.

```
       1 -33.9051       2 -33.7783       3 -33.8060       4 -33.4761       5 -81.6959
       6 -81.7985       7 -81.8936       8 -81.6090       9 -81.5871      10 -91.6350
      11 -94.4068      12 -91.8079      13 -94.4057      14 -97.0720      15 -97.5540
      16 -97.5522      17 -97.4824      18 -96.8317      19 -97.1451      20 -96.6206
      21 -97.0657      22 -97.1049      23 -96.4653      24 -97.1253      25 -96.9065
      26 -96.6875      27 -97.3552      28 -97.5826      29 -97.1197      30 -99.3037
      31 -99.2624      32 -99.2639      33 -99.3090      34 -96.5920      35 -97.0002
      36 -97.0584      37 -96.7235      38 -96.9766      39 -96.2253      40 -96.2739
      41 -96.7840      42 -97.1094      43 -95.9690      44 -96.9149      45 -96.6523
      46 -96.3625      47 -97.4771      48 -96.6477      49 -97.0727      50 -97.0845
      51 -97.7145      52 -97.7231      53 -97.6679      54 -96.9897      55 -96.9943
      56 -97.1262      57 -97.0537      58 -96.8388      59 -96.9408      60 -96.7996
      61 -96.7386      62 -96.5900      63 -97.2810      64 -97.5271      65 -96.9948
      66 -99.3041      67 -99.2967      68 -99.2374      69 -99.2269      70 -96.4717
      71 -96.8624      72 -97.3618      73 -96.9037      74 -95.9938      75 -95.0690
      76 -97.1453      77 -96.0501      78 -97.2989      79 -96.2610      80 -96.7036
      81 -96.8931      82 -96.6860      83 -97.2080      84 -96.3325      85 -97.3380
      86 -92.1392      87 -92.1518      88 -91.9514      89 -92.1891      90 -73.6486
      91 -72.1215      92 -73.5717      93 -72.7092      94 -72.9400      95 -72.4351
      96 -73.0986      97 -72.7084      98 -72.6024      99 -72.5621     100 -72.6632
     101 -73.7333     102 -72.7488     103 -72.5682     104 -72.6195     105 -73.2854
     106 -73.2638     107 -72.9134     108 -72.3884
```

The point-charge model gives +0.276 eV for the images. Beyond 6.31 Å the 65 far atoms' potentials differ from the model's by −0.031 V, with a scatter of 0.099 V. So E_corr = 0.276 − (−1)(−0.031) = +0.245 eV.

E_defect − E_perfect = −867.2130 − (−869.9112) = 2.698 eV.

With the second sampling of k the same atoms gave this.

```
   1 F= -.86720661E+03 E0= -.86720661E+03  d E =-.903482E-06  mag=    -7.0016
```

There the difference is −867.2066 − (−869.8993) = 2.693 eV. The error bar is √(0.005² + 0.099² + 0.006²), which is rounded to 0.10 eV.

Against the pure elements, with E_F = 0, E_f = 2.698 + (0.245) + (−6.668) − (−10.534) + (−1)(2.439) = 4.37 ± 0.10 eV. It becomes 4.37 + (−3.86) − (0.04) = 0.47 eV when fixed by the rival phases.

##### Charge −2

VASP printed this energy after each step of the relaxation, in eV, and then these last iterations.

```
   1 F= -.86297201E+03 E0= -.86296612E+03  d E =-.117809E-01  mag=     0.6607
   1 F= -.86374346E+03 E0= -.86374118E+03  d E =-.863743E+03  mag=     0.0648
   2 F= -.86333075E+03 E0= -.86333016E+03  d E =-.863331E+03  mag=     0.0000
   3 F= -.86388226E+03 E0= -.86388173E+03  d E =-.863882E+03  mag=    -0.0000
   4 F= -.86381300E+03 E0= -.86381282E+03  d E =-.863813E+03  mag=     0.0000
   5 F= -.86394546E+03 E0= -.86394513E+03  d E =-.863945E+03  mag=     0.0000
   6 F= -.86403562E+03 E0= -.86403543E+03  d E =-.864036E+03  mag=     0.0000
   7 F= -.86408867E+03 E0= -.86408860E+03  d E =-.864089E+03  mag=     0.0000
   8 F= -.86411847E+03 E0= -.86411845E+03  d E =-.864118E+03  mag=     0.0000
   9 F= -.86417617E+03 E0= -.86417616E+03  d E =-.864176E+03  mag=    -0.0000
  10 F= -.86417592E+03 E0= -.86417590E+03  d E =-.864176E+03  mag=    -0.0000
  11 F= -.86420368E+03 E0= -.86420364E+03  d E =-.864204E+03  mag=    -0.0000
  12 F= -.86422966E+03 E0= -.86422962E+03  d E =-.864230E+03  mag=    -0.0000
  13 F= -.86417333E+03 E0= -.86417331E+03  d E =-.864173E+03  mag=     0.0000
   1 F= -.86423274E+03 E0= -.86423269E+03  d E =-.919860E-04  mag=    -0.0000
   1 F= -.86423363E+03 E0= -.86423359E+03  d E =-.901727E-04  mag=    -0.0000
   1 F= -.86425428E+03 E0= -.86425422E+03  d E =-.864254E+03  mag=    -0.0000
   2 F= -.86426843E+03 E0= -.86426836E+03  d E =-.864268E+03  mag=    -0.0000
   3 F= -.86427815E+03 E0= -.86427808E+03  d E =-.864278E+03  mag=    -0.0000
   4 F= -.86427662E+03 E0= -.86427652E+03  d E =-.864277E+03  mag=    -0.0000
   5 F= -.86429003E+03 E0= -.86428987E+03  d E =-.864290E+03  mag=    -0.0000
   6 F= -.86415129E+03 E0= -.86415083E+03  d E =-.864151E+03  mag=     0.0000
   7 F= -.86428886E+03 E0= -.86428857E+03  d E =-.864289E+03  mag=     0.0000
   8 F= -.86432035E+03 E0= -.86432007E+03  d E =-.864320E+03  mag=    -0.0000
   9 F= -.86432990E+03 E0= -.86432944E+03  d E =-.864330E+03  mag=     0.0000
  10 F= -.86434709E+03 E0= -.86434666E+03  d E =-.864347E+03  mag=     0.0000
  11 F= -.86436468E+03 E0= -.86436423E+03  d E =-.864365E+03  mag=     0.0000
  12 F= -.86442035E+03 E0= -.86442034E+03  d E =-.864420E+03  mag=    -0.0000
  13 F= -.86444883E+03 E0= -.86444883E+03  d E =-.864449E+03  mag=    -0.0000
  14 F= -.86451459E+03 E0= -.86451459E+03  d E =-.864515E+03  mag=     0.0000
  15 F= -.86455902E+03 E0= -.86455902E+03  d E =-.864559E+03  mag=     0.0000
  16 F= -.86460890E+03 E0= -.86460890E+03  d E =-.864609E+03  mag=     0.0000
  17 F= -.86461730E+03 E0= -.86461730E+03  d E =-.864617E+03  mag=     0.0000
  18 F= -.86464095E+03 E0= -.86464095E+03  d E =-.864641E+03  mag=     0.0000
  19 F= -.86467262E+03 E0= -.86467262E+03  d E =-.864673E+03  mag=     0.0000
  20 F= -.86467762E+03 E0= -.86467762E+03  d E =-.864678E+03  mag=     0.0000
  21 F= -.86466468E+03 E0= -.86466468E+03  d E =-.864665E+03  mag=    -0.0000
  22 F= -.86470886E+03 E0= -.86470886E+03  d E =-.864709E+03  mag=    -0.0000
  23 F= -.86465528E+03 E0= -.86465528E+03  d E =-.864655E+03  mag=    -0.0000
  24 F= -.86475380E+03 E0= -.86475380E+03  d E =-.864754E+03  mag=     0.0000
  25 F= -.86477546E+03 E0= -.86477546E+03  d E =-.864775E+03  mag=     0.0000
  26 F= -.86475291E+03 E0= -.86475291E+03  d E =-.864753E+03  mag=     0.0000
  27 F= -.86482181E+03 E0= -.86482181E+03  d E =-.864822E+03  mag=     0.0000
  28 F= -.86487313E+03 E0= -.86487313E+03  d E =-.864873E+03  mag=     0.0000
  29 F= -.86488968E+03 E0= -.86488968E+03  d E =-.864890E+03  mag=    -0.0000
  30 F= -.86486379E+03 E0= -.86486379E+03  d E =-.864864E+03  mag=    -0.0000
  31 F= -.86492937E+03 E0= -.86492937E+03  d E =-.864929E+03  mag=     0.0000
  32 F= -.86491441E+03 E0= -.86491441E+03  d E =-.864914E+03  mag=     0.0000
  33 F= -.86492808E+03 E0= -.86492808E+03  d E =-.864928E+03  mag=     0.0000
  34 F= -.86491641E+03 E0= -.86491641E+03  d E =-.864916E+03  mag=     0.0000
  35 F= -.86494174E+03 E0= -.86494174E+03  d E =-.864942E+03  mag=     0.0000
  36 F= -.86495238E+03 E0= -.86495238E+03  d E =-.864952E+03  mag=     0.0000
   1 F= -.86495386E+03 E0= -.86495386E+03  d E =-.536974E-24  mag=     0.0000

       N       E                     dE             d eps       ncg     rms          rms(c)
DAV:   1    -0.864953852979E+03   -0.86495E+03   -0.20438E-04   896   0.403E-02    0.255E-02
DAV:   2    -0.864953856806E+03   -0.38265E-05   -0.51960E-05   896   0.238E-02    0.227E-02
DAV:   3    -0.864953858863E+03   -0.20571E-05   -0.22838E-05   896   0.125E-02
   1 F= -.86495386E+03 E0= -.86495386E+03  d E =-.536974E-24  mag=     0.0000

  free  energy   TOTEN  =      -864.95385886 eV
  energy  without entropy=     -864.95385886  energy(sigma->0) =     -864.95385886
```

At this charge every ion could keep its nominal one. It started from the perfect crystal's positions, slightly shaken. In 53 steps F fell by 1.98 eV, E0 ended at −864.9539 eV, and the largest force ended at 0.101 eV/Å. The cell's moment is 0.00 μB, against 0.00 without the defect. The last 38 of those steps, a run of their own, and the second sampling of k took 388 min of wall time on 16 CPU cores.

Its atoms are B 1 to 4, Al 5 to 9, P 10 to 13, Cl 14 to 85, Co 86 to 89 and Cu 90 to 108. These are the relaxed atoms nearest to the defect, and any others that moved far, with the moments that VASP found in their spheres.

| Atom | From the defect (Å) | Offset x, y, z (Å) | Moved (Å) | Moment (μB) |
|---|---|---|---|---|
| Cu90 (the defect's) | 0.00 | 0.00 0.00 0.00 | 0.57 | 0.00 |
| Cl77 | 2.20 | 1.28 −0.52 −1.71 | 0.38 | 0.00 |
| Cl75 | 2.21 | −0.20 −0.66 2.10 | 0.34 | 0.00 |
| Cl74 | 2.42 | −1.06 2.16 0.29 | 0.37 | 0.00 |
| Cu95 | 2.53 | −1.98 −1.29 0.93 | 1.80 | 0.02 |
| Cu100 | 2.56 | 2.15 1.18 −0.76 | 0.95 | 0.00 |
| Cl40 | 3.18 | −2.48 −1.61 −1.18 | 0.49 | 0.00 |
| Cu102 | 3.77 | −1.56 2.94 −1.75 | 0.35 | −0.03 |
| Cl54 | 3.89 | 3.52 −0.28 1.64 | 0.13 | 0.00 |
| Cl79 | 3.94 | 2.55 2.99 0.29 | 0.31 | 0.00 |
| Cu105 | 3.97 | 0.30 3.96 −0.11 | 1.40 | 0.01 |
| Cl81 | 4.03 | 0.08 2.43 −3.21 | 0.19 | −0.05 |
| Cl57 | 4.15 | 2.38 −3.37 0.42 | 0.13 | 0.00 |
| Cl68 | 4.22 | 0.88 2.28 3.44 | 0.12 | 0.00 |
| Cu97 | 4.30 | −1.76 −3.76 −1.14 | 0.81 | 0.01 |
| Cl78 | 5.92 | 0.90 5.60 −1.71 | 0.75 | 0.00 |
| Cl85 | 6.12 | 2.66 −0.50 5.49 | 0.37 | 0.00 |

VASP's levels round the last filled one were these, in eV.

```
 spin component 1
 k-point     1 :       0.1880    0.3950    0.4580
  band No.  band energies     occupation
    394       2.4378      1.00000
    395       2.4651      1.00000
    396       2.5144      1.00000
    397       2.6388      1.00000
    398       2.7728      1.00000
    399       2.9057      1.00000
    400       3.2947      0.00000
    401       3.3390      0.00000
    402       3.7338      0.00000
    403       3.8101      0.00000
    404       3.9223      0.00000
    405       3.9372      0.00000
 spin component 2
 k-point     1 :       0.1880    0.3950    0.4580
  band No.  band energies     occupation
    394       2.4383      1.00000
    395       2.4693      1.00000
    396       2.5153      1.00000
    397       2.6336      1.00000
    398       2.7730      1.00000
    399       2.9107      1.00000
    400       3.2914      0.00000
    401       3.3365      0.00000
    402       4.0669      0.00000
    403       4.0941      0.00000
    404       4.2105      0.00000
    405       4.2417      0.00000
```

The mean potential at the atoms differs from the perfect cell's so that +0.005 eV is added to each, and the perfect cell's highest filled level, 2.426 eV, is taken away. The shares are from VASP's projections on the atoms.

| Spin | Band | Level (eV) | Filling | Atoms spanned | Largest shares |
|---|---|---|---|---|---|
| up | 397 | 0.22 | 1.00 | 3.4 | Cu105 50%, Cu102 14%, Cu90 10% |
| up | 398 | 0.35 | 1.00 | 2.5 | Cu90 61%, Cu95 7%, Cu102 6% |
| up | 399 | 0.48 | 1.00 | 3.4 | Cu95 41%, Cu90 34%, Cu100 7% |
| up | 400 | 0.87 | 0.00 | 5 | P11 32%, Cl31 16%, Cl66 16% |
| up | 401 | 0.92 | 0.00 | 4.6 | P13 34%, Cl67 16%, Cl68 16% |
| down | 397 | 0.21 | 1.00 | 3.3 | Cu105 52%, Cu102 14%, Cu90 9% |
| down | 398 | 0.35 | 1.00 | 2.5 | Cu90 62%, Cu95 7%, Cu102 6% |
| down | 399 | 0.49 | 1.00 | 3.4 | Cu95 42%, Cu90 33%, Cu100 7% |
| down | 400 | 0.87 | 0.00 | 5.2 | P11 32%, Cl31 16%, Cl66 15% |
| down | 401 | 0.91 | 0.00 | 4.7 | P13 34%, Cl67 16%, Cl69 16% |

VASP's potentials at the atoms were these, in eV.

```
       1 -34.0056       2 -33.8644       3 -33.8168       4 -33.5216       5 -81.5568
       6 -81.8026       7 -81.6619       8 -81.4785       9 -81.6644      10 -91.6918
      11 -94.3578      12 -91.8786      13 -94.4879      14 -97.1043      15 -97.6233
      16 -97.6097      17 -97.5604      18 -96.8021      19 -97.0660      20 -96.1259
      21 -97.0081      22 -97.1717      23 -96.0741      24 -97.1623      25 -96.8900
      26 -96.7862      27 -97.4706      28 -97.6706      29 -97.1995      30 -99.3633
      31 -99.2158      32 -99.2644      33 -99.2986      34 -96.4988      35 -96.9493
      36 -97.1581      37 -96.8294      38 -97.0435      39 -96.2862      40 -95.8612
      41 -96.8508      42 -97.0984      43 -96.0510      44 -97.0906      45 -96.7734
      46 -96.3882      47 -97.7019      48 -96.7400      49 -97.1346      50 -97.1213
      51 -97.7866      52 -97.7954      53 -97.7279      54 -96.3399      55 -96.9888
      56 -96.9799      57 -96.9755      58 -96.8086      59 -96.9332      60 -96.7057
      61 -96.6375      62 -96.6346      63 -97.2128      64 -97.5707      65 -97.1150
      66 -99.3042      67 -99.3787      68 -99.3205      69 -99.3346      70 -96.0706
      71 -96.9257      72 -97.1565      73 -96.2213      74 -96.3459      75 -95.7032
      76 -97.1274      77 -95.9409      78 -96.7291      79 -96.7627      80 -96.7384
      81 -96.8589      82 -96.8120      83 -97.2324      84 -96.3904      85 -97.4503
      86 -91.8799      87 -92.2024      88 -91.9420      89 -92.1590      90 -72.0704
      91 -72.1548      92 -73.6374      93 -72.8254      94 -73.0284      95 -72.1906
      96 -73.1346      97 -72.5454      98 -72.5964      99 -72.5761     100 -72.6998
     101 -73.7740     102 -72.5876     103 -72.5144     104 -72.5359     105 -72.3025
     106 -73.0198     107 -72.8319     108 -72.4461
```

The point-charge model gives +1.104 eV for the images. Beyond 6.31 Å the 64 far atoms' potentials differ from the model's by −0.132 V, with a scatter of 0.147 V. So E_corr = 1.104 − (−2)(−0.132) = +0.841 eV.

E_defect − E_perfect = −864.9539 − (−869.9112) = 4.957 eV.

With the second sampling of k the same atoms gave this.

```
   1 F= -.86495094E+03 E0= -.86495094E+03  d E =-.748699E-16  mag=     0.0000
```

There the difference is −864.9509 − (−869.8993) = 4.948 eV. The error bar is √(0.009² + 0.295² + 0.024²), which is rounded to 0.30 eV.

Against the pure elements, with E_F = 0, E_f = 4.957 + (0.841) + (−6.668) − (−10.534) + (−2)(2.439) = 4.78 ± 0.30 eV. It becomes 4.78 + (−3.86) − (0.04) = 0.88 eV when fixed by the rival phases.

##### Charge −2, another start, from Al1

VASP printed this energy after each step of the relaxation, in eV, and then these last iterations.

```
   1 F= -.86354784E+03 E0= -.86354231E+03  d E =-.110634E-01  mag=     0.7775
   1 F= -.86432006E+03 E0= -.86431442E+03  d E =-.864320E+03  mag=     0.9597
   2 F= -.86433084E+03 E0= -.86432536E+03  d E =-.864331E+03  mag=     1.1875
   3 F= -.86329466E+03 E0= -.86329151E+03  d E =-.863295E+03  mag=     1.7197
   4 F= -.86433938E+03 E0= -.86433443E+03  d E =-.864339E+03  mag=     1.3905
   5 F= -.86444308E+03 E0= -.86443856E+03  d E =-.864443E+03  mag=     1.4939
   6 F= -.86448203E+03 E0= -.86447749E+03  d E =-.864482E+03  mag=     1.4896
   7 F= -.86456887E+03 E0= -.86456435E+03  d E =-.864569E+03  mag=     1.4940
   8 F= -.86459942E+03 E0= -.86459523E+03  d E =-.864599E+03  mag=     1.5605
   9 F= -.86455256E+03 E0= -.86454878E+03  d E =-.864553E+03  mag=     1.6293
  10 F= -.86462884E+03 E0= -.86462468E+03  d E =-.864629E+03  mag=     1.5651
  11 F= -.86464014E+03 E0= -.86463663E+03  d E =-.864640E+03  mag=     1.6693
  12 F= -.86465658E+03 E0= -.86465412E+03  d E =-.864657E+03  mag=     1.8018
  13 F= -.86463463E+03 E0= -.86463463E+03  d E =-.864635E+03  mag=     2.0000
  14 F= -.86471909E+03 E0= -.86471793E+03  d E =-.864719E+03  mag=     1.9244
  15 F= -.86464746E+03 E0= -.86464746E+03  d E =-.864647E+03  mag=     2.0000
  16 F= -.86475815E+03 E0= -.86475814E+03  d E =-.864758E+03  mag=     1.9995
   1 F= -.86476153E+03 E0= -.86476153E+03  d E =-.975688E-05  mag=     1.9997
   1 F= -.86476142E+03 E0= -.86476141E+03  d E =-.207670E-04  mag=     1.9998
   1 F= -.86479590E+03 E0= -.86479590E+03  d E =-.864796E+03  mag=     2.0000
   2 F= -.86479896E+03 E0= -.86479896E+03  d E =-.864799E+03  mag=     2.0000
   3 F= -.86481134E+03 E0= -.86481134E+03  d E =-.864811E+03  mag=     2.0000
   4 F= -.86482935E+03 E0= -.86482935E+03  d E =-.864829E+03  mag=     2.0000
   5 F= -.86484632E+03 E0= -.86484632E+03  d E =-.864846E+03  mag=     2.0000
   6 F= -.86487082E+03 E0= -.86487082E+03  d E =-.864871E+03  mag=     2.0000
   7 F= -.86489647E+03 E0= -.86489647E+03  d E =-.864896E+03  mag=     2.0000
   8 F= -.86491686E+03 E0= -.86491686E+03  d E =-.864917E+03  mag=     2.0000
   9 F= -.86493072E+03 E0= -.86493072E+03  d E =-.864931E+03  mag=     2.0000
  10 F= -.86494588E+03 E0= -.86494588E+03  d E =-.864946E+03  mag=     2.0000
  11 F= -.86494693E+03 E0= -.86494693E+03  d E =-.864947E+03  mag=     2.0000
  12 F= -.86497023E+03 E0= -.86497023E+03  d E =-.864970E+03  mag=     2.0000
  13 F= -.86496827E+03 E0= -.86496827E+03  d E =-.864968E+03  mag=     2.0000
  14 F= -.86498942E+03 E0= -.86498942E+03  d E =-.864989E+03  mag=     2.0000
  15 F= -.86496394E+03 E0= -.86496394E+03  d E =-.864964E+03  mag=     2.0000
  16 F= -.86500933E+03 E0= -.86500933E+03  d E =-.865009E+03  mag=     2.0000
  17 F= -.86501010E+03 E0= -.86501010E+03  d E =-.865010E+03  mag=     2.0000
  18 F= -.86501549E+03 E0= -.86501549E+03  d E =-.865015E+03  mag=     2.0000
  19 F= -.86501513E+03 E0= -.86501513E+03  d E =-.865015E+03  mag=     2.0000
  20 F= -.86502082E+03 E0= -.86502082E+03  d E =-.865021E+03  mag=     2.0000
  21 F= -.86472278E+03 E0= -.86472278E+03  d E =-.864723E+03  mag=     2.0000
  22 F= -.86501128E+03 E0= -.86501128E+03  d E =-.865011E+03  mag=     2.0000
  23 F= -.86502260E+03 E0= -.86502260E+03  d E =-.865023E+03  mag=     2.0000
  24 F= -.86502157E+03 E0= -.86502157E+03  d E =-.865022E+03  mag=     2.0000
  25 F= -.86502554E+03 E0= -.86502554E+03  d E =-.865026E+03  mag=     2.0000
  26 F= -.86502423E+03 E0= -.86502423E+03  d E =-.865024E+03  mag=     2.0000
  27 F= -.86502426E+03 E0= -.86502426E+03  d E =-.865024E+03  mag=     2.0000
   1 F= -.86502701E+03 E0= -.86502701E+03  d E =-.530394E-11  mag=     2.0000
   1 F= -.86456452E+03 E0= -.86456452E+03  d E =-.915520E-13  mag=     2.0000
   1 F= -.86502325E+03 E0= -.86502325E+03  d E =-.923500E-14  mag=     2.0000

       N       E                     dE             d eps       ncg     rms          rms(c)
DAV:   1    -0.865023226606E+03   -0.86502E+03   -0.21747E-03   912   0.163E-01    0.184E-01
DAV:   2    -0.865023228482E+03   -0.18763E-05   -0.45769E-04   896   0.842E-02    0.156E-01
DAV:   3    -0.865023245739E+03   -0.17257E-04   -0.40739E-04   872   0.393E-02
   1 F= -.86502325E+03 E0= -.86502325E+03  d E =-.923500E-14  mag=     2.0000

  free  energy   TOTEN  =      -865.02324574 eV
  energy  without entropy=     -865.02324574  energy(sigma->0) =     -865.02324574
```

It started from the perfect crystal's positions, slightly shaken. In 49 steps F fell by 1.48 eV, E0 ended at −865.0232 eV, and the largest force ended at 0.166 eV/Å. The cell's moment is 2.00 μB, against 0.00 without the defect. The last 31 of those steps, a run of their own, and the second sampling of k took 187 min of wall time on 16 CPU cores.

Its atoms are B 1 to 4, Al 5 to 9, P 10 to 13, Cl 14 to 85, Co 86 to 89 and Cu 90 to 108. These are the relaxed atoms nearest to the defect, and any others that moved far, with the moments that VASP found in their spheres.

| Atom | From the defect (Å) | Offset x, y, z (Å) | Moved (Å) | Moment (μB) |
|---|---|---|---|---|
| Cu90 (the defect's) | 0.00 | 0.00 0.00 0.00 | 0.35 | 0.31 |
| Cl18 | 2.20 | −0.20 2.13 0.52 | 0.30 | 0.06 |
| Cl21 | 2.23 | −1.44 −1.35 −1.04 | 0.25 | 0.02 |
| Cl55 | 2.25 | 0.87 −1.10 1.76 | 0.16 | 0.06 |
| Cl20 | 2.58 | 1.86 −0.16 −1.79 | 0.46 | 0.00 |
| Cu91 | 3.37 | −0.98 2.92 −1.37 | 0.22 | 0.22 |
| Cu101 | 3.40 | −2.49 −2.19 0.73 | 0.22 | 0.00 |
| Cu108 | 3.52 | −0.34 −0.50 3.46 | 0.31 | 0.10 |
| Cu95 | 3.55 | 3.50 0.44 −0.43 | 0.40 | 0.03 |
| Cu96 | 3.81 | 2.99 −2.00 −1.25 | 1.47 | 0.03 |
| Cl14 | 3.90 | −2.66 −0.91 2.71 | 0.12 | −0.05 |
| Cl41 | 4.12 | −2.64 1.79 −2.61 | 0.05 | 0.00 |
| Cl39 | 4.14 | −3.85 1.34 0.68 | 0.01 | 0.00 |
| Cl25 | 4.27 | 0.70 2.76 −3.18 | 0.12 | 0.00 |
| Cl42 | 5.84 | 4.11 −2.63 −3.21 | 0.44 | 0.01 |
| Cl69 | 7.44 | 5.51 3.84 3.19 | 0.54 | 0.03 |
| P13 | 9.44 | 7.08 4.89 3.90 | 0.59 | 0.22 |
| Cl67 | 9.54 | −8.20 0.15 −4.87 | 0.42 | 0.21 |
| Cl68 | 9.83 | −7.32 −6.08 2.47 | 0.37 | 0.03 |
| Cl30 | 10.04 | 6.41 6.91 3.46 | 0.57 | 0.22 |

VASP's levels round the last filled one were these, in eV.

```
 spin component 1
 k-point     1 :       0.1880    0.3950    0.4580
  band No.  band energies     occupation
    395       2.0599      1.00000
    396       2.0716      1.00000
    397       2.1766      1.00000
    398       2.2226      1.00000
    399       2.2490      1.00000
    400       2.3025      1.00000
    401       3.1957      0.00000
    402       3.7476      0.00000
    403       3.8146      0.00000
    404       3.8795      0.00000
    405       3.9039      0.00000
    406       4.0449      0.00000
 spin component 2
 k-point     1 :       0.1880    0.3950    0.4580
  band No.  band energies     occupation
    393       2.0952      1.00000
    394       2.1757      1.00000
    395       2.1904      1.00000
    396       2.2208      1.00000
    397       2.2883      1.00000
    398       2.2995      1.00000
    399       2.5139      0.00000
    400       3.1426      0.00000
    401       3.1996      0.00000
    402       3.9632      0.00000
    403       3.9929      0.00000
    404       4.0490      0.00000
```

The mean potential at the atoms differs from the perfect cell's so that +0.008 eV is added to each, and the perfect cell's highest filled level, 2.426 eV, is taken away. The shares are from VASP's projections on the atoms.

| Spin | Band | Level (eV) | Filling | Atoms spanned | Largest shares |
|---|---|---|---|---|---|
| up | 400 | −0.12 | 1.00 | 2.6 | Cu100 58%, Cu107 18%, Cl79 7% |
| up | 401 | 0.78 | 0.00 | 4.7 | P11 34%, Cl66 16%, Cl32 16% |
| down | 398 | −0.12 | 1.00 | 4.8 | Cu96 41%, Cu95 15%, Cu98 10% |
| down | 399 | 0.10 | 0.00 | 5.3 | Cu90 32%, Cu91 24%, Cu108 11% |
| down | 400 | 0.73 | 0.00 | 4.4 | P13 29%, Cl30 26%, Cl67 25% |
| down | 401 | 0.78 | 0.00 | 4.8 | P11 33%, Cl32 16%, Cl66 16% |

The defect, or an ion beside it, has taken one or more electrons from the host, each of which leaves a hole. The orbital that holds the hole, or part of it, spans 5.3 atoms and lies near the valence band's edge, so the hole has gone to the band. Another start for this charge left no carrier in a band, and that one counts as the defect's own state. Its cell's energy is 0.07 eV higher than this, so in this functional it is only metastable.

##### Charge −3

VASP printed this energy after each step of the relaxation, in eV, and then these last iterations.

```
   1 F= -.85988016E+03 E0= -.85987341E+03  d E =-.134960E-01  mag=     1.7026
   1 F= -.86056728E+03 E0= -.86055770E+03  d E =-.860567E+03  mag=     1.9942
   2 F= -.86024180E+03 E0= -.86023641E+03  d E =-.860242E+03  mag=     2.2398
   3 F= -.86078796E+03 E0= -.86078239E+03  d E =-.860788E+03  mag=     2.1243
   4 F= -.86072218E+03 E0= -.86071763E+03  d E =-.860722E+03  mag=     2.4889
   5 F= -.86089542E+03 E0= -.86089062E+03  d E =-.860895E+03  mag=     2.4300
   6 F= -.86019973E+03 E0= -.86019679E+03  d E =-.860200E+03  mag=     2.7469
   7 F= -.86094548E+03 E0= -.86094153E+03  d E =-.860945E+03  mag=     2.6021
   8 F= -.86112595E+03 E0= -.86112256E+03  d E =-.861126E+03  mag=     2.6879
   9 F= -.86123764E+03 E0= -.86123530E+03  d E =-.861238E+03  mag=     2.8156
  10 F= -.86129729E+03 E0= -.86129523E+03  d E =-.861297E+03  mag=     2.8440
  11 F= -.86135049E+03 E0= -.86135004E+03  d E =-.861350E+03  mag=     2.9755
  12 F= -.86145899E+03 E0= -.86145899E+03  d E =-.861459E+03  mag=     3.0000
  13 F= -.86149692E+03 E0= -.86149692E+03  d E =-.861497E+03  mag=     3.0000
  14 F= -.86154339E+03 E0= -.86154339E+03  d E =-.861543E+03  mag=     3.0000
  15 F= -.86156686E+03 E0= -.86156686E+03  d E =-.861567E+03  mag=     3.0000
  16 F= -.86158815E+03 E0= -.86158815E+03  d E =-.861588E+03  mag=     3.0000
  17 F= -.86159454E+03 E0= -.86159454E+03  d E =-.861595E+03  mag=     3.0000
  18 F= -.86160759E+03 E0= -.86160759E+03  d E =-.861608E+03  mag=     3.0000
  19 F= -.86159574E+03 E0= -.86159574E+03  d E =-.861596E+03  mag=     3.0000
  20 F= -.86161915E+03 E0= -.86161915E+03  d E =-.861619E+03  mag=     3.0000
  21 F= -.86161836E+03 E0= -.86161836E+03  d E =-.861618E+03  mag=     3.0000
  22 F= -.86162604E+03 E0= -.86162604E+03  d E =-.861626E+03  mag=     3.0000
  23 F= -.86160858E+03 E0= -.86160858E+03  d E =-.861609E+03  mag=     3.0000
  24 F= -.86164190E+03 E0= -.86164190E+03  d E =-.861642E+03  mag=     3.0000
  25 F= -.86162150E+03 E0= -.86162150E+03  d E =-.861622E+03  mag=     3.0000
  26 F= -.86165698E+03 E0= -.86165698E+03  d E =-.861657E+03  mag=     3.0000
  27 F= -.86165844E+03 E0= -.86165844E+03  d E =-.861658E+03  mag=     3.0000
  28 F= -.86166732E+03 E0= -.86166732E+03  d E =-.861667E+03  mag=     3.0000
  29 F= -.86165983E+03 E0= -.86165983E+03  d E =-.861660E+03  mag=     3.0000
  30 F= -.86167859E+03 E0= -.86167859E+03  d E =-.861679E+03  mag=     3.0000
  31 F= -.86167799E+03 E0= -.86167799E+03  d E =-.861678E+03  mag=     3.0000
  32 F= -.86169147E+03 E0= -.86169147E+03  d E =-.861691E+03  mag=     3.0000
  33 F= -.86164059E+03 E0= -.86164059E+03  d E =-.861641E+03  mag=     3.0000
  34 F= -.86170052E+03 E0= -.86170052E+03  d E =-.861701E+03  mag=     3.0000
  35 F= -.86170419E+03 E0= -.86170419E+03  d E =-.861704E+03  mag=     3.0000
   1 F= -.86170798E+03 E0= -.86170798E+03  d E =-.369918E-14  mag=     3.0000

       N       E                     dE             d eps       ncg     rms          rms(c)
DAV:   1    -0.861707968329E+03   -0.86171E+03   -0.98916E-04   944   0.172E-01    0.138E-01
DAV:   2    -0.861707988650E+03   -0.20320E-04   -0.41427E-04   888   0.681E-02    0.133E-01
DAV:   3    -0.861707984100E+03    0.45503E-05   -0.12934E-04   848   0.339E-02
   1 F= -.86170798E+03 E0= -.86170798E+03  d E =-.369918E-14  mag=     3.0000

  free  energy   TOTEN  =      -861.70798410 eV
  energy  without entropy=     -861.70798410  energy(sigma->0) =     -861.70798410
```

It has 1 electron more than the nominal charges would give. It started from the perfect crystal's positions, with the bonds round one or two ions bent to hold the extra charge, slightly shaken. In 37 steps F fell by 1.83 eV, E0 ended at −861.7080 eV, and the largest force ended at 0.227 eV/Å. The cell's moment is 3.00 μB, against 0.00 without the defect. The relaxation and the second sampling of k took 391 min of wall time on 16 CPU cores.

Its atoms are B 1 to 4, Al 5 to 9, P 10 to 13, Cl 14 to 85, Co 86 to 89 and Cu 90 to 108. These are the relaxed atoms nearest to the defect, and any others that moved far, with the moments that VASP found in their spheres.

| Atom | From the defect (Å) | Offset x, y, z (Å) | Moved (Å) | Moment (μB) |
|---|---|---|---|---|
| Cu90 (the defect's) | 0.00 | 0.00 0.00 0.00 | 0.21 | 0.43 |
| Cl75 | 2.15 | 0.05 −0.66 2.05 | 0.34 | 0.10 |
| Cl77 | 2.23 | 1.50 −0.36 −1.62 | 0.20 | 0.05 |
| Cl74 | 2.27 | −0.78 2.11 0.31 | 0.21 | 0.06 |
| Cl40 | 2.57 | −1.88 −1.43 −1.00 | 0.21 | 0.02 |
| Cu100 | 3.03 | 2.86 0.88 −0.47 | 0.33 | 0.13 |
| Cu95 | 3.50 | −3.10 −1.42 0.81 | 0.36 | 0.06 |
| Cu102 | 3.58 | −1.33 2.87 −1.68 | 0.29 | 0.06 |
| Cl81 | 4.09 | 0.47 2.64 −3.09 | 0.05 | −0.05 |
| Cl79 | 4.09 | 2.76 3.02 0.08 | 0.11 | 0.01 |
| Cl54 | 4.12 | 3.83 −0.11 1.50 | 0.12 | 0.00 |
| Cu97 | 4.14 | −1.37 −3.73 −1.14 | 0.63 | 0.01 |
| Cl57 | 4.22 | 2.69 −3.24 0.36 | 0.10 | 0.00 |
| Cl23 | 4.33 | −4.17 0.87 0.74 | 0.10 | 0.00 |
| Cl70 | 4.76 | −3.18 −2.02 2.91 | 0.30 | 0.05 |
| Cl69 | 4.97 | −1.74 1.74 4.32 | 0.47 | 0.03 |
| P13 | 5.71 | −0.17 2.81 4.97 | 0.48 | 0.22 |
| Cl30 | 6.73 | −0.86 4.84 4.59 | 0.57 | 0.22 |
| Cl67 | 6.77 | 0.55 1.55 6.57 | 0.38 | 0.22 |
| Cu98 | 6.86 | −1.82 −6.37 −1.76 | 0.38 | 0.00 |
| Cl66 | 7.55 | −5.12 1.46 −5.35 | 0.60 | 0.23 |
| P11 | 7.70 | −5.01 −0.70 −5.81 | 0.35 | 0.22 |

VASP's levels round the last filled one were these, in eV.

```
 spin component 1
 k-point     1 :       0.1880    0.3950    0.4580
  band No.  band energies     occupation
    396       2.0336      1.00000
    397       2.0824      1.00000
    398       2.1244      1.00000
    399       2.1693      1.00000
    400       2.2242      1.00000
    401       2.2791      1.00000
    402       3.6539      0.00000
    403       3.6708      0.00000
    404       3.8103      0.00000
    405       3.8372      0.00000
    406       3.9845      0.00000
    407       3.9902      0.00000
 spin component 2
 k-point     1 :       0.1880    0.3950    0.4580
  band No.  band energies     occupation
    393       2.0911      1.00000
    394       2.1284      1.00000
    395       2.1872      1.00000
    396       2.2075      1.00000
    397       2.2273      1.00000
    398       2.2809      1.00000
    399       2.5053      0.00000
    400       2.9419      0.00000
    401       3.0411      0.00000
    402       3.7885      0.00000
    403       3.8966      0.00000
    404       3.9358      0.00000
```

The mean potential at the atoms differs from the perfect cell's so that −0.016 eV is added to each, and the perfect cell's highest filled level, 2.426 eV, is taken away. The shares are from VASP's projections on the atoms.

| Spin | Band | Level (eV) | Filling | Atoms spanned | Largest shares |
|---|---|---|---|---|---|
| up | 401 | −0.16 | 1.00 | 5.6 | Cu98 32%, Cu91 23%, Cu108 11% |
| up | 402 | 1.21 | 0.00 | 1.3 | Co87 89%, Cl45 3% |
| down | 398 | −0.16 | 1.00 | 6.2 | Cu98 30%, Cu91 22%, Cu108 9% |
| down | 399 | 0.06 | 0.00 | 3.8 | Cu90 47%, Cu100 13%, Cl75 10% |
| down | 400 | 0.50 | 0.00 | 4.4 | P11 29%, Cl66 27%, Cl33 24% |
| down | 401 | 0.60 | 0.00 | 4.5 | P13 29%, Cl30 26%, Cl67 25% |

VASP's potentials at the atoms were these, in eV.

```
       1 -34.0444       2 -33.9267       3 -33.9565       4 -33.6924       5 -81.9105
       6 -81.9895       7 -82.0506       8 -81.8055       9 -81.7311      10 -91.7763
      11 -92.2159      12 -91.9645      13 -92.0844      14 -97.2211      15 -97.6673
      16 -97.6693      17 -97.6422      18 -97.0829      19 -97.2802      20 -96.8292
      21 -97.2915      22 -97.3011      23 -96.7140      24 -97.2484      25 -97.0467
      26 -96.7790      27 -97.5412      28 -97.6806      29 -97.2562      30 -96.9186
      31 -97.9064      32 -97.8951      33 -97.1206      34 -96.7241      35 -97.0745
      36 -97.2451      37 -96.8366      38 -97.1250      39 -96.2987      40 -96.3459
      41 -96.9967      42 -97.2534      43 -96.1575      44 -97.0328      45 -96.8373
      46 -96.5430      47 -97.5004      48 -96.8226      49 -97.2698      50 -97.2350
      51 -97.8422      52 -97.8597      53 -97.8255      54 -97.1317      55 -97.1910
      56 -97.2889      57 -97.2888      58 -97.0394      59 -97.1220      60 -96.9406
      61 -96.9608      62 -96.6999      63 -97.4602      64 -97.6316      65 -97.2579
      66 -96.8846      67 -96.9672      68 -97.7536      69 -97.7634      70 -96.5607
      71 -96.9830      72 -97.5394      73 -96.9348      74 -96.0216      75 -95.1543
      76 -97.3126      77 -96.2463      78 -97.4546      79 -96.3926      80 -96.8877
      81 -96.9726      82 -96.8374      83 -97.4256      84 -96.5768      85 -97.4624
      86 -92.2427      87 -92.3054      88 -92.0799      89 -92.3123      90 -73.8266
      91 -72.3567      92 -73.7511      93 -72.8797      94 -73.1107      95 -72.5153
      96 -73.2975      97 -72.9301      98 -72.8387      99 -72.7343     100 -72.7792
     101 -73.9023     102 -72.8425     103 -72.7748     104 -72.7948     105 -73.4724
     106 -73.4239     107 -73.0940     108 -72.6146
```

Cl66, 7.6 Å away, lies 2.5 V from the far atoms' median. So the alignment leaves out P11 and Cl66. Cl33, 9.4 Å away, lies 2.5 V from the far atoms' median. So the alignment leaves out Cl33. P11, 7.7 Å away, lies 2.4 V from the far atoms' median. So the alignment leaves out Cl32. Cl30, 6.7 Å away, lies 2.3 V from the far atoms' median. So the alignment leaves out Cl30. Cl67, 6.8 Å away, lies 2.2 V from the far atoms' median. So the alignment leaves out Cl67.

The point-charge model gives +2.484 eV for the images. Beyond 6.31 Å the 59 remaining far atoms' potentials differ from the model's by −0.095 V, with a scatter of 0.186 V. So E_corr = 2.484 − (−3)(−0.095) = +2.198 eV.

E_defect − E_perfect = −861.7080 − (−869.9112) = 8.203 eV.

With the second sampling of k the same atoms gave this.

```
   1 F= -.86171474E+03 E0= -.86171474E+03  d E =-.100384E-15  mag=     3.0000
```

There the difference is −861.7147 − (−869.8993) = 8.185 eV. The error bar is √(0.019² + 0.559² + 0.017²), which is rounded to 0.56 eV.

Against the pure elements, with E_F = 0, E_f = 8.203 + (2.198) + (−6.668) − (−10.534) + (−3)(2.439) = 6.95 ± 0.56 eV. It becomes 6.95 + (−3.86) − (0.04) = 3.05 eV when fixed by the rival phases.

##### Its transition levels

Its lowest states cross where E_F = (4.78 − (4.37))/1 = 0.42 eV, from −1 to −2.

#### The Cu-on-Co antisite, on site Co2

##### Charge 0

VASP printed this energy after each step of the relaxation, in eV, and then these last iterations.

```
   1 F= -.86681477E+03 E0= -.86681264E+03  d E =-.426982E-02  mag=     3.7845
   1 F= -.86758672E+03 E0= -.86758390E+03  d E =-.867587E+03  mag=     2.0030
   2 F= -.86768823E+03 E0= -.86768579E+03  d E =-.867688E+03  mag=     2.0048
   3 F= -.86774593E+03 E0= -.86774315E+03  d E =-.867746E+03  mag=     2.0037
   4 F= -.86776091E+03 E0= -.86775791E+03  d E =-.867761E+03  mag=     2.0014
   5 F= -.86777340E+03 E0= -.86777000E+03  d E =-.867773E+03  mag=     1.9967
   6 F= -.86771104E+03 E0= -.86770769E+03  d E =-.867711E+03  mag=     1.9997
   7 F= -.86778260E+03 E0= -.86777948E+03  d E =-.867783E+03  mag=     1.9978
   8 F= -.86778529E+03 E0= -.86778201E+03  d E =-.867785E+03  mag=     1.9989
   9 F= -.86778329E+03 E0= -.86777995E+03  d E =-.867783E+03  mag=     1.9997
  10 F= -.86777853E+03 E0= -.86777538E+03  d E =-.867779E+03  mag=     2.0007
  11 F= -.86778062E+03 E0= -.86777751E+03  d E =-.867781E+03  mag=     1.9996
  12 F= -.86776319E+03 E0= -.86775996E+03  d E =-.867763E+03  mag=     1.9995
  13 F= -.86778539E+03 E0= -.86778239E+03  d E =-.867785E+03  mag=     1.9999
  14 F= -.86778576E+03 E0= -.86778262E+03  d E =-.867786E+03  mag=     2.0004
   1 F= -.86778897E+03 E0= -.86778593E+03  d E =-.608647E-02  mag=     2.0002

       N       E                     dE             d eps       ncg     rms          rms(c)
...
DAV:   6    -0.867797347275E+03    0.22382E-01   -0.15954E-01  2688   0.235E+00    0.156E+00
DAV:   7    -0.867795998251E+03    0.13490E-02   -0.44904E-02  2608   0.103E+00    0.135E+00
DAV:   8    -0.867795035122E+03    0.96313E-03   -0.61718E-03  2232   0.484E-01    0.111E+00
DAV:   9    -0.867787609197E+03    0.74259E-02   -0.94114E-03  2416   0.103E+00    0.486E-01
DAV:  10    -0.867788916047E+03   -0.13068E-02   -0.13789E-02  2304   0.324E-01    0.465E-01
DAV:  11    -0.867788974474E+03   -0.58427E-04   -0.86172E-04  1128   0.211E-01
   1 F= -.86778897E+03 E0= -.86778593E+03  d E =-.608647E-02  mag=     2.0002

  free  energy   TOTEN  =      -867.78897447 eV
  energy  without entropy=     -867.78288801  energy(sigma->0) =     -867.78593124
```

It started from PET-MAD's structure, with the bonds round one or two ions bent to hold the extra charge, slightly shaken. In 16 steps F fell by 0.97 eV, E0 ended at −867.7859 eV, and the largest force ended at 0.045 eV/Å. The cell's moment is 2.00 μB, against 0.00 without the defect. The relaxation and the second sampling of k took 163 min of wall time on 16 CPU cores.

Its atoms are B 1 to 4, Al 5 to 10, P 11 to 14, Cl 15 to 86, Co 87 to 89 and Cu 90 to 108. These are the relaxed atoms nearest to the defect, and any others that moved far, with the moments that VASP found in their spheres.

| Atom | From the defect (Å) | Offset x, y, z (Å) | Moved (Å) | Moment (μB) |
|---|---|---|---|---|
| Cu90 (the defect's) | 0.00 | 0.00 0.00 0.00 | 0.14 | −0.19 |
| Cl46 | 2.23 | 1.00 −0.88 1.79 | 0.08 | −0.04 |
| Cl36 | 2.25 | −1.39 −1.33 −1.16 | 0.04 | 0.03 |
| Cl15 | 2.32 | 1.57 0.87 −1.47 | 0.10 | −0.04 |
| Cl29 | 2.38 | −0.82 2.21 0.35 | 0.03 | 0.00 |
| Cu93 | 3.04 | −0.94 −0.54 2.84 | 0.13 | −0.11 |
| B1 | 3.60 | −2.23 2.35 1.57 | 0.05 | 0.00 |
| Co87 | 3.71 | −2.10 −0.28 −3.04 | 0.05 | 2.69 |
| Cu101 | 3.76 | 1.69 −0.43 −3.33 | 0.09 | −0.01 |
| Cl52 | 3.86 | 2.84 −2.53 −0.70 | 0.03 | 0.00 |
| Cu108 | 3.90 | 3.66 1.18 −0.65 | 0.19 | −0.14 |
| Cu98 | 3.96 | 2.66 0.38 2.91 | 0.27 | −0.12 |
| Cl28 | 3.98 | −1.69 1.58 3.24 | 0.06 | 0.00 |
| Cl30 | 3.98 | −3.64 1.35 0.88 | 0.03 | 0.00 |

VASP's levels round the last filled one were these, in eV.

```
 spin component 1
 k-point     1 :       0.1880    0.3950    0.4580
  band No.  band energies     occupation
    391       2.1021      1.00000
    392       2.1296      1.00000
    393       2.1848      1.00000
    394       2.1892      1.00000
    395       2.2367      0.99943
    396       2.2669      0.86793
    397       2.2984      0.13264
    398       3.4435      0.00000
    399       3.4811      0.00000
    400       3.8209      0.00000
    401       3.9459      0.00000
    402       4.1475      0.00000
 spin component 2
 k-point     1 :       0.1880    0.3950    0.4580
  band No.  band energies     occupation
    389       2.0755      1.00000
    390       2.0817      1.00000
    391       2.1125      1.00000
    392       2.1287      1.00000
    393       2.1698      1.00000
    394       2.2170      1.00000
    395       3.4393      0.00000
    396       3.4775      0.00000
    397       4.0040      0.00000
    398       4.1531      0.00000
    399       4.2311      0.00000
    400       4.2358      0.00000
```

The mean potential at the atoms differs from the perfect cell's so that +0.034 eV is added to each, and the perfect cell's highest filled level, 2.426 eV, is taken away. The shares are from VASP's projections on the atoms.

| Spin | Band | Level (eV) | Filling | Atoms spanned | Largest shares |
|---|---|---|---|---|---|
| up | 396 | −0.12 | 0.87 | 5.2 | Cu100 32%, Cu107 21%, Cu99 19% |
| up | 397 | −0.09 | 0.13 | 7.6 | Cu90 24%, Cu108 17%, Cu98 14% |
| down | 394 | −0.17 | 1.00 | 5.4 | Cu99 32%, Cu107 23%, Cu94 12% |
| down | 395 | 1.05 | 0.00 | 4.7 | P14 34%, Cl31 16%, Cl68 16% |

The orbital that holds the hole, or part of it, spans 7.6 atoms and lies near the valence band's edge, so the hole has gone to the band. From this start the defect doesn't localise that carrier, so this isn't counted as a charge state of its own. The carrier is taken as free, which leaves out any weaker binding.

Another start, started with one P oxidised by two, ended at nearly the same energy, in 334 min of wall time on 16 CPU cores.

```
1 F= -.86777290E+03 E0= -.86776907E+03  d E =-.765134E-02  mag=     4.0000
```

##### Charge −1

VASP printed this energy after each step of the relaxation, in eV, and then these last iterations.

```
   1 F= -.86470756E+03 E0= -.86470755E+03  d E =-.626126E-05  mag=     2.9997
   1 F= -.86517954E+03 E0= -.86517954E+03  d E =-.865180E+03  mag=     2.9990
   2 F= -.86524219E+03 E0= -.86524219E+03  d E =-.865242E+03  mag=     2.9993
   3 F= -.86527713E+03 E0= -.86527713E+03  d E =-.865277E+03  mag=     3.0006
   4 F= -.86529211E+03 E0= -.86529211E+03  d E =-.865292E+03  mag=     3.0004
   5 F= -.86529102E+03 E0= -.86529102E+03  d E =-.865291E+03  mag=     2.9992
   6 F= -.86530464E+03 E0= -.86530464E+03  d E =-.865305E+03  mag=     2.9997
   7 F= -.86530453E+03 E0= -.86530453E+03  d E =-.865305E+03  mag=     3.0003
   8 F= -.86530731E+03 E0= -.86530731E+03  d E =-.865307E+03  mag=     3.0000
   9 F= -.86530932E+03 E0= -.86530932E+03  d E =-.865309E+03  mag=     2.9998
  10 F= -.86531008E+03 E0= -.86531008E+03  d E =-.865310E+03  mag=     3.0002
  11 F= -.86531191E+03 E0= -.86531191E+03  d E =-.865312E+03  mag=     3.0000
  12 F= -.86530001E+03 E0= -.86530001E+03  d E =-.865300E+03  mag=     3.0003
  13 F= -.86530879E+03 E0= -.86530879E+03  d E =-.865309E+03  mag=     3.0002
  14 F= -.86528296E+03 E0= -.86528296E+03  d E =-.865283E+03  mag=     3.0000
  15 F= -.86531117E+03 E0= -.86531117E+03  d E =-.865311E+03  mag=     3.0000
   1 F= -.86531188E+03 E0= -.86531188E+03  d E =-.259819E-12  mag=     3.0000

       N       E                     dE             d eps       ncg     rms          rms(c)
...
DAV:   5    -0.865321529509E+03   -0.12325E-01   -0.15586E-01  2328   0.940E-01    0.108E+00
DAV:   6    -0.865321740366E+03   -0.21086E-03   -0.10213E-02  2360   0.374E-01    0.731E-01
DAV:   7    -0.865314942002E+03    0.67984E-02   -0.95971E-03  2816   0.583E-01    0.490E-01
DAV:   8    -0.865311988670E+03    0.29533E-02   -0.99350E-03  2720   0.617E-01    0.219E-01
DAV:   9    -0.865311995345E+03   -0.66749E-05   -0.77329E-03  2344   0.264E-01    0.185E-01
DAV:  10    -0.865311884485E+03    0.11086E-03   -0.57567E-04  1056   0.959E-02
   1 F= -.86531188E+03 E0= -.86531188E+03  d E =-.259819E-12  mag=     3.0000

  free  energy   TOTEN  =      -865.31188448 eV
  energy  without entropy=     -865.31188448  energy(sigma->0) =     -865.31188448
```

It has 1 hole more than the nominal charges would give. It started from the perfect crystal's positions, with the bonds round one or two ions bent to hold the extra charge, slightly shaken. In 17 steps F fell by 0.60 eV, E0 ended at −865.3119 eV, and the largest force ended at 0.088 eV/Å. The cell's moment is 3.00 μB, against 0.00 without the defect. The relaxation and the second sampling of k took 105 min of wall time on 16 CPU cores.

Its atoms are B 1 to 4, Al 5 to 10, P 11 to 14, Cl 15 to 86, Co 87 to 89 and Cu 90 to 108. These are the relaxed atoms nearest to the defect, and any others that moved far, with the moments that VASP found in their spheres.

| Atom | From the defect (Å) | Offset x, y, z (Å) | Moved (Å) | Moment (μB) |
|---|---|---|---|---|
| Cu90 (the defect's) | 0.00 | 0.00 0.00 0.00 | 0.23 | 0.02 |
| Cl46 | 2.25 | 1.17 −0.94 1.67 | 0.16 | 0.00 |
| Cl36 | 2.26 | −1.35 −1.34 −1.21 | 0.09 | 0.05 |
| Cl29 | 2.35 | −0.77 2.21 0.24 | 0.06 | 0.00 |
| Cl15 | 2.42 | 1.65 0.88 −1.53 | 0.12 | 0.00 |
| Cu93 | 2.82 | −0.75 −0.45 2.68 | 0.28 | 0.00 |
| B1 | 3.51 | −2.15 2.36 1.47 | 0.07 | 0.00 |
| Co87 | 3.70 | −2.00 −0.29 −3.10 | 0.08 | 2.68 |
| Cu101 | 3.83 | 1.83 −0.41 −3.34 | 0.15 | 0.00 |
| Cl28 | 3.86 | −1.61 1.59 3.13 | 0.07 | 0.00 |
| Cl25 | 3.88 | −2.68 −1.83 2.13 | 0.07 | 0.00 |
| Cl30 | 3.91 | −3.58 1.36 0.80 | 0.06 | 0.00 |
| Cl43 | 3.94 | 1.88 2.59 2.31 | 0.04 | 0.00 |
| Cu108 | 3.99 | 3.75 1.17 −0.72 | 0.20 | 0.00 |

VASP's levels round the last filled one were these, in eV.

```
 spin component 1
 k-point     1 :       0.1880    0.3950    0.4580
  band No.  band energies     occupation
    392       2.3677      1.00000
    393       2.3797      1.00000
    394       2.4326      1.00000
    395       2.5411      1.00000
    396       2.6644      1.00000
    397       2.8017      1.00000
    398       3.3349      0.00000
    399       3.4073      0.00000
    400       3.6937      0.00000
    401       3.8283      0.00000
    402       4.0247      0.00000
    403       4.7028      0.00000
 spin component 2
 k-point     1 :       0.1880    0.3950    0.4580
  band No.  band energies     occupation
    389       2.3681      1.00000
    390       2.3803      1.00000
    391       2.4383      1.00000
    392       2.5475      1.00000
    393       2.6689      1.00000
    394       2.8113      1.00000
    395       3.3310      0.00000
    396       3.4044      0.00000
    397       3.8911      0.00000
    398       4.0350      0.00000
    399       4.1405      0.00000
    400       4.3333      0.00000
```

The mean potential at the atoms differs from the perfect cell's so that +0.011 eV is added to each, and the perfect cell's highest filled level, 2.426 eV, is taken away. The shares are from VASP's projections on the atoms.

| Spin | Band | Level (eV) | Filling | Atoms spanned | Largest shares |
|---|---|---|---|---|---|
| up | 395 | 0.13 | 1.00 | 2.7 | Cu90 58%, Cu93 9%, Cu108 9% |
| up | 396 | 0.25 | 1.00 | 3.7 | Cu90 47%, Cu108 16%, Cu98 12% |
| up | 397 | 0.39 | 1.00 | 3.6 | Cu90 45%, Cu93 22%, Cu108 14% |
| up | 398 | 0.92 | 0.00 | 4.6 | P14 34%, Cl31 16%, Cl68 16% |
| down | 392 | 0.13 | 1.00 | 2.7 | Cu90 59%, Cu108 10%, Cu93 9% |
| down | 393 | 0.25 | 1.00 | 3.6 | Cu90 48%, Cu108 15%, Cu98 11% |
| down | 394 | 0.40 | 1.00 | 3.5 | Cu90 46%, Cu93 22%, Cu108 13% |
| down | 395 | 0.92 | 0.00 | 4.7 | P14 34%, Cl31 16%, Cl68 16% |

VASP's potentials at the atoms were these, in eV.

```
       1 -33.4117       2 -33.6098       3 -33.9266       4 -33.6547       5 -81.7320
       6 -81.7148       7 -81.6316       8 -81.8918       9 -81.8909      10 -81.3875
      11 -91.8456      12 -94.4006      13 -91.5044      14 -94.4808      15 -96.2792
      16 -97.7578      17 -97.7624      18 -97.7048      19 -96.8673      20 -97.1345
      21 -97.0248      22 -96.9078      23 -96.9106      24 -96.9475      25 -96.8305
      26 -97.0178      27 -96.3118      28 -96.9788      29 -96.8197      30 -96.6987
      31 -99.3484      32 -99.2757      33 -99.2646      34 -99.2400      35 -96.2429
      36 -96.1590      37 -97.3243      38 -96.8400      39 -96.6429      40 -95.9976
      41 -97.1250      42 -96.7022      43 -97.0068      44 -96.0841      45 -96.8483
      46 -96.2434      47 -96.6052      48 -97.3182      49 -96.4525      50 -97.0960
      51 -97.1815      52 -97.3941      53 -97.4246      54 -97.3621      55 -96.9971
      56 -96.8951      57 -97.0613      58 -97.1688      59 -97.0697      60 -96.7620
      61 -97.2105      62 -97.0316      63 -96.7211      64 -97.3826      65 -97.6316
      66 -97.0798      67 -99.2971      68 -99.3537      69 -99.3107      70 -99.3681
      71 -96.5797      72 -97.0369      73 -96.9969      74 -96.6616      75 -97.0374
      76 -96.2823      77 -97.0098      78 -96.8721      79 -97.1844      80 -96.1591
      81 -96.6773      82 -96.9342      83 -96.4995      84 -97.3417      85 -96.5379
      86 -97.2403      87 -91.6576      88 -92.1306      89 -92.2809      90 -71.9868
      91 -72.1856      92 -73.7659      93 -72.2699      94 -72.7487      95 -72.5959
      96 -73.1044      97 -73.0991      98 -72.5943      99 -72.5204     100 -72.2658
     101 -73.3580     102 -72.8126     103 -72.8799     104 -72.4123     105 -73.1464
     106 -73.1125     107 -72.8289     108 -72.1081
```

The point-charge model gives +0.276 eV for the images. Beyond 6.31 Å the 59 far atoms' potentials differ from the model's by +0.001 V, with a scatter of 0.032 V. So E_corr = 0.276 − (−1)(0.001) = +0.277 eV.

E_defect − E_perfect = −865.3119 − (−869.9112) = 4.599 eV.

With the second sampling of k the same atoms gave this.

```
   1 F= -.86529868E+03 E0= -.86529868E+03  d E =-.258216E-22  mag=     3.0000
```

There the difference is −865.2987 − (−869.8993) = 4.601 eV. The error bar is √(0.001² + 0.032² + 0.006²), which is rounded to 0.03 eV.

Against the pure elements, with E_F = 0, E_f = 4.599 + (0.277) + (−10.916) − (−10.534) + (−1)(2.439) = 2.05 ± 0.03 eV. It becomes 2.05 + (−2.21) − (0.04) = −0.19 eV when fixed by the rival phases.

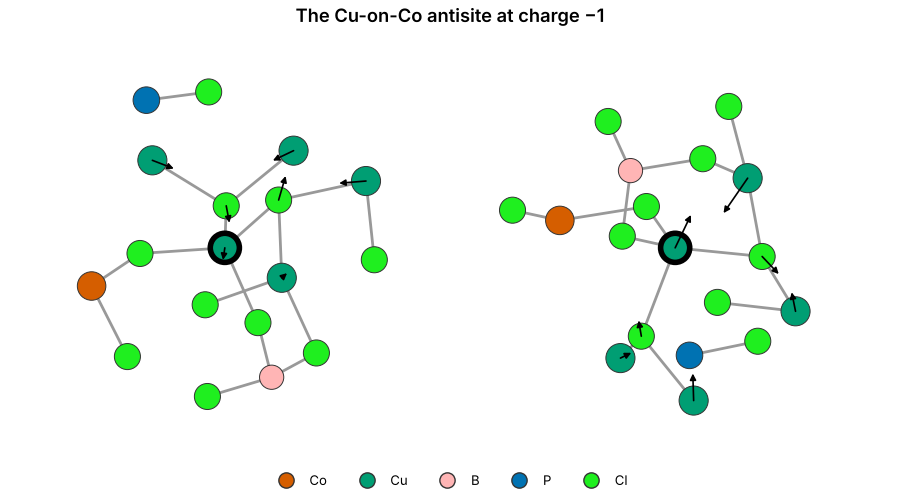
The relaxed atoms within 4.4 Å of the Cu-on-Co antisite at charge −1, in two views. The defect's own atom has a thick black ring. An arrow starts at an atom's new place and shows the move that brought it there, 4 times enlarged, where that is over 0.1 Å.

##### Charge −2

VASP printed this energy after each step of the relaxation, in eV, and then these last iterations.

```
   1 F= -.86155796E+03 E0= -.86155200E+03  d E =-.119036E-01  mag=     4.0000
   1 F= -.86193900E+03 E0= -.86193289E+03  d E =-.861939E+03  mag=     4.0000
   2 F= -.86172813E+03 E0= -.86172284E+03  d E =-.861728E+03  mag=     4.0204
   3 F= -.86209484E+03 E0= -.86208978E+03  d E =-.862095E+03  mag=     4.0000
   4 F= -.86184955E+03 E0= -.86184435E+03  d E =-.861850E+03  mag=     4.1990
   5 F= -.86209634E+03 E0= -.86209223E+03  d E =-.862096E+03  mag=     4.0000
   6 F= -.86183213E+03 E0= -.86183125E+03  d E =-.861832E+03  mag=     4.0000
   7 F= -.86218287E+03 E0= -.86218024E+03  d E =-.862183E+03  mag=     4.0000
   8 F= -.86217556E+03 E0= -.86217556E+03  d E =-.862176E+03  mag=     4.0000
   9 F= -.86223613E+03 E0= -.86223613E+03  d E =-.862236E+03  mag=     4.0000
  10 F= -.86227201E+03 E0= -.86227201E+03  d E =-.862272E+03  mag=     4.0000
  11 F= -.86230098E+03 E0= -.86230098E+03  d E =-.862301E+03  mag=     4.0000
  12 F= -.86228023E+03 E0= -.86228023E+03  d E =-.862280E+03  mag=     4.0000
  13 F= -.86232465E+03 E0= -.86232465E+03  d E =-.862325E+03  mag=     4.0000
  14 F= -.86234183E+03 E0= -.86234183E+03  d E =-.862342E+03  mag=     4.0000
  15 F= -.86237112E+03 E0= -.86237112E+03  d E =-.862371E+03  mag=     4.0000
  16 F= -.86238606E+03 E0= -.86238606E+03  d E =-.862386E+03  mag=     4.0000
  17 F= -.86240201E+03 E0= -.86240201E+03  d E =-.862402E+03  mag=     4.0000
  18 F= -.86241130E+03 E0= -.86241130E+03  d E =-.862411E+03  mag=     4.0000
  19 F= -.86241513E+03 E0= -.86241513E+03  d E =-.862415E+03  mag=     4.0000
  20 F= -.86242804E+03 E0= -.86242804E+03  d E =-.862428E+03  mag=     4.0000
  21 F= -.86242700E+03 E0= -.86242700E+03  d E =-.862427E+03  mag=     4.0000
  22 F= -.86243970E+03 E0= -.86243970E+03  d E =-.862440E+03  mag=     4.0000
  23 F= -.86244648E+03 E0= -.86244648E+03  d E =-.862446E+03  mag=     4.0000
  24 F= -.86245665E+03 E0= -.86245665E+03  d E =-.862457E+03  mag=     4.0000
  25 F= -.86245951E+03 E0= -.86245951E+03  d E =-.862460E+03  mag=     4.0000
  26 F= -.86246343E+03 E0= -.86246343E+03  d E =-.862463E+03  mag=     4.0000
  27 F= -.86246490E+03 E0= -.86246490E+03  d E =-.862465E+03  mag=     4.0000
  28 F= -.86246721E+03 E0= -.86246721E+03  d E =-.862467E+03  mag=     4.0000
  29 F= -.86246265E+03 E0= -.86246265E+03  d E =-.862463E+03  mag=     4.0000
  30 F= -.86247123E+03 E0= -.86247123E+03  d E =-.862471E+03  mag=     4.0000
  31 F= -.86247169E+03 E0= -.86247169E+03  d E =-.862472E+03  mag=     4.0000
  32 F= -.86247391E+03 E0= -.86247391E+03  d E =-.862474E+03  mag=     4.0000
  33 F= -.86247188E+03 E0= -.86247188E+03  d E =-.862472E+03  mag=     4.0000
  34 F= -.86247161E+03 E0= -.86247161E+03  d E =-.862472E+03  mag=     4.0000
  35 F= -.86247163E+03 E0= -.86247163E+03  d E =-.862472E+03  mag=     4.0000
  36 F= -.86247356E+03 E0= -.86247356E+03  d E =-.862474E+03  mag=     4.0000
  37 F= -.86246225E+03 E0= -.86246225E+03  d E =-.862462E+03  mag=     4.0000
   1 F= -.86246312E+03 E0= -.86246312E+03  d E =-.154432E-20  mag=     4.0000

       N       E                     dE             d eps       ncg     rms          rms(c)
DAV:   1    -0.862463107330E+03   -0.86246E+03   -0.10703E-04   908   0.268E-02    0.102E-02
DAV:   2    -0.862463113333E+03   -0.60033E-05   -0.64487E-05   860   0.299E-02    0.134E-02
DAV:   3    -0.862463115253E+03   -0.19194E-05   -0.22454E-05   836   0.112E-02
   1 F= -.86246312E+03 E0= -.86246312E+03  d E =-.154432E-20  mag=     4.0000

  free  energy   TOTEN  =      -862.46311525 eV
  energy  without entropy=     -862.46311525  energy(sigma->0) =     -862.46311525
```

At this charge every ion could keep its nominal one. It started from the perfect crystal's positions, slightly shaken. In 39 steps F fell by 0.91 eV, E0 ended at −862.4631 eV, and the largest force ended at 0.079 eV/Å. The cell's moment is 4.00 μB, against 0.00 without the defect. The relaxation and the second sampling of k took 262 min of wall time on 16 CPU cores.

Its atoms are B 1 to 4, Al 5 to 10, P 11 to 14, Cl 15 to 86, Co 87 to 89 and Cu 90 to 108. These are the relaxed atoms nearest to the defect, and any others that moved far, with the moments that VASP found in their spheres.

| Atom | From the defect (Å) | Offset x, y, z (Å) | Moved (Å) | Moment (μB) |
|---|---|---|---|---|
| Cu90 (the defect's) | 0.00 | 0.00 0.00 0.00 | 0.24 | 0.02 |
| Cl36 | 2.24 | −1.25 −1.36 −1.26 | 0.09 | 0.05 |
| Cl46 | 2.25 | 1.18 −0.89 1.70 | 0.19 | 0.00 |
| Cl29 | 2.35 | −0.76 2.21 0.24 | 0.04 | 0.00 |
| Cl15 | 2.43 | 1.67 0.90 −1.53 | 0.11 | 0.00 |
| Cu93 | 2.79 | −0.81 −0.50 2.62 | 0.25 | 0.00 |
| B1 | 3.52 | −2.15 2.36 1.48 | 0.05 | 0.00 |
| Co87 | 3.70 | −2.04 −0.30 −3.08 | 0.12 | 2.68 |
| Cu101 | 3.82 | 1.78 −0.42 −3.36 | 0.16 | 0.00 |
| Cl28 | 3.86 | −1.59 1.59 3.13 | 0.05 | 0.00 |
| Cl25 | 3.88 | −2.66 −1.84 2.14 | 0.10 | 0.00 |
| Cl30 | 3.91 | −3.58 1.37 0.80 | 0.05 | 0.00 |
| Cl52 | 3.95 | 2.90 −2.56 −0.80 | 0.04 | 0.00 |
| Cl43 | 3.97 | 1.87 2.62 2.32 | 0.02 | 0.00 |
| Cl31 | 5.13 | −4.64 −2.10 −0.67 | 0.54 | 0.22 |
| P14 | 6.36 | −4.63 −4.23 −1.08 | 0.45 | 0.23 |
| Cl68 | 6.37 | −3.91 −4.99 0.65 | 0.34 | 0.03 |
| Cl70 | 8.48 | −5.91 −5.82 −1.76 | 0.40 | 0.22 |

VASP's levels round the last filled one were these, in eV.

```
 spin component 1
 k-point     1 :       0.1880    0.3950    0.4580
  band No.  band energies     occupation
    393       2.2637      1.00000
    394       2.3050      1.00000
    395       2.3438      1.00000
    396       2.3909      1.00000
    397       2.5040      1.00000
    398       2.6377      1.00000
    399       3.1650      0.00000
    400       3.6920      0.00000
    401       3.8395      0.00000
    402       3.9944      0.00000
    403       4.5483      0.00000
    404       4.5830      0.00000
 spin component 2
 k-point     1 :       0.1880    0.3950    0.4580
  band No.  band energies     occupation
    389       2.2702      1.00000
    390       2.3044      1.00000
    391       2.3420      1.00000
    392       2.3937      1.00000
    393       2.5059      1.00000
    394       2.6472      1.00000
    395       3.1623      0.00000
    396       3.2620      0.00000
    397       3.8158      0.00000
    398       3.9622      0.00000
    399       4.0416      0.00000
    400       4.2963      0.00000
```

The mean potential at the atoms differs from the perfect cell's so that −0.011 eV is added to each, and the perfect cell's highest filled level, 2.426 eV, is taken away. The shares are from VASP's projections on the atoms.

| Spin | Band | Level (eV) | Filling | Atoms spanned | Largest shares |
|---|---|---|---|---|---|
| up | 398 | 0.20 | 1.00 | 3.5 | Cu90 46%, Cu93 20%, Cu108 15% |
| up | 399 | 0.73 | 0.00 | 4.6 | P12 34%, Cl67 17%, Cl32 16% |
| down | 394 | 0.21 | 1.00 | 3.5 | Cu90 47%, Cu93 20%, Cu108 14% |
| down | 395 | 0.73 | 0.00 | 4.7 | P12 34%, Cl67 16%, Cl32 16% |
| down | 396 | 0.83 | 0.00 | 4.4 | P14 29%, Cl31 26%, Cl70 25% |

VASP's potentials at the atoms were these, in eV.

```
       1 -33.5924       2 -33.6824       3 -33.8922       4 -33.7734       5 -81.9345
       6 -81.7787       7 -81.5966       8 -81.8798       9 -82.0200      10 -81.5703
      11 -91.8154      12 -94.6550      13 -91.6834      14 -91.9014      15 -96.4182
      16 -97.6970      17 -97.7133      18 -97.6652      19 -97.0608      20 -97.0837
      21 -97.1826      22 -97.1007      23 -97.0081      24 -97.0397      25 -96.8839
      26 -97.2129      27 -96.5067      28 -97.1267      29 -96.9981      30 -96.8294
      31 -96.7274      32 -99.5293      33 -99.5084      34 -99.5073      35 -96.3389
      36 -96.1305      37 -97.4079      38 -97.0353      39 -96.7890      40 -96.2045
      41 -97.2149      42 -96.9105      43 -97.2136      44 -96.2781      45 -96.8120
      46 -96.4394      47 -96.7652      48 -97.3426      49 -96.5833      50 -97.2573
      51 -97.1716      52 -97.5980      53 -97.6198      54 -97.5434      55 -96.9989
      56 -97.1112      57 -97.0910      58 -97.1954      59 -97.2017      60 -96.8552
      61 -97.3240      62 -96.9794      63 -96.6203      64 -97.3897      65 -97.5541
      66 -97.1419      67 -99.5554      68 -97.6172      69 -97.5891      70 -96.7552
      71 -96.6199      72 -97.1238      73 -97.0919      74 -96.5801      75 -96.9887
      76 -96.1335      77 -97.1110      78 -96.8854      79 -97.1273      80 -96.1183
      81 -96.8380      82 -96.9200      83 -96.5386      84 -97.4096      85 -96.6086
      86 -97.2449      87 -91.6881      88 -92.2094      89 -92.2877      90 -72.1463
      91 -72.3951      92 -73.7599      93 -72.4099      94 -72.8138      95 -72.6862
      96 -73.3221      97 -73.2626      98 -72.7858      99 -72.5161     100 -72.2556
     101 -73.5306     102 -72.8436     103 -72.9649     104 -72.4957     105 -73.1396
     106 -73.1382     107 -72.8179     108 -72.2964
```

Cl70, 8.5 Å away, lies 2.7 V from the far atoms' median. So the alignment leaves out P14 and Cl70. P14, 6.4 Å away, lies 2.5 V from the far atoms' median. So the alignment leaves out Cl68.

The point-charge model gives +1.104 eV for the images. Beyond 6.31 Å the 58 remaining far atoms' potentials differ from the model's by −0.078 V, with a scatter of 0.127 V. So E_corr = 1.104 − (−2)(−0.078) = +0.947 eV.

E_defect − E_perfect = −862.4631 − (−869.9112) = 7.448 eV.

With the second sampling of k the same atoms gave this.

```
   1 F= -.86246117E+03 E0= -.86246117E+03  d E =-.716416E-18  mag=     4.0000
```

There the difference is −862.4612 − (−869.8993) = 7.438 eV. The error bar is √(0.010² + 0.254² + 0.017²), which is rounded to 0.26 eV.

Against the pure elements, with E_F = 0, E_f = 7.448 + (0.947) + (−10.916) − (−10.534) + (−2)(2.439) = 3.13 ± 0.26 eV. It becomes 3.13 + (−2.21) − (0.04) = 0.89 eV when fixed by the rival phases.

##### Its transition levels

Of these states, that at −1 is lowest for every Fermi level in the gap.

#### The Cu-on-B antisite, on site B1

##### Charge 0

VASP printed this energy after each step of the relaxation, in eV, and then these last iterations.

```
   1 F= -.87097349E+03 E0= -.87096967E+03  d E =-.765437E-02  mag=     2.0000
   1 F= -.87178290E+03 E0= -.87177963E+03  d E =-.871783E+03  mag=     2.0000
   2 F= -.87177882E+03 E0= -.87177587E+03  d E =-.871779E+03  mag=     2.0000
   3 F= -.87156250E+03 E0= -.87155969E+03  d E =-.871563E+03  mag=     2.0000
   4 F= -.87183074E+03 E0= -.87182779E+03  d E =-.871831E+03  mag=     2.0000
   5 F= -.87187903E+03 E0= -.87187624E+03  d E =-.871879E+03  mag=     2.0000
   6 F= -.87189316E+03 E0= -.87189018E+03  d E =-.871893E+03  mag=     2.0000
   7 F= -.87145351E+03 E0= -.87145073E+03  d E =-.871454E+03  mag=     2.0000
   8 F= -.87191306E+03 E0= -.87191029E+03  d E =-.871913E+03  mag=     2.0000
   9 F= -.87186047E+03 E0= -.87185742E+03  d E =-.871860E+03  mag=     2.0000
  10 F= -.87193274E+03 E0= -.87193013E+03  d E =-.871933E+03  mag=     2.0000
  11 F= -.87193858E+03 E0= -.87193608E+03  d E =-.871939E+03  mag=     2.0000
  12 F= -.87196983E+03 E0= -.87196735E+03  d E =-.871970E+03  mag=     2.0000
  13 F= -.87195623E+03 E0= -.87195398E+03  d E =-.871956E+03  mag=     2.0000
  14 F= -.87168132E+03 E0= -.87167907E+03  d E =-.871681E+03  mag=     2.0000
  15 F= -.87191675E+03 E0= -.87191452E+03  d E =-.871917E+03  mag=     2.0000
  16 F= -.87196112E+03 E0= -.87195886E+03  d E =-.871961E+03  mag=     2.0000
  17 F= -.87197272E+03 E0= -.87197035E+03  d E =-.871973E+03  mag=     2.0000
  18 F= -.87196483E+03 E0= -.87196252E+03  d E =-.871965E+03  mag=     2.0000
  19 F= -.87195261E+03 E0= -.87195038E+03  d E =-.871953E+03  mag=     2.0000
   1 F= -.87195640E+03 E0= -.87195410E+03  d E =-.458904E-02  mag=     2.0000
   1 F= -.87197693E+03 E0= -.87197469E+03  d E =-.446560E-02  mag=     2.0000
   1 F= -.87196885E+03 E0= -.87196639E+03  d E =-.490157E-02  mag=    -1.8972
   1 F= -.87199456E+03 E0= -.87199197E+03  d E =-.518100E-02  mag=     2.0000
   1 F= -.87200088E+03 E0= -.87199849E+03  d E =-.478504E-02  mag=     1.9995
   1 F= -.87200931E+03 E0= -.87200837E+03  d E =-.188095E-02  mag=     2.0000
   1 F= -.87198737E+03 E0= -.87198484E+03  d E =-.505265E-02  mag=     2.0000
   1 F= -.87201296E+03 E0= -.87201047E+03  d E =-.498649E-02  mag=     2.0000
   1 F= -.87201297E+03 E0= -.87201007E+03  d E =-.580533E-02  mag=     1.9707
   1 F= -.87201484E+03 E0= -.87201247E+03  d E =-.474067E-02  mag=     2.0000

       N       E                     dE             d eps       ncg     rms          rms(c)
DAV:   1    -0.872014724198E+03   -0.87201E+03   -0.65188E-03   984   0.106E+00    0.472E-01
DAV:   2    -0.872014872047E+03   -0.14785E-03   -0.37343E-03  1032   0.204E-01    0.391E-01
DAV:   3    -0.872014843039E+03    0.29008E-04   -0.10519E-03   944   0.999E-02
   1 F= -.87201484E+03 E0= -.87201247E+03  d E =-.474067E-02  mag=     2.0000

  free  energy   TOTEN  =      -872.01484304 eV
  energy  without entropy=     -872.01010237  energy(sigma->0) =     -872.01247270
```

It started from PET-MAD's structure, with the bonds round one or two ions bent to hold the extra charge, slightly shaken. In 30 steps F fell by 1.04 eV, E0 ended at −872.0125 eV, and the largest force ended at 0.071 eV/Å. The cell's moment is 2.00 μB, against 0.00 without the defect. The last 8 of those steps, a run of their own, and the second sampling of k took 378 min of wall time on 16 CPU cores.

Its atoms are B 1 to 3, Al 4 to 9, P 10 to 13, Cl 14 to 85, Co 86 to 89 and Cu 90 to 108. These are the relaxed atoms nearest to the defect, and any others that moved far, with the moments that VASP found in their spheres.

| Atom | From the defect (Å) | Offset x, y, z (Å) | Moved (Å) | Moment (μB) |
|---|---|---|---|---|
| Cu90 (the defect's) | 0.00 | 0.00 0.00 0.00 | 0.65 | 0.42 |
| Cl26 | 2.15 | 0.03 2.05 0.65 | 0.52 | 0.07 |
| Cl29 | 2.20 | −0.98 −1.82 −0.75 | 0.76 | 0.07 |
| Cl28 | 2.29 | 2.06 −0.18 −0.99 | 0.24 | 0.01 |
| Cl27 | 2.69 | 0.95 −1.04 2.29 | 0.30 | 0.04 |
| Cu94 | 2.82 | −2.58 −1.03 0.49 | 0.70 | 0.22 |
| Cl48 | 3.39 | −2.35 1.46 −1.95 | 0.16 | 0.00 |
| Cl47 | 3.64 | −3.36 1.03 0.95 | 0.20 | 0.01 |
| Co87 | 3.81 | 2.77 −2.28 −1.29 | 0.14 | −2.68 |
| Cl33 | 3.96 | 1.26 2.61 −2.70 | 0.05 | 0.00 |
| Cl34 | 3.98 | −0.02 −0.68 −3.93 | 0.05 | 0.05 |
| Cu93 | 3.99 | 1.78 −3.04 1.86 | 0.20 | 0.09 |
| Cl22 | 4.17 | −2.20 −2.23 2.74 | 0.11 | 0.00 |
| Cu96 | 4.29 | 2.86 −0.42 3.17 | 1.28 | 0.18 |
| Cl42 | 4.74 | 4.46 0.00 1.62 | 0.41 | 0.03 |

VASP's levels round the last filled one were these, in eV.

```
 spin component 1
 k-point     1 :       0.1880    0.3950    0.4580
  band No.  band energies     occupation
    394       2.0301      1.00000
    395       2.0409      1.00000
    396       2.0463      1.00000
    397       2.1001      1.00000
    398       2.1182      1.00000
    399       2.1756      1.00000
    400       3.4348      0.00000
    401       3.6334      0.00000
    402       3.8291      0.00000
    403       3.9309      0.00000
    404       4.1562      0.00000
    405       4.1792      0.00000
 spin component 2
 k-point     1 :       0.1880    0.3950    0.4580
  band No.  band energies     occupation
    392       2.0787      1.00000
    393       2.1069      1.00000
    394       2.1335      1.00000
    395       2.1630      1.00000
    396       2.2209      1.00000
    397       2.2716      0.90607
    398       2.3088      0.09393
    399       2.5184      0.00000
    400       3.4334      0.00000
    401       3.6287      0.00000
    402       4.0883      0.00000
    403       4.1010      0.00000
```

The mean potential at the atoms differs from the perfect cell's so that −0.003 eV is added to each, and the perfect cell's highest filled level, 2.426 eV, is taken away. The shares are from VASP's projections on the atoms.

| Spin | Band | Level (eV) | Filling | Atoms spanned | Largest shares |
|---|---|---|---|---|---|
| up | 399 | −0.25 | 1.00 | 5.2 | Cu107 30%, Cu100 26%, Cu99 15% |
| up | 400 | 1.01 | 0.00 | 4.6 | P13 34%, Cl30 16%, Cl69 16% |
| down | 397 | −0.16 | 0.91 | 2.9 | Cu100 56%, Cu107 18%, Cl79 7% |
| down | 398 | −0.12 | 0.09 | 8.5 | Cu98 20%, Cu96 19%, Cu91 13% |

The orbital that holds the hole, or part of it, spans 8.5 atoms and lies near the valence band's edge, so the hole has gone to the band. From this start the defect doesn't localise that carrier, so this isn't counted as a charge state of its own. The carrier is taken as free, which leaves out any weaker binding.

Another start, started with one P oxidised by two, ended at nearly the same energy, in 406 min of wall time on 16 CPU cores.

```
1 F= -.87200256E+03 E0= -.87199962E+03  d E =-.587278E-02  mag=    -0.0000
```

##### Charge −1

VASP printed this energy after each step of the relaxation, in eV, and then these last iterations.

```
   1 F= -.85762558E+03 E0= -.85762556E+03  d E =-.505828E-04  mag=     1.0000
   1 F= -.86619275E+03 E0= -.86619275E+03  d E =-.866193E+03  mag=     1.0000
   2 F= -.86836903E+03 E0= -.86836903E+03  d E =-.868369E+03  mag=     1.0000
   3 F= -.86905937E+03 E0= -.86905937E+03  d E =-.869059E+03  mag=     1.0000
   4 F= -.86919099E+03 E0= -.86919099E+03  d E =-.869191E+03  mag=     1.0000
   5 F= -.86927985E+03 E0= -.86927985E+03  d E =-.869280E+03  mag=     1.0000
   6 F= -.86932714E+03 E0= -.86932714E+03  d E =-.869327E+03  mag=     1.0000
   7 F= -.86934383E+03 E0= -.86934383E+03  d E =-.869344E+03  mag=     1.0000
   8 F= -.86931209E+03 E0= -.86931209E+03  d E =-.869312E+03  mag=     1.0000
   9 F= -.86939248E+03 E0= -.86939248E+03  d E =-.869392E+03  mag=     1.0000
  10 F= -.86938025E+03 E0= -.86938024E+03  d E =-.869380E+03  mag=     1.0000
  11 F= -.86942535E+03 E0= -.86942535E+03  d E =-.869425E+03  mag=     1.0000
  12 F= -.86944001E+03 E0= -.86944001E+03  d E =-.869440E+03  mag=     1.0000
  13 F= -.86947330E+03 E0= -.86947330E+03  d E =-.869473E+03  mag=     1.0000
  14 F= -.86946193E+03 E0= -.86946193E+03  d E =-.869462E+03  mag=     1.0000
  15 F= -.86949622E+03 E0= -.86949621E+03  d E =-.869496E+03  mag=     1.0000
  16 F= -.86950073E+03 E0= -.86950073E+03  d E =-.869501E+03  mag=     1.0000
  17 F= -.86950524E+03 E0= -.86950524E+03  d E =-.869505E+03  mag=     1.0000
  18 F= -.86951220E+03 E0= -.86951220E+03  d E =-.869512E+03  mag=     1.0000
  19 F= -.86952218E+03 E0= -.86952217E+03  d E =-.869522E+03  mag=     1.0000
  20 F= -.86952749E+03 E0= -.86952749E+03  d E =-.869527E+03  mag=     1.0000
  21 F= -.86949924E+03 E0= -.86949924E+03  d E =-.869499E+03  mag=     1.0000
  22 F= -.86954395E+03 E0= -.86954395E+03  d E =-.869544E+03  mag=     1.0000
  23 F= -.86955412E+03 E0= -.86955412E+03  d E =-.869554E+03  mag=     1.0000
  24 F= -.86955738E+03 E0= -.86955738E+03  d E =-.869557E+03  mag=     1.0000
  25 F= -.86940890E+03 E0= -.86940886E+03  d E =-.869409E+03  mag=     1.0000
  26 F= -.86955009E+03 E0= -.86955009E+03  d E =-.869550E+03  mag=     1.0000
  27 F= -.86956372E+03 E0= -.86956371E+03  d E =-.869564E+03  mag=     1.0000
  28 F= -.86955142E+03 E0= -.86955142E+03  d E =-.869551E+03  mag=     1.0000
  29 F= -.86956453E+03 E0= -.86956453E+03  d E =-.869565E+03  mag=     1.0000
  30 F= -.86957251E+03 E0= -.86957251E+03  d E =-.869573E+03  mag=     1.0000
  31 F= -.86943045E+03 E0= -.86943045E+03  d E =-.869430E+03  mag=     1.0000
  32 F= -.86957419E+03 E0= -.86957419E+03  d E =-.869574E+03  mag=     1.0000
  33 F= -.86957787E+03 E0= -.86957787E+03  d E =-.869578E+03  mag=     1.0000
  34 F= -.86956700E+03 E0= -.86956699E+03  d E =-.869567E+03  mag=     1.0000
  35 F= -.86958123E+03 E0= -.86958123E+03  d E =-.869581E+03  mag=     1.0000
  36 F= -.86955795E+03 E0= -.86955795E+03  d E =-.869558E+03  mag=     1.0000
  37 F= -.86958392E+03 E0= -.86958392E+03  d E =-.869584E+03  mag=     1.0000
  38 F= -.86958534E+03 E0= -.86958533E+03  d E =-.869585E+03  mag=     1.0000
  39 F= -.86956384E+03 E0= -.86956384E+03  d E =-.869564E+03  mag=     1.0000
  40 F= -.86958224E+03 E0= -.86958224E+03  d E =-.869582E+03  mag=     1.0000
  41 F= -.86958507E+03 E0= -.86958507E+03  d E =-.869585E+03  mag=     1.0000
  42 F= -.86957765E+03 E0= -.86957765E+03  d E =-.869578E+03  mag=     1.0000
   1 F= -.86957884E+03 E0= -.86957884E+03  d E =-.349727E-05  mag=     1.0000

       N       E                     dE             d eps       ncg     rms          rms(c)
DAV:   1    -0.869578816819E+03   -0.86958E+03   -0.29351E-04   848   0.697E-02    0.517E-02
DAV:   2    -0.869578837093E+03   -0.20274E-04   -0.23425E-04   848   0.454E-02    0.576E-02
DAV:   3    -0.869578840466E+03   -0.33731E-05   -0.72636E-05   848   0.255E-02
   1 F= -.86957884E+03 E0= -.86957884E+03  d E =-.349727E-05  mag=     1.0000

  free  energy   TOTEN  =      -869.57884047 eV
  energy  without entropy=     -869.57883697  energy(sigma->0) =     -869.57883872
```

It has 1 hole more than the nominal charges would give. It started from the perfect crystal's positions, with the bonds round one or two ions bent to hold the extra charge, slightly shaken. In 44 steps F fell by 11.95 eV, E0 ended at −869.5788 eV, and the largest force ended at 0.089 eV/Å. The cell's moment is 1.00 μB, against 0.00 without the defect. The relaxation and the second sampling of k took 197 min of wall time on 16 CPU cores.

Its atoms are B 1 to 3, Al 4 to 9, P 10 to 13, Cl 14 to 85, Co 86 to 89 and Cu 90 to 108. These are the relaxed atoms nearest to the defect, and any others that moved far, with the moments that VASP found in their spheres.

| Atom | From the defect (Å) | Offset x, y, z (Å) | Moved (Å) | Moment (μB) |
|---|---|---|---|---|
| Cu90 (the defect's) | 0.00 | 0.00 0.00 0.00 | 0.48 | 0.41 |
| Cl26 | 2.16 | −0.02 2.09 0.53 | 0.46 | 0.07 |
| Cl29 | 2.22 | −1.03 −1.78 −0.83 | 0.79 | 0.06 |
| Cl28 | 2.33 | 2.02 −0.15 −1.14 | 0.26 | 0.00 |
| Cl27 | 2.55 | 0.85 −0.96 2.20 | 0.34 | 0.03 |
| Cu94 | 2.90 | −2.68 −1.05 0.38 | 0.70 | 0.17 |
| Cl48 | 3.52 | −2.44 1.49 −2.05 | 0.24 | 0.00 |
| Cl47 | 3.69 | −3.44 1.04 0.83 | 0.29 | 0.01 |
| Co87 | 3.82 | 2.77 −2.24 −1.39 | 0.13 | −2.68 |
| Cu93 | 3.88 | 1.90 −2.86 1.80 | 0.39 | 0.01 |
| Cl33 | 4.05 | 1.19 2.68 −2.79 | 0.06 | 0.00 |
| Cl34 | 4.08 | −0.10 −0.65 −4.02 | 0.06 | 0.05 |
| Cu96 | 4.13 | 2.94 −0.57 2.85 | 1.15 | 0.06 |
| Cl22 | 4.13 | −2.29 −2.20 2.65 | 0.13 | 0.00 |
| Cu98 | 5.82 | 5.23 −1.92 1.71 | 0.32 | 0.01 |

VASP's levels round the last filled one were these, in eV.

```
 spin component 1
 k-point     1 :       0.1880    0.3950    0.4580
  band No.  band energies     occupation
    394       2.3001      1.00000
    395       2.3231      1.00000
    396       2.3558      1.00000
    397       2.4094      1.00000
    398       2.4788      1.00000
    399       2.4878      1.00000
    400       3.3277      0.00000
    401       3.6113      0.00000
    402       3.7692      0.00000
    403       3.8718      0.00000
    404       4.1138      0.00000
    405       4.2563      0.00000
 spin component 2
 k-point     1 :       0.1880    0.3950    0.4580
  band No.  band energies     occupation
    393       2.3277      1.00000
    394       2.3393      1.00000
    395       2.3665      1.00000
    396       2.4176      1.00000
    397       2.4946      1.00000
    398       2.5158      0.99997
    399       2.6295      0.00003
    400       3.3277      0.00000
    401       3.6070      0.00000
    402       4.0373      0.00000
    403       4.1294      0.00000
    404       4.2035      0.00000
```

The mean potential at the atoms differs from the perfect cell's so that −0.034 eV is added to each, and the perfect cell's highest filled level, 2.426 eV, is taken away. The shares are from VASP's projections on the atoms.

| Spin | Band | Level (eV) | Filling | Atoms spanned | Largest shares |
|---|---|---|---|---|---|
| up | 399 | 0.03 | 1.00 | 2.5 | Cu91 59%, Cu98 22%, Cl43 7% |
| up | 400 | 0.87 | 0.00 | 4.7 | P13 34%, Cl30 16%, Cl67 16% |
| down | 398 | 0.06 | 1.00 | 4 | Cu91 42%, Cu98 25%, Cu108 6% |
| down | 399 | 0.17 | 0.00 | 4.2 | Cu90 44%, Cu94 18%, Cl26 7% |
| down | 400 | 0.87 | 0.00 | 4.8 | P13 33%, Cl30 16%, Cl67 16% |

VASP's potentials at the atoms were these, in eV.

```
       1 -33.6835       2 -33.9155       3 -33.6399       4 -81.7339       5 -81.6180
       6 -81.5361       7 -81.8741       8 -81.7258       9 -81.4526      10 -91.7604
      11 -94.2070      12 -91.5958      13 -94.4857      14 -96.7797      15 -97.6766
      16 -97.6840      17 -97.6183      18 -96.8214      19 -97.1097      20 -96.9836
      21 -96.9275      22 -96.6316      23 -96.8352      24 -96.6438      25 -96.8348
      26 -94.8678      27 -96.3463      28 -96.1430      29 -96.3289      30 -99.3740
      31 -99.0710      32 -99.0730      33 -99.0365      34 -96.3701      35 -96.7240
      36 -97.1489      37 -96.3271      38 -96.7807      39 -96.0721      40 -97.0081
      41 -96.7020      42 -96.8666      43 -95.8538      44 -96.6894      45 -96.7836
      46 -96.5723      47 -97.3648      48 -96.5349      49 -97.1978      50 -97.1481
      51 -97.4953      52 -97.5109      53 -97.4802      54 -96.9416      55 -96.9442
      56 -97.1016      57 -97.1206      58 -96.8867      59 -96.7817      60 -97.0827
      61 -96.9998      62 -96.7115      63 -97.3673      64 -97.6064      65 -97.1148
      66 -99.0846      67 -99.3625      68 -99.3356      69 -99.3666      70 -96.3937
      71 -96.8990      72 -97.1894      73 -96.8463      74 -96.9648      75 -96.1983
      76 -97.2411      77 -96.7738      78 -97.3322      79 -96.1017      80 -96.5619
      81 -96.8863      82 -96.5800      83 -97.4587      84 -96.5203      85 -97.2282
      86 -91.9868      87 -91.7774      88 -91.8634      89 -92.2101      90 -73.7020
      91 -72.0997      92 -73.6736      93 -72.5530      94 -73.1029      95 -72.4466
      96 -72.5289      97 -72.8608      98 -72.4670      99 -72.5178     100 -72.2080
     101 -73.5282     102 -72.7335     103 -72.8138     104 -72.5301     105 -73.2909
     106 -73.0961     107 -72.7552     108 -72.3514
```

The point-charge model gives +0.276 eV for the images. Beyond 6.31 Å the 62 far atoms' potentials differ from the model's by −0.059 V, with a scatter of 0.097 V. So E_corr = 0.276 − (−1)(−0.059) = +0.217 eV.

E_defect − E_perfect = −869.5788 − (−869.9112) = 0.332 eV.

With the second sampling of k the same atoms gave this.

```
   1 F= -.86957607E+03 E0= -.86957607E+03  d E =-.236080E-05  mag=     1.0000
```

There the difference is −869.5761 − (−869.8993) = 0.323 eV. The error bar is √(0.009² + 0.097² + 0.013²), which is rounded to 0.10 eV.

Against the pure elements, with E_F = 0, E_f = 0.332 + (0.217) − (−10.534) + (−7.321) + (−1)(2.439) = 1.32 ± 0.10 eV. It becomes 1.32 − (0.04) + (−1.11) = 0.18 eV when fixed by the rival phases.

##### Charge −2

VASP printed this energy after each step of the relaxation, in eV, and then these last iterations.

```
   1 F= -.85938237E+03 E0= -.85937503E+03  d E =-.146962E-01  mag=     0.8056
   1 F= -.86338265E+03 E0= -.86337609E+03  d E =-.863383E+03  mag=     0.2691
   2 F= -.86559859E+03 E0= -.86559342E+03  d E =-.865599E+03  mag=     0.3409
   3 F= -.86528453E+03 E0= -.86527978E+03  d E =-.865285E+03  mag=     0.3656
   4 F= -.86591306E+03 E0= -.86590985E+03  d E =-.865913E+03  mag=     0.1777
   5 F= -.86610349E+03 E0= -.86610199E+03  d E =-.866103E+03  mag=     0.0000
   6 F= -.86610365E+03 E0= -.86610302E+03  d E =-.866104E+03  mag=    -0.0000
   7 F= -.86626176E+03 E0= -.86626129E+03  d E =-.866262E+03  mag=    -0.0000
   8 F= -.86632545E+03 E0= -.86632515E+03  d E =-.866325E+03  mag=     0.0000
   9 F= -.86568133E+03 E0= -.86568133E+03  d E =-.865681E+03  mag=    -0.0000
   1 F= -.86632853E+03 E0= -.86632829E+03  d E =-.494404E-03  mag=    -0.0016
   1 F= -.86621803E+03 E0= -.86621761E+03  d E =-.866218E+03  mag=     0.0915
   1 F= -.86641581E+03 E0= -.86641568E+03  d E =-.262393E-03  mag=     0.0000
   1 F= -.86648763E+03 E0= -.86648759E+03  d E =-.798288E-04  mag=     0.0000
   1 F= -.86652105E+03 E0= -.86652104E+03  d E =-.231089E-04  mag=     0.0000
   1 F= -.86655566E+03 E0= -.86655566E+03  d E =-.276366E-05  mag=    -0.0090
   1 F= -.86658321E+03 E0= -.86658321E+03  d E =-.219110E-06  mag=    -0.0058
   1 F= -.86661140E+03 E0= -.86661140E+03  d E =-.965423E-09  mag=     0.0000
   1 F= -.86663454E+03 E0= -.86663454E+03  d E =-.144187E-14  mag=     0.0000
   1 F= -.86642474E+03 E0= -.86642474E+03  d E =-.181071E-13  mag=     0.0016
   1 F= -.86649219E+03 E0= -.86649219E+03  d E =-.764073E-13  mag=     0.0000
   1 F= -.86664587E+03 E0= -.86664587E+03  d E =-.390240E-13  mag=     0.0000
   1 F= -.86667476E+03 E0= -.86667476E+03  d E =-.737449E-12  mag=     0.0000
   1 F= -.86668641E+03 E0= -.86668641E+03  d E =-.390760E-14  mag=     0.0000
   1 F= -.86670355E+03 E0= -.86670355E+03  d E =-.221939E-11  mag=     0.0000
   1 F= -.86646976E+03 E0= -.86646976E+03  d E =-.595014E-11  mag=     0.0048
   1 F= -.86672134E+03 E0= -.86672134E+03  d E =-.610849E-19  mag=     0.0024
   1 F= -.86674121E+03 E0= -.86674121E+03  d E =-.827544E-17  mag=    -0.0045
   1 F= -.86675622E+03 E0= -.86675622E+03  d E =-.144201E-09  mag=    -0.0000
   1 F= -.86677032E+03 E0= -.86677032E+03  d E =-.273960E-09  mag=     0.0000
   1 F= -.86677961E+03 E0= -.86677961E+03  d E =-.119227E-09  mag=     0.0000

       N       E                     dE             d eps       ncg     rms          rms(c)
...
DAV:   7    -0.866783549140E+03    0.24639E-01   -0.44461E-02  2568   0.870E-01    0.788E-01
DAV:   8    -0.866780265897E+03    0.32832E-02   -0.38483E-02  2432   0.662E-01    0.310E-01
DAV:   9    -0.866780247371E+03    0.18526E-04   -0.62731E-03  2328   0.275E-01    0.326E-01
DAV:  10    -0.866779965212E+03    0.28216E-03   -0.93256E-04  1288   0.186E-01    0.210E-01
DAV:  11    -0.866779647386E+03    0.31783E-03   -0.24092E-03  2056   0.233E-01    0.108E-01
DAV:  12    -0.866779606120E+03    0.41266E-04   -0.16363E-03  1728   0.116E-01
   1 F= -.86677961E+03 E0= -.86677961E+03  d E =-.119227E-09  mag=     0.0000

  free  energy   TOTEN  =      -866.77960612 eV
  energy  without entropy=     -866.77960612  energy(sigma->0) =     -866.77960612
```

At this charge every ion could keep its nominal one. It started from the perfect crystal's positions, slightly shaken. In 31 steps F fell by 7.40 eV, E0 ended at −866.7796 eV, and the largest force ended at 0.068 eV/Å. The cell's moment is 0.00 μB, against 0.00 without the defect. The last 21 of those steps, a run of their own, and the second sampling of k took 369 min of wall time on 16 CPU cores.

Its atoms are B 1 to 3, Al 4 to 9, P 10 to 13, Cl 14 to 85, Co 86 to 89 and Cu 90 to 108. These are the relaxed atoms nearest to the defect, and any others that moved far, with the moments that VASP found in their spheres.

| Atom | From the defect (Å) | Offset x, y, z (Å) | Moved (Å) | Moment (μB) |
|---|---|---|---|---|
| Cu90 (the defect's) | 0.00 | 0.00 0.00 0.00 | 0.51 | 0.40 |
| Cl26 | 2.15 | −0.02 2.09 0.51 | 0.59 | 0.05 |
| Cl29 | 2.19 | −0.96 −1.81 −0.77 | 0.66 | 0.06 |
| Cl28 | 2.33 | 2.02 −0.23 −1.15 | 0.28 | 0.00 |
| Cl27 | 2.60 | 0.88 −0.99 2.23 | 0.36 | 0.02 |
| Cu94 | 2.93 | −2.68 −1.12 0.36 | 0.69 | 0.18 |
| Cl48 | 3.50 | −2.44 1.39 −2.08 | 0.20 | 0.00 |
| Cl47 | 3.66 | −3.44 0.96 0.82 | 0.24 | 0.01 |
| Co87 | 3.88 | 2.76 −2.32 −1.42 | 0.16 | −2.68 |
| Cu93 | 3.89 | 1.84 −2.92 1.80 | 0.41 | 0.00 |
| Cl33 | 3.99 | 1.18 2.56 −2.82 | 0.06 | 0.00 |
| Cl34 | 4.12 | −0.10 −0.76 −4.05 | 0.05 | 0.05 |
| Cl22 | 4.16 | −2.26 −2.29 2.64 | 0.09 | 0.00 |
| Cu96 | 4.22 | 3.02 −0.71 2.87 | 1.05 | 0.05 |
| Cl24 | 4.65 | 0.05 −4.53 1.06 | 0.33 | 0.00 |
| Cl30 | 5.44 | −2.00 −4.72 −1.81 | 0.56 | −0.21 |
| Cu98 | 5.81 | 5.16 −2.03 1.73 | 0.38 | 0.00 |
| P13 | 7.46 | −1.98 −6.83 −2.25 | 0.33 | −0.22 |
| Cl69 | 9.45 | −3.31 −8.34 −2.97 | 0.33 | −0.20 |

VASP's levels round the last filled one were these, in eV.

```
 spin component 1
 k-point     1 :       0.1880    0.3950    0.4580
  band No.  band energies     occupation
    394       2.2361      1.00000
    395       2.2656      1.00000
    396       2.3173      1.00000
    397       2.3381      1.00000
    398       2.3523      1.00000
    399       2.3682      1.00000
    400       3.3259      0.00000
    401       3.3874      0.00000
    402       3.7267      0.00000
    403       3.8382      0.00000
    404       4.0401      0.00000
    405       4.1472      0.00000
 spin component 2
 k-point     1 :       0.1880    0.3950    0.4580
  band No.  band energies     occupation
    394       2.2525      1.00000
    395       2.2692      1.00000
    396       2.3216      1.00000
    397       2.3421      1.00000
    398       2.3595      1.00000
    399       2.3802      1.00000
    400       2.5517      0.00000
    401       3.3836      0.00000
    402       4.0113      0.00000
    403       4.0468      0.00000
    404       4.1159      0.00000
    405       4.1677      0.00000
```

The mean potential at the atoms differs from the perfect cell's so that −0.056 eV is added to each, and the perfect cell's highest filled level, 2.426 eV, is taken away. The shares are from VASP's projections on the atoms.

| Spin | Band | Level (eV) | Filling | Atoms spanned | Largest shares |
|---|---|---|---|---|---|
| up | 399 | −0.11 | 1.00 | 6.7 | Cu98 26%, Cu91 20%, Cu96 16% |
| up | 400 | 0.84 | 0.00 | 4.3 | P13 29%, Cl30 26%, Cl69 25% |
| up | 401 | 0.90 | 0.00 | 4.6 | P11 34%, Cl66 16%, Cl31 16% |
| down | 399 | −0.10 | 1.00 | 6.6 | Cu98 26%, Cu96 18%, Cu91 18% |
| down | 400 | 0.07 | 0.00 | 4.1 | Cu90 44%, Cu94 20%, Cl29 7% |
| down | 401 | 0.90 | 0.00 | 4.7 | P11 34%, Cl66 16%, Cl31 16% |

VASP's potentials at the atoms were these, in eV.

```
       1 -33.7516       2 -33.9051       3 -33.7623       4 -81.8971       5 -81.6248
       6 -81.5330       7 -81.9050       8 -81.8598       9 -81.5860      10 -91.7806
      11 -94.4335      12 -91.7360      13 -92.0010      14 -96.9194      15 -97.6689
      16 -97.6722      17 -97.6474      18 -96.9847      19 -97.1092      20 -97.0800
      21 -97.0713      22 -96.6558      23 -96.9617      24 -96.6113      25 -96.9868
      26 -95.0354      27 -96.3561      28 -96.3031      29 -96.4302      30 -96.8761
      31 -99.2778      32 -99.2899      33 -99.2653      34 -96.4439      35 -96.7201
      36 -97.2778      37 -96.5278      38 -96.8729      39 -96.2256      40 -97.1110
      41 -96.8657      42 -97.0514      43 -96.0325      44 -96.7494      45 -96.9089
      46 -96.7253      47 -97.4029      48 -96.6585      49 -97.3556      50 -97.2042
      51 -97.6370      52 -97.6481      53 -97.6095      54 -96.9786      55 -97.1095
      56 -97.1391      57 -97.1864      58 -97.0101      59 -96.8317      60 -97.2152
      61 -96.9237      62 -96.6327      63 -97.3933      64 -97.5685      65 -97.1760
      66 -99.3282      67 -97.6948      68 -97.6762      69 -96.9021      70 -96.4892
      71 -97.0077      72 -97.2510      73 -96.7624      74 -96.9627      75 -96.0874
      76 -97.3051      77 -96.8097      78 -97.2998      79 -96.0557      80 -96.6995
      81 -96.9367      82 -96.6126      83 -97.5257      84 -96.6047      85 -97.2491
      86 -92.0158      87 -91.9039      88 -91.9705      89 -92.2597      90 -73.7996
      91 -72.2379      92 -73.7233      93 -72.5913      94 -73.2581      95 -72.5478
      96 -72.6377      97 -72.9912      98 -72.6328      99 -72.5721     100 -72.2121
     101 -73.6470     102 -72.8154     103 -72.9012     104 -72.5893     105 -73.2849
     106 -73.1259     107 -72.7766     108 -72.5163
```

Cl69, 9.4 Å away, lies 2.5 V from the far atoms' median. So the alignment leaves out P13 and Cl69. P13, 7.5 Å away, lies 2.4 V from the far atoms' median. So the alignment leaves out Cl67 and Cl68.

The point-charge model gives +1.104 eV for the images. Beyond 6.31 Å the 58 remaining far atoms' potentials differ from the model's by −0.118 V, with a scatter of 0.127 V. So E_corr = 1.104 − (−2)(−0.118) = +0.868 eV.

E_defect − E_perfect = −866.7796 − (−869.9112) = 3.132 eV.

With the second sampling of k the same atoms gave this.

```
   1 F= -.86677029E+03 E0= -.86677029E+03  d E =-.162040E-09  mag=    -0.0001
```

There the difference is −866.7703 − (−869.8993) = 3.129 eV. The error bar is √(0.003² + 0.255² + 0.006²), which is rounded to 0.26 eV.

Against the pure elements, with E_F = 0, E_f = 3.132 + (0.868) − (−10.534) + (−7.321) + (−2)(2.439) = 2.33 ± 0.26 eV. It becomes 2.33 − (0.04) + (−1.11) = 1.19 eV when fixed by the rival phases.

##### Its transition levels

Of these states, that at −1 is lowest for every Fermi level in the gap.

#### The Cu-on-P antisite, on site P1

##### Charge 0, started with one P oxidised by two

VASP printed this energy after each step of the relaxation, in eV, and then these last iterations.

```
   1 F= -.87035958E+03 E0= -.87035397E+03  d E =-.112184E-01  mag=     2.0000
   1 F= -.87066170E+03 E0= -.87065623E+03  d E =-.870662E+03  mag=     2.0000
   2 F= -.87068814E+03 E0= -.87068273E+03  d E =-.870688E+03  mag=     2.0000
   3 F= -.86894573E+03 E0= -.86894074E+03  d E =-.868946E+03  mag=     2.0000
   4 F= -.87054681E+03 E0= -.87054143E+03  d E =-.870547E+03  mag=     2.0000
   5 F= -.87069301E+03 E0= -.87068755E+03  d E =-.870693E+03  mag=     2.0000
   6 F= -.87059061E+03 E0= -.87058503E+03  d E =-.870591E+03  mag=     2.0000
   7 F= -.87070419E+03 E0= -.87069866E+03  d E =-.870704E+03  mag=     2.0000
   8 F= -.87062327E+03 E0= -.87061764E+03  d E =-.870623E+03  mag=     2.0000
   9 F= -.87070840E+03 E0= -.87070280E+03  d E =-.870708E+03  mag=     2.0000
  10 F= -.87069487E+03 E0= -.87068922E+03  d E =-.870695E+03  mag=     2.0000
  11 F= -.87046595E+03 E0= -.87046016E+03  d E =-.870466E+03  mag=     2.0000
  12 F= -.87070239E+03 E0= -.87069673E+03  d E =-.870702E+03  mag=     2.0000
  13 F= -.87066285E+03 E0= -.87065720E+03  d E =-.870663E+03  mag=     2.0000
  14 F= -.87071327E+03 E0= -.87070763E+03  d E =-.870713E+03  mag=     2.0000
   1 F= -.87072430E+03 E0= -.87071880E+03  d E =-.110087E-01  mag=     2.0000
   1 F= -.87071679E+03 E0= -.87071121E+03  d E =-.111611E-01  mag=     2.0000
   1 F= -.87071852E+03 E0= -.87071288E+03  d E =-.870719E+03  mag=     2.0000
   2 F= -.86922263E+03 E0= -.86921718E+03  d E =-.869223E+03  mag=     2.0000
   3 F= -.87067039E+03 E0= -.87066482E+03  d E =-.870670E+03  mag=     2.0000
   4 F= -.87073245E+03 E0= -.87072686E+03  d E =-.870732E+03  mag=     2.0000
   5 F= -.87072166E+03 E0= -.87071605E+03  d E =-.870722E+03  mag=     2.0000
   6 F= -.87064779E+03 E0= -.87064215E+03  d E =-.870648E+03  mag=     2.0000
   7 F= -.87073470E+03 E0= -.87072908E+03  d E =-.870735E+03  mag=     2.0000
   8 F= -.87071401E+03 E0= -.87070833E+03  d E =-.870714E+03  mag=     2.0000
   9 F= -.87074261E+03 E0= -.87073699E+03  d E =-.870743E+03  mag=     2.0000
  10 F= -.87073196E+03 E0= -.87072633E+03  d E =-.870732E+03  mag=     2.0000
  11 F= -.87073288E+03 E0= -.87072723E+03  d E =-.870733E+03  mag=     2.0000
  12 F= -.87071616E+03 E0= -.87071051E+03  d E =-.870716E+03  mag=     2.0000
  13 F= -.87073066E+03 E0= -.87072500E+03  d E =-.870731E+03  mag=     2.0000
  14 F= -.87061881E+03 E0= -.87061303E+03  d E =-.870619E+03  mag=     2.0000
  15 F= -.87073337E+03 E0= -.87072762E+03  d E =-.870733E+03  mag=     2.0000
  16 F= -.87059639E+03 E0= -.87059060E+03  d E =-.870596E+03  mag=     2.0000
   1 F= -.87074587E+03 E0= -.87074011E+03  d E =-.115287E-01  mag=     2.0000

       N       E                     dE             d eps       ncg     rms          rms(c)
DAV:   1    -0.870747036812E+03   -0.87075E+03   -0.12115E-02   960   0.149E-01    0.117E+00
DAV:   2    -0.870745969140E+03    0.10677E-02   -0.23775E-03   944   0.213E-01    0.652E-01
DAV:   3    -0.870745869759E+03    0.99381E-04   -0.14228E-03   896   0.928E-02
   1 F= -.87074587E+03 E0= -.87074011E+03  d E =-.115287E-01  mag=     2.0000

  free  energy   TOTEN  =      -870.74586976 eV
  energy  without entropy=     -870.73434103  energy(sigma->0) =     -870.74010539
```

It started from the atoms of charge −1, with that cation's neighbours drawn in. In 34 steps F fell by 0.39 eV, E0 ended at −870.7401 eV, and the largest force ended at 0.081 eV/Å. The cell's moment is 2.00 μB, against 0.00 without the defect. The last 18 of those steps, a run of their own, and the second sampling of k took 272 min of wall time on 16 CPU cores.

Its atoms are B 1 to 4, Al 5 to 10, P 11 to 13, Cl 14 to 85, Co 86 to 89 and Cu 90 to 108. These are the relaxed atoms nearest to the defect, and any others that moved far, with the moments that VASP found in their spheres.

| Atom | From the defect (Å) | Offset x, y, z (Å) | Moved (Å) | Moment (μB) |
|---|---|---|---|---|
| Cu90 (the defect's) | 0.00 | 0.00 0.00 0.00 | 1.45 | 0.44 |
| Cl15 | 2.11 | 0.96 −0.21 1.87 | 1.50 | 0.07 |
| Cl17 | 2.18 | −1.80 −0.07 −1.22 | 0.79 | 0.09 |
| Cl16 | 2.25 | 1.32 0.87 −1.60 | 0.84 | 0.13 |
| Cu92 | 2.83 | −0.69 1.79 −2.08 | 1.03 | 0.34 |
| Cl84 | 3.47 | −0.72 −3.31 0.74 | 0.27 | 0.00 |
| Cl46 | 3.56 | −2.54 −1.27 2.14 | 0.19 | 0.00 |
| Cl50 | 3.60 | −0.74 3.52 −0.13 | 0.63 | −0.04 |
| Cl69 | 3.82 | 3.15 −2.17 −0.06 | 0.16 | 0.00 |
| Cl23 | 3.95 | 0.55 −2.54 −2.97 | 0.34 | 0.00 |
| B4 | 4.07 | −2.08 −2.97 1.84 | 0.18 | 0.00 |
| Cl30 | 4.23 | 4.08 0.74 0.83 | 0.13 | 0.00 |
| Co89 | 4.31 | −2.35 3.31 1.47 | 0.08 | −2.69 |
| Cl81 | 4.32 | −1.43 2.39 3.30 | 0.04 | −0.05 |
| Cl71 | 4.56 | −4.03 2.08 0.54 | 0.30 | 0.00 |
| Cu99 | 4.62 | 1.20 4.41 0.65 | 0.37 | 0.07 |
| Cu107 | 5.56 | 0.85 3.41 4.31 | 0.51 | 0.06 |
| Cu96 | 6.81 | −5.16 1.20 −4.29 | 0.75 | 0.09 |
| Cu98 | 6.89 | −3.61 0.11 −5.87 | 0.54 | 0.03 |
| Cl78 | 7.39 | −0.80 5.95 4.31 | 0.40 | 0.02 |
| Cu105 | 7.52 | −0.59 4.53 5.97 | 0.81 | 0.11 |
| Cl42 | 8.21 | −5.17 −4.65 4.36 | 0.46 | 0.02 |

VASP's levels round the last filled one were these, in eV.

```
 spin component 1
 k-point     1 :       0.1880    0.3950    0.4580
  band No.  band energies     occupation
    393       1.9094      1.00000
    394       1.9230      1.00000
    395       1.9329      1.00000
    396       1.9427      1.00000
    397       1.9496      1.00000
    398       1.9734      1.00000
    399       3.4134      0.00000
    400       3.6083      0.00000
    401       3.7798      0.00000
    402       3.9091      0.00000
    403       3.9690      0.00000
    404       4.0667      0.00000
 spin component 2
 k-point     1 :       0.1880    0.3950    0.4580
  band No.  band energies     occupation
    391       1.9558      1.00000
    392       1.9710      1.00000
    393       1.9909      1.00000
    394       2.0271      1.00000
    395       2.0942      0.98714
    396       2.1227      0.58552
    397       2.1283      0.42734
    398       2.5709      0.00000
    399       3.4140      0.00000
    400       3.6053      0.00000
    401       4.0235      0.00000
    402       4.1029      0.00000
```

The mean potential at the atoms differs from the perfect cell's so that +0.060 eV is added to each, and the perfect cell's highest filled level, 2.426 eV, is taken away. The shares are from VASP's projections on the atoms.

| Spin | Band | Level (eV) | Filling | Atoms spanned | Largest shares |
|---|---|---|---|---|---|
| up | 398 | −0.39 | 1.00 | 1.6 | Cu95 78%, Cl70 5%, Cl40 3% |
| up | 399 | 1.05 | 0.00 | 4.6 | P11 34%, Cl66 16%, Cl31 16% |
| down | 396 | −0.24 | 0.59 | 13.4 | Cu105 16%, Cu99 12%, Cu100 11% |
| down | 397 | −0.24 | 0.43 | 17.3 | Cu92 13%, Cu96 10%, Cu90 8% |
| down | 398 | 0.21 | 0.00 | 3.5 | Cu90 43%, Cu92 28%, Cl16 11% |

The orbital that holds the hole, or part of it, spans 13.4 atoms and lies near the valence band's edge, so the hole has gone to the band. From this start the defect doesn't localise that carrier, so this isn't counted as a charge state of its own. The carrier is taken as free, which leaves out any weaker binding.

##### Charge 0, another start

VASP printed this energy after each step of the relaxation, in eV, and then these last iterations.

```
   1 F= -.86914368E+03 E0= -.86913708E+03  d E =-.132032E-01  mag=     1.3677
   1 F= -.87008022E+03 E0= -.87007414E+03  d E =-.870080E+03  mag=     1.2717
   2 F= -.87014230E+03 E0= -.87013660E+03  d E =-.870142E+03  mag=     1.2482
   3 F= -.87020973E+03 E0= -.87020399E+03  d E =-.870210E+03  mag=     1.2797
   4 F= -.87018904E+03 E0= -.87018320E+03  d E =-.870189E+03  mag=     1.3151
   5 F= -.86918407E+03 E0= -.86917714E+03  d E =-.869184E+03  mag=     1.2513
   6 F= -.87011910E+03 E0= -.87011280E+03  d E =-.870119E+03  mag=     1.2434
   7 F= -.87023840E+03 E0= -.87023222E+03  d E =-.870238E+03  mag=     1.2088
   8 F= -.87021694E+03 E0= -.87021065E+03  d E =-.870217E+03  mag=     1.2377
   9 F= -.87031371E+03 E0= -.87030756E+03  d E =-.870314E+03  mag=     1.2209
  10 F= -.87032128E+03 E0= -.87031518E+03  d E =-.870321E+03  mag=     1.2634
  11 F= -.87028875E+03 E0= -.87028252E+03  d E =-.870289E+03  mag=     1.3773
  12 F= -.86922361E+03 E0= -.86921742E+03  d E =-.869224E+03  mag=     1.1198
  13 F= -.87037416E+03 E0= -.87036797E+03  d E =-.870374E+03  mag=     1.1701
  14 F= -.87043578E+03 E0= -.87042950E+03  d E =-.870436E+03  mag=     1.1589
  15 F= -.87035021E+03 E0= -.87034427E+03  d E =-.870350E+03  mag=     1.0756
   1 F= -.87044580E+03 E0= -.87043971E+03  d E =-.121892E-01  mag=     1.1415
   1 F= -.87044807E+03 E0= -.87044159E+03  d E =-.129783E-01  mag=     2.0000
   1 F= -.87048783E+03 E0= -.87048126E+03  d E =-.870488E+03  mag=     2.0000
   2 F= -.87053532E+03 E0= -.87052873E+03  d E =-.870535E+03  mag=     2.0000
   3 F= -.87001699E+03 E0= -.87001082E+03  d E =-.870017E+03  mag=     2.0000
   4 F= -.87053624E+03 E0= -.87052973E+03  d E =-.870536E+03  mag=     2.0000
   5 F= -.87058856E+03 E0= -.87058211E+03  d E =-.870589E+03  mag=     2.0000
   6 F= -.87027433E+03 E0= -.87026844E+03  d E =-.870274E+03  mag=     2.0000
   7 F= -.87062487E+03 E0= -.87061860E+03  d E =-.870625E+03  mag=     2.0000
   8 F= -.87048606E+03 E0= -.87048011E+03  d E =-.870486E+03  mag=     2.0000
   9 F= -.87062687E+03 E0= -.87062083E+03  d E =-.870627E+03  mag=     2.0000
  10 F= -.87049013E+03 E0= -.87048446E+03  d E =-.870490E+03  mag=     2.0000
   1 F= -.87064357E+03 E0= -.87063749E+03  d E =-.121518E-01  mag=     2.0000
   1 F= -.87064372E+03 E0= -.87063793E+03  d E =-.115828E-01  mag=     2.0000
   1 F= -.87064284E+03 E0= -.87063671E+03  d E =-.870643E+03  mag=     2.0000
   2 F= -.86969278E+03 E0= -.86968662E+03  d E =-.869693E+03  mag=     2.0000
   3 F= -.87053041E+03 E0= -.87052421E+03  d E =-.870530E+03  mag=     2.0000
   4 F= -.87061512E+03 E0= -.87060893E+03  d E =-.870615E+03  mag=     2.0000
   5 F= -.87064749E+03 E0= -.87064144E+03  d E =-.870647E+03  mag=     2.0000
   6 F= -.87061947E+03 E0= -.87061346E+03  d E =-.870619E+03  mag=     2.0000
   7 F= -.87065951E+03 E0= -.87065349E+03  d E =-.870660E+03  mag=     2.0000
   8 F= -.87065064E+03 E0= -.87064465E+03  d E =-.870651E+03  mag=     2.0000
   9 F= -.87061931E+03 E0= -.87061352E+03  d E =-.870619E+03  mag=     2.0000
  10 F= -.87030159E+03 E0= -.87029534E+03  d E =-.870302E+03  mag=     2.0000
  11 F= -.87063093E+03 E0= -.87062482E+03  d E =-.870631E+03  mag=     2.0000
  12 F= -.87053294E+03 E0= -.87052689E+03  d E =-.870533E+03  mag=     2.0000
  13 F= -.87063787E+03 E0= -.87063190E+03  d E =-.870638E+03  mag=     2.0000
  14 F= -.87066086E+03 E0= -.87065494E+03  d E =-.870661E+03  mag=     2.0000
   1 F= -.87066533E+03 E0= -.87065966E+03  d E =-.113355E-01  mag=     2.0000

       N       E                     dE             d eps       ncg     rms          rms(c)
DAV:   1    -0.870671335846E+03   -0.87067E+03   -0.35280E-02   960   0.122E+00    0.247E+00
DAV:   2    -0.870666042045E+03    0.52938E-02   -0.35476E-03  1140   0.262E-01    0.145E+00
DAV:   3    -0.870665330654E+03    0.71139E-03   -0.24076E-03   930   0.171E-01
   1 F= -.87066533E+03 E0= -.87065966E+03  d E =-.113355E-01  mag=     2.0000

  free  energy   TOTEN  =      -870.66533065 eV
  energy  without entropy=     -870.65399512  energy(sigma->0) =     -870.65966289
```

It started from PET-MAD's structure, with the bonds round one or two ions bent to hold the extra charge, slightly shaken. In 45 steps F fell by 1.52 eV, E0 ended at −870.6597 eV, and the largest force ended at 0.173 eV/Å. The cell's moment is 2.00 μB, against 0.00 without the defect. The last 16 of those steps, a run of their own, and the second sampling of k took 117 min of wall time on 60 CPU cores.

Its atoms are B 1 to 4, Al 5 to 10, P 11 to 13, Cl 14 to 85, Co 86 to 89 and Cu 90 to 108. These are the relaxed atoms nearest to the defect, and any others that moved far, with the moments that VASP found in their spheres.

| Atom | From the defect (Å) | Offset x, y, z (Å) | Moved (Å) | Moment (μB) |
|---|---|---|---|---|
| Cu90 (the defect's) | 0.00 | 0.00 0.00 0.00 | 1.31 | 0.39 |
| Cl15 | 2.11 | 0.61 −0.38 1.98 | 1.50 | 0.07 |
| Cl17 | 2.20 | −1.88 −0.08 −1.15 | 0.80 | 0.10 |
| Cl16 | 2.22 | 1.26 0.69 −1.69 | 0.66 | 0.11 |
| Cu92 | 2.78 | −0.78 1.70 −2.06 | 1.00 | 0.30 |
| Cl50 | 3.49 | −1.01 3.34 0.05 | 0.62 | −0.04 |
| Cl84 | 3.57 | −0.93 −3.37 0.71 | 0.25 | 0.00 |
| Cl69 | 3.66 | 2.81 −2.35 0.02 | 0.19 | 0.00 |
| Cl46 | 3.71 | −2.81 −1.34 2.02 | 0.18 | 0.00 |
| Cl30 | 3.92 | 3.76 0.52 0.99 | 0.09 | 0.00 |
| B4 | 4.04 | −2.44 −2.90 1.39 | 0.59 | 0.00 |
| Cl23 | 4.04 | 0.21 −2.78 −2.93 | 0.25 | 0.00 |
| Co89 | 4.36 | −2.69 3.07 1.54 | 0.15 | −2.68 |
| Cl44 | 4.40 | 1.56 3.06 2.75 | 0.06 | 0.03 |
| Cl83 | 5.91 | −1.68 −3.94 4.08 | 0.32 | 0.02 |

VASP's levels round the last filled one were these, in eV.

```
 spin component 1
 k-point     1 :       0.1880    0.3950    0.4580
  band No.  band energies     occupation
    393       1.9724      1.00000
    394       1.9838      1.00000
    395       1.9910      1.00000
    396       1.9979      1.00000
    397       2.0075      1.00000
    398       2.0218      1.00000
    399       3.3019      0.00000
    400       3.6227      0.00000
    401       3.6858      0.00000
    402       3.8119      0.00000
    403       3.9777      0.00000
    404       3.9994      0.00000
 spin component 2
 k-point     1 :       0.1880    0.3950    0.4580
  band No.  band energies     occupation
    391       2.0319      1.00000
    392       2.0573      1.00000
    393       2.0900      1.00000
    394       2.0947      1.00000
    395       2.1684      0.99546
    396       2.2031      0.56408
    397       2.2075      0.44046
    398       2.6349      0.00000
    399       3.3002      0.00000
    400       3.6192      0.00000
    401       3.9545      0.00000
    402       4.1140      0.00000
```

The mean potential at the atoms differs from the perfect cell's so that +0.053 eV is added to each, and the perfect cell's highest filled level, 2.426 eV, is taken away. The shares are from VASP's projections on the atoms.

| Spin | Band | Level (eV) | Filling | Atoms spanned | Largest shares |
|---|---|---|---|---|---|
| up | 398 | −0.35 | 1.00 | 7.1 | Cu91 30%, Cu98 17%, Cu102 12% |
| up | 399 | 0.93 | 0.00 | 4.6 | P11 34%, Cl32 16%, Cl31 16% |
| down | 396 | −0.17 | 0.56 | 10 | Cu103 22%, Cu91 14%, Cu97 10% |
| down | 397 | −0.17 | 0.44 | 8 | Cu100 21%, Cu99 19%, Cu107 18% |
| down | 398 | 0.26 | 0.00 | 3.7 | Cu90 40%, Cu92 30%, Cl16 10% |

The orbital that holds the hole, or part of it, spans 10 atoms and lies near the valence band's edge, so the hole has gone to the band. From this start the defect doesn't localise that carrier, so this isn't counted as a charge state of its own. The carrier is taken as free, which leaves out any weaker binding.

##### Charge −1

VASP printed this energy after each step of the relaxation, in eV, and then these last iterations.

```
   1 F= -.86373372E+03 E0= -.86373372E+03  d E =-.207429E-21  mag=    -1.0010
   1 F= -.86596412E+03 E0= -.86596412E+03  d E =-.865964E+03  mag=     4.9969
   2 F= -.86691894E+03 E0= -.86691894E+03  d E =-.866919E+03  mag=     5.0029
   3 F= -.86726615E+03 E0= -.86726615E+03  d E =-.867266E+03  mag=     5.0364
   4 F= -.86740088E+03 E0= -.86740088E+03  d E =-.867401E+03  mag=     5.0070
   5 F= -.86749684E+03 E0= -.86749684E+03  d E =-.867497E+03  mag=     5.0073
   6 F= -.86756618E+03 E0= -.86756618E+03  d E =-.867566E+03  mag=     4.9980
   7 F= -.86768042E+03 E0= -.86768042E+03  d E =-.867680E+03  mag=     4.9998
   8 F= -.86771415E+03 E0= -.86771415E+03  d E =-.867714E+03  mag=     5.0005
   9 F= -.86774899E+03 E0= -.86774899E+03  d E =-.867749E+03  mag=     4.9997
  10 F= -.86780876E+03 E0= -.86780876E+03  d E =-.867809E+03  mag=     5.0000
  11 F= -.86784342E+03 E0= -.86784342E+03  d E =-.867843E+03  mag=     5.0000
  12 F= -.86791178E+03 E0= -.86791178E+03  d E =-.867912E+03  mag=     4.9998
  13 F= -.86800484E+03 E0= -.86800484E+03  d E =-.868005E+03  mag=     4.9998
  14 F= -.86805438E+03 E0= -.86805438E+03  d E =-.868054E+03  mag=     5.0001
  15 F= -.86807289E+03 E0= -.86807289E+03  d E =-.868073E+03  mag=     5.0000
  16 F= -.86808203E+03 E0= -.86808203E+03  d E =-.868082E+03  mag=     5.0002
  17 F= -.86809260E+03 E0= -.86809260E+03  d E =-.868093E+03  mag=     4.9997
  18 F= -.86809938E+03 E0= -.86809937E+03  d E =-.868099E+03  mag=     4.9999
  19 F= -.86811063E+03 E0= -.86811061E+03  d E =-.868111E+03  mag=     5.0002
  20 F= -.86810460E+03 E0= -.86810460E+03  d E =-.868105E+03  mag=     5.0001
  21 F= -.86814119E+03 E0= -.86814119E+03  d E =-.868141E+03  mag=     5.0011
  22 F= -.86815812E+03 E0= -.86815812E+03  d E =-.868158E+03  mag=     4.9993
  23 F= -.86810094E+03 E0= -.86810094E+03  d E =-.868101E+03  mag=     5.0314
  24 F= -.86819076E+03 E0= -.86819076E+03  d E =-.868191E+03  mag=     5.0095
  25 F= -.86819861E+03 E0= -.86819861E+03  d E =-.868199E+03  mag=     5.0080
  26 F= -.86822830E+03 E0= -.86822830E+03  d E =-.868228E+03  mag=     5.0072
  27 F= -.86827951E+03 E0= -.86827951E+03  d E =-.868280E+03  mag=     4.9861
  28 F= -.86834980E+03 E0= -.86834980E+03  d E =-.868350E+03  mag=     4.9767
  29 F= -.86817869E+03 E0= -.86817869E+03  d E =-.868179E+03  mag=     5.0002
  30 F= -.86839649E+03 E0= -.86839649E+03  d E =-.868396E+03  mag=     4.9999
  31 F= -.86842906E+03 E0= -.86842906E+03  d E =-.868429E+03  mag=     4.9994
  32 F= -.86844195E+03 E0= -.86844195E+03  d E =-.868442E+03  mag=     5.0000
  33 F= -.86844857E+03 E0= -.86844857E+03  d E =-.868449E+03  mag=     5.0010
  34 F= -.86845025E+03 E0= -.86845025E+03  d E =-.868450E+03  mag=     5.0016
  35 F= -.86844272E+03 E0= -.86844272E+03  d E =-.868443E+03  mag=     4.9992
  36 F= -.86845491E+03 E0= -.86845491E+03  d E =-.868455E+03  mag=     4.9996
  37 F= -.86845112E+03 E0= -.86845112E+03  d E =-.868451E+03  mag=     5.0002
  38 F= -.86845431E+03 E0= -.86845431E+03  d E =-.868454E+03  mag=     5.0001
  39 F= -.86845463E+03 E0= -.86845463E+03  d E =-.868455E+03  mag=     4.9992
  40 F= -.86845998E+03 E0= -.86845998E+03  d E =-.868460E+03  mag=     4.9996
  41 F= -.86843533E+03 E0= -.86843533E+03  d E =-.868435E+03  mag=     4.9992
  42 F= -.86846259E+03 E0= -.86846259E+03  d E =-.868463E+03  mag=     4.9995
  43 F= -.86846439E+03 E0= -.86846439E+03  d E =-.868464E+03  mag=     5.0000
  44 F= -.86846501E+03 E0= -.86846501E+03  d E =-.868465E+03  mag=     5.0007
  45 F= -.86845812E+03 E0= -.86845812E+03  d E =-.868458E+03  mag=     4.9996
  46 F= -.86847160E+03 E0= -.86847160E+03  d E =-.868472E+03  mag=     5.0001
  47 F= -.86847581E+03 E0= -.86847581E+03  d E =-.868476E+03  mag=     5.0005
  48 F= -.86848037E+03 E0= -.86848037E+03  d E =-.868480E+03  mag=     4.9998
  49 F= -.86847433E+03 E0= -.86847433E+03  d E =-.868474E+03  mag=     5.0001
  50 F= -.86849080E+03 E0= -.86849080E+03  d E =-.868491E+03  mag=     5.0000
  51 F= -.86849588E+03 E0= -.86849588E+03  d E =-.868496E+03  mag=     5.0005
  52 F= -.86848379E+03 E0= -.86848379E+03  d E =-.868484E+03  mag=     5.0000
  53 F= -.86849763E+03 E0= -.86849763E+03  d E =-.868498E+03  mag=     4.9999
  54 F= -.86845430E+03 E0= -.86845430E+03  d E =-.868454E+03  mag=     5.0001
  55 F= -.86850435E+03 E0= -.86850435E+03  d E =-.868504E+03  mag=     5.0000
  56 F= -.86850809E+03 E0= -.86850809E+03  d E =-.868508E+03  mag=     4.9999
  57 F= -.86849940E+03 E0= -.86849940E+03  d E =-.868499E+03  mag=     5.0001
  58 F= -.86851481E+03 E0= -.86851481E+03  d E =-.868515E+03  mag=     5.0000
  59 F= -.86851513E+03 E0= -.86851513E+03  d E =-.868515E+03  mag=     5.0002
   1 F= -.86851538E+03 E0= -.86851538E+03  d E =-.163802E-18  mag=     5.0000
   1 F= -.86851872E+03 E0= -.86851872E+03  d E =-.116706E-13  mag=     0.9967
   1 F= -.86853902E+03 E0= -.86853902E+03  d E =-.868539E+03  mag=     0.8635
   2 F= -.86853988E+03 E0= -.86853988E+03  d E =-.868540E+03  mag=     0.8555
   3 F= -.86853667E+03 E0= -.86853667E+03  d E =-.868537E+03  mag=     0.9281
   4 F= -.86853496E+03 E0= -.86853496E+03  d E =-.868535E+03  mag=     0.9165
   5 F= -.86854054E+03 E0= -.86854054E+03  d E =-.868541E+03  mag=     0.9279
   6 F= -.86834877E+03 E0= -.86834877E+03  d E =-.868349E+03  mag=     0.9995
   7 F= -.86852869E+03 E0= -.86852869E+03  d E =-.868529E+03  mag=     0.9997
   8 F= -.86853848E+03 E0= -.86853848E+03  d E =-.868538E+03  mag=     0.9992
   9 F= -.86854199E+03 E0= -.86854199E+03  d E =-.868542E+03  mag=     1.0015
  10 F= -.86853912E+03 E0= -.86853912E+03  d E =-.868539E+03  mag=     1.0017
  11 F= -.86854830E+03 E0= -.86854830E+03  d E =-.868548E+03  mag=     1.0000
  12 F= -.86854298E+03 E0= -.86854298E+03  d E =-.868543E+03  mag=     1.0009
  13 F= -.86855409E+03 E0= -.86855409E+03  d E =-.868554E+03  mag=     1.0002
  14 F= -.86855417E+03 E0= -.86855417E+03  d E =-.868554E+03  mag=     1.0017
  15 F= -.86855865E+03 E0= -.86855865E+03  d E =-.868559E+03  mag=     0.9986
  16 F= -.86855944E+03 E0= -.86855944E+03  d E =-.868559E+03  mag=     0.9991
  17 F= -.86856042E+03 E0= -.86856042E+03  d E =-.868560E+03  mag=     1.0009
  18 F= -.86854134E+03 E0= -.86854134E+03  d E =-.868541E+03  mag=     0.9978
  19 F= -.86856126E+03 E0= -.86856126E+03  d E =-.868561E+03  mag=     1.0005
  20 F= -.86855959E+03 E0= -.86855959E+03  d E =-.868560E+03  mag=     1.0007
  21 F= -.86855797E+03 E0= -.86855797E+03  d E =-.868558E+03  mag=     0.9997
  22 F= -.86856147E+03 E0= -.86856147E+03  d E =-.868561E+03  mag=     0.9990
   1 F= -.86856151E+03 E0= -.86856151E+03  d E =-.275266E-17  mag=     1.0000

       N       E                     dE             d eps       ncg     rms          rms(c)
DAV:   1    -0.868561894413E+03   -0.86856E+03   -0.37828E-03  1096   0.354E-01    0.338E-01
DAV:   2    -0.868561989856E+03   -0.95443E-04   -0.15996E-02  1448   0.865E-01    0.481E-01
DAV:   3    -0.868561437230E+03    0.55263E-03   -0.39331E-03  1192   0.475E-01    0.779E-02
DAV:   4    -0.868561514106E+03   -0.76876E-04   -0.14484E-04   904   0.852E-02
   1 F= -.86856151E+03 E0= -.86856151E+03  d E =-.275266E-17  mag=     1.0000

  free  energy   TOTEN  =      -868.56151411 eV
  energy  without entropy=     -868.56151411  energy(sigma->0) =     -868.56151411
```

It has 1 hole more than the nominal charges would give. It started from the perfect crystal's positions, with the bonds round one or two ions bent to hold the extra charge, slightly shaken. In 85 steps F fell by 4.83 eV, E0 ended at −868.5615 eV, and the largest force ended at 0.068 eV/Å. The cell's moment is 1.00 μB, against 0.00 without the defect. The last 24 of those steps, a run of their own, and the second sampling of k took 80 min of wall time on 16 CPU cores.

Its atoms are B 1 to 4, Al 5 to 10, P 11 to 13, Cl 14 to 85, Co 86 to 89 and Cu 90 to 108. These are the relaxed atoms nearest to the defect, and any others that moved far, with the moments that VASP found in their spheres.

| Atom | From the defect (Å) | Offset x, y, z (Å) | Moved (Å) | Moment (μB) |
|---|---|---|---|---|
| Cu90 (the defect's) | 0.00 | 0.00 0.00 0.00 | 1.49 | 0.39 |
| Cl15 | 2.12 | 0.99 −0.20 1.87 | 1.53 | 0.05 |
| Cl17 | 2.18 | −1.81 −0.10 −1.21 | 0.81 | 0.08 |
| Cl16 | 2.27 | 1.32 0.92 −1.60 | 0.91 | 0.11 |
| Cu92 | 2.78 | −0.72 1.79 −2.00 | 1.02 | 0.27 |
| Cl84 | 3.42 | −0.67 −3.27 0.72 | 0.23 | 0.00 |
| Cl46 | 3.53 | −2.50 −1.26 2.14 | 0.21 | 0.00 |
| Cl50 | 3.63 | −0.73 3.56 −0.16 | 0.59 | −0.05 |
| Cl69 | 3.79 | 3.14 −2.12 −0.11 | 0.19 | 0.00 |
| Cl23 | 3.97 | 0.59 −2.53 −3.00 | 0.36 | 0.00 |
| B4 | 4.03 | −2.04 −2.96 1.83 | 0.17 | 0.00 |
| Cl30 | 4.24 | 4.09 0.77 0.80 | 0.13 | 0.00 |
| Cl81 | 4.25 | −1.42 2.35 3.24 | 0.06 | −0.05 |
| Co89 | 4.30 | −2.33 3.32 1.43 | 0.07 | −2.68 |
| Cl71 | 4.56 | −4.01 2.11 0.49 | 0.33 | 0.00 |
| Cu99 | 4.60 | 1.24 4.39 0.59 | 0.39 | −0.02 |
| Cu107 | 5.57 | 1.02 3.34 4.34 | 0.65 | 0.00 |
| Cu95 | 5.86 | 1.28 −4.78 −3.16 | 0.31 | 0.02 |
| Cu102 | 6.22 | −3.13 2.80 4.59 | 0.32 | −0.03 |
| Cu98 | 6.81 | −3.49 0.04 −5.85 | 0.65 | 0.00 |
| Cu96 | 6.88 | −5.15 1.16 −4.41 | 0.77 | 0.01 |
| Cu105 | 7.43 | −0.55 4.54 5.85 | 0.82 | 0.01 |
| Cl78 | 7.48 | −0.82 6.06 4.30 | 0.50 | 0.00 |
| Cu106 | 7.75 | 1.31 5.92 4.84 | 0.35 | 0.01 |

VASP's levels round the last filled one were these, in eV.

```
 spin component 1
 k-point     1 :       0.1880    0.3950    0.4580
  band No.  band energies     occupation
    393       2.0669      1.00000
    394       2.0749      1.00000
    395       2.1123      1.00000
    396       2.1288      1.00000
    397       2.1883      1.00000
    398       2.2572      1.00000
    399       3.3031      0.00000
    400       3.5836      0.00000
    401       3.7287      0.00000
    402       3.8655      0.00000
    403       4.0059      0.00000
    404       4.0538      0.00000
 spin component 2
 k-point     1 :       0.1880    0.3950    0.4580
  band No.  band energies     occupation
    392       2.0825      1.00000
    393       2.1060      1.00000
    394       2.1233      1.00000
    395       2.1804      1.00000
    396       2.2280      1.00000
    397       2.2549      1.00000
    398       2.7124      0.00000
    399       3.3066      0.00000
    400       3.5807      0.00000
    401       4.0814      0.00000
    402       4.1601      0.00000
    403       4.2328      0.00000
```

The mean potential at the atoms differs from the perfect cell's so that +0.031 eV is added to each, and the perfect cell's highest filled level, 2.426 eV, is taken away. The shares are from VASP's projections on the atoms.

| Spin | Band | Level (eV) | Filling | Atoms spanned | Largest shares |
|---|---|---|---|---|---|
| up | 398 | −0.14 | 1.00 | 6.7 | Cu105 24%, Cu99 19%, Cu100 18% |
| up | 399 | 0.91 | 0.00 | 4.7 | P11 34%, Cl66 16%, Cl31 16% |
| down | 397 | −0.14 | 1.00 | 7.1 | Cu105 23%, Cu99 19%, Cu100 18% |
| down | 398 | 0.32 | 0.00 | 3.5 | Cu90 42%, Cu92 30%, Cl16 11% |
| down | 399 | 0.91 | 0.00 | 4.9 | P11 33%, Cl66 16%, Cl31 16% |

VASP's potentials at the atoms were these, in eV.

```
       1 -33.9471       2 -33.7510       3 -33.7267       4 -33.6766       5 -81.9079
       6 -81.8927       7 -81.4725       8 -81.4986       9 -81.9551      10 -81.6584
      11 -94.5174      12 -91.8875      13 -94.2405      14 -97.2310      15 -95.0033
      16 -96.0048      17 -96.0523      18 -97.1251      19 -96.8258      20 -97.0440
      21 -97.1780      22 -97.2143      23 -97.0546      24 -97.1574      25 -97.2390
      26 -96.7613      27 -97.3708      28 -97.6267      29 -97.1337      30 -99.0743
      31 -99.3841      32 -99.3594      33 -99.4010      34 -96.4551      35 -96.9342
      36 -97.0032      37 -96.3511      38 -97.0775      39 -96.2937      40 -96.9391
      41 -97.0730      42 -96.3676      43 -97.0244      44 -97.0509      45 -96.8589
      46 -96.5560      47 -97.5075      48 -96.6038      49 -97.3055      50 -96.7686
      51 -97.8038      52 -97.8042      53 -97.7449      54 -96.8271      55 -97.2190
      56 -96.8240      57 -96.2950      58 -97.2481      59 -96.9506      60 -97.0046
      61 -97.0981      62 -96.4536      63 -97.1654      64 -97.3674      65 -97.0051
      66 -99.4118      67 -99.1202      68 -99.0983      69 -99.0720      70 -96.3126
      71 -96.6795      72 -97.0971      73 -96.2714      74 -96.9436      75 -96.1072
      76 -97.0034      77 -96.7773      78 -96.2805      79 -97.0389      80 -97.3096
      81 -96.7445      82 -96.6831      83 -97.4502      84 -96.5373      85 -97.2463
      86 -91.9359      87 -92.2528      88 -91.9158      89 -91.9969      90 -73.6619
      91 -72.6210      92 -73.2722      93 -72.8335      94 -73.1013      95 -72.4233
      96 -73.0419      97 -73.0632      98 -73.2551      99 -72.4081     100 -72.4888
     101 -73.7652     102 -72.6883     103 -73.1083     104 -72.4545     105 -73.0633
     106 -73.0205     107 -73.1767     108 -72.6557
```

The point-charge model gives +0.276 eV for the images. Beyond 6.31 Å the 65 far atoms' potentials differ from the model's by +0.007 V, with a scatter of 0.235 V. So E_corr = 0.276 − (−1)(0.007) = +0.283 eV.

E_defect − E_perfect = −868.5615 − (−869.9112) = 1.350 eV.

With the second sampling of k the same atoms gave this.

```
   1 F= -.86854162E+03 E0= -.86854162E+03  d E =-.231483E-22  mag=     1.0000
```

There the difference is −868.5416 − (−869.8993) = 1.358 eV. The error bar is √(0.008² + 0.235² + 0.006²), which is rounded to 0.24 eV.

Against the pure elements, with E_F = 0, E_f = 1.350 + (0.283) − (−10.534) + (−8.894) + (−1)(2.439) = 0.83 ± 0.24 eV. It becomes 0.83 − (0.04) + (−0.10) = 0.69 eV when fixed by the rival phases.

##### Charge −2

VASP printed this energy after each step of the relaxation, in eV, and then these last iterations.

```
   1 F= -.86195203E+03 E0= -.86194537E+03  d E =-.133189E-01  mag=     1.3082
   1 F= -.86351135E+03 E0= -.86350407E+03  d E =-.863511E+03  mag=     1.0797
   2 F= -.86410166E+03 E0= -.86409521E+03  d E =-.864102E+03  mag=     0.9014
   3 F= -.86426120E+03 E0= -.86425576E+03  d E =-.864261E+03  mag=     0.7840
   4 F= -.86441661E+03 E0= -.86441113E+03  d E =-.864417E+03  mag=     0.8082
   5 F= -.86447052E+03 E0= -.86446489E+03  d E =-.864471E+03  mag=     0.9512
   6 F= -.86449949E+03 E0= -.86449385E+03  d E =-.864499E+03  mag=     1.0284
   7 F= -.86414359E+03 E0= -.86413799E+03  d E =-.864144E+03  mag=     0.8989
   8 F= -.86360379E+03 E0= -.86359883E+03  d E =-.863604E+03  mag=     0.6126
   9 F= -.86440644E+03 E0= -.86440106E+03  d E =-.864406E+03  mag=     0.7555
  10 F= -.86455942E+03 E0= -.86455398E+03  d E =-.864559E+03  mag=     0.7871
  11 F= -.86471689E+03 E0= -.86471138E+03  d E =-.864717E+03  mag=     0.8274
  12 F= -.86481815E+03 E0= -.86481297E+03  d E =-.864818E+03  mag=     0.6813
  13 F= -.86498838E+03 E0= -.86498838E+03  d E =-.864988E+03  mag=     0.0000
  14 F= -.86496485E+03 E0= -.86496485E+03  d E =-.864965E+03  mag=    -0.0000
  15 F= -.86512973E+03 E0= -.86512973E+03  d E =-.865130E+03  mag=    -0.0000
  16 F= -.86513102E+03 E0= -.86513102E+03  d E =-.865131E+03  mag=    -0.0000
  17 F= -.86518307E+03 E0= -.86518307E+03  d E =-.865183E+03  mag=    -0.0000
  18 F= -.86519089E+03 E0= -.86519089E+03  d E =-.865191E+03  mag=     0.0000
  19 F= -.86520453E+03 E0= -.86520453E+03  d E =-.865205E+03  mag=     0.0000
  20 F= -.86521169E+03 E0= -.86521169E+03  d E =-.865212E+03  mag=     0.0000
  21 F= -.86522599E+03 E0= -.86522599E+03  d E =-.865226E+03  mag=     0.0000
  22 F= -.86522783E+03 E0= -.86522783E+03  d E =-.865228E+03  mag=     0.0000
   1 F= -.86522908E+03 E0= -.86522908E+03  d E =-.681524E-19  mag=     0.0000
   1 F= -.86522905E+03 E0= -.86522905E+03  d E =-.383239E-28  mag=     0.0000
   1 F= -.86527362E+03 E0= -.86527362E+03  d E =-.865274E+03  mag=    -0.0000
   2 F= -.86517555E+03 E0= -.86517555E+03  d E =-.865176E+03  mag=    -0.0000
   3 F= -.86529604E+03 E0= -.86529604E+03  d E =-.865296E+03  mag=    -0.0000
   4 F= -.86531795E+03 E0= -.86531795E+03  d E =-.865318E+03  mag=    -0.0000
   5 F= -.86534515E+03 E0= -.86534515E+03  d E =-.865345E+03  mag=    -0.0000
   6 F= -.86539378E+03 E0= -.86539378E+03  d E =-.865394E+03  mag=     0.0000
   7 F= -.86550174E+03 E0= -.86550174E+03  d E =-.865502E+03  mag=    -0.0000
   8 F= -.86514898E+03 E0= -.86514898E+03  d E =-.865149E+03  mag=    -0.0000
   9 F= -.86557953E+03 E0= -.86557953E+03  d E =-.865580E+03  mag=    -0.0000
  10 F= -.86564106E+03 E0= -.86564106E+03  d E =-.865641E+03  mag=     0.0000
  11 F= -.86566505E+03 E0= -.86566505E+03  d E =-.865665E+03  mag=     0.0000
  12 F= -.86567079E+03 E0= -.86567079E+03  d E =-.865671E+03  mag=     0.0000
  13 F= -.86567653E+03 E0= -.86567653E+03  d E =-.865677E+03  mag=    -0.0000
  14 F= -.86568378E+03 E0= -.86568378E+03  d E =-.865684E+03  mag=     0.0000
  15 F= -.86568056E+03 E0= -.86568056E+03  d E =-.865681E+03  mag=     0.0000
  16 F= -.86568859E+03 E0= -.86568859E+03  d E =-.865689E+03  mag=     0.0000
  17 F= -.86568224E+03 E0= -.86568224E+03  d E =-.865682E+03  mag=     0.0000
  18 F= -.86569557E+03 E0= -.86569557E+03  d E =-.865696E+03  mag=     0.0000
  19 F= -.86568678E+03 E0= -.86568678E+03  d E =-.865687E+03  mag=     0.0000
  20 F= -.86570237E+03 E0= -.86570237E+03  d E =-.865702E+03  mag=     0.0000
  21 F= -.86569259E+03 E0= -.86569259E+03  d E =-.865693E+03  mag=     0.0000
  22 F= -.86570667E+03 E0= -.86570667E+03  d E =-.865707E+03  mag=     0.0000
  23 F= -.86567753E+03 E0= -.86567753E+03  d E =-.865678E+03  mag=     0.0000
  24 F= -.86570772E+03 E0= -.86570772E+03  d E =-.865708E+03  mag=     0.0000
  25 F= -.86570787E+03 E0= -.86570787E+03  d E =-.865708E+03  mag=     0.0000
  26 F= -.86570593E+03 E0= -.86570593E+03  d E =-.865706E+03  mag=     0.0000
  27 F= -.86570885E+03 E0= -.86570885E+03  d E =-.865709E+03  mag=     0.0000
  28 F= -.86567983E+03 E0= -.86567983E+03  d E =-.865680E+03  mag=     0.0000
  29 F= -.86570887E+03 E0= -.86570887E+03  d E =-.865709E+03  mag=     0.0000
   1 F= -.86571037E+03 E0= -.86571037E+03  d E =-.971346E-30  mag=     0.0000

       N       E                     dE             d eps       ncg     rms          rms(c)
DAV:   1    -0.865710357467E+03   -0.86571E+03   -0.51452E-04   840   0.124E-01    0.661E-02
DAV:   2    -0.865710361733E+03   -0.42661E-05   -0.11835E-04   824   0.328E-02    0.575E-02
DAV:   3    -0.865710365450E+03   -0.37168E-05   -0.62618E-05   824   0.195E-02
   1 F= -.86571037E+03 E0= -.86571037E+03  d E =-.971346E-30  mag=     0.0000

  free  energy   TOTEN  =      -865.71036545 eV
  energy  without entropy=     -865.71036545  energy(sigma->0) =     -865.71036545
```

At this charge every ion could keep its nominal one. It started from the perfect crystal's positions, slightly shaken. In 55 steps F fell by 3.76 eV, E0 ended at −865.7104 eV, and the largest force ended at 0.033 eV/Å. The cell's moment is 0.00 μB, against 0.00 without the defect. The last 31 of those steps, a run of their own, and the second sampling of k took 154 min of wall time on 16 CPU cores.

Its atoms are B 1 to 4, Al 5 to 10, P 11 to 13, Cl 14 to 85, Co 86 to 89 and Cu 90 to 108. These are the relaxed atoms nearest to the defect, and any others that moved far, with the moments that VASP found in their spheres.

| Atom | From the defect (Å) | Offset x, y, z (Å) | Moved (Å) | Moment (μB) |
|---|---|---|---|---|
| Cu90 (the defect's) | 0.00 | 0.00 0.00 0.00 | 1.41 | 0.37 |
| Cl15 | 2.12 | 0.92 −0.21 1.90 | 1.51 | 0.05 |
| Cl17 | 2.18 | −1.82 −0.08 −1.19 | 0.78 | 0.08 |
| Cl16 | 2.27 | 1.34 0.82 −1.64 | 0.77 | 0.10 |
| Cu92 | 2.77 | −0.70 1.74 −2.04 | 1.03 | 0.26 |
| Cl84 | 3.43 | −0.64 −3.28 0.75 | 0.11 | 0.00 |
| Cl46 | 3.55 | −2.50 −1.29 2.16 | 0.10 | 0.00 |
| Cl50 | 3.57 | −0.77 3.48 −0.11 | 0.61 | −0.05 |
| Cl69 | 3.73 | 3.03 −2.18 −0.06 | 0.19 | 0.00 |
| Cl23 | 4.03 | 0.48 −2.62 −3.03 | 0.28 | 0.00 |
| B4 | 4.03 | −2.06 −2.97 1.80 | 0.05 | 0.00 |
| Cl30 | 4.15 | 4.00 0.71 0.87 | 0.12 | 0.00 |
| Co89 | 4.30 | −2.40 3.26 1.45 | 0.10 | −2.67 |
| Cl81 | 4.34 | −1.56 2.32 3.32 | 0.03 | −0.05 |
| Cl32 | 5.10 | −4.95 −1.12 −0.50 | 0.48 | −0.21 |
| P11 | 6.99 | −6.85 −1.34 0.43 | 0.30 | −0.22 |
| Cu96 | 7.03 | −5.39 1.39 −4.29 | 0.47 | 0.01 |
| Cl33 | 9.09 | −8.80 −2.25 0.23 | 0.51 | −0.22 |

VASP's levels round the last filled one were these, in eV.

```
 spin component 1
 k-point     1 :       0.1880    0.3950    0.4580
  band No.  band energies     occupation
    393       2.0673      1.00000
    394       2.1378      1.00000
    395       2.1838      1.00000
    396       2.2093      1.00000
    397       2.2148      1.00000
    398       2.3267      1.00000
    399       3.2332      0.00000
    400       3.3313      0.00000
    401       3.6364      0.00000
    402       3.7800      0.00000
    403       3.9034      0.00000
    404       3.9152      0.00000
 spin component 2
 k-point     1 :       0.1880    0.3950    0.4580
  band No.  band energies     occupation
    393       2.1211      1.00000
    394       2.1399      1.00000
    395       2.1837      1.00000
    396       2.2110      1.00000
    397       2.2177      1.00000
    398       2.3291      1.00000
    399       2.6520      0.00000
    400       3.3282      0.00000
    401       3.7787      0.00000
    402       3.9477      0.00000
    403       4.0506      0.00000
    404       4.1012      0.00000
```

The mean potential at the atoms differs from the perfect cell's so that 0.000 eV is added to each, and the perfect cell's highest filled level, 2.426 eV, is taken away. The shares are from VASP's projections on the atoms.

| Spin | Band | Level (eV) | Filling | Atoms spanned | Largest shares |
|---|---|---|---|---|---|
| up | 398 | −0.10 | 1.00 | 5 | Cu98 26%, Cu91 25%, Cu96 24% |
| up | 399 | 0.81 | 0.00 | 4.3 | P11 29%, Cl33 27%, Cl32 26% |
| up | 400 | 0.91 | 0.00 | 4.6 | P13 34%, Cl67 16%, Cl68 16% |
| down | 398 | −0.10 | 1.00 | 5.1 | Cu98 26%, Cu91 25%, Cu96 24% |
| down | 399 | 0.23 | 0.00 | 3.6 | Cu90 41%, Cu92 29%, Cl16 10% |
| down | 400 | 0.90 | 0.00 | 4.7 | P13 34%, Cl67 16%, Cl30 16% |

VASP's potentials at the atoms were these, in eV.

```
       1 -33.9192       2 -33.8649       3 -33.9079       4 -33.6895       5 -81.9433
       6 -81.9561       7 -81.6143       8 -81.7802       9 -81.9376      10 -81.6905
      11 -91.9637      12 -91.8489      13 -94.4991      14 -97.2512      15 -95.0964
      16 -96.1248      17 -96.1324      18 -97.0748      19 -97.0019      20 -97.1456
      21 -97.2623      22 -97.2269      23 -97.0871      24 -97.2704      25 -97.1050
      26 -96.6426      27 -97.3950      28 -97.5859      29 -97.1603      30 -99.3313
      31 -97.6633      32 -96.8627      33 -96.7477      34 -96.5860      35 -97.1502
      36 -97.1319      37 -96.5512      38 -97.0906      39 -96.2546      40 -97.0818
      41 -97.0198      42 -96.9213      43 -96.4472      44 -96.8643      45 -97.0228
      46 -96.5213      47 -97.5625      48 -96.6688      49 -97.2796      50 -96.8616
      51 -97.7360      52 -97.7247      53 -97.7215      54 -96.9524      55 -97.1957
      56 -97.1246      57 -96.6324      58 -97.1768      59 -97.0382      60 -97.1107
      61 -97.0672      62 -96.6582      63 -97.3713      64 -97.5376      65 -97.0560
      66 -97.6690      67 -99.3852      68 -99.3536      69 -99.3225      70 -96.4290
      71 -96.7001      72 -97.4875      73 -96.9994      74 -97.0477      75 -96.2875
      76 -97.2129      77 -96.8434      78 -97.2667      79 -96.3726      80 -97.1086
      81 -96.9913      82 -96.8126      83 -97.3397      84 -96.6130      85 -97.3770
      86 -92.2188      87 -92.3581      88 -92.0083      89 -92.1146      90 -73.6827
      91 -72.4170      92 -73.3856      93 -72.9107      94 -73.0136      95 -72.5359
      96 -72.9205      97 -73.1556      98 -72.9244      99 -72.4942     100 -72.3514
     101 -73.8121     102 -72.7571     103 -73.0021     104 -72.6637     105 -73.3398
     106 -73.3471     107 -72.9327     108 -72.6287
```

Cl33, 9.1 Å away, lies 2.8 V from the far atoms' median. So the alignment leaves out P11 and Cl33. P11, 7.0 Å away, lies 2.6 V from the far atoms' median. So the alignment leaves out Cl31 and Cl66.

The point-charge model gives +1.104 eV for the images. Beyond 6.31 Å the 61 remaining far atoms' potentials differ from the model's by −0.030 V, with a scatter of 0.139 V. So E_corr = 1.104 − (−2)(−0.030) = +1.044 eV.

E_defect − E_perfect = −865.7104 − (−869.9112) = 4.201 eV.

With the second sampling of k the same atoms gave this.

```
   1 F= -.86569487E+03 E0= -.86569487E+03  d E =-.200091E-17  mag=     0.0000
```

There the difference is −865.6949 − (−869.8993) = 4.204 eV. The error bar is √(0.004² + 0.278² + 0.005²), which is rounded to 0.28 eV.

Against the pure elements, with E_F = 0, E_f = 4.201 + (1.044) − (−10.534) + (−8.894) + (−2)(2.439) = 2.01 ± 0.28 eV. It becomes 2.01 − (0.04) + (−0.10) = 1.87 eV when fixed by the rival phases.

##### Its transition levels

Of these states, that at −1 is lowest for every Fermi level in the gap.

#### The B vacancy, on site B1

##### Charge 0

VASP printed this energy after each step of the relaxation, in eV, and then these last iterations.

```
   1 F= -.85789932E+03 E0= -.85789815E+03  d E =-.233436E-02  mag=     3.0000
   1 F= -.85916779E+03 E0= -.85916662E+03  d E =-.859168E+03  mag=     3.0000
   2 F= -.85921721E+03 E0= -.85921713E+03  d E =-.859217E+03  mag=     3.0000
   3 F= -.85927871E+03 E0= -.85927871E+03  d E =-.859279E+03  mag=     3.0000
   4 F= -.85931894E+03 E0= -.85931894E+03  d E =-.859319E+03  mag=     3.0000
   5 F= -.85930247E+03 E0= -.85930246E+03  d E =-.859302E+03  mag=     3.0000
   6 F= -.85933580E+03 E0= -.85933580E+03  d E =-.859336E+03  mag=     3.0000
   7 F= -.85933983E+03 E0= -.85933983E+03  d E =-.859340E+03  mag=     3.0000
   8 F= -.85935186E+03 E0= -.85935186E+03  d E =-.859352E+03  mag=     3.0000
   9 F= -.85934416E+03 E0= -.85934416E+03  d E =-.859344E+03  mag=     3.0000
  10 F= -.85936468E+03 E0= -.85936468E+03  d E =-.859365E+03  mag=     3.0000
  11 F= -.85936308E+03 E0= -.85936308E+03  d E =-.859363E+03  mag=     3.0000
  12 F= -.85936523E+03 E0= -.85936523E+03  d E =-.859365E+03  mag=     3.0000
  13 F= -.85936693E+03 E0= -.85936693E+03  d E =-.859367E+03  mag=     3.0000
  14 F= -.85936551E+03 E0= -.85936551E+03  d E =-.859366E+03  mag=     3.0000
  15 F= -.85936858E+03 E0= -.85936858E+03  d E =-.859369E+03  mag=     3.0000
  16 F= -.85936485E+03 E0= -.85936485E+03  d E =-.859365E+03  mag=     3.0000
  17 F= -.85937597E+03 E0= -.85937597E+03  d E =-.859376E+03  mag=     3.0000
  18 F= -.85937278E+03 E0= -.85937278E+03  d E =-.859373E+03  mag=     3.0000
  19 F= -.85938170E+03 E0= -.85938170E+03  d E =-.859382E+03  mag=     3.0000
  20 F= -.85937798E+03 E0= -.85937798E+03  d E =-.859378E+03  mag=     3.0000
  21 F= -.85938371E+03 E0= -.85938371E+03  d E =-.859384E+03  mag=     3.0000
  22 F= -.85938281E+03 E0= -.85938281E+03  d E =-.859383E+03  mag=     3.0000
  23 F= -.85938566E+03 E0= -.85938566E+03  d E =-.859386E+03  mag=     3.0000
  24 F= -.85937899E+03 E0= -.85937899E+03  d E =-.859379E+03  mag=     3.0000
  25 F= -.85937028E+03 E0= -.85937028E+03  d E =-.859370E+03  mag=     3.0000
  26 F= -.85937817E+03 E0= -.85937817E+03  d E =-.859378E+03  mag=     3.0000
   1 F= -.85937993E+03 E0= -.85937993E+03  d E =-.647768E-07  mag=     3.0000

       N       E                     dE             d eps       ncg     rms          rms(c)
DAV:   1    -0.859379931968E+03   -0.85938E+03   -0.43449E-04   912   0.182E-01    0.194E-01
DAV:   2    -0.859379946511E+03   -0.14543E-04   -0.52188E-04   864   0.618E-02    0.182E-01
DAV:   3    -0.859379929420E+03    0.17091E-04   -0.13997E-04   864   0.461E-02
   1 F= -.85937993E+03 E0= -.85937993E+03  d E =-.647768E-07  mag=     3.0000

  free  energy   TOTEN  =      -859.37992942 eV
  energy  without entropy=     -859.37992936  energy(sigma->0) =     -859.37992939
```

It started from PET-MAD's structure, with the bonds round one or two ions bent to hold the extra charge, slightly shaken. In 28 steps F fell by 1.48 eV, E0 ended at −859.3799 eV, and the largest force ended at 0.080 eV/Å. The cell's moment is 3.00 μB, against 0.00 without the defect. The relaxation and the second sampling of k took 389 min of wall time on 16 CPU cores.

Its atoms are B 1 to 3, Al 4 to 9, P 10 to 13, Cl 14 to 85, Co 86 to 89 and Cu 90 to 107. These are the relaxed atoms nearest to the defect, and any others that moved far, with the moments that VASP found in their spheres.

| Atom | From the defect (Å) | Offset x, y, z (Å) | Moved (Å) | Moment (μB) |
|---|---|---|---|---|
| Cl26 | 1.78 | −0.27 1.76 −0.04 | 0.29 | 0.51 |
| Cl28 | 1.97 | 1.50 0.08 −1.28 | 0.17 | 0.13 |
| Cl27 | 2.22 | 0.53 −0.89 1.96 | 0.39 | 0.08 |
| Cl29 | 2.90 | −1.72 −1.91 −1.34 | 1.17 | 0.07 |
| Cu93 | 3.06 | −2.95 −0.83 0.01 | 0.80 | 0.42 |
| Co87 | 3.37 | 2.19 −1.98 −1.62 | 0.24 | −2.65 |
| Cu92 | 3.49 | 1.30 −2.88 1.49 | 0.21 | 0.17 |
| Cu95 | 3.71 | 2.41 −0.27 2.81 | 1.27 | 0.24 |
| Cl47 | 3.89 | −3.64 1.04 0.92 | 0.58 | 0.04 |
| Cl22 | 4.08 | −2.62 −2.09 2.33 | 0.15 | 0.01 |
| Cl48 | 4.13 | −2.83 1.73 −2.46 | 0.17 | 0.00 |
| Cl42 | 4.20 | 3.99 0.22 1.26 | 0.48 | 0.04 |
| Cl21 | 4.28 | −1.49 1.59 3.69 | 0.09 | 0.00 |
| Cl20 | 4.36 | 1.79 2.47 3.11 | 0.07 | 0.00 |
| B1 | 5.25 | −4.36 2.26 −1.86 | 0.52 | 0.00 |
| Cl44 | 5.35 | −4.94 −2.03 −0.30 | 0.34 | 0.09 |

VASP's levels round the last filled one were these, in eV.

```
 spin component 1
 k-point     1 :       0.1880    0.3950    0.4580
  band No.  band energies     occupation
    389       1.9582      1.00000
    390       1.9661      1.00000
    391       1.9840      1.00000
    392       1.9963      1.00000
    393       2.0083      1.00000
    394       2.0524      1.00000
    395       3.4696      0.00000
    396       3.5690      0.00000
    397       3.6440      0.00000
    398       3.7588      0.00000
    399       3.9707      0.00000
    400       4.1257      0.00000
 spin component 2
 k-point     1 :       0.1880    0.3950    0.4580
  band No.  band energies     occupation
    386       2.0357      1.00000
    387       2.0447      1.00000
    388       2.0523      1.00000
    389       2.0742      1.00000
    390       2.1338      1.00000
    391       2.1463      1.00000
    392       2.2853      0.00000
    393       2.3274      0.00000
    394       2.4354      0.00000
    395       3.4686      0.00000
    396       3.5647      0.00000
    397       3.9920      0.00000
```

The mean potential at the atoms differs from the perfect cell's so that +0.078 eV is added to each, and the perfect cell's highest filled level, 2.426 eV, is taken away. The shares are from VASP's projections on the atoms.

| Spin | Band | Level (eV) | Filling | Atoms spanned | Largest shares |
|---|---|---|---|---|---|
| up | 394 | −0.30 | 1.00 | 2.1 | Cu99 68%, Cu106 8%, Cl79 7% |
| up | 395 | 1.12 | 0.00 | 4.8 | P13 33%, Cl69 16%, Cl68 16% |
| down | 391 | −0.20 | 1.00 | 2 | Cu99 70%, Cu106 7%, Cl79 6% |
| down | 392 | −0.06 | 0.00 | 7 | Cu95 24%, Cu92 18%, Cu97 18% |

The orbital that holds the hole, or part of it, spans 7 atoms and lies near the valence band's edge, so the hole has gone to the band. From this start the defect doesn't localise that carrier, so this isn't counted as a charge state of its own. The carrier is taken as free, which leaves out any weaker binding.

##### Charge 0, another start, from B2

VASP printed this energy after each step of the relaxation, in eV, and then these last iterations.

```
   1 F= -.85874807E+03 E0= -.85874541E+03  d E =-.531338E-02  mag=    -0.8836
   1 F= -.85883920E+03 E0= -.85883659E+03  d E =-.858839E+03  mag=    -0.9572
   2 F= -.85882458E+03 E0= -.85881959E+03  d E =-.858825E+03  mag=    -1.0432
   1 F= -.85881607E+03 E0= -.85881420E+03  d E =-.373964E-02  mag=    -0.9962
   1 F= -.85889257E+03 E0= -.85888939E+03  d E =-.636480E-02  mag=    -0.9027
   1 F= -.85890994E+03 E0= -.85890802E+03  d E =-.383489E-02  mag=     1.0000
   1 F= -.85891794E+03 E0= -.85891529E+03  d E =-.530901E-02  mag=     0.9699
   1 F= -.85892086E+03 E0= -.85891918E+03  d E =-.334777E-02  mag=     1.0006
   1 F= -.85892453E+03 E0= -.85892353E+03  d E =-.198895E-02  mag=     1.0002
   1 F= -.85893018E+03 E0= -.85892890E+03  d E =-.257559E-02  mag=     0.9961
   1 F= -.85893569E+03 E0= -.85893397E+03  d E =-.342811E-02  mag=     0.9871
   1 F= -.85894282E+03 E0= -.85894202E+03  d E =-.161461E-02  mag=     1.0000
   1 F= -.85895551E+03 E0= -.85895344E+03  d E =-.413861E-02  mag=     1.0000
   1 F= -.85897922E+03 E0= -.85897880E+03  d E =-.837672E-03  mag=     1.0000
   1 F= -.85898197E+03 E0= -.85897940E+03  d E =-.513639E-02  mag=     1.0000
   1 F= -.85897938E+03 E0= -.85897790E+03  d E =-.294875E-02  mag=     0.9959
   1 F= -.85901713E+03 E0= -.85901491E+03  d E =-.859017E+03  mag=     0.8957
   2 F= -.85901751E+03 E0= -.85901557E+03  d E =-.859018E+03  mag=     1.0032
   3 F= -.85902298E+03 E0= -.85902153E+03  d E =-.859023E+03  mag=     0.9950
   4 F= -.85902646E+03 E0= -.85902605E+03  d E =-.859026E+03  mag=     0.9725
   5 F= -.85902413E+03 E0= -.85902373E+03  d E =-.859024E+03  mag=     0.9933
   6 F= -.85903058E+03 E0= -.85902883E+03  d E =-.859031E+03  mag=     1.0004
   7 F= -.85903566E+03 E0= -.85903399E+03  d E =-.859036E+03  mag=     0.9996
   8 F= -.85903328E+03 E0= -.85903176E+03  d E =-.859033E+03  mag=     1.0005
   9 F= -.85903613E+03 E0= -.85903443E+03  d E =-.859036E+03  mag=     0.9980
  10 F= -.85902594E+03 E0= -.85902420E+03  d E =-.859026E+03  mag=     0.9997
  11 F= -.85903973E+03 E0= -.85903786E+03  d E =-.859040E+03  mag=     0.9986
  12 F= -.85904185E+03 E0= -.85904034E+03  d E =-.859042E+03  mag=     1.0034
  13 F= -.85902739E+03 E0= -.85902602E+03  d E =-.859027E+03  mag=     1.0005
  14 F= -.85904378E+03 E0= -.85904231E+03  d E =-.859044E+03  mag=     0.9994
  15 F= -.85904482E+03 E0= -.85904319E+03  d E =-.859045E+03  mag=     0.9991
  16 F= -.85903986E+03 E0= -.85903811E+03  d E =-.859040E+03  mag=     0.9974
  17 F= -.85904124E+03 E0= -.85903953E+03  d E =-.859041E+03  mag=     0.9991
  18 F= -.85902538E+03 E0= -.85902397E+03  d E =-.859025E+03  mag=     1.0022
   1 F= -.85902543E+03 E0= -.85902410E+03  d E =-.265386E-02  mag=     1.0000
   1 F= -.85904432E+03 E0= -.85904328E+03  d E =-.207202E-02  mag=     1.0000

       N       E                     dE             d eps       ncg     rms          rms(c)
DAV:   1    -0.859044517937E+03   -0.85904E+03   -0.20694E-03   960   0.367E-01    0.512E-01
DAV:   2    -0.859044365808E+03    0.15213E-03   -0.12404E-03   912   0.156E-01    0.404E-01
DAV:   3    -0.859044320461E+03    0.45347E-04   -0.86567E-04   912   0.580E-02
   1 F= -.85904432E+03 E0= -.85904328E+03  d E =-.207202E-02  mag=     1.0000

  free  energy   TOTEN  =      -859.04432046 eV
  energy  without entropy=     -859.04224844  energy(sigma->0) =     -859.04328445
```

It started from PET-OMat's structure, slightly shaken. In 36 steps F fell by 0.30 eV, E0 ended at −859.0433 eV, and the largest force ended at 0.044 eV/Å. The cell's moment is 1.00 μB, against 0.00 without the defect. The last 21 of those steps, a run of their own, and the second sampling of k took 138 min of wall time on 16 CPU cores.

Its atoms are B 1 to 3, Al 4 to 9, P 10 to 13, Cl 14 to 85, Co 86 to 89 and Cu 90 to 107. These are the relaxed atoms nearest to the defect, and any others that moved far, with the moments that VASP found in their spheres.

| Atom | From the defect (Å) | Offset x, y, z (Å) | Moved (Å) | Moment (μB) |
|---|---|---|---|---|
| Cl82 | 1.67 | 1.33 0.99 −0.17 | 1.99 | 0.00 |
| Cl85 | 1.88 | −1.57 −0.78 −0.68 | 0.21 | 0.04 |
| Cl48 | 2.44 | 1.94 −0.43 −1.41 | 0.67 | 0.00 |
| Cl47 | 2.72 | 0.60 −0.98 2.46 | 0.63 | 0.03 |
| Cu98 | 3.10 | −1.18 −2.84 −0.37 | 0.62 | 0.29 |
| Cu93 | 3.54 | 0.45 −3.01 1.81 | 0.32 | 0.19 |
| Cl53 | 4.03 | 0.69 2.39 −3.17 | 0.12 | 0.00 |
| Cu105 | 4.04 | −1.26 −1.63 3.47 | 0.16 | 0.04 |
| Cl41 | 4.15 | 1.37 2.43 3.07 | 0.12 | 0.00 |
| Cl26 | 4.20 | 3.87 −0.41 1.60 | 0.01 | 0.00 |
| Cl78 | 4.28 | −3.15 −1.84 2.24 | 0.10 | 0.00 |
| Cl54 | 4.29 | −0.72 −0.84 −4.15 | 0.06 | 0.01 |
| Cl29 | 4.30 | 2.86 −3.15 0.60 | 0.03 | 0.00 |
| Cl76 | 4.30 | −1.88 1.44 3.60 | 0.08 | 0.00 |
| Cl51 | 4.80 | 2.51 3.95 −1.10 | 0.34 | 0.00 |

These pairs are much closer than any of their kind in the perfect crystal: Cl–Cl at 1.98 Å.

VASP's levels round the last filled one were these, in eV.

```
 spin component 1
 k-point     1 :       0.1880    0.3950    0.4580
  band No.  band energies     occupation
    388       2.0024      1.00000
    389       2.0080      1.00000
    390       2.0703      1.00000
    391       2.0986      1.00000
    392       2.1026      1.00000
    393       2.1739      1.00000
    394       3.4345      0.00000
    395       3.5164      0.00000
    396       3.7914      0.00000
    397       3.8509      0.00000
    398       3.8633      0.00000
    399       3.9433      0.00000
 spin component 2
 k-point     1 :       0.1880    0.3950    0.4580
  band No.  band energies     occupation
    387       2.0492      1.00000
    388       2.0909      1.00000
    389       2.1204      1.00000
    390       2.1497      1.00000
    391       2.1875      0.99998
    392       2.2190      0.96724
    393       2.2711      0.03279
    394       3.4319      0.00000
    395       3.5111      0.00000
    396       3.9245      0.00000
    397       3.9530      0.00000
    398       4.1108      0.00000
```

The mean potential at the atoms differs from the perfect cell's so that +0.073 eV is added to each, and the perfect cell's highest filled level, 2.426 eV, is taken away. The shares are from VASP's projections on the atoms.

| Spin | Band | Level (eV) | Filling | Atoms spanned | Largest shares |
|---|---|---|---|---|---|
| up | 393 | −0.18 | 1.00 | 4.7 | Cu107 37%, Cu97 23%, Cu102 12% |
| up | 394 | 1.08 | 0.00 | 4.7 | P11 34%, Cl66 16%, Cl32 16% |
| down | 392 | −0.13 | 0.97 | 5 | Cu90 36%, Cu107 17%, Cu97 17% |
| down | 393 | −0.08 | 0.03 | 6 | Cu98 32%, Cu93 20%, Cu99 10% |

The orbital that holds the hole, or part of it, spans 6 atoms and lies near the valence band's edge, so the hole has gone to the band. From this start the defect doesn't localise that carrier, so this isn't counted as a charge state of its own. The carrier is taken as free, which leaves out any weaker binding.

##### Charge −1

VASP printed this energy after each step of the relaxation, in eV, and then these last iterations.

```
   1 F= -.85469570E+03 E0= -.85469551E+03  d E =-.376078E-03  mag=     1.9945
   1 F= -.85568156E+03 E0= -.85567775E+03  d E =-.855682E+03  mag=    -1.6387
   2 F= -.85608366E+03 E0= -.85607930E+03  d E =-.856084E+03  mag=    -1.5235
   1 F= -.85636063E+03 E0= -.85635689E+03  d E =-.747734E-02  mag=     2.0000
   1 F= -.85643343E+03 E0= -.85643232E+03  d E =-.221614E-02  mag=     2.0000
   1 F= -.85661524E+03 E0= -.85661298E+03  d E =-.451931E-02  mag=     2.0000
   1 F= -.85674756E+03 E0= -.85674667E+03  d E =-.177062E-02  mag=     2.0000
   1 F= -.85687897E+03 E0= -.85687809E+03  d E =-.176730E-02  mag=     2.0000
   1 F= -.85687787E+03 E0= -.85687699E+03  d E =-.175644E-02  mag=     2.0000
   1 F= -.85692865E+03 E0= -.85692801E+03  d E =-.856929E+03  mag=     2.0000
   2 F= -.85652088E+03 E0= -.85651979E+03  d E =-.856521E+03  mag=     2.0000
   3 F= -.85697113E+03 E0= -.85697036E+03  d E =-.856971E+03  mag=     2.0000
   4 F= -.85695202E+03 E0= -.85695144E+03  d E =-.856952E+03  mag=     2.0000
   5 F= -.85693541E+03 E0= -.85693483E+03  d E =-.856935E+03  mag=     2.0000
   6 F= -.85680837E+03 E0= -.85680807E+03  d E =-.856808E+03  mag=     2.0000
   7 F= -.85701273E+03 E0= -.85701228E+03  d E =-.857013E+03  mag=     2.0000
   8 F= -.85703210E+03 E0= -.85703151E+03  d E =-.857032E+03  mag=     2.0000
   9 F= -.85704801E+03 E0= -.85704750E+03  d E =-.857048E+03  mag=     2.0000
  10 F= -.85705850E+03 E0= -.85705791E+03  d E =-.857058E+03  mag=     2.0000
  11 F= -.85706773E+03 E0= -.85706709E+03  d E =-.857068E+03  mag=     2.0000
  12 F= -.85706796E+03 E0= -.85706733E+03  d E =-.857068E+03  mag=     2.0000
  13 F= -.85705286E+03 E0= -.85705227E+03  d E =-.857053E+03  mag=     2.0000
  14 F= -.85707188E+03 E0= -.85707122E+03  d E =-.857072E+03  mag=     2.0000
  15 F= -.85707141E+03 E0= -.85707064E+03  d E =-.857071E+03  mag=     2.0000
  16 F= -.85708567E+03 E0= -.85708493E+03  d E =-.857086E+03  mag=     2.0000
  17 F= -.85708035E+03 E0= -.85707958E+03  d E =-.857080E+03  mag=     2.0000
  18 F= -.85709252E+03 E0= -.85709172E+03  d E =-.857093E+03  mag=     2.0000
  19 F= -.85693001E+03 E0= -.85692878E+03  d E =-.856930E+03  mag=     2.0000
  20 F= -.85708837E+03 E0= -.85708738E+03  d E =-.857088E+03  mag=     2.0000
  21 F= -.85709137E+03 E0= -.85709030E+03  d E =-.857091E+03  mag=     2.0000
  22 F= -.85706808E+03 E0= -.85706684E+03  d E =-.857068E+03  mag=     2.0000
  23 F= -.85709026E+03 E0= -.85708903E+03  d E =-.857090E+03  mag=     2.0000
  24 F= -.85705543E+03 E0= -.85705422E+03  d E =-.857055E+03  mag=     2.0000
  25 F= -.85708927E+03 E0= -.85708785E+03  d E =-.857089E+03  mag=     2.0000
   1 F= -.85709409E+03 E0= -.85709292E+03  d E =-.234942E-02  mag=     2.0000

       N       E                     dE             d eps       ncg     rms          rms(c)
DAV:   1    -0.857094207122E+03   -0.85709E+03   -0.90098E-04   928   0.113E+00    0.392E-01
DAV:   2    -0.857094004729E+03    0.20239E-03   -0.10620E-03   896   0.892E-02    0.322E-01
DAV:   3    -0.857094094444E+03   -0.89715E-04   -0.30325E-04   872   0.645E-02
   1 F= -.85709409E+03 E0= -.85709292E+03  d E =-.234942E-02  mag=     2.0000

  free  energy   TOTEN  =      -857.09409444 eV
  energy  without entropy=     -857.09174503  energy(sigma->0) =     -857.09291973
```

It started from the perfect crystal's positions, with the bonds round one or two ions bent to hold the extra charge, slightly shaken. In 35 steps F fell by 2.40 eV, E0 ended at −857.0929 eV, and the largest force ended at 0.104 eV/Å. The cell's moment is 2.00 μB, against 0.00 without the defect. The last 27 of those steps, a run of their own, and the second sampling of k took 213 min of wall time on 16 CPU cores.

Its atoms are B 1 to 3, Al 4 to 9, P 10 to 13, Cl 14 to 85, Co 86 to 89 and Cu 90 to 107. These are the relaxed atoms nearest to the defect, and any others that moved far, with the moments that VASP found in their spheres.

| Atom | From the defect (Å) | Offset x, y, z (Å) | Moved (Å) | Moment (μB) |
|---|---|---|---|---|
| Cl28 | 1.80 | 1.34 −0.13 −1.20 | 0.16 | −0.07 |
| Cl27 | 2.43 | 0.71 −0.77 2.19 | 0.60 | 0.08 |
| Cl26 | 2.81 | −0.51 2.76 0.14 | 1.00 | 0.21 |
| Cl29 | 3.02 | −1.73 −2.01 −1.44 | 1.32 | 0.06 |
| Cu93 | 3.11 | −2.99 −0.87 −0.15 | 0.91 | 0.32 |
| Cu92 | 3.33 | 1.31 −2.70 1.43 | 0.26 | 0.19 |
| Co87 | 3.46 | 2.27 −2.02 −1.65 | 0.16 | −2.67 |
| Cl22 | 3.91 | −2.51 −1.95 2.27 | 0.21 | 0.00 |
| Cl47 | 3.93 | −3.73 1.14 0.53 | 0.34 | 0.01 |
| Cu95 | 3.97 | 2.83 −0.49 2.74 | 0.87 | 0.25 |
| Cl48 | 3.97 | −2.76 1.59 −2.37 | 0.28 | 0.00 |
| Cl33 | 4.06 | 0.76 2.59 −3.04 | 0.31 | 0.00 |
| Cl42 | 4.13 | 4.00 0.27 1.02 | 0.23 | 0.03 |
| Cl31 | 4.18 | 2.82 3.02 −0.63 | 0.30 | 0.00 |
| Cl24 | 4.34 | −0.28 −4.27 0.69 | 0.32 | 0.01 |
| P11 | 4.87 | 2.16 3.69 −2.32 | 0.34 | 0.00 |
| Cl30 | 5.78 | −2.35 −4.82 −2.16 | 0.33 | 0.00 |
| Cl66 | 6.10 | 1.53 5.52 −2.08 | 0.37 | 0.00 |

VASP's levels round the last filled one were these, in eV.

```
 spin component 1
 k-point     1 :       0.1880    0.3950    0.4580
  band No.  band energies     occupation
    389       1.9348      1.00000
    390       1.9426      1.00000
    391       1.9498      1.00000
    392       1.9631      1.00000
    393       1.9850      1.00000
    394       2.0155      1.00000
    395       3.4050      0.00000
    396       3.6076      0.00000
    397       3.7025      0.00000
    398       3.7408      0.00000
    399       3.9260      0.00000
    400       4.3937      0.00000
 spin component 2
 k-point     1 :       0.1880    0.3950    0.4580
  band No.  band energies     occupation
    387       2.0157      1.00000
    388       2.0234      1.00000
    389       2.0544      1.00000
    390       2.0654      1.00000
    391       2.1269      1.00000
    392       2.1955      0.96263
    393       2.2463      0.03506
    394       2.2608      0.00231
    395       3.4035      0.00000
    396       3.7312      0.00000
    397       3.9140      0.00000
    398       4.0190      0.00000
```

The mean potential at the atoms differs from the perfect cell's so that +0.067 eV is added to each, and the perfect cell's highest filled level, 2.426 eV, is taken away. The shares are from VASP's projections on the atoms.

| Spin | Band | Level (eV) | Filling | Atoms spanned | Largest shares |
|---|---|---|---|---|---|
| up | 394 | −0.34 | 1.00 | 3.4 | Cu107 50%, Cu102 19%, Cu97 6% |
| up | 395 | 1.05 | 0.00 | 4.9 | P13 33%, Cl69 17%, Cl67 16% |
| down | 392 | −0.16 | 0.96 | 3.5 | Cl26 51%, Cu93 10%, Cu106 6% |
| down | 393 | −0.11 | 0.04 | 5.7 | Cu93 36%, Cl26 16%, Cu106 9% |

The orbital that holds the hole, or part of it, spans 5.7 atoms and lies near the valence band's edge, so the hole has gone to the band. From this start the defect doesn't localise that carrier, so this isn't counted as a charge state of its own. The carrier is taken as free, which leaves out any weaker binding.

##### Charge −2

VASP printed this energy after each step of the relaxation, in eV, and then these last iterations.

```
   1 F= -.85194651E+03 E0= -.85194651E+03  d E =-.509992E-05  mag=     1.0006
   1 F= -.85313376E+03 E0= -.85313376E+03  d E =-.853134E+03  mag=     1.0006
   2 F= -.85372641E+03 E0= -.85372381E+03  d E =-.853726E+03  mag=     0.9992
   3 F= -.85407233E+03 E0= -.85406995E+03  d E =-.854072E+03  mag=     0.9994
   4 F= -.85415246E+03 E0= -.85414934E+03  d E =-.854152E+03  mag=     0.9996
   5 F= -.85435099E+03 E0= -.85434637E+03  d E =-.854351E+03  mag=     1.0002
   6 F= -.85450673E+03 E0= -.85450124E+03  d E =-.854507E+03  mag=     0.9997
   7 F= -.85456804E+03 E0= -.85456242E+03  d E =-.854568E+03  mag=     1.0000
   8 F= -.85461694E+03 E0= -.85461132E+03  d E =-.854617E+03  mag=     1.0001
   9 F= -.85470212E+03 E0= -.85469643E+03  d E =-.854702E+03  mag=     0.9999
  10 F= -.85473499E+03 E0= -.85472900E+03  d E =-.854735E+03  mag=     1.0000
  11 F= -.85476165E+03 E0= -.85475586E+03  d E =-.854762E+03  mag=     1.0000
  12 F= -.85477916E+03 E0= -.85477371E+03  d E =-.854779E+03  mag=     0.9999
  13 F= -.85477722E+03 E0= -.85477221E+03  d E =-.854777E+03  mag=     0.9998
  14 F= -.85474039E+03 E0= -.85473478E+03  d E =-.854740E+03  mag=     1.0000
  15 F= -.85480608E+03 E0= -.85480052E+03  d E =-.854806E+03  mag=     1.0000
  16 F= -.85481768E+03 E0= -.85481221E+03  d E =-.854818E+03  mag=     1.0000
  17 F= -.85483432E+03 E0= -.85482929E+03  d E =-.854834E+03  mag=     1.0000
  18 F= -.85500201E+03 E0= -.85499714E+03  d E =-.855002E+03  mag=     1.0573
  19 F= -.85504318E+03 E0= -.85503822E+03  d E =-.855043E+03  mag=     1.0020
  20 F= -.85521329E+03 E0= -.85520841E+03  d E =-.855213E+03  mag=     0.9997
  21 F= -.85533505E+03 E0= -.85533005E+03  d E =-.855335E+03  mag=     0.9983
  22 F= -.85548847E+03 E0= -.85548359E+03  d E =-.855488E+03  mag=     1.0007
  23 F= -.85521186E+03 E0= -.85520714E+03  d E =-.855212E+03  mag=     1.0007
  24 F= -.85553428E+03 E0= -.85552951E+03  d E =-.855534E+03  mag=     1.0023
  25 F= -.85551751E+03 E0= -.85551270E+03  d E =-.855518E+03  mag=     1.0020
  26 F= -.85557706E+03 E0= -.85557247E+03  d E =-.855577E+03  mag=     0.9984
  27 F= -.85557449E+03 E0= -.85556977E+03  d E =-.855574E+03  mag=     0.9992
  28 F= -.85559046E+03 E0= -.85558581E+03  d E =-.855590E+03  mag=     0.9998
  29 F= -.85559152E+03 E0= -.85558680E+03  d E =-.855592E+03  mag=     1.0002
  30 F= -.85559124E+03 E0= -.85558652E+03  d E =-.855591E+03  mag=     1.0006
  31 F= -.85558638E+03 E0= -.85558198E+03  d E =-.855586E+03  mag=     1.0021
  32 F= -.85559488E+03 E0= -.85559019E+03  d E =-.855595E+03  mag=     0.9989
  33 F= -.85558753E+03 E0= -.85558303E+03  d E =-.855588E+03  mag=     1.0006
  34 F= -.85559777E+03 E0= -.85559309E+03  d E =-.855598E+03  mag=     0.9994
  35 F= -.85559690E+03 E0= -.85559234E+03  d E =-.855597E+03  mag=     0.9999
  36 F= -.85560074E+03 E0= -.85559612E+03  d E =-.855601E+03  mag=     1.0005
  37 F= -.85560125E+03 E0= -.85559656E+03  d E =-.855601E+03  mag=     1.0005
  38 F= -.85560204E+03 E0= -.85559734E+03  d E =-.855602E+03  mag=     0.9998
  39 F= -.85560268E+03 E0= -.85559791E+03  d E =-.855603E+03  mag=     0.9998
  40 F= -.85560161E+03 E0= -.85559681E+03  d E =-.855602E+03  mag=     1.0001
  41 F= -.85559924E+03 E0= -.85559440E+03  d E =-.855599E+03  mag=     0.9998
   1 F= -.85559943E+03 E0= -.85559498E+03  d E =-.889527E-02  mag=     1.0000

       N       E                     dE             d eps       ncg     rms          rms(c)
...
DAV:   2    -0.855820924727E+03   -0.20366E+00   -0.29839E+00  2528   0.770E+00    0.847E+00
DAV:   3    -0.855565154937E+03    0.25577E+00   -0.18379E-01  2456   0.526E+00    0.435E+00
DAV:   4    -0.855576985410E+03   -0.11830E-01   -0.20381E-01  2336   0.131E+00    0.144E+00
DAV:   5    -0.855599021672E+03   -0.22036E-01   -0.21340E-02  2000   0.448E-01    0.322E-01
DAV:   6    -0.855599318941E+03   -0.29727E-03   -0.13569E-03  1472   0.167E-01    0.116E-01
DAV:   7    -0.855599429216E+03   -0.11027E-03   -0.47362E-04  1112   0.207E-01
   1 F= -.85559943E+03 E0= -.85559498E+03  d E =-.889527E-02  mag=     1.0000

  free  energy   TOTEN  =      -855.59942922 eV
  energy  without entropy=     -855.59053395  energy(sigma->0) =     -855.59498158
```

It started from the perfect crystal's positions, with the bonds round one or two ions bent to hold the extra charge, slightly shaken. In 43 steps F fell by 3.65 eV, E0 ended at −855.5950 eV, and the largest force ended at 0.099 eV/Å. The cell's moment is 1.00 μB, against 0.00 without the defect. The relaxation and the second sampling of k took 189 min of wall time on 16 CPU cores.

Its atoms are B 1 to 3, Al 4 to 9, P 10 to 13, Cl 14 to 85, Co 86 to 89 and Cu 90 to 107. These are the relaxed atoms nearest to the defect, and any others that moved far, with the moments that VASP found in their spheres.

| Atom | From the defect (Å) | Offset x, y, z (Å) | Moved (Å) | Moment (μB) |
|---|---|---|---|---|
| Cl28 | 1.73 | 1.27 −0.17 −1.16 | 0.25 | −0.08 |
| Cl27 | 2.47 | 0.59 −0.81 2.26 | 0.65 | 0.05 |
| Cl29 | 3.11 | −1.79 −2.05 −1.51 | 1.41 | 0.03 |
| Cu93 | 3.30 | −3.13 −1.03 −0.20 | 0.91 | 0.16 |
| Cu92 | 3.33 | 1.40 −2.65 1.45 | 0.33 | 0.15 |
| Cl26 | 3.44 | −0.03 3.36 −0.77 | 1.90 | 0.00 |
| Co87 | 3.46 | 2.27 −2.02 −1.65 | 0.15 | −2.68 |
| Cu95 | 3.86 | 2.75 −0.63 2.62 | 1.01 | 0.20 |
| Cl47 | 3.90 | −3.72 1.06 0.49 | 0.42 | 0.01 |
| Cl48 | 3.92 | −2.69 1.63 −2.33 | 0.26 | 0.00 |
| Cl22 | 3.97 | −2.60 −2.00 2.25 | 0.20 | 0.00 |
| Cl42 | 4.19 | 4.04 0.32 1.04 | 0.24 | 0.01 |
| Cl31 | 4.19 | 2.87 3.01 −0.47 | 0.39 | 0.00 |
| Cl21 | 4.25 | −1.47 1.61 3.65 | 0.05 | 0.00 |
| Cl33 | 4.29 | 0.86 2.49 −3.39 | 0.51 | 0.00 |
| Cl24 | 4.31 | −0.28 −4.24 0.69 | 0.30 | 0.01 |
| P11 | 4.50 | 1.71 3.65 −1.99 | 0.84 | 0.00 |
| Cl44 | 5.60 | −5.11 −2.28 −0.27 | 0.36 | 0.02 |
| Cl30 | 5.73 | −2.27 −4.80 −2.14 | 0.40 | 0.00 |
| Cl39 | 6.03 | 2.88 0.47 −5.28 | 0.32 | 0.00 |
| Cl32 | 6.09 | 3.44 3.85 −3.23 | 0.62 | 0.00 |
| Cl66 | 6.17 | 1.39 5.65 −2.04 | 0.43 | 0.00 |
| Cu106 | 6.85 | −6.46 −1.68 1.51 | 0.33 | 0.02 |

VASP's levels round the last filled one were these, in eV.

```
 spin component 1
 k-point     1 :       0.1880    0.3950    0.4580
  band No.  band energies     occupation
    389       1.9785      1.00000
    390       2.0013      1.00000
    391       2.0491      1.00000
    392       2.0578      1.00000
    393       2.0825      1.00000
    394       2.0880      1.00000
    395       3.3142      0.00000
    396       3.6112      0.00000
    397       3.7041      0.00000
    398       3.7386      0.00000
    399       3.9640      0.00000
    400       4.3351      0.00000
 spin component 2
 k-point     1 :       0.1880    0.3950    0.4580
  band No.  band energies     occupation
    388       2.0448      1.00000
    389       2.0602      1.00000
    390       2.0931      1.00000
    391       2.1202      1.00000
    392       2.1364      1.00000
    393       2.2874      0.75481
    394       2.3070      0.24519
    395       3.3126      0.00000
    396       3.7245      0.00000
    397       3.9418      0.00000
    398       4.0077      0.00000
    399       4.1284      0.00000
```

The mean potential at the atoms differs from the perfect cell's so that +0.034 eV is added to each, and the perfect cell's highest filled level, 2.426 eV, is taken away. The shares are from VASP's projections on the atoms.

| Spin | Band | Level (eV) | Filling | Atoms spanned | Largest shares |
|---|---|---|---|---|---|
| up | 394 | −0.30 | 1.00 | 2.9 | Cu90 57%, Cu97 10%, Cu107 7% |
| up | 395 | 0.92 | 0.00 | 5.1 | P13 32%, Cl69 17%, Cl67 15% |
| down | 393 | −0.11 | 0.75 | 3.1 | Cu93 55%, Cl29 8%, Cu106 7% |
| down | 394 | −0.09 | 0.25 | 6.7 | Cu95 26%, Cu92 21%, Cu97 16% |
| down | 395 | 0.92 | 0.00 | 5.2 | P13 31%, Cl69 16%, Cl67 15% |

The orbital that holds the hole, or part of it, spans 3.1 atoms and lies near the valence band's edge, so the hole has gone to the band. From this start the defect doesn't localise that carrier, so this isn't counted as a charge state of its own. The carrier is taken as free, which leaves out any weaker binding.

##### Charge −3

VASP printed this energy after each step of the relaxation, in eV, and then these last iterations.

```
   1 F= -.84882575E+03 E0= -.84882013E+03  d E =-.112378E-01  mag=     1.0452
   1 F= -.85006729E+03 E0= -.85006205E+03  d E =-.850067E+03  mag=     0.7031
   2 F= -.85081066E+03 E0= -.85080778E+03  d E =-.850811E+03  mag=     0.1605
   3 F= -.85121926E+03 E0= -.85121475E+03  d E =-.851219E+03  mag=    -0.0000
   4 F= -.85115542E+03 E0= -.85115019E+03  d E =-.851155E+03  mag=     0.0000
   5 F= -.85103372E+03 E0= -.85103069E+03  d E =-.851034E+03  mag=    -0.0000
   6 F= -.85109862E+03 E0= -.85109535E+03  d E =-.851099E+03  mag=     0.0000
   7 F= -.85162084E+03 E0= -.85161990E+03  d E =-.851621E+03  mag=    -0.0000
   8 F= -.85189059E+03 E0= -.85189059E+03  d E =-.851891E+03  mag=     0.0000
   9 F= -.85201348E+03 E0= -.85201348E+03  d E =-.852013E+03  mag=    -0.0000
  10 F= -.85211762E+03 E0= -.85211762E+03  d E =-.852118E+03  mag=    -0.0000
  11 F= -.85216624E+03 E0= -.85216624E+03  d E =-.852166E+03  mag=    -0.0000
  12 F= -.85217650E+03 E0= -.85217650E+03  d E =-.852177E+03  mag=    -0.0000
  13 F= -.85223278E+03 E0= -.85223278E+03  d E =-.852233E+03  mag=    -0.0000
  14 F= -.85232155E+03 E0= -.85232155E+03  d E =-.852322E+03  mag=     0.0000
  15 F= -.85244993E+03 E0= -.85244993E+03  d E =-.852450E+03  mag=     0.0000
  16 F= -.85264482E+03 E0= -.85264482E+03  d E =-.852645E+03  mag=     0.0000
   1 F= -.85264766E+03 E0= -.85264766E+03  d E =-.866649E-29  mag=     0.0000
   1 F= -.85264687E+03 E0= -.85264687E+03  d E =-.348334E-12  mag=    -0.0009
   1 F= -.85281213E+03 E0= -.85281213E+03  d E =-.852812E+03  mag=    -6.0012
   2 F= -.85303259E+03 E0= -.85303259E+03  d E =-.853033E+03  mag=    -6.0013
   3 F= -.85305981E+03 E0= -.85305981E+03  d E =-.853060E+03  mag=    -5.9995
   4 F= -.85309667E+03 E0= -.85309667E+03  d E =-.853097E+03  mag=    -5.9994
   5 F= -.85310905E+03 E0= -.85310905E+03  d E =-.853109E+03  mag=    -6.0013
   6 F= -.85311833E+03 E0= -.85311833E+03  d E =-.853118E+03  mag=    -5.9992
   7 F= -.85312458E+03 E0= -.85312458E+03  d E =-.853125E+03  mag=    -5.9985
   8 F= -.85313286E+03 E0= -.85313286E+03  d E =-.853133E+03  mag=    -6.0006
   9 F= -.85312331E+03 E0= -.85312331E+03  d E =-.853123E+03  mag=    -5.9995
  10 F= -.85314622E+03 E0= -.85314622E+03  d E =-.853146E+03  mag=    -5.9995
  11 F= -.85315130E+03 E0= -.85315130E+03  d E =-.853151E+03  mag=    -6.0009
  12 F= -.85314447E+03 E0= -.85314447E+03  d E =-.853144E+03  mag=    -6.0023
  13 F= -.85316438E+03 E0= -.85316438E+03  d E =-.853164E+03  mag=    -6.0001
  14 F= -.85313521E+03 E0= -.85313521E+03  d E =-.853135E+03  mag=    -5.9987
  15 F= -.85317158E+03 E0= -.85317158E+03  d E =-.853172E+03  mag=    -6.0001
  16 F= -.85317326E+03 E0= -.85317326E+03  d E =-.853173E+03  mag=    -5.9997
  17 F= -.85317627E+03 E0= -.85317627E+03  d E =-.853176E+03  mag=    -6.0003
  18 F= -.85316703E+03 E0= -.85316703E+03  d E =-.853167E+03  mag=    -6.0009
  19 F= -.85317909E+03 E0= -.85317909E+03  d E =-.853179E+03  mag=    -6.0000
  20 F= -.85317802E+03 E0= -.85317802E+03  d E =-.853178E+03  mag=    -5.9994
  21 F= -.85318375E+03 E0= -.85318375E+03  d E =-.853184E+03  mag=    -6.0000
  22 F= -.85320128E+03 E0= -.85320128E+03  d E =-.853201E+03  mag=    -6.0011
  23 F= -.85317282E+03 E0= -.85317282E+03  d E =-.853173E+03  mag=    -6.0007
  24 F= -.85321429E+03 E0= -.85321429E+03  d E =-.853214E+03  mag=    -6.0000
  25 F= -.85322711E+03 E0= -.85322711E+03  d E =-.853227E+03  mag=    -6.0002
  26 F= -.85322942E+03 E0= -.85322942E+03  d E =-.853229E+03  mag=    -6.0002
  27 F= -.85323459E+03 E0= -.85323459E+03  d E =-.853235E+03  mag=    -6.0002
  28 F= -.85321970E+03 E0= -.85321970E+03  d E =-.853220E+03  mag=    -6.0003
  29 F= -.85323779E+03 E0= -.85323779E+03  d E =-.853238E+03  mag=    -5.9999
  30 F= -.85323514E+03 E0= -.85323514E+03  d E =-.853235E+03  mag=    -5.9999
  31 F= -.85324178E+03 E0= -.85324178E+03  d E =-.853242E+03  mag=    -6.0000
  32 F= -.85324000E+03 E0= -.85324000E+03  d E =-.853240E+03  mag=    -6.0003
  33 F= -.85324357E+03 E0= -.85324357E+03  d E =-.853244E+03  mag=    -6.0001
  34 F= -.85324017E+03 E0= -.85324017E+03  d E =-.853240E+03  mag=    -5.9997
  35 F= -.85323718E+03 E0= -.85323718E+03  d E =-.853237E+03  mag=    -5.9998
  36 F= -.85323806E+03 E0= -.85323806E+03  d E =-.853238E+03  mag=    -6.0002
   1 F= -.85323820E+03 E0= -.85323820E+03  d E =-.704506E-20  mag=    -6.0000

       N       E                     dE             d eps       ncg     rms          rms(c)
DAV:   1    -0.853238161785E+03   -0.85324E+03   -0.57373E-04  1184   0.270E-01    0.408E-02
DAV:   2    -0.853238174948E+03   -0.13163E-04   -0.50919E-04  1024   0.145E-01    0.233E-02
DAV:   3    -0.853238193619E+03   -0.18671E-04   -0.26162E-04   864   0.533E-02    0.255E-02
DAV:   4    -0.853238202934E+03   -0.93152E-05   -0.11150E-04   864   0.352E-02
   1 F= -.85323820E+03 E0= -.85323820E+03  d E =-.704506E-20  mag=    -6.0000

  free  energy   TOTEN  =      -853.23820293 eV
  energy  without entropy=     -853.23820293  energy(sigma->0) =     -853.23820293
```

At this charge every ion could keep its nominal one. It started from the perfect crystal's positions, slightly shaken. In 56 steps F fell by 4.41 eV, E0 ended at −853.2382 eV, and the largest force ended at 0.082 eV/Å. The cell's moment is −6.00 μB, against 0.00 without the defect. The last 38 of those steps, a run of their own, and the second sampling of k took 127 min of wall time on 16 CPU cores.

Its atoms are B 1 to 3, Al 4 to 9, P 10 to 13, Cl 14 to 85, Co 86 to 89 and Cu 90 to 107. These are the relaxed atoms nearest to the defect, and any others that moved far, with the moments that VASP found in their spheres.

| Atom | From the defect (Å) | Offset x, y, z (Å) | Moved (Å) | Moment (μB) |
|---|---|---|---|---|
| Cl28 | 1.78 | 1.34 −0.18 −1.16 | 0.22 | −0.08 |
| Cl27 | 2.49 | 0.63 −0.80 2.27 | 0.67 | 0.00 |
| Cl29 | 3.10 | −1.76 −2.03 −1.55 | 1.43 | 0.00 |
| Cu92 | 3.28 | 1.71 −2.43 1.39 | 0.65 | −0.01 |
| Cu93 | 3.33 | −3.13 −1.11 −0.18 | 0.94 | 0.00 |
| Cl26 | 3.41 | 0.04 3.32 −0.76 | 1.86 | 0.00 |
| Co87 | 3.50 | 2.24 −2.06 −1.72 | 0.11 | −2.67 |
| Cu95 | 3.83 | 2.82 −0.39 2.56 | 0.90 | −0.02 |
| Cl47 | 3.83 | −3.66 1.03 0.45 | 0.50 | 0.00 |
| Cl48 | 3.91 | −2.65 1.67 −2.35 | 0.27 | 0.00 |
| Cl22 | 3.99 | −2.60 −2.03 2.23 | 0.23 | 0.00 |
| Cl31 | 4.22 | 2.94 2.98 −0.52 | 0.38 | 0.00 |
| Cl21 | 4.27 | −1.42 1.61 3.69 | 0.13 | 0.00 |
| Cl33 | 4.32 | 0.89 2.50 −3.41 | 0.54 | 0.00 |
| Cl24 | 4.36 | −0.30 −4.30 0.68 | 0.32 | 0.00 |
| Cl42 | 4.42 | 4.28 0.36 1.06 | 0.34 | 0.00 |
| P11 | 4.52 | 1.75 3.65 −2.01 | 0.80 | 0.00 |
| Cl45 | 4.60 | 3.02 −3.47 −0.02 | 0.41 | −0.03 |
| B1 | 4.73 | −4.09 1.96 −1.34 | 0.31 | 0.00 |
| Cl35 | 4.83 | 1.10 −3.70 −2.90 | 0.31 | 0.01 |
| Cu97 | 5.11 | 4.39 −2.26 1.32 | 0.91 | −0.01 |
| Cu98 | 5.63 | −5.10 −1.15 −2.11 | 0.32 | −0.01 |
| Cl30 | 5.65 | −2.25 −4.73 −2.14 | 0.44 | 0.00 |
| Cl44 | 5.66 | −5.12 −2.39 −0.27 | 0.39 | 0.00 |

On the way, 1 of the magnetic ions' moments turned over, so this energy also has that change of spin order in it.

VASP's levels round the last filled one were these, in eV.

```
 spin component 1
 k-point     1 :       0.1880    0.3950    0.4580
  band No.  band energies     occupation
    386       2.1683      1.00000
    387       2.1866      1.00000
    388       2.2126      1.00000
    389       2.2301      1.00000
    390       2.3409      1.00000
    391       2.4650      1.00000
    392       3.3152      0.00000
    393       3.5281      0.00000
    394       3.6131      0.00000
    395       3.7070      0.00000
    396       3.8993      0.00000
    397       4.1052      0.00000
 spin component 2
 k-point     1 :       0.1880    0.3950    0.4580
  band No.  band energies     occupation
    392       2.1679      1.00000
    393       2.1922      1.00000
    394       2.2079      1.00000
    395       2.2274      1.00000
    396       2.3378      1.00000
    397       2.4633      1.00000
    398       3.3176      0.00000
    399       3.6034      0.00000
    400       3.8600      0.00000
    401       4.0427      0.00000
    402       4.1778      0.00000
    403       4.6308      0.00000
```

The mean potential at the atoms differs from the perfect cell's so that +0.004 eV is added to each, and the perfect cell's highest filled level, 2.426 eV, is taken away. The shares are from VASP's projections on the atoms.

| Spin | Band | Level (eV) | Filling | Atoms spanned | Largest shares |
|---|---|---|---|---|---|
| up | 391 | 0.04 | 1.00 | 2.1 | Cu93 67%, Cu98 9%, Cl29 7% |
| up | 392 | 0.89 | 0.00 | 5.6 | P13 30%, Cl69 16%, Cl30 15% |
| down | 397 | 0.04 | 1.00 | 2.1 | Cu93 67%, Cu98 9%, Cl29 7% |
| down | 398 | 0.90 | 0.00 | 5.5 | P13 30%, Cl69 16%, Cl30 15% |

VASP's potentials at the atoms were these, in eV.

```
       1 -33.8253       2 -34.0138       3 -33.5429       4 -81.9706       5 -81.7063
       6 -81.7894       7 -82.0906       8 -81.8701       9 -81.5731      10 -92.0042
      11 -92.9764      12 -91.7133      13 -94.1545      14 -96.8558      15 -97.9042
      16 -97.9278      17 -97.8611      18 -97.1092      19 -97.2606      20 -97.1898
      21 -97.1796      22 -96.6850      23 -97.0815      24 -96.5502      25 -97.0303
      26 -96.4934      27 -95.8450      28 -95.1293      29 -95.2653      30 -99.0702
      31 -97.6397      32 -96.5032      33 -97.5967      34 -96.4821      35 -96.7853
      36 -97.3596      37 -96.3407      38 -96.5948      39 -96.1435      40 -97.1468
      41 -97.0815      42 -96.7293      43 -96.7711      44 -96.6295      45 -97.3575
      46 -96.4222      47 -97.5813      48 -96.6163      49 -97.1077      50 -97.1710
      51 -97.5967      52 -97.5923      53 -97.6067      54 -97.1751      55 -97.0096
      56 -97.3628      57 -97.3506      58 -96.9296      59 -96.9471      60 -97.2194
      61 -97.2108      62 -96.8425      63 -97.5615      64 -97.7245      65 -96.8877
      66 -97.7408      67 -99.2461      68 -99.2159      69 -99.2491      70 -96.5867
      71 -96.9626      72 -97.3468      73 -97.0756      74 -97.2262      75 -96.4660
      76 -97.4006      77 -97.0225      78 -97.6048      79 -96.3427      80 -96.9583
      81 -97.0474      82 -96.7882      83 -97.2004      84 -96.4307      85 -97.4279
      86 -92.1349      87 -91.6210      88 -91.9878      89 -92.3717      90 -72.5496
      91 -73.9087      92 -72.7796      93 -72.3740      94 -72.6519      95 -72.6419
      96 -73.1633      97 -72.8784      98 -72.6431      99 -72.4656     100 -73.6481
     101 -72.9308     102 -73.0970     103 -72.7305     104 -73.5566     105 -73.2729
     106 -72.9775     107 -72.6708
```

The point-charge model gives +2.484 eV for the images. Beyond 6.31 Å the 62 far atoms' potentials differ from the model's by −0.122 V, with a scatter of 0.244 V. So E_corr = 2.484 − (−3)(−0.122) = +2.118 eV.

E_defect − E_perfect = −853.2382 − (−869.9112) = 16.673 eV.

With the second sampling of k the same atoms gave this.

```
   1 F= -.85322335E+03 E0= -.85322335E+03  d E =-.229909E-32  mag=    -5.9881
```

There the difference is −853.2233 − (−869.8993) = 16.676 eV. The error bar is √(0.003² + 0.732² + 0.011²), which is rounded to 0.73 eV.

Against the pure elements, with E_F = 0, E_f = 16.673 + (2.118) + (−7.321) + (−3)(2.439) = 4.15 ± 0.73 eV. It becomes 4.15 + (−1.11) = 3.05 eV when fixed by the rival phases.

##### Its transition levels

Only charge −3 counts as a state of its own, so no level is found.

#### The B interstitial, from void 26

##### Charge +3

VASP printed this energy after each step of the relaxation, in eV, and then these last iterations.

```
   1 F= -.88210493E+03 E0= -.88209621E+03  d E =-.174508E-01  mag=     1.5541
   1 F= -.88210216E+03 E0= -.88209272E+03  d E =-.188871E-01  mag=     1.6110
   1 F= -.88282194E+03 E0= -.88281293E+03  d E =-.882822E+03  mag=     1.4266
   2 F= -.88298715E+03 E0= -.88298166E+03  d E =-.882987E+03  mag=     1.8053
   3 F= -.88305183E+03 E0= -.88304568E+03  d E =-.883052E+03  mag=     1.6955
   4 F= -.88209825E+03 E0= -.88209353E+03  d E =-.882098E+03  mag=     1.8043
   5 F= -.88328327E+03 E0= -.88327817E+03  d E =-.883283E+03  mag=     1.8107
   6 F= -.88317458E+03 E0= -.88316914E+03  d E =-.883175E+03  mag=     1.8110
   7 F= -.88344211E+03 E0= -.88343694E+03  d E =-.883442E+03  mag=     1.8151
   8 F= -.88345185E+03 E0= -.88344642E+03  d E =-.883452E+03  mag=     1.8072
   9 F= -.88319511E+03 E0= -.88319105E+03  d E =-.883195E+03  mag=     1.9332
  10 F= -.88358568E+03 E0= -.88358124E+03  d E =-.883586E+03  mag=     1.9030
  11 F= -.88347004E+03 E0= -.88346574E+03  d E =-.883470E+03  mag=     1.8903
  12 F= -.88361010E+03 E0= -.88360646E+03  d E =-.883610E+03  mag=     1.9955
  13 F= -.88357358E+03 E0= -.88357027E+03  d E =-.883574E+03  mag=     2.0000
  14 F= -.88362903E+03 E0= -.88362547E+03  d E =-.883629E+03  mag=     2.0000
  15 F= -.88363942E+03 E0= -.88363601E+03  d E =-.883639E+03  mag=     2.0000
  16 F= -.88362196E+03 E0= -.88361872E+03  d E =-.883622E+03  mag=     2.0000
  17 F= -.88366124E+03 E0= -.88365808E+03  d E =-.883661E+03  mag=     2.0000
  18 F= -.88363171E+03 E0= -.88362891E+03  d E =-.883632E+03  mag=     2.0000
  19 F= -.88368003E+03 E0= -.88367699E+03  d E =-.883680E+03  mag=     2.0000
  20 F= -.88368593E+03 E0= -.88368298E+03  d E =-.883686E+03  mag=     2.0000
  21 F= -.88370738E+03 E0= -.88370434E+03  d E =-.883707E+03  mag=     2.0000
  22 F= -.88369464E+03 E0= -.88369166E+03  d E =-.883695E+03  mag=     2.0000
  23 F= -.88372378E+03 E0= -.88372094E+03  d E =-.883724E+03  mag=     2.0000
  24 F= -.88328004E+03 E0= -.88327679E+03  d E =-.883280E+03  mag=     2.0000
  25 F= -.88366692E+03 E0= -.88366365E+03  d E =-.883667E+03  mag=     2.0000
  26 F= -.88371597E+03 E0= -.88371323E+03  d E =-.883716E+03  mag=     2.0000
  27 F= -.88364103E+03 E0= -.88363822E+03  d E =-.883641E+03  mag=     2.0000
  28 F= -.88373894E+03 E0= -.88373606E+03  d E =-.883739E+03  mag=     2.0000
  29 F= -.88374066E+03 E0= -.88373784E+03  d E =-.883741E+03  mag=     2.0000
  30 F= -.88372161E+03 E0= -.88371864E+03  d E =-.883722E+03  mag=     2.0000
  31 F= -.88358751E+03 E0= -.88358484E+03  d E =-.883588E+03  mag=     2.0000
  32 F= -.88373821E+03 E0= -.88373531E+03  d E =-.883738E+03  mag=     2.0000
  33 F= -.88373122E+03 E0= -.88372853E+03  d E =-.883731E+03  mag=     2.0000
  34 F= -.88349644E+03 E0= -.88349346E+03  d E =-.883496E+03  mag=     2.0000
  35 F= -.88373891E+03 E0= -.88373613E+03  d E =-.883739E+03  mag=     2.0000
   1 F= -.88374364E+03 E0= -.88374073E+03  d E =-.582292E-02  mag=     2.0000

       N       E                     dE             d eps       ncg     rms          rms(c)
DAV:   1    -0.883748177985E+03   -0.88375E+03   -0.96940E-03   945   0.404E-01    0.380E+00
DAV:   2    -0.883740950081E+03    0.72279E-02   -0.16151E-02  1170   0.340E-01    0.461E-01
DAV:   3    -0.883743651911E+03   -0.27018E-02   -0.32513E-03  1140   0.136E-01    0.305E-01
DAV:   4    -0.883743644493E+03    0.74185E-05   -0.48741E-04   930   0.626E-02
   1 F= -.88374364E+03 E0= -.88374073E+03  d E =-.582292E-02  mag=     2.0000

  free  energy   TOTEN  =      -883.74364449 eV
  energy  without entropy=     -883.73782158  energy(sigma->0) =     -883.74073303
```

It started from PET-MAD's structure, slightly shaken. In 38 steps F fell by 1.64 eV, E0 ended at −883.7407 eV, and the largest force ended at 0.228 eV/Å. The cell's moment is 2.00 μB, against 0.00 without the defect. The last 37 of those steps, a run of their own, and the second sampling of k took 189 min of wall time on 60 CPU cores.

Its atoms are B 1 to 5, Al 6 to 11, P 12 to 15, Cl 16 to 87, Co 88 to 91 and Cu 92 to 109. These are the relaxed atoms nearest to the defect, and any others that moved far, with the moments that VASP found in their spheres.

| Atom | From the defect (Å) | Offset x, y, z (Å) | Moved (Å) | Moment (μB) |
|---|---|---|---|---|
| B5 (the defect's) | 0.00 | 0.00 0.00 0.00 |  | 0.00 |
| Cl33 | 1.70 | 1.48 −0.13 0.83 | 0.95 | 0.00 |
| Cl28 | 1.72 | −1.59 −0.41 0.50 | 1.09 | 0.00 |
| P13 | 1.96 | 0.18 0.74 −1.81 | 0.59 | 0.00 |
| Cl68 | 3.12 | −0.21 2.65 −1.63 | 0.39 | 0.00 |
| Cl35 | 3.17 | −1.10 −0.17 −2.97 | 0.67 | 0.00 |
| Cl34 | 3.27 | 1.97 0.54 −2.55 | 0.62 | 0.00 |
| Cl27 | 3.34 | −0.93 2.51 2.00 | 0.15 | 0.00 |
| Cl30 | 3.39 | −0.03 −3.34 −0.57 | 0.18 | −0.02 |
| Cl22 | 3.91 | 0.21 −0.70 3.84 | 0.13 | 0.00 |
| B1 | 4.14 | −1.34 −3.88 0.52 | 0.81 | 0.00 |
| Cl62 | 4.27 | 2.27 3.39 1.28 | 0.03 | 0.00 |
| Cl44 | 4.48 | 2.55 −3.22 1.80 | 0.52 | 0.03 |
| Cl51 | 4.54 | 3.97 −1.93 −1.07 | 0.25 | 0.00 |
| Cl49 | 5.64 | −5.08 −1.89 1.55 | 0.48 | 0.02 |
| B2 | 6.05 | −5.87 −0.81 −1.21 | 0.55 | 0.00 |
| Cu97 | 6.09 | 2.41 −4.09 3.82 | 0.78 | 0.17 |
| Cu99 | 6.58 | −3.30 5.40 1.81 | 0.41 | 0.17 |
| Cu95 | 6.91 | −5.45 −4.02 1.38 | 0.41 | 0.13 |
| Cu107 | 7.83 | −6.99 −2.25 2.70 | 0.30 | 0.08 |
| Cu106 | 9.93 | −2.70 −6.64 −6.87 | 0.32 | 0.07 |

These pairs are much closer than any of their kind in the perfect crystal: P–B at 1.96 Å and B–Cu at 2.78 Å.

VASP's levels round the last filled one were these, in eV.

```
 spin component 1
 k-point     1 :       0.1880    0.3950    0.4580
  band No.  band energies     occupation
    390       1.9276      1.00000
    391       1.9387      1.00000
    392       1.9510      1.00000
    393       1.9763      1.00000
    394       1.9927      1.00000
    395       2.0159      1.00000
    396       3.2391      0.00000
    397       3.4373      0.00000
    398       3.5319      0.00000
    399       3.7606      0.00000
    400       3.9081      0.00000
    401       4.0628      0.00000
 spin component 2
 k-point     1 :       0.1880    0.3950    0.4580
  band No.  band energies     occupation
    388       2.0153      1.00000
    389       2.0390      1.00000
    390       2.0632      1.00000
    391       2.0856      1.00000
    392       2.0950      1.00000
    393       2.1466      0.88749
    394       2.1835      0.08161
    395       2.1902      0.03090
    396       3.2693      0.00000
    397       3.7588      0.00000
    398       4.0815      0.00000
    399       4.1348      0.00000
```

The mean potential at the atoms differs from the perfect cell's so that +0.034 eV is added to each, and the perfect cell's highest filled level, 2.426 eV, is taken away. The shares are from VASP's projections on the atoms.

| Spin | Band | Level (eV) | Filling | Atoms spanned | Largest shares |
|---|---|---|---|---|---|
| up | 395 | −0.38 | 1.00 | 2.1 | Cu105 67%, Cu103 20%, Cl36 4% |
| up | 396 | 0.85 | 0.00 | 6.8 | B5 29%, Co89 18%, Cl33 10% |
| down | 393 | −0.25 | 0.89 | 1.6 | Cu96 80%, Cl72 5%, Cu103 3% |
| down | 394 | −0.21 | 0.08 | 7.6 | Cu99 20%, Cu97 18%, Cu92 17% |
| down | 396 | 0.88 | 0.00 | 4.6 | B5 41%, Cl33 14%, Cl68 10% |

The defect, or an ion beside it, has taken one or more electrons from the host, each of which leaves a hole. The orbital that holds the hole, or part of it, spans 7.6 atoms and lies near the valence band's edge, so the hole has gone to the band. From this start the defect doesn't localise that carrier, so this isn't counted as a charge state of its own. The carrier is taken as free, which leaves out any weaker binding.

##### Charge +3, another start, from void 121

VASP printed this energy after each step of the relaxation, in eV, and then these last iterations.

```
   1 F= -.88315607E+03 E0= -.88314949E+03  d E =-.131696E-01  mag=     1.9251
   1 F= -.88341276E+03 E0= -.88340739E+03  d E =-.883413E+03  mag=     2.0000
   2 F= -.88334509E+03 E0= -.88334116E+03  d E =-.883345E+03  mag=     2.0000
   3 F= -.88327341E+03 E0= -.88326664E+03  d E =-.883273E+03  mag=     2.0000
   4 F= -.88336434E+03 E0= -.88335928E+03  d E =-.883364E+03  mag=     2.0000
   5 F= -.88329110E+03 E0= -.88328821E+03  d E =-.883291E+03  mag=     2.0000
   6 F= -.88337062E+03 E0= -.88336549E+03  d E =-.883371E+03  mag=     2.0000
   7 F= -.88330950E+03 E0= -.88330573E+03  d E =-.883310E+03  mag=     2.0000
   1 F= -.88339352E+03 E0= -.88338907E+03  d E =-.890614E-02  mag=     2.0000
   1 F= -.88248992E+03 E0= -.88248565E+03  d E =-.853958E-02  mag=     0.1515
   1 F= -.88336398E+03 E0= -.88336066E+03  d E =-.663402E-02  mag=     2.0000
   1 F= -.88349337E+03 E0= -.88349050E+03  d E =-.573728E-02  mag=     2.0000
   1 F= -.88356322E+03 E0= -.88356019E+03  d E =-.606533E-02  mag=     2.0000
   1 F= -.88358054E+03 E0= -.88357667E+03  d E =-.773393E-02  mag=     2.0000
   1 F= -.88359115E+03 E0= -.88358788E+03  d E =-.652817E-02  mag=     2.0000

       N       E                     dE             d eps       ncg     rms          rms(c)
DAV:   1    -0.883595842480E+03   -0.88360E+03   -0.11886E-02  1168   0.266E-01    0.339E+00
DAV:   2    -0.883589942579E+03    0.58999E-02   -0.11086E-02  1048   0.316E-01    0.105E+00
DAV:   3    -0.883591148607E+03   -0.12060E-02   -0.30412E-03  1024   0.184E-01
   1 F= -.88359115E+03 E0= -.88358788E+03  d E =-.652817E-02  mag=     2.0000

  free  energy   TOTEN  =      -883.59114861 eV
  energy  without entropy=     -883.58462043  energy(sigma->0) =     -883.58788452
```

It started from PET-OMat's structure, slightly shaken. In 15 steps F fell by 0.43 eV, E0 ended at −883.5879 eV, and the largest force ended at 0.149 eV/Å. The cell's moment is 2.00 μB, against 0.00 without the defect. The last 6 of those steps, a run of their own, and the second sampling of k took 386 min of wall time on 16 CPU cores.

Its atoms are B 1 to 5, Al 6 to 11, P 12 to 15, Cl 16 to 87, Co 88 to 91 and Cu 92 to 109. These are the relaxed atoms nearest to the defect, and any others that moved far, with the moments that VASP found in their spheres.

| Atom | From the defect (Å) | Offset x, y, z (Å) | Moved (Å) | Moment (μB) |
|---|---|---|---|---|
| B5 (the defect's) | 0.00 | 0.00 0.00 0.00 |  | 0.00 |
| Cl35 | 1.72 | −0.29 0.02 −1.70 | 0.38 | 0.00 |
| Cl28 | 1.73 | −1.26 −0.30 1.16 | 0.85 | 0.00 |
| Cl33 | 1.78 | 1.65 0.25 0.61 | 0.53 | 0.00 |
| Cl30 | 3.21 | 0.57 −3.15 −0.15 | 0.21 | −0.02 |
| Cl68 | 3.67 | 1.25 3.24 −1.19 | 0.49 | 0.00 |
| Cl27 | 3.69 | −0.22 2.78 2.42 | 0.16 | 0.01 |
| P13 | 3.82 | 2.96 2.22 −0.96 | 1.90 | 0.00 |
| B1 | 3.87 | −0.72 −3.68 0.97 | 0.84 | 0.00 |
| Cl50 | 4.07 | −3.68 −1.20 −1.26 | 0.19 | 0.00 |
| Cl53 | 4.22 | −2.72 3.00 −1.18 | 0.02 | 0.00 |
| Cl34 | 4.23 | 3.10 1.17 −2.63 | 0.24 | 0.00 |
| Cl22 | 4.26 | 0.90 −0.33 4.15 | 0.10 | 0.00 |
| Cl29 | 4.53 | −0.38 −3.62 2.69 | 0.16 | 0.00 |
| Co89 | 5.56 | 1.61 −5.28 −0.69 | 0.31 | −2.68 |
| Cu95 | 6.27 | −4.63 −3.75 1.95 | 0.38 | 0.07 |
| Cu107 | 7.34 | −6.29 −1.98 3.23 | 0.33 | 0.05 |

VASP's levels round the last filled one were these, in eV.

```
 spin component 1
 k-point     1 :       0.1880    0.3950    0.4580
  band No.  band energies     occupation
    390       1.7961      1.00000
    391       1.8031      1.00000
    392       1.8183      1.00000
    393       1.8450      1.00000
    394       1.8547      1.00000
    395       1.9003      1.00000
    396       2.9643      0.00000
    397       3.4560      0.00000
    398       3.5774      0.00000
    399       3.6493      0.00000
    400       3.7608      0.00000
    401       3.9029      0.00000
 spin component 2
 k-point     1 :       0.1880    0.3950    0.4580
  band No.  band energies     occupation
    388       1.8893      1.00000
    389       1.8984      1.00000
    390       1.9248      1.00000
    391       1.9343      1.00000
    392       2.0029      0.95086
    393       2.0059      0.92514
    394       2.0432      0.11489
    395       2.0597      0.00911
    396       2.9910      0.00000
    397       3.7509      0.00000
    398       3.9124      0.00000
    399       4.0855      0.00000
```

The mean potential at the atoms differs from the perfect cell's so that +0.039 eV is added to each, and the perfect cell's highest filled level, 2.426 eV, is taken away. The shares are from VASP's projections on the atoms.

| Spin | Band | Level (eV) | Filling | Atoms spanned | Largest shares |
|---|---|---|---|---|---|
| up | 395 | −0.49 | 1.00 | 1.6 | Cu103 79%, Cl65 4%, Cl62 3% |
| up | 396 | 0.58 | 0.00 | 3.6 | P13 48%, Co91 12%, Cl73 10% |
| down | 393 | −0.38 | 0.93 | 2.9 | Cu96 43%, Cu105 40%, Cl72 3% |
| down | 394 | −0.34 | 0.11 | 7.4 | Cu101 24%, Cu108 20%, Cu100 14% |
| down | 396 | 0.60 | 0.00 | 3.4 | P13 51%, Cl73 12%, Cl34 9% |

The defect, or an ion beside it, has taken one or more electrons from the host, each of which leaves a hole. The orbital that holds the hole, or part of it, spans 7.4 atoms and lies near the valence band's edge, so the hole has gone to the band. From this start the defect doesn't localise that carrier, so this isn't counted as a charge state of its own. The carrier is taken as free, which leaves out any weaker binding.

##### Charge +2

VASP printed this energy after each step of the relaxation, in eV, and then these last iterations.

```
   1 F= -.87969087E+03 E0= -.87968246E+03  d E =-.168084E-01  mag=     1.9498
   1 F= -.88067028E+03 E0= -.88066224E+03  d E =-.880670E+03  mag=     1.5028
   2 F= -.88062825E+03 E0= -.88062099E+03  d E =-.880628E+03  mag=     1.2388
   3 F= -.88084724E+03 E0= -.88083994E+03  d E =-.880847E+03  mag=     1.1761
   4 F= -.88089355E+03 E0= -.88088746E+03  d E =-.880894E+03  mag=     1.0000
   5 F= -.88016843E+03 E0= -.88016257E+03  d E =-.880168E+03  mag=     1.0000
   6 F= -.88098552E+03 E0= -.88097947E+03  d E =-.880986E+03  mag=     1.0000
   7 F= -.88119856E+03 E0= -.88119262E+03  d E =-.881199E+03  mag=     1.0000
   8 F= -.88129548E+03 E0= -.88128935E+03  d E =-.881295E+03  mag=     1.0000
   9 F= -.88112938E+03 E0= -.88112360E+03  d E =-.881129E+03  mag=     1.0000
   1 F= -.88133395E+03 E0= -.88132806E+03  d E =-.117698E-01  mag=     1.0000
   1 F= -.88133303E+03 E0= -.88132729E+03  d E =-.114859E-01  mag=     0.9995
   1 F= -.88139871E+03 E0= -.88139210E+03  d E =-.881399E+03  mag=    -0.3242
   2 F= -.88146366E+03 E0= -.88145554E+03  d E =-.881464E+03  mag=    -0.3403
   3 F= -.88149035E+03 E0= -.88148294E+03  d E =-.881490E+03  mag=    -0.4713
   4 F= -.88151741E+03 E0= -.88151025E+03  d E =-.881517E+03  mag=    -0.5290
   5 F= -.88149763E+03 E0= -.88149053E+03  d E =-.881498E+03  mag=    -0.3913
   6 F= -.88147846E+03 E0= -.88147842E+03  d E =-.881478E+03  mag=    -0.3157
   1 F= -.88140505E+03 E0= -.88139969E+03  d E =-.107098E-01  mag=     1.0000
   1 F= -.88155656E+03 E0= -.88155106E+03  d E =-.110057E-01  mag=     1.0000
   1 F= -.88156744E+03 E0= -.88156197E+03  d E =-.109358E-01  mag=     1.0000
   1 F= -.88157840E+03 E0= -.88157286E+03  d E =-.110708E-01  mag=     1.0000
   1 F= -.88158635E+03 E0= -.88158085E+03  d E =-.110085E-01  mag=     1.0000
   1 F= -.88159556E+03 E0= -.88159004E+03  d E =-.110493E-01  mag=     1.0004
   1 F= -.88159342E+03 E0= -.88158779E+03  d E =-.112489E-01  mag=     0.0525
   1 F= -.88161157E+03 E0= -.88160593E+03  d E =-.112725E-01  mag=     0.0535
   1 F= -.88162017E+03 E0= -.88161472E+03  d E =-.109018E-01  mag=     1.0000
   1 F= -.88162806E+03 E0= -.88162243E+03  d E =-.112676E-01  mag=     0.0935

       N       E                     dE             d eps       ncg     rms          rms(c)
...
DAV:  32    -0.881625045721E+03   -0.94635E-02   -0.42143E-03  2080   0.376E-01    0.395E-01
DAV:  33    -0.881628692423E+03   -0.36467E-02   -0.30246E-03  1728   0.255E-01    0.318E-01
DAV:  34    -0.881629145005E+03   -0.45258E-03   -0.11899E-03  1352   0.169E-01    0.500E-01
DAV:  35    -0.881628704419E+03    0.44059E-03   -0.39508E-04   984   0.143E-01    0.429E-01
DAV:  36    -0.881628236870E+03    0.46755E-03   -0.54177E-04  1056   0.195E-01    0.344E-01
DAV:  37    -0.881628063931E+03    0.17294E-03   -0.10773E-03  1352   0.105E-01
   1 F= -.88162806E+03 E0= -.88162243E+03  d E =-.112676E-01  mag=     0.0935

  free  energy   TOTEN  =      -881.62806393 eV
  energy  without entropy=     -881.61679633  energy(sigma->0) =     -881.62243013
```

It started from PET-MAD's structure, with the bonds round one or two ions bent to hold the extra charge, slightly shaken. In 28 steps F fell by 1.94 eV, E0 ended at −881.6224 eV, and the largest force ended at 0.085 eV/Å. The cell's moment is 0.04 μB, against 0.00 without the defect. The last 17 of those steps, a run of their own, and the second sampling of k took 379 min of wall time on 16 CPU cores.

Its atoms are B 1 to 5, Al 6 to 11, P 12 to 15, Cl 16 to 87, Co 88 to 91 and Cu 92 to 109. These are the relaxed atoms nearest to the defect, and any others that moved far, with the moments that VASP found in their spheres.

| Atom | From the defect (Å) | Offset x, y, z (Å) | Moved (Å) | Moment (μB) |
|---|---|---|---|---|
| B5 (the defect's) | 0.00 | 0.00 0.00 0.00 |  | 0.00 |
| Cl33 | 1.69 | 1.47 −0.11 0.83 | 0.94 | 0.00 |
| Cl28 | 1.72 | −1.58 −0.45 0.50 | 1.12 | 0.00 |
| P13 | 1.96 | 0.16 0.76 −1.80 | 0.54 | 0.00 |
| Cl68 | 3.14 | −0.24 2.67 −1.62 | 0.36 | 0.00 |
| Cl35 | 3.18 | −1.12 −0.14 −2.97 | 0.67 | 0.00 |
| Cl34 | 3.26 | 1.95 0.58 −2.55 | 0.58 | 0.00 |
| Cl27 | 3.37 | −0.97 2.49 2.06 | 0.19 | 0.00 |
| Cl30 | 3.46 | −0.11 −3.40 −0.60 | 0.19 | −0.02 |
| Cl22 | 3.93 | 0.19 −0.70 3.86 | 0.14 | 0.00 |
| Cl62 | 4.25 | 2.25 3.36 1.32 | 0.08 | 0.00 |
| B1 | 4.25 | −1.41 −3.99 0.49 | 0.89 | 0.00 |
| Cl44 | 4.36 | 2.40 −3.13 1.86 | 0.46 | 0.02 |
| Cl51 | 4.50 | 3.93 −1.95 −1.03 | 0.27 | 0.00 |
| Cl31 | 5.26 | −2.92 −4.37 −0.23 | 0.31 | 0.00 |
| Cl49 | 5.71 | −5.15 −1.93 1.54 | 0.48 | 0.00 |
| Co89 | 5.75 | 0.84 −5.54 −1.27 | 0.38 | −2.68 |
| B2 | 6.08 | −5.90 −0.86 −1.19 | 0.53 | 0.00 |
| Cu97 | 6.17 | 2.49 −4.16 3.82 | 0.87 | 0.13 |
| Cu99 | 6.69 | 3.90 −5.04 2.03 | 0.38 | 0.11 |
| Cu95 | 6.97 | −5.53 −4.04 1.32 | 0.41 | −0.06 |

These pairs are much closer than any of their kind in the perfect crystal: P–B at 1.96 Å and B–Cu at 2.60 Å.

VASP's levels round the last filled one were these, in eV.

```
 spin component 1
 k-point     1 :       0.1880    0.3950    0.4580
  band No.  band energies     occupation
    390       2.1290      1.00000
    391       2.1347      1.00000
    392       2.1453      1.00000
    393       2.1620      1.00000
    394       2.2239      1.00000
    395       2.3174      0.52137
    396       3.1746      0.00000
    397       3.4784      0.00000
    398       3.5871      0.00000
    399       3.6941      0.00000
    400       3.9479      0.00000
    401       4.0848      0.00000
 spin component 2
 k-point     1 :       0.1880    0.3950    0.4580
  band No.  band energies     occupation
    389       2.0975      1.00000
    390       2.1087      1.00000
    391       2.1267      1.00000
    392       2.1502      1.00000
    393       2.1636      1.00000
    394       2.2094      1.00000
    395       2.3189      0.47863
    396       3.1851      0.00000
    397       3.6889      0.00000
    398       3.9980      0.00000
    399       4.1183      0.00000
    400       4.2489      0.00000
```

The mean potential at the atoms differs from the perfect cell's so that +0.007 eV is added to each, and the perfect cell's highest filled level, 2.426 eV, is taken away. The shares are from VASP's projections on the atoms.

| Spin | Band | Level (eV) | Filling | Atoms spanned | Largest shares |
|---|---|---|---|---|---|
| up | 395 | −0.10 | 0.52 | 6.3 | Cu101 27%, Cu108 21%, Cu95 13% |
| up | 396 | 0.76 | 0.00 | 5.6 | B5 37%, Cl33 13%, Cl68 9% |
| down | 394 | −0.21 | 1.00 | 1.4 | Cu96 83%, Cl72 5%, Cl22 3% |
| down | 395 | −0.10 | 0.48 | 6.3 | Cu97 25%, Cu99 23%, Cu92 16% |
| down | 396 | 0.77 | 0.00 | 4.7 | B5 40%, Cl33 14%, Cl68 10% |

The defect, or an ion beside it, has taken one or more electrons from the host, each of which leaves a hole. The orbital that holds the hole, or part of it, spans 6.3 atoms and lies near the valence band's edge, so the hole has gone to the band. From this start the defect doesn't localise that carrier, so this isn't counted as a charge state of its own. The carrier is taken as free, which leaves out any weaker binding.

##### Charge +1

VASP printed this energy after each step of the relaxation, in eV, and then these last iterations.

```
   1 F= -.87752200E+03 E0= -.87751624E+03  d E =-.115245E-01  mag=     0.7025
   1 F= -.87844197E+03 E0= -.87843682E+03  d E =-.878442E+03  mag=     0.5171
   2 F= -.87857956E+03 E0= -.87857453E+03  d E =-.878580E+03  mag=     0.4371
   3 F= -.87853314E+03 E0= -.87852823E+03  d E =-.878533E+03  mag=     0.3826
   4 F= -.87864212E+03 E0= -.87863738E+03  d E =-.878642E+03  mag=     0.3855
   5 F= -.87865021E+03 E0= -.87864541E+03  d E =-.878650E+03  mag=     0.3317
   6 F= -.87869620E+03 E0= -.87869279E+03  d E =-.878696E+03  mag=     0.1844
   7 F= -.87725692E+03 E0= -.87725692E+03  d E =-.877257E+03  mag=    -0.0000
   8 F= -.87881208E+03 E0= -.87881202E+03  d E =-.878812E+03  mag=     0.0005
   9 F= -.87893754E+03 E0= -.87893754E+03  d E =-.878938E+03  mag=    -0.0000
  10 F= -.87897385E+03 E0= -.87897385E+03  d E =-.878974E+03  mag=    -0.0000
  11 F= -.87909747E+03 E0= -.87909747E+03  d E =-.879097E+03  mag=    -0.0000
  12 F= -.87909829E+03 E0= -.87909829E+03  d E =-.879098E+03  mag=     0.0000
  13 F= -.87914533E+03 E0= -.87914533E+03  d E =-.879145E+03  mag=    -0.0000
  14 F= -.87911557E+03 E0= -.87911557E+03  d E =-.879116E+03  mag=    -0.0000
  15 F= -.87917098E+03 E0= -.87917098E+03  d E =-.879171E+03  mag=    -0.0000
  16 F= -.87917629E+03 E0= -.87917629E+03  d E =-.879176E+03  mag=    -0.0000
  17 F= -.87918600E+03 E0= -.87918600E+03  d E =-.879186E+03  mag=    -0.0000
  18 F= -.87918862E+03 E0= -.87918862E+03  d E =-.879189E+03  mag=    -0.0000
  19 F= -.87919335E+03 E0= -.87919335E+03  d E =-.879193E+03  mag=     0.0000
  20 F= -.87915766E+03 E0= -.87915766E+03  d E =-.879158E+03  mag=     0.0000
  21 F= -.87920259E+03 E0= -.87920259E+03  d E =-.879203E+03  mag=     0.0000
  22 F= -.87919276E+03 E0= -.87919276E+03  d E =-.879193E+03  mag=     0.0000
  23 F= -.87920672E+03 E0= -.87920672E+03  d E =-.879207E+03  mag=    -0.0000
  24 F= -.87920194E+03 E0= -.87920194E+03  d E =-.879202E+03  mag=     0.0000
  25 F= -.87921172E+03 E0= -.87921172E+03  d E =-.879212E+03  mag=     0.0000
  26 F= -.87920370E+03 E0= -.87920370E+03  d E =-.879204E+03  mag=    -0.0000
  27 F= -.87921282E+03 E0= -.87921282E+03  d E =-.879213E+03  mag=    -0.0000
  28 F= -.87913421E+03 E0= -.87913421E+03  d E =-.879134E+03  mag=     0.0000
  29 F= -.87921310E+03 E0= -.87921310E+03  d E =-.879213E+03  mag=    -0.0000
  30 F= -.87921673E+03 E0= -.87921673E+03  d E =-.879217E+03  mag=    -0.0000
  31 F= -.87920538E+03 E0= -.87920538E+03  d E =-.879205E+03  mag=    -0.0000
  32 F= -.87921822E+03 E0= -.87921822E+03  d E =-.879218E+03  mag=    -0.0000
  33 F= -.87920801E+03 E0= -.87920801E+03  d E =-.879208E+03  mag=    -0.0000
  34 F= -.87920545E+03 E0= -.87920545E+03  d E =-.879205E+03  mag=    -0.0000
   1 F= -.87920625E+03 E0= -.87920625E+03  d E =-.318277E-28  mag=    -0.0000

       N       E                     dE             d eps       ncg     rms          rms(c)
DAV:   1    -0.879206248979E+03   -0.87921E+03   -0.85395E-05   864   0.492E-02    0.235E-02
DAV:   2    -0.879206251313E+03   -0.23342E-05   -0.34403E-05   864   0.178E-02    0.222E-02
DAV:   3    -0.879206252938E+03   -0.16250E-05   -0.16677E-05   864   0.103E-02
   1 F= -.87920625E+03 E0= -.87920625E+03  d E =-.318277E-28  mag=    -0.0000

  free  energy   TOTEN  =      -879.20625294 eV
  energy  without entropy=     -879.20625294  energy(sigma->0) =     -879.20625294
```

It has 2 electrons more than the nominal charges would give. It started from PET-MAD's structure, with the bonds round one or two ions bent to hold the extra charge, slightly shaken. In 36 steps F fell by 1.68 eV, E0 ended at −879.2062 eV, and the largest force ended at 0.094 eV/Å. The cell's moment is 0.00 μB, against 0.00 without the defect. The relaxation and the second sampling of k took 242 min of wall time on 16 CPU cores.

Its atoms are B 1 to 5, Al 6 to 11, P 12 to 15, Cl 16 to 87, Co 88 to 91 and Cu 92 to 109. These are the relaxed atoms nearest to the defect, and any others that moved far, with the moments that VASP found in their spheres.

| Atom | From the defect (Å) | Offset x, y, z (Å) | Moved (Å) | Moment (μB) |
|---|---|---|---|---|
| B5 (the defect's) | 0.00 | 0.00 0.00 0.00 |  | 0.00 |
| Cl33 | 1.69 | 1.47 −0.14 0.83 | 0.95 | 0.00 |
| Cl28 | 1.72 | −1.59 −0.45 0.48 | 1.12 | 0.00 |
| P13 | 1.96 | 0.18 0.75 −1.80 | 0.55 | 0.00 |
| Cl68 | 3.15 | −0.22 2.67 −1.66 | 0.38 | 0.00 |
| Cl35 | 3.18 | −1.09 −0.16 −2.98 | 0.66 | 0.00 |
| Cl34 | 3.26 | 1.97 0.56 −2.53 | 0.61 | 0.00 |
| Cl27 | 3.32 | −0.93 2.46 2.03 | 0.17 | 0.00 |
| Cl30 | 3.45 | −0.11 −3.40 −0.60 | 0.15 | −0.02 |
| Cl22 | 3.93 | 0.23 −0.75 3.85 | 0.15 | 0.00 |
| Cl62 | 4.25 | 2.29 3.34 1.29 | 0.07 | 0.00 |
| B1 | 4.29 | −1.39 −4.03 0.49 | 0.90 | 0.00 |
| Cl44 | 4.33 | 2.41 −3.15 1.73 | 0.38 | 0.00 |
| Cl51 | 4.55 | 3.95 −1.97 −1.09 | 0.23 | 0.00 |
| Cl31 | 5.30 | −2.91 −4.42 −0.23 | 0.32 | 0.00 |
| Cl49 | 5.65 | −5.09 −1.93 1.52 | 0.48 | 0.00 |
| Co89 | 5.73 | 0.80 −5.53 −1.28 | 0.33 | −2.66 |
| Cu97 | 6.00 | 2.43 −4.04 3.71 | 0.68 | 0.01 |
| B2 | 6.07 | −5.88 −0.88 −1.20 | 0.52 | 0.00 |
| Cu99 | 6.62 | −2.98 5.52 2.10 | 0.48 | 0.00 |
| Cu95 | 6.94 | −5.53 −4.01 1.21 | 0.43 | 0.00 |

These pairs are much closer than any of their kind in the perfect crystal: P–B at 1.96 Å and B–Cu at 2.50 Å.

VASP's levels round the last filled one were these, in eV.

```
 spin component 1
 k-point     1 :       0.1880    0.3950    0.4580
  band No.  band energies     occupation
    390       2.2805      1.00000
    391       2.3884      1.00000
    392       2.4536      1.00000
    393       2.4872      1.00000
    394       2.5011      1.00000
    395       2.5235      1.00000
    396       3.1393      0.00000
    397       3.4141      0.00000
    398       3.5765      0.00000
    399       3.5902      0.00000
    400       3.9147      0.00000
    401       4.0577      0.00000
 spin component 2
 k-point     1 :       0.1880    0.3950    0.4580
  band No.  band energies     occupation
    390       2.2834      1.00000
    391       2.3854      1.00000
    392       2.4535      1.00000
    393       2.4889      1.00000
    394       2.4999      1.00000
    395       2.5230      1.00000
    396       3.1540      0.00000
    397       3.5854      0.00000
    398       3.8490      0.00000
    399       4.0584      0.00000
    400       4.1925      0.00000
    401       4.2062      0.00000
```

The mean potential at the atoms differs from the perfect cell's so that −0.024 eV is added to each, and the perfect cell's highest filled level, 2.426 eV, is taken away. The shares are from VASP's projections on the atoms.

| Spin | Band | Level (eV) | Filling | Atoms spanned | Largest shares |
|---|---|---|---|---|---|
| up | 395 | 0.07 | 1.00 | 1.7 | Cu101 77%, Cu108 7%, Cl81 6% |
| up | 396 | 0.69 | 0.00 | 6.5 | B5 33%, Cl33 12%, Cl68 8% |
| down | 395 | 0.07 | 1.00 | 1.7 | Cu101 77%, Cu108 7%, Cl81 6% |
| down | 396 | 0.70 | 0.00 | 5.1 | B5 38%, Cl33 14%, Cl68 10% |

VASP's potentials at the atoms were these, in eV.

```
       1 -34.7452       2 -34.0513       3 -33.5515       4 -33.3882       5 -34.3810
       6 -81.6174       7 -81.6302       8 -81.2177       9 -81.6553      10 -81.5942
      11 -81.5360      12 -91.4095      13 -93.2413      14 -91.6641      15 -94.2020
      16 -97.1694      17 -97.3304      18 -97.3302      19 -97.2649      20 -96.8316
      21 -96.9591      22 -96.8149      23 -96.9402      24 -96.6056      25 -96.6336
      26 -97.1241      27 -96.9109      28 -98.2581      29 -98.5824      30 -98.5332
      31 -97.9486      32 -99.1015      33 -98.2177      34 -98.7835      35 -98.8443
      36 -96.4457      37 -97.0424      38 -96.9510      39 -96.3388      40 -96.9557
      41 -96.1015      42 -96.7866      43 -96.8327      44 -96.6292      45 -96.4067
      46 -96.8516      47 -96.9182      48 -96.2811      49 -96.1857      50 -97.3424
      51 -97.0410      52 -96.9077      53 -97.6219      54 -97.5860      55 -97.5478
      56 -96.7708      57 -96.9257      58 -96.8972      59 -96.8336      60 -96.8432
      61 -96.7731      62 -96.8532      63 -96.8319      64 -96.3285      65 -97.0273
      66 -97.2510      67 -96.7567      68 -98.8286      69 -99.0888      70 -99.0728
      71 -99.0517      72 -96.1594      73 -96.5907      74 -97.0852      75 -96.6842
      76 -96.6376      77 -95.8884      78 -97.0333      79 -96.4992      80 -97.1005
      81 -95.8959      82 -96.8823      83 -96.7248      84 -97.3419      85 -97.1395
      86 -96.2466      87 -97.8276      88 -91.9247      89 -92.3387      90 -91.7078
      91 -91.9396      92 -72.2359      93 -73.3534      94 -73.8277      95 -72.8487
      96 -72.2272      97 -72.7180      98 -72.9024      99 -72.7575     100 -72.5274
     101 -72.0065     102 -73.6064     103 -72.4666     104 -72.7107     105 -72.4499
     106 -73.0188     107 -72.8550     108 -72.6611     109 -72.4178
```

The point-charge model gives +0.276 eV for the images. Beyond 6.31 Å the 64 far atoms' potentials differ from the model's by +0.036 V, with a scatter of 0.153 V. So E_corr = 0.276 − (+1)(0.036) = +0.240 eV.

E_defect − E_perfect = −879.2062 − (−869.9112) = −9.295 eV.

With the second sampling of k the same atoms gave this.

```
   1 F= -.87918751E+03 E0= -.87918751E+03  d E =-.121484E-15  mag=    -0.0000
```

There the difference is −879.1875 − (−869.8993) = −9.288 eV. The error bar is √(0.007² + 0.153² + 0.018²), which is rounded to 0.16 eV.

Against the pure elements, with E_F = 0, E_f = −9.295 + (0.240) − (−7.321) + (+1)(2.439) = 0.70 ± 0.16 eV. It becomes 0.70 − (−1.11) = 1.81 eV when fixed by the rival phases.

##### Charge 0

VASP printed this energy after each step of the relaxation, in eV, and then these last iterations.

```
   1 F= -.87497887E+03 E0= -.87497887E+03  d E =-.189316E-19  mag=     1.0009
   1 F= -.87597246E+03 E0= -.87597246E+03  d E =-.875972E+03  mag=     0.9980
   2 F= -.87621300E+03 E0= -.87621300E+03  d E =-.876213E+03  mag=     1.0006
   3 F= -.87628676E+03 E0= -.87628676E+03  d E =-.876287E+03  mag=     0.9995
   4 F= -.87633301E+03 E0= -.87633301E+03  d E =-.876333E+03  mag=     0.9996
   5 F= -.87636906E+03 E0= -.87636906E+03  d E =-.876369E+03  mag=     1.0002
   6 F= -.87639122E+03 E0= -.87639122E+03  d E =-.876391E+03  mag=     0.9999
   7 F= -.87640286E+03 E0= -.87640286E+03  d E =-.876403E+03  mag=     1.0003
   8 F= -.87641005E+03 E0= -.87641005E+03  d E =-.876410E+03  mag=     0.9992
   9 F= -.87640020E+03 E0= -.87640020E+03  d E =-.876400E+03  mag=     0.9998
  10 F= -.87641974E+03 E0= -.87641974E+03  d E =-.876420E+03  mag=     1.0004
  11 F= -.87642311E+03 E0= -.87642311E+03  d E =-.876423E+03  mag=     0.9999
  12 F= -.87642251E+03 E0= -.87642251E+03  d E =-.876423E+03  mag=     0.9998
  13 F= -.87643226E+03 E0= -.87643226E+03  d E =-.876432E+03  mag=     1.0000
  14 F= -.87643542E+03 E0= -.87643542E+03  d E =-.876435E+03  mag=     0.9999
  15 F= -.87643482E+03 E0= -.87643482E+03  d E =-.876435E+03  mag=     1.0002
  16 F= -.87643744E+03 E0= -.87643744E+03  d E =-.876437E+03  mag=     0.9998
  17 F= -.87643863E+03 E0= -.87643863E+03  d E =-.876439E+03  mag=     1.0000
  18 F= -.87643370E+03 E0= -.87643370E+03  d E =-.876434E+03  mag=     0.9998
  19 F= -.87643829E+03 E0= -.87643829E+03  d E =-.876438E+03  mag=     1.0001
  20 F= -.87643564E+03 E0= -.87643564E+03  d E =-.876436E+03  mag=     1.0001
  21 F= -.87643978E+03 E0= -.87643978E+03  d E =-.876440E+03  mag=     1.0000
   1 F= -.87643906E+03 E0= -.87643906E+03  d E =-.671263E-22  mag=     1.0000

       N       E                     dE             d eps       ncg     rms          rms(c)
...
DAV:   4    -0.876436137171E+03    0.27766E-01   -0.33332E-01  2208   0.104E+00    0.663E-01
DAV:   5    -0.876441384621E+03   -0.52475E-02   -0.68757E-02  2272   0.773E-01    0.947E-01
DAV:   6    -0.876442378370E+03   -0.99375E-03   -0.77400E-03  2760   0.477E-01    0.525E-01
DAV:   7    -0.876439402987E+03    0.29754E-02   -0.56023E-03  2144   0.244E-01    0.287E-01
DAV:   8    -0.876439061722E+03    0.34127E-03   -0.44704E-03  2408   0.192E-01    0.120E-01
DAV:   9    -0.876439056587E+03    0.51355E-05   -0.62156E-04  1032   0.103E-01
   1 F= -.87643906E+03 E0= -.87643906E+03  d E =-.671263E-22  mag=     1.0000

  free  energy   TOTEN  =      -876.43905659 eV
  energy  without entropy=     -876.43905659  energy(sigma->0) =     -876.43905659
```

It has 3 electrons more than the nominal charges would give. It started from PET-MAD's structure, with the bonds round one or two ions bent to hold the extra charge, slightly shaken. In 23 steps F fell by 1.46 eV, E0 ended at −876.4391 eV, and the largest force ended at 0.048 eV/Å. The cell's moment is 1.00 μB, against 0.00 without the defect. The relaxation and the second sampling of k took 242 min of wall time on 16 CPU cores.

Its atoms are B 1 to 5, Al 6 to 11, P 12 to 15, Cl 16 to 87, Co 88 to 91 and Cu 92 to 109. These are the relaxed atoms nearest to the defect, and any others that moved far, with the moments that VASP found in their spheres.

| Atom | From the defect (Å) | Offset x, y, z (Å) | Moved (Å) | Moment (μB) |
|---|---|---|---|---|
| B5 (the defect's) | 0.00 | 0.00 0.00 0.00 |  | 0.00 |
| Cl33 | 1.70 | 1.46 −0.10 0.85 | 0.97 | 0.00 |
| Cl28 | 1.71 | −1.60 −0.33 0.51 | 1.20 | 0.00 |
| P13 | 1.96 | 0.22 0.70 −1.82 | 0.60 | 0.00 |
| Cl68 | 3.12 | −0.10 2.64 −1.66 | 0.34 | 0.00 |
| Cl30 | 3.15 | −0.17 −3.05 −0.74 | 0.26 | 0.00 |
| Cl35 | 3.21 | −1.07 −0.14 −3.02 | 0.72 | 0.00 |
| Cl34 | 3.27 | 2.02 0.46 −2.54 | 0.66 | 0.00 |
| Cl27 | 3.33 | −0.85 2.48 2.06 | 0.22 | 0.00 |
| Cl22 | 3.93 | 0.23 −0.74 3.86 | 0.16 | 0.00 |
| Cl62 | 4.29 | 2.35 3.35 1.29 | 0.08 | 0.00 |
| Cl44 | 4.30 | 2.42 −3.12 1.70 | 0.37 | 0.00 |
| B1 | 4.42 | −1.14 −4.25 0.32 | 1.18 | 0.12 |
| Cl29 | 4.49 | −1.06 −3.82 2.11 | 0.24 | 0.04 |
| Cl31 | 5.34 | −2.78 −4.54 −0.33 | 0.47 | 0.02 |
| Cl49 | 5.54 | −4.97 −1.93 1.49 | 0.49 | 0.00 |
| Cl54 | 5.71 | −2.17 2.45 −4.69 | 0.34 | 0.00 |
| B2 | 5.97 | −5.77 −0.91 −1.21 | 0.51 | 0.00 |
| Cu97 | 6.02 | 2.44 −4.10 3.68 | 0.68 | 0.01 |
| Cu94 | 6.12 | −0.31 −5.92 1.50 | 0.50 | 0.16 |
| Cl40 | 6.58 | 0.08 0.36 −6.57 | 0.31 | 0.01 |

These pairs are much closer than any of their kind in the perfect crystal: P–B at 1.96 Å, B–Cu at 2.20 Å, B–Co at 2.34 Å and Co–Cu at 2.66 Å.

VASP's levels round the last filled one were these, in eV.

```
 spin component 1
 k-point     1 :       0.1880    0.3950    0.4580
  band No.  band energies     occupation
    391       2.3545      1.00000
    392       2.3675      1.00000
    393       2.3915      1.00000
    394       2.4242      1.00000
    395       2.4468      1.00000
    396       2.5521      1.00000
    397       3.2323      0.00000
    398       3.4491      0.00000
    399       3.9159      0.00000
    400       4.0257      0.00000
    401       4.1849      0.00000
    402       4.2353      0.00000
 spin component 2
 k-point     1 :       0.1880    0.3950    0.4580
  band No.  band energies     occupation
    390       2.3545      1.00000
    391       2.3657      1.00000
    392       2.3902      1.00000
    393       2.4244      1.00000
    394       2.4422      1.00000
    395       2.5506      1.00000
    396       3.2109      0.00000
    397       3.4456      0.00000
    398       3.8357      0.00000
    399       4.1635      0.00000
    400       4.2075      0.00000
    401       4.3077      0.00000
```

The mean potential at the atoms differs from the perfect cell's so that −0.053 eV is added to each, and the perfect cell's highest filled level, 2.426 eV, is taken away. The shares are from VASP's projections on the atoms.

| Spin | Band | Level (eV) | Filling | Atoms spanned | Largest shares |
|---|---|---|---|---|---|
| up | 396 | 0.07 | 1.00 | 5.5 | Cu99 27%, Cu97 24%, Cu92 18% |
| up | 397 | 0.75 | 0.00 | 4.8 | B5 39%, Cl33 13%, Cl68 11% |
| down | 395 | 0.07 | 1.00 | 5.3 | Cu99 27%, Cu97 25%, Cu92 19% |
| down | 396 | 0.73 | 0.00 | 5.4 | B5 37%, Cl33 13%, Cl68 11% |

E_defect − E_perfect = −876.4391 − (−869.9112) = −6.528 eV.

With the second sampling of k the same atoms gave this.

```
   1 F= -.87641553E+03 E0= -.87641553E+03  d E =-.598895E-27  mag=     1.0000
```

There the difference is −876.4155 − (−869.8993) = −6.516 eV. The error bar is √(0.012² + 0.003²), which is rounded to 0.01 eV.

Against the pure elements, with E_F = 0, E_f = −6.528 − (−7.321) = 0.79 ± 0.01 eV. It becomes 0.79 − (−1.11) = 1.90 eV when fixed by the rival phases.

##### Charge −1

VASP printed this energy after each step of the relaxation, in eV, and then these last iterations.

```
   1 F= -.87135108E+03 E0= -.87134596E+03  d E =-.102483E-01  mag=     1.3764
   1 F= -.87274643E+03 E0= -.87274258E+03  d E =-.872746E+03  mag=     1.6184
   2 F= -.87310573E+03 E0= -.87310155E+03  d E =-.873106E+03  mag=     1.5618
   3 F= -.87314307E+03 E0= -.87313912E+03  d E =-.873143E+03  mag=     1.6002
   4 F= -.87316708E+03 E0= -.87316317E+03  d E =-.873167E+03  mag=     1.6070
   5 F= -.87317312E+03 E0= -.87316983E+03  d E =-.873173E+03  mag=     1.7008
   6 F= -.87320766E+03 E0= -.87320484E+03  d E =-.873208E+03  mag=     1.7603
   7 F= -.87130338E+03 E0= -.87130338E+03  d E =-.871303E+03  mag=     2.0000
   8 F= -.87320884E+03 E0= -.87320826E+03  d E =-.873209E+03  mag=     1.9670
   9 F= -.87327380E+03 E0= -.87327380E+03  d E =-.873274E+03  mag=     2.0000
  10 F= -.87328676E+03 E0= -.87328675E+03  d E =-.873287E+03  mag=     2.0000
  11 F= -.87330259E+03 E0= -.87330244E+03  d E =-.873303E+03  mag=     1.9954
  12 F= -.87330110E+03 E0= -.87330104E+03  d E =-.873301E+03  mag=     1.9984
  13 F= -.87329991E+03 E0= -.87329991E+03  d E =-.873300E+03  mag=     2.0000
  14 F= -.87328362E+03 E0= -.87328362E+03  d E =-.873284E+03  mag=     2.0000
  15 F= -.87330625E+03 E0= -.87330625E+03  d E =-.873306E+03  mag=     2.0000
  16 F= -.87315389E+03 E0= -.87315368E+03  d E =-.873154E+03  mag=     1.9929
  17 F= -.87332149E+03 E0= -.87332144E+03  d E =-.873321E+03  mag=     1.9985
  18 F= -.87332314E+03 E0= -.87332313E+03  d E =-.873323E+03  mag=     1.9998
  19 F= -.87331716E+03 E0= -.87331716E+03  d E =-.873317E+03  mag=     2.0000
  20 F= -.87331354E+03 E0= -.87331354E+03  d E =-.873314E+03  mag=     2.0000
  21 F= -.87331634E+03 E0= -.87331634E+03  d E =-.873316E+03  mag=     2.0000
  22 F= -.87327048E+03 E0= -.87327048E+03  d E =-.873270E+03  mag=     1.9999
  23 F= -.87332543E+03 E0= -.87332543E+03  d E =-.873325E+03  mag=     2.0000
  24 F= -.87332940E+03 E0= -.87332939E+03  d E =-.873329E+03  mag=     1.9999
  25 F= -.87330558E+03 E0= -.87330557E+03  d E =-.873306E+03  mag=     1.9997
  26 F= -.87321143E+03 E0= -.87321143E+03  d E =-.873211E+03  mag=     2.0000
  27 F= -.87330819E+03 E0= -.87330819E+03  d E =-.873308E+03  mag=     2.0000
  28 F= -.87332055E+03 E0= -.87332055E+03  d E =-.873321E+03  mag=     2.0000
  29 F= -.87326693E+03 E0= -.87326693E+03  d E =-.873267E+03  mag=     2.0000
  30 F= -.87332904E+03 E0= -.87332904E+03  d E =-.873329E+03  mag=     1.9999
   1 F= -.87333213E+03 E0= -.87333213E+03  d E =-.388275E-05  mag=     2.0000

       N       E                     dE             d eps       ncg     rms          rms(c)
DAV:   1    -0.873332119540E+03   -0.87333E+03   -0.56867E-04   872   0.763E-02    0.533E-02
DAV:   2    -0.873332128693E+03   -0.91536E-05   -0.14504E-04   896   0.362E-02    0.479E-02
DAV:   3    -0.873332134807E+03   -0.61134E-05   -0.67744E-05   848   0.196E-02
   1 F= -.87333213E+03 E0= -.87333213E+03  d E =-.388275E-05  mag=     2.0000

  free  energy   TOTEN  =      -873.33213481 eV
  energy  without entropy=     -873.33213092  energy(sigma->0) =     -873.33213287
```

It has 4 electrons more than the nominal charges would give. It started from PET-MAD's structure, with the bonds round one or two ions bent to hold the extra charge, slightly shaken. In 32 steps F fell by 1.98 eV, E0 ended at −873.3321 eV, and the largest force ended at 0.050 eV/Å. The cell's moment is 2.00 μB, against 0.00 without the defect. The relaxation and the second sampling of k took 274 min of wall time on 16 CPU cores.

Its atoms are B 1 to 5, Al 6 to 11, P 12 to 15, Cl 16 to 87, Co 88 to 91 and Cu 92 to 109. These are the relaxed atoms nearest to the defect, and any others that moved far, with the moments that VASP found in their spheres.

| Atom | From the defect (Å) | Offset x, y, z (Å) | Moved (Å) | Moment (μB) |
|---|---|---|---|---|
| B5 (the defect's) | 0.00 | 0.00 0.00 0.00 |  | 0.23 |
| Cl33 | 1.75 | 1.47 0.04 0.95 | 1.04 | 0.04 |
| Cl28 | 1.76 | −1.61 −0.39 0.60 | 1.08 | 0.03 |
| P13 | 1.84 | 0.16 0.80 −1.65 | 0.61 | 0.09 |
| Cl35 | 3.13 | −1.17 0.05 −2.91 | 0.73 | 0.01 |
| Cl30 | 3.15 | −0.27 −3.05 −0.72 | 0.24 | 0.00 |
| Cl34 | 3.19 | 1.96 0.59 −2.45 | 0.69 | 0.01 |
| Cl68 | 3.37 | −0.07 2.86 −1.78 | 0.39 | 0.09 |
| Cl27 | 3.39 | −0.95 2.52 2.05 | 0.19 | 0.00 |
| Cl22 | 3.93 | 0.14 −0.68 3.87 | 0.16 | 0.00 |
| Cl44 | 4.21 | 2.43 −3.09 1.51 | 0.26 | 0.00 |
| Cl62 | 4.30 | 2.29 3.41 1.28 | 0.06 | 0.00 |
| B1 | 4.41 | −1.21 −4.23 0.34 | 1.21 | 0.12 |
| Cl29 | 4.50 | −1.13 −3.79 2.14 | 0.24 | 0.04 |
| Cl31 | 5.39 | −2.86 −4.55 −0.28 | 0.51 | 0.02 |
| Cl49 | 5.59 | −5.03 −1.89 1.52 | 0.49 | 0.00 |
| Cl54 | 5.79 | −2.23 2.54 −4.71 | 0.40 | 0.00 |
| B2 | 5.98 | −5.80 −0.85 −1.17 | 0.50 | 0.00 |
| Cu94 | 6.08 | −0.34 −5.86 1.57 | 0.46 | 0.15 |

These pairs are much closer than any of their kind in the perfect crystal: P–B at 1.84 Å, B–Cu at 2.22 Å, B–Co at 2.33 Å and Co–Cu at 2.66 Å.

VASP's levels round the last filled one were these, in eV.

```
 spin component 1
 k-point     1 :       0.1880    0.3950    0.4580
  band No.  band energies     occupation
    392       2.3377      1.00000
    393       2.3853      1.00000
    394       2.4102      1.00000
    395       2.5051      1.00000
    396       2.5618      1.00000
    397       3.0809      0.99997
    398       3.1981      0.00001
    399       3.7422      0.00000
    400       3.8583      0.00000
    401       4.0696      0.00000
    402       4.4441      0.00000
    403       4.5720      0.00000
 spin component 2
 k-point     1 :       0.1880    0.3950    0.4580
  band No.  band energies     occupation
    390       2.2252      1.00000
    391       2.3263      1.00000
    392       2.3794      1.00000
    393       2.4075      1.00000
    394       2.5013      1.00000
    395       2.5687      1.00000
    396       3.1951      0.00002
    397       3.8486      0.00000
    398       4.0920      0.00000
    399       4.1653      0.00000
    400       4.2132      0.00000
    401       4.3065      0.00000
```

The mean potential at the atoms differs from the perfect cell's so that −0.053 eV is added to each, and the perfect cell's highest filled level, 2.426 eV, is taken away. The shares are from VASP's projections on the atoms.

| Spin | Band | Level (eV) | Filling | Atoms spanned | Largest shares |
|---|---|---|---|---|---|
| up | 397 | 0.60 | 1.00 | 5.8 | B5 31%, Cl68 16%, P13 14% |
| up | 398 | 0.72 | 0.00 | 4.7 | P15 34%, Cl32 16%, Cl69 16% |
| down | 395 | 0.09 | 1.00 | 2.8 | Cu92 56%, Cu99 20%, Cl45 7% |
| down | 396 | 0.72 | 0.00 | 4.7 | P15 33%, Cl32 16%, Cl69 16% |

VASP's potentials at the atoms were these, in eV.

```
       1 -33.3098       2 -34.2095       3 -33.8654       4 -33.5350       5 -32.0286
       6 -81.5624       7 -81.7712       8 -81.5480       9 -81.9816      10 -81.6621
      11 -81.4331      12 -91.7958      13 -91.6508      14 -91.5106      15 -94.6013
      16 -96.6781      17 -97.7123      18 -97.7157      19 -97.6328      20 -96.8059
      21 -97.2659      22 -96.8544      23 -96.8595      24 -96.7689      25 -96.8089
      26 -97.0510      27 -96.7395      28 -96.6724      29 -97.4767      30 -97.5649
      31 -96.8970      32 -99.4843      33 -96.6524      34 -97.6514      35 -97.7170
      36 -96.3561      37 -96.4633      38 -97.1823      39 -96.5638      40 -96.6616
      41 -95.9617      42 -96.9499      43 -96.7176      44 -96.9130      45 -96.0125
      46 -97.1216      47 -96.5429      48 -96.4344      49 -96.2861      50 -97.4296
      51 -97.0229      52 -97.2189      53 -97.4192      54 -97.4013      55 -97.4355
      56 -97.0859      57 -96.8368      58 -97.1337      59 -97.1815      60 -96.9547
      61 -96.9026      62 -96.9680      63 -97.1397      64 -96.6777      65 -97.3173
      66 -97.5826      67 -96.9706      68 -97.0632      69 -99.4936      70 -99.4580
      71 -99.4595      72 -96.4105      73 -96.8299      74 -97.0759      75 -96.8242
      76 -96.9702      77 -96.2762      78 -97.0850      79 -96.8463      80 -97.3257
      81 -96.2164      82 -96.6824      83 -96.9635      84 -97.4854      85 -97.2136
      86 -96.4561      87 -98.1078      88 -91.8699      89 -90.8773      90 -91.9247
      91 -92.2472      92 -72.0720      93 -73.7151      94 -73.5613      95 -72.9099
      96 -72.4162      97 -72.9374      98 -73.0103      99 -72.6089     100 -72.8296
     101 -72.3410     102 -73.4383     103 -72.7244     104 -72.7449     105 -72.5192
     106 -73.2590     107 -72.9887     108 -72.9126     109 -72.1887
```

The point-charge model gives +0.276 eV for the images. Beyond 6.31 Å the 64 far atoms' potentials differ from the model's by −0.016 V, with a scatter of 0.150 V. So E_corr = 0.276 − (−1)(−0.016) = +0.260 eV.

E_defect − E_perfect = −873.3321 − (−869.9112) = −3.421 eV.

With the second sampling of k the same atoms gave this.

```
   1 F= -.87332491E+03 E0= -.87332491E+03  d E =-.155404E-05  mag=     2.0000
```

There the difference is −873.3249 − (−869.8993) = −3.426 eV. The error bar is √(0.005² + 0.150² + 0.004²), which is rounded to 0.15 eV.

Against the pure elements, with E_F = 0, E_f = −3.421 + (0.260) − (−7.321) + (−1)(2.439) = 1.72 ± 0.15 eV. It becomes 1.72 − (−1.11) = 2.83 eV when fixed by the rival phases.

##### Its transition levels

Its lowest states cross where E_F = (0.79 − (0.70))/1 = 0.09 eV, from +1 to 0 and E_F = (1.72 − (0.79))/1 = 0.93 eV, from 0 to −1.

#### The B-on-Al antisite, on site Al1

##### Charge +2, started with one P oxidised by two

VASP printed this energy after each step of the relaxation, in eV, and then these last iterations.

```
   1 F= -.87138031E+03 E0= -.87136606E+03  d E =-.284985E-01  mag=     0.0266
   1 F= -.87165313E+03 E0= -.87163909E+03  d E =-.871653E+03  mag=    -0.0830
   2 F= -.87165326E+03 E0= -.87163945E+03  d E =-.871653E+03  mag=    -0.0857
   3 F= -.87073969E+03 E0= -.87073030E+03  d E =-.870740E+03  mag=    -1.0555
   4 F= -.87165778E+03 E0= -.87164873E+03  d E =-.871658E+03  mag=    -0.9895
   5 F= -.87174355E+03 E0= -.87173463E+03  d E =-.871744E+03  mag=    -0.9834
   6 F= -.87171455E+03 E0= -.87170557E+03  d E =-.871715E+03  mag=    -0.9521
   1 F= -.87175411E+03 E0= -.87174697E+03  d E =-.142788E-01  mag=    -1.0997
   1 F= -.87173274E+03 E0= -.87172273E+03  d E =-.200373E-01  mag=     1.1410
   1 F= -.87176102E+03 E0= -.87175170E+03  d E =-.871761E+03  mag=     1.5227
   2 F= -.87178714E+03 E0= -.87178043E+03  d E =-.871787E+03  mag=     1.8348
   3 F= -.87044629E+03 E0= -.87044137E+03  d E =-.870446E+03  mag=     1.9442
   4 F= -.87169583E+03 E0= -.87169087E+03  d E =-.871696E+03  mag=     1.9875
   5 F= -.87178176E+03 E0= -.87177602E+03  d E =-.871782E+03  mag=     2.0000
   6 F= -.87157576E+03 E0= -.87157078E+03  d E =-.871576E+03  mag=     2.0000
   7 F= -.87171939E+03 E0= -.87171577E+03  d E =-.871719E+03  mag=     2.0000
   8 F= -.87153252E+03 E0= -.87152709E+03  d E =-.871533E+03  mag=     2.0000
   9 F= -.87170979E+03 E0= -.87170442E+03  d E =-.871710E+03  mag=     2.0000
  10 F= -.87143417E+03 E0= -.87142928E+03  d E =-.871434E+03  mag=     2.0000
  11 F= -.87169763E+03 E0= -.87169257E+03  d E =-.871698E+03  mag=     2.0000
  12 F= -.87174795E+03 E0= -.87174244E+03  d E =-.871748E+03  mag=     2.0000
   1 F= -.87175832E+03 E0= -.87175391E+03  d E =-.881898E-02  mag=     2.0000
   1 F= -.87182458E+03 E0= -.87181992E+03  d E =-.931156E-02  mag=     2.0000
   1 F= -.87173216E+03 E0= -.87172138E+03  d E =-.215581E-01  mag=     1.1396
   1 F= -.87177903E+03 E0= -.87177268E+03  d E =-.871779E+03  mag=     1.9018
   2 F= -.86910078E+03 E0= -.86909573E+03  d E =-.869101E+03  mag=     2.0000
   3 F= -.87144848E+03 E0= -.87144206E+03  d E =-.871448E+03  mag=     2.0000
   4 F= -.87175888E+03 E0= -.87175345E+03  d E =-.871759E+03  mag=     2.0000
   5 F= -.87179347E+03 E0= -.87178766E+03  d E =-.871793E+03  mag=     2.0000
   6 F= -.87173526E+03 E0= -.87173110E+03  d E =-.871735E+03  mag=     2.0000
   7 F= -.87151123E+03 E0= -.87150708E+03  d E =-.871511E+03  mag=     2.0000
   8 F= -.87167162E+03 E0= -.87166772E+03  d E =-.871672E+03  mag=     2.0000
   9 F= -.87174986E+03 E0= -.87174471E+03  d E =-.871750E+03  mag=     2.0000
  10 F= -.87168953E+03 E0= -.87168394E+03  d E =-.871690E+03  mag=     2.0000
  11 F= -.87146009E+03 E0= -.87145613E+03  d E =-.871460E+03  mag=     2.0000
  12 F= -.87056675E+03 E0= -.87056278E+03  d E =-.870567E+03  mag=     2.0000
   1 F= -.87152187E+03 E0= -.87151779E+03  d E =-.816455E-02  mag=     2.0000
   1 F= -.87181288E+03 E0= -.87180785E+03  d E =-.100626E-01  mag=     2.0000

       N       E                     dE             d eps       ncg     rms          rms(c)
DAV:   1    -0.871814733144E+03   -0.87181E+03   -0.16382E-02  1020   0.167E-01    0.184E+00
DAV:   2    -0.871812544327E+03    0.21888E-02   -0.85703E-03   915   0.223E-01    0.536E-01
DAV:   3    -0.871812880213E+03   -0.33589E-03   -0.93534E-04   915   0.979E-02
   1 F= -.87181288E+03 E0= -.87180785E+03  d E =-.100626E-01  mag=     2.0000

  free  energy   TOTEN  =      -871.81288021 eV
  energy  without entropy=     -871.80281763  energy(sigma->0) =     -871.80784892
```

It started from the atoms of charge 0, with that cation's neighbours drawn in. In 38 steps F fell by 0.43 eV, E0 ended at −871.8079 eV, and the largest force ended at 0.243 eV/Å. The cell's moment is 2.00 μB, against 0.00 without the defect. The last 15 of those steps, a run of their own, and the second sampling of k took 118 min of wall time on 60 CPU cores.

Its atoms are B 1 to 5, Al 6 to 10, P 11 to 14, Cl 15 to 86, Co 87 to 90 and Cu 91 to 108. These are the relaxed atoms nearest to the defect, and any others that moved far, with the moments that VASP found in their spheres.

| Atom | From the defect (Å) | Offset x, y, z (Å) | Moved (Å) | Moment (μB) |
|---|---|---|---|---|
| B3 (the defect's) | 0.00 | 0.00 0.00 0.00 | 0.05 | 0.00 |
| Cl76 | 1.79 | 0.44 −0.61 1.63 | 0.30 | 0.00 |
| Cl78 | 1.88 | 1.41 −0.14 −1.23 | 0.33 | 0.00 |
| Cl75 | 1.89 | −0.58 1.79 0.19 | 0.30 | 0.00 |
| Cl41 | 1.90 | −1.40 −1.02 −0.79 | 0.25 | 0.01 |
| Cu100 | 3.39 | 3.24 0.93 −0.30 | 0.18 | 0.18 |
| Cu95 | 3.40 | −3.12 −1.16 0.71 | 0.14 | 0.11 |
| Cu102 | 3.54 | −1.16 2.81 −1.81 | 0.17 | 0.02 |
| Cl24 | 4.16 | −3.96 1.04 0.74 | 0.04 | 0.00 |
| Cl82 | 4.17 | 0.73 2.71 −3.08 | 0.04 | −0.04 |
| Cl80 | 4.22 | 2.85 3.11 0.00 | 0.12 | 0.05 |
| Cl71 | 4.29 | −2.69 −1.85 2.78 | 0.07 | 0.06 |
| Cl61 | 4.31 | −3.02 1.63 −2.61 | 0.06 | 0.00 |
| Cl37 | 4.32 | −0.35 −4.20 0.96 | 0.07 | 0.04 |

VASP's levels round the last filled one were these, in eV.

```
 spin component 1
 k-point     1 :       0.1880    0.3950    0.4580
  band No.  band energies     occupation
    389       1.6980      1.00000
    390       1.7280      1.00000
    391       1.7459      1.00000
    392       1.7750      1.00000
    393       1.7831      1.00000
    394       1.8307      1.00000
    395       3.4659      0.00000
    396       3.5382      0.00000
    397       3.7910      0.00000
    398       3.8372      0.00000
    399       3.8769      0.00000
    400       3.9082      0.00000
 spin component 2
 k-point     1 :       0.1880    0.3950    0.4580
  band No.  band energies     occupation
    387       1.8264      1.00000
    388       1.8350      1.00000
    389       1.8814      0.99999
    390       1.8837      0.99998
    391       1.9176      0.95417
    392       1.9277      0.83343
    393       1.9579      0.12141
    394       1.9603      0.09102
    395       3.4621      0.00000
    396       3.5339      0.00000
    397       4.0126      0.00000
    398       4.0316      0.00000
```

The mean potential at the atoms differs from the perfect cell's so that +0.122 eV is added to each, and the perfect cell's highest filled level, 2.426 eV, is taken away. The shares are from VASP's projections on the atoms.

| Spin | Band | Level (eV) | Filling | Atoms spanned | Largest shares |
|---|---|---|---|---|---|
| up | 394 | −0.47 | 1.00 | 1.5 | Cu93 80%, Cl28 4%, Cl25 3% |
| up | 395 | 1.16 | 0.00 | 4.6 | P14 34%, Cl31 17%, Cl68 17% |
| down | 392 | −0.38 | 0.83 | 3.9 | Cu95 41%, Cu104 28%, Cu102 9% |
| down | 393 | −0.35 | 0.12 | 14.2 | Cu91 11%, Cu107 11%, Cu100 11% |

The orbital that holds the hole, or part of it, spans 3.9 atoms and lies near the valence band's edge, so the hole has gone to the band. From this start the defect doesn't localise that carrier, so this isn't counted as a charge state of its own. The carrier is taken as free, which leaves out any weaker binding.

##### Charge +1

VASP printed this energy after each step of the relaxation, in eV, and then these last iterations.

```
   1 F= -.86703517E+03 E0= -.86702961E+03  d E =-.111146E-01  mag=    -0.9995
   1 F= -.86837375E+03 E0= -.86836640E+03  d E =-.868374E+03  mag=     2.7725
   1 F= -.86925139E+03 E0= -.86924589E+03  d E =-.110133E-01  mag=     1.0000
   1 F= -.86967978E+03 E0= -.86967417E+03  d E =-.112200E-01  mag=     1.0000
   1 F= -.86960929E+03 E0= -.86960373E+03  d E =-.111117E-01  mag=     1.0000
   1 F= -.86967907E+03 E0= -.86967350E+03  d E =-.111319E-01  mag=     1.0000
   1 F= -.86968884E+03 E0= -.86968325E+03  d E =-.869689E+03  mag=     1.0000
   2 F= -.86960083E+03 E0= -.86959524E+03  d E =-.869601E+03  mag=     1.0000
   3 F= -.86970818E+03 E0= -.86970258E+03  d E =-.869708E+03  mag=     1.0000
   4 F= -.86968907E+03 E0= -.86968347E+03  d E =-.869689E+03  mag=     1.0000
   5 F= -.86971270E+03 E0= -.86970709E+03  d E =-.869713E+03  mag=     1.0000
   6 F= -.86960654E+03 E0= -.86960093E+03  d E =-.869607E+03  mag=     1.0000
   7 F= -.86971921E+03 E0= -.86971359E+03  d E =-.869719E+03  mag=     1.0000
   8 F= -.86972042E+03 E0= -.86971481E+03  d E =-.869720E+03  mag=     1.0000
   9 F= -.86971583E+03 E0= -.86971022E+03  d E =-.869716E+03  mag=     1.0000
  10 F= -.86969619E+03 E0= -.86969058E+03  d E =-.869696E+03  mag=     1.0000
  11 F= -.86963422E+03 E0= -.86962860E+03  d E =-.869634E+03  mag=     1.0000
  12 F= -.86971647E+03 E0= -.86971084E+03  d E =-.869716E+03  mag=     1.0000
  13 F= -.86970005E+03 E0= -.86969442E+03  d E =-.869700E+03  mag=     1.0000
  14 F= -.86971256E+03 E0= -.86970694E+03  d E =-.869713E+03  mag=     1.0000
   1 F= -.86972246E+03 E0= -.86971692E+03  d E =-.110764E-01  mag=     1.0000

       N       E                     dE             d eps       ncg     rms          rms(c)
DAV:   1    -0.869732834209E+03   -0.86973E+03   -0.59564E-02  1230   0.362E-01    0.314E+00
DAV:   2    -0.869724090514E+03    0.87437E-02   -0.44263E-03  1155   0.355E-01    0.191E+00
DAV:   3    -0.869722460229E+03    0.16303E-02   -0.30708E-03   960   0.223E-01
   1 F= -.86972246E+03 E0= -.86971692E+03  d E =-.110764E-01  mag=     1.0000

  free  energy   TOTEN  =      -869.72246023 eV
  energy  without entropy=     -869.71138381  energy(sigma->0) =     -869.71692202
```

It started from the perfect crystal's positions, with the bonds round one or two ions bent to hold the extra charge, slightly shaken. In 21 steps F fell by 2.69 eV, E0 ended at −869.7169 eV, and the largest force ended at 0.158 eV/Å. The cell's moment is 1.00 μB, against 0.00 without the defect. The last 16 of those steps, a run of their own, and the second sampling of k took 64 min of wall time on 60 CPU cores.

Its atoms are B 1 to 5, Al 6 to 10, P 11 to 14, Cl 15 to 86, Co 87 to 90 and Cu 91 to 108. These are the relaxed atoms nearest to the defect, and any others that moved far, with the moments that VASP found in their spheres.

| Atom | From the defect (Å) | Offset x, y, z (Å) | Moved (Å) | Moment (μB) |
|---|---|---|---|---|
| B3 (the defect's) | 0.00 | 0.00 0.00 0.00 | 0.06 | 0.00 |
| Cl19 | 1.86 | −0.42 1.78 0.31 | 0.28 | 0.00 |
| Cl22 | 1.87 | −1.46 −0.91 −0.73 | 0.26 | 0.00 |
| Cl21 | 1.87 | 1.40 −0.18 −1.23 | 0.34 | 0.00 |
| Cl56 | 1.87 | 0.52 −0.78 1.62 | 0.27 | 0.00 |
| Cu95 | 3.52 | 3.36 0.87 −0.54 | 0.19 | 0.04 |
| Cu108 | 3.53 | −0.77 −0.20 3.44 | 0.15 | 0.12 |
| Cu101 | 3.53 | −2.83 −1.94 0.84 | 0.09 | 0.00 |
| Cu91 | 3.56 | −1.15 2.99 −1.56 | 0.20 | 0.09 |
| Cl15 | 4.10 | −2.99 −0.64 2.73 | 0.03 | −0.04 |
| Cl24 | 4.24 | 2.75 3.17 −0.56 | 0.05 | 0.00 |
| Cl71 | 4.30 | 4.01 0.30 1.52 | 0.03 | 0.05 |
| Cl38 | 4.33 | 2.95 −3.14 0.37 | 0.04 | 0.04 |
| Cl26 | 4.37 | 0.54 2.86 −3.25 | 0.04 | 0.00 |

VASP's levels round the last filled one were these, in eV.

```
 spin component 1
 k-point     1 :       0.1880    0.3950    0.4580
  band No.  band energies     occupation
    389       1.8895      1.00000
    390       1.9177      1.00000
    391       1.9296      1.00000
    392       1.9511      1.00000
    393       1.9605      1.00000
    394       1.9818      1.00000
    395       3.4803      0.00000
    396       3.4946      0.00000
    397       3.8196      0.00000
    398       3.8713      0.00000
    399       3.9260      0.00000
    400       3.9758      0.00000
 spin component 2
 k-point     1 :       0.1880    0.3950    0.4580
  band No.  band energies     occupation
    388       1.9705      1.00000
    389       1.9837      1.00000
    390       2.0028      1.00000
    391       2.0105      1.00000
    392       2.0209      1.00000
    393       2.0929      0.57637
    394       2.0983      0.42363
    395       3.4759      0.00000
    396       3.4913      0.00000
    397       4.0160      0.00000
    398       4.0180      0.00000
    399       4.1724      0.00000
```

The mean potential at the atoms differs from the perfect cell's so that +0.091 eV is added to each, and the perfect cell's highest filled level, 2.426 eV, is taken away. The shares are from VASP's projections on the atoms.

| Spin | Band | Level (eV) | Filling | Atoms spanned | Largest shares |
|---|---|---|---|---|---|
| up | 394 | −0.35 | 1.00 | 1.5 | Cu104 82%, Cl35 5%, Cl57 3% |
| up | 395 | 1.15 | 0.00 | 4.7 | P14 34%, Cl31 16%, Cl69 16% |
| down | 393 | −0.24 | 0.58 | 7.1 | Cu100 27%, Cu107 19%, Cu99 14% |
| down | 394 | −0.24 | 0.42 | 8.3 | Cu108 21%, Cu98 20%, Cu91 13% |

The orbital that holds the hole, or part of it, spans 7.1 atoms and lies near the valence band's edge, so the hole has gone to the band. From this start the defect doesn't localise that carrier, so this isn't counted as a charge state of its own. The carrier is taken as free, which leaves out any weaker binding.

##### Charge 0, from Al3

VASP printed this energy after each step of the relaxation, in eV, and then these last iterations.

```
   1 F= -.86753992E+03 E0= -.86753992E+03  d E =-.290737E-17  mag=    -0.0001
   1 F= -.86757982E+03 E0= -.86757982E+03  d E =-.867580E+03  mag=    -0.0000
   2 F= -.86759913E+03 E0= -.86759913E+03  d E =-.867599E+03  mag=    -0.0000
   3 F= -.86760307E+03 E0= -.86760307E+03  d E =-.867603E+03  mag=    -0.0000
   4 F= -.86760567E+03 E0= -.86760567E+03  d E =-.867606E+03  mag=    -0.0000
   5 F= -.86760618E+03 E0= -.86760618E+03  d E =-.867606E+03  mag=    -0.0000
   6 F= -.86760940E+03 E0= -.86760940E+03  d E =-.867609E+03  mag=    -0.0000
   7 F= -.86760519E+03 E0= -.86760519E+03  d E =-.867605E+03  mag=    -0.0000
   8 F= -.86761006E+03 E0= -.86761006E+03  d E =-.867610E+03  mag=    -0.0000
   9 F= -.86761082E+03 E0= -.86761082E+03  d E =-.867611E+03  mag=    -0.0000
  10 F= -.86761238E+03 E0= -.86761238E+03  d E =-.867612E+03  mag=    -0.0000
   1 F= -.86761253E+03 E0= -.86761253E+03  d E =-.129777E-12  mag=    -0.0000
   1 F= -.86756643E+03 E0= -.86756643E+03  d E =-.187564E-25  mag=    -0.0000
   1 F= -.86760970E+03 E0= -.86760970E+03  d E =-.818440E-13  mag=    -0.0000

       N       E                     dE             d eps       ncg     rms          rms(c)
DAV:   1    -0.867609630922E+03   -0.86761E+03   -0.16032E-03   912   0.121E-01    0.571E-02
DAV:   2    -0.867609675771E+03   -0.44848E-04   -0.52843E-04   912   0.815E-02    0.517E-02
DAV:   3    -0.867609703668E+03   -0.27898E-04   -0.26818E-04   912   0.439E-02
   1 F= -.86760970E+03 E0= -.86760970E+03  d E =-.818440E-13  mag=    -0.0000

  free  energy   TOTEN  =      -867.60970367 eV
  energy  without entropy=     -867.60970367  energy(sigma->0) =     -867.60970367
```

At this charge every ion could keep its nominal one. It started from PET-OMat's structure, slightly shaken. In 14 steps F fell by 0.07 eV, E0 ended at −867.6097 eV, and the largest force ended at 0.086 eV/Å. The cell's moment is 0.00 μB, against 0.00 without the defect. The relaxation and the second sampling of k took 400 min of wall time on 16 CPU cores.

Its atoms are B 1 to 5, Al 6 to 10, P 11 to 14, Cl 15 to 86, Co 87 to 90 and Cu 91 to 108. These are the relaxed atoms nearest to the defect, and any others that moved far, with the moments that VASP found in their spheres.

| Atom | From the defect (Å) | Offset x, y, z (Å) | Moved (Å) | Moment (μB) |
|---|---|---|---|---|
| B3 (the defect's) | 0.00 | 0.00 0.00 0.00 | 0.04 | 0.00 |
| Cl76 | 1.80 | 0.43 −0.61 1.64 | 0.28 | 0.00 |
| Cl78 | 1.87 | 1.43 −0.14 −1.19 | 0.32 | 0.00 |
| Cl75 | 1.89 | −0.56 1.80 0.18 | 0.28 | 0.00 |
| Cl41 | 1.90 | −1.40 −1.03 −0.78 | 0.28 | 0.00 |
| Cu100 | 3.42 | 3.25 0.98 −0.34 | 0.13 | 0.00 |
| Cu95 | 3.44 | −3.12 −1.26 0.72 | 0.11 | 0.03 |
| Cu102 | 3.55 | −1.17 2.81 −1.82 | 0.15 | −0.03 |
| Cl24 | 4.15 | −3.96 0.99 0.75 | 0.01 | 0.00 |
| Cl82 | 4.16 | 0.71 2.70 −3.08 | 0.03 | −0.05 |
| Cl80 | 4.23 | 2.85 3.13 0.10 | 0.04 | 0.00 |
| Cl37 | 4.30 | −0.33 −4.17 0.96 | 0.02 | 0.04 |
| Cl61 | 4.32 | −3.04 1.65 −2.60 | 0.03 | 0.00 |
| Cl71 | 4.34 | −2.71 −1.85 2.83 | 0.03 | 0.05 |

VASP's levels round the last filled one were these, in eV.

```
 spin component 1
 k-point     1 :       0.1880    0.3950    0.4580
  band No.  band energies     occupation
    389       2.2952      1.00000
    390       2.3046      1.00000
    391       2.3284      1.00000
    392       2.3388      1.00000
    393       2.3769      1.00000
    394       2.3817      1.00000
    395       3.3834      0.00000
    396       3.4064      0.00000
    397       3.7802      0.00000
    398       3.8355      0.00000
    399       3.9297      0.00000
    400       3.9555      0.00000
 spin component 2
 k-point     1 :       0.1880    0.3950    0.4580
  band No.  band energies     occupation
    389       2.2954      1.00000
    390       2.3036      1.00000
    391       2.3275      1.00000
    392       2.3379      1.00000
    393       2.3766      1.00000
    394       2.3814      1.00000
    395       3.3785      0.00000
    396       3.4030      0.00000
    397       4.0069      0.00000
    398       4.0110      0.00000
    399       4.1513      0.00000
    400       4.1632      0.00000
```

The mean potential at the atoms differs from the perfect cell's so that +0.053 eV is added to each, and the perfect cell's highest filled level, 2.426 eV, is taken away. The shares are from VASP's projections on the atoms.

| Spin | Band | Level (eV) | Filling | Atoms spanned | Largest shares |
|---|---|---|---|---|---|
| up | 394 | 0.01 | 1.00 | 3.4 | Cu91 50%, Cu100 18%, Cu98 10% |
| up | 395 | 1.01 | 0.00 | 4.7 | P14 34%, Cl31 16%, Cl70 16% |
| down | 394 | 0.01 | 1.00 | 3.2 | Cu91 53%, Cu100 15%, Cu98 11% |
| down | 395 | 1.01 | 0.00 | 4.8 | P14 33%, Cl31 16%, Cl68 16% |

E_defect − E_perfect = −867.6097 − (−869.9112) = 2.301 eV.

With the second sampling of k the same atoms gave this.

```
   1 F= -.86760072E+03 E0= -.86760072E+03  d E =-.595951E-18  mag=    -0.0000
```

There the difference is −867.6007 − (−869.8993) = 2.299 eV. The error bar is √(0.003² + 0.004²), which is rounded to 0.01 eV.

Against the pure elements, with E_F = 0, E_f = 2.301 + (−6.668) − (−7.321) = 2.95 ± 0.01 eV. It becomes 2.95 + (−3.86) − (−1.11) = 0.20 eV when fixed by the rival phases.

##### Charge 0, another start

VASP printed this energy after each step of the relaxation, in eV, and then these last iterations.

```
   1 F= -.86742473E+03 E0= -.86742473E+03  d E =-.793852E-11  mag=    -0.0001
   1 F= -.86748400E+03 E0= -.86748400E+03  d E =-.867484E+03  mag=    -0.0000
   2 F= -.86751035E+03 E0= -.86751035E+03  d E =-.867510E+03  mag=    -0.0000
   3 F= -.86751639E+03 E0= -.86751639E+03  d E =-.867516E+03  mag=    -0.0000
   4 F= -.86751999E+03 E0= -.86751999E+03  d E =-.867520E+03  mag=    -0.0000
   5 F= -.86752123E+03 E0= -.86752123E+03  d E =-.867521E+03  mag=    -0.0000
   6 F= -.86752006E+03 E0= -.86752006E+03  d E =-.867520E+03  mag=    -0.0000
   7 F= -.86751339E+03 E0= -.86751339E+03  d E =-.867513E+03  mag=    -0.0000
   8 F= -.86749693E+03 E0= -.86749693E+03  d E =-.867497E+03  mag=    -0.0000
   9 F= -.86751874E+03 E0= -.86751874E+03  d E =-.867519E+03  mag=    -0.0000
  10 F= -.86752260E+03 E0= -.86752260E+03  d E =-.867523E+03  mag=    -0.0000
  11 F= -.86751775E+03 E0= -.86751775E+03  d E =-.867518E+03  mag=    -0.0000
  12 F= -.86752358E+03 E0= -.86752358E+03  d E =-.867524E+03  mag=    -0.0000
   1 F= -.86752368E+03 E0= -.86752368E+03  d E =-.202043E-13  mag=    -0.0000

       N       E                     dE             d eps       ncg     rms          rms(c)
DAV:   1    -0.867523595751E+03   -0.86752E+03   -0.24620E-04   976   0.295E-01    0.291E-02
DAV:   2    -0.867523635324E+03   -0.39573E-04   -0.49872E-04   864   0.101E-01    0.294E-02
DAV:   3    -0.867523661824E+03   -0.26500E-04   -0.29947E-04   864   0.542E-02    0.317E-02
DAV:   4    -0.867523682372E+03   -0.20549E-04   -0.16074E-04   864   0.312E-02
   1 F= -.86752368E+03 E0= -.86752368E+03  d E =-.202043E-13  mag=    -0.0000

  free  energy   TOTEN  =      -867.52368237 eV
  energy  without entropy=     -867.52368237  energy(sigma->0) =     -867.52368237
```

At this charge every ion could keep its nominal one. It started from PET-MAD's structure, slightly shaken. In 14 steps F fell by 0.10 eV, E0 ended at −867.5237 eV, and the largest force ended at 0.056 eV/Å. The cell's moment is 0.00 μB, against 0.00 without the defect. The relaxation and the second sampling of k took 46 min of wall time on 16 CPU cores.

Its atoms are B 1 to 5, Al 6 to 10, P 11 to 14, Cl 15 to 86, Co 87 to 90 and Cu 91 to 108. These are the relaxed atoms nearest to the defect, and any others that moved far, with the moments that VASP found in their spheres.

| Atom | From the defect (Å) | Offset x, y, z (Å) | Moved (Å) | Moment (μB) |
|---|---|---|---|---|
| B3 (the defect's) | 0.00 | 0.00 0.00 0.00 | 0.05 | 0.00 |
| Cl19 | 1.86 | −0.43 1.78 0.29 | 0.26 | 0.00 |
| Cl21 | 1.87 | 1.39 −0.18 −1.23 | 0.34 | 0.00 |
| Cl56 | 1.87 | 0.50 −0.78 1.62 | 0.28 | 0.00 |
| Cl22 | 1.88 | −1.46 −0.90 −0.75 | 0.28 | 0.00 |
| Cu95 | 3.50 | 3.36 0.84 −0.55 | 0.18 | 0.02 |
| Cu101 | 3.53 | −2.84 −1.93 0.82 | 0.11 | 0.00 |
| Cu91 | 3.54 | −1.18 2.97 −1.54 | 0.21 | 0.00 |
| Cu108 | 3.55 | −0.80 −0.23 3.45 | 0.14 | −0.01 |
| Cl15 | 4.11 | −3.01 −0.66 2.72 | 0.04 | −0.04 |
| Cl24 | 4.21 | 2.75 3.14 −0.57 | 0.04 | 0.00 |
| Cl71 | 4.27 | 3.98 0.28 1.52 | 0.03 | 0.05 |
| Cl38 | 4.32 | 2.93 −3.15 0.35 | 0.02 | 0.04 |
| Cl26 | 4.33 | 0.50 2.82 −3.25 | 0.03 | 0.00 |

VASP's levels round the last filled one were these, in eV.

```
 spin component 1
 k-point     1 :       0.1880    0.3950    0.4580
  band No.  band energies     occupation
    389       2.2239      1.00000
    390       2.2754      1.00000
    391       2.2949      1.00000
    392       2.3089      1.00000
    393       2.3330      1.00000
    394       2.3787      1.00000
    395       3.3924      0.00000
    396       3.4164      0.00000
    397       3.8227      0.00000
    398       3.8489      0.00000
    399       3.9484      0.00000
    400       3.9889      0.00000
 spin component 2
 k-point     1 :       0.1880    0.3950    0.4580
  band No.  band energies     occupation
    389       2.2224      1.00000
    390       2.2778      1.00000
    391       2.2940      1.00000
    392       2.3085      1.00000
    393       2.3321      1.00000
    394       2.3785      1.00000
    395       3.3882      0.00000
    396       3.4129      0.00000
    397       3.9828      0.00000
    398       4.0095      0.00000
    399       4.1512      0.00000
    400       4.1639      0.00000
```

The mean potential at the atoms differs from the perfect cell's so that +0.057 eV is added to each, and the perfect cell's highest filled level, 2.426 eV, is taken away. The shares are from VASP's projections on the atoms.

| Spin | Band | Level (eV) | Filling | Atoms spanned | Largest shares |
|---|---|---|---|---|---|
| up | 394 | 0.01 | 1.00 | 2.1 | Cu100 68%, Cu107 14%, Cl80 6% |
| up | 395 | 1.02 | 0.00 | 4.6 | P12 34%, Cl67 16%, Cl33 16% |
| down | 394 | 0.01 | 1.00 | 2.1 | Cu100 67%, Cu107 14%, Cl80 6% |
| down | 395 | 1.02 | 0.00 | 4.8 | P12 33%, Cl67 16%, Cl33 16% |

E_defect − E_perfect = −867.5237 − (−869.9112) = 2.387 eV.

With the second sampling of k the same atoms gave this.

```
   1 F= -.86750651E+03 E0= -.86750651E+03  d E =-.220055E-24  mag=    -0.0000
```

There the difference is −867.5065 − (−869.8993) = 2.393 eV. The error bar is √(0.005² + 0.006²), which is rounded to 0.01 eV.

Against the pure elements, with E_F = 0, E_f = 2.387 + (−6.668) − (−7.321) = 3.04 ± 0.01 eV. It becomes 3.04 + (−3.86) − (−1.11) = 0.28 eV when fixed by the rival phases. The first start shown for this charge has a formation energy lower by 0.086 eV, and that one counts.

##### Charge −1

VASP printed this energy after each step of the relaxation, in eV, and then these last iterations.

```
   1 F= -.86080007E+03 E0= -.86079910E+03  d E =-.193999E-02  mag=     1.0000
   1 F= -.86267712E+03 E0= -.86267150E+03  d E =-.862677E+03  mag=     1.0000
   2 F= -.86406777E+03 E0= -.86406215E+03  d E =-.864068E+03  mag=     1.0000
   3 F= -.86418721E+03 E0= -.86418159E+03  d E =-.864187E+03  mag=     1.0000
   4 F= -.86422004E+03 E0= -.86421443E+03  d E =-.864220E+03  mag=     1.0000
   5 F= -.86413557E+03 E0= -.86413003E+03  d E =-.864136E+03  mag=     1.0000
   6 F= -.86296829E+03 E0= -.86296297E+03  d E =-.862968E+03  mag=     1.0000
   7 F= -.86408785E+03 E0= -.86408265E+03  d E =-.864088E+03  mag=     1.0000
   8 F= -.86423169E+03 E0= -.86422638E+03  d E =-.864232E+03  mag=     1.0000
   9 F= -.86428832E+03 E0= -.86428350E+03  d E =-.864288E+03  mag=     1.0000
  10 F= -.86431535E+03 E0= -.86431170E+03  d E =-.864315E+03  mag=     1.0000
  11 F= -.86380091E+03 E0= -.86380091E+03  d E =-.863801E+03  mag=     1.0000
  12 F= -.86435516E+03 E0= -.86435516E+03  d E =-.864355E+03  mag=     1.0000
  13 F= -.86443029E+03 E0= -.86443029E+03  d E =-.864430E+03  mag=     1.0000
  14 F= -.86448201E+03 E0= -.86448201E+03  d E =-.864482E+03  mag=     1.0000
  15 F= -.86450090E+03 E0= -.86450090E+03  d E =-.864501E+03  mag=     1.0000
  16 F= -.86455193E+03 E0= -.86455193E+03  d E =-.864552E+03  mag=     1.0000
  17 F= -.86456471E+03 E0= -.86456471E+03  d E =-.864565E+03  mag=     1.0000
  18 F= -.86458085E+03 E0= -.86458085E+03  d E =-.864581E+03  mag=     1.0000
  19 F= -.86459631E+03 E0= -.86459631E+03  d E =-.864596E+03  mag=     1.0000
  20 F= -.86460329E+03 E0= -.86460329E+03  d E =-.864603E+03  mag=     1.0000
  21 F= -.86459819E+03 E0= -.86459819E+03  d E =-.864598E+03  mag=     1.0000
  22 F= -.86455512E+03 E0= -.86455512E+03  d E =-.864555E+03  mag=     1.0000
  23 F= -.86462456E+03 E0= -.86462456E+03  d E =-.864625E+03  mag=     1.0000
  24 F= -.86461573E+03 E0= -.86461573E+03  d E =-.864616E+03  mag=     1.0000
  25 F= -.86451994E+03 E0= -.86451994E+03  d E =-.864520E+03  mag=     1.0000
  26 F= -.86464104E+03 E0= -.86464104E+03  d E =-.864641E+03  mag=     1.0000
  27 F= -.86465347E+03 E0= -.86465347E+03  d E =-.864653E+03  mag=     1.0000
  28 F= -.86465388E+03 E0= -.86465388E+03  d E =-.864654E+03  mag=     1.0000
  29 F= -.86461514E+03 E0= -.86461514E+03  d E =-.864615E+03  mag=     1.0000
  30 F= -.86466031E+03 E0= -.86466031E+03  d E =-.864660E+03  mag=     1.0000
  31 F= -.86466577E+03 E0= -.86466577E+03  d E =-.864666E+03  mag=     1.0000
   1 F= -.86466713E+03 E0= -.86466713E+03  d E =-.678725E-25  mag=     1.0000

       N       E                     dE             d eps       ncg     rms          rms(c)
DAV:   1    -0.864667107631E+03   -0.86467E+03   -0.17508E-03   960   0.227E-01    0.787E-02
DAV:   2    -0.864667121367E+03   -0.13736E-04   -0.34306E-04   888   0.549E-02    0.744E-02
DAV:   3    -0.864667129096E+03   -0.77288E-05   -0.13421E-04   864   0.285E-02
   1 F= -.86466713E+03 E0= -.86466713E+03  d E =-.678725E-25  mag=     1.0000

  free  energy   TOTEN  =      -864.66712910 eV
  energy  without entropy=     -864.66712910  energy(sigma->0) =     -864.66712910
```

It has 1 electron more than the nominal charges would give. It started from the perfect crystal's positions, with the bonds round one or two ions bent to hold the extra charge, slightly shaken. In 33 steps F fell by 3.87 eV, E0 ended at −864.6671 eV, and the largest force ended at 0.076 eV/Å. The cell's moment is 1.00 μB, against 0.00 without the defect. The relaxation and the second sampling of k took 399 min of wall time on 16 CPU cores.

Its atoms are B 1 to 5, Al 6 to 10, P 11 to 14, Cl 15 to 86, Co 87 to 90 and Cu 91 to 108. These are the relaxed atoms nearest to the defect, and any others that moved far, with the moments that VASP found in their spheres.

| Atom | From the defect (Å) | Offset x, y, z (Å) | Moved (Å) | Moment (μB) |
|---|---|---|---|---|
| B3 (the defect's) | 0.00 | 0.00 0.00 0.00 | 0.05 | 0.00 |
| Cl19 | 1.85 | −0.41 1.78 0.30 | 0.28 | 0.00 |
| Cl56 | 1.87 | 0.50 −0.80 1.61 | 0.32 | 0.00 |
| Cl21 | 1.87 | 1.38 −0.19 −1.25 | 0.33 | 0.00 |
| Cl22 | 1.88 | −1.48 −0.89 −0.73 | 0.25 | 0.00 |
| Cu95 | 3.47 | 3.34 0.80 −0.52 | 0.22 | 0.02 |
| Cu101 | 3.51 | −2.80 −1.92 0.87 | 0.13 | 0.00 |
| Cu91 | 3.53 | −1.12 2.97 −1.55 | 0.21 | 0.00 |
| Cu108 | 3.57 | −0.73 −0.25 3.48 | 0.17 | −0.01 |
| Cl15 | 4.13 | −3.00 −0.63 2.77 | 0.05 | −0.04 |
| Cl24 | 4.20 | 2.75 3.11 −0.59 | 0.08 | 0.00 |
| Cl71 | 4.29 | 3.99 0.26 1.55 | 0.06 | 0.05 |
| Cl27 | 4.32 | −0.57 −0.96 −4.17 | 0.12 | 0.00 |
| Cl38 | 4.34 | 2.98 −3.14 0.29 | 0.12 | 0.04 |
| Cl67 | 5.26 | 1.82 −3.53 3.44 | 0.63 | 0.22 |
| Cl32 | 5.75 | 2.95 0.34 −4.92 | 0.39 | 0.21 |
| Cl33 | 6.23 | −3.15 4.80 2.41 | 0.34 | 0.03 |
| P12 | 7.04 | 2.26 1.68 −6.45 | 0.61 | 0.22 |
| Cl34 | 7.17 | 0.65 0.66 −7.11 | 0.62 | 0.03 |

VASP's levels round the last filled one were these, in eV.

```
 spin component 1
 k-point     1 :       0.1880    0.3950    0.4580
  band No.  band energies     occupation
    390       2.1041      1.00000
    391       2.1291      1.00000
    392       2.1430      1.00000
    393       2.2347      1.00000
    394       2.3029      1.00000
    395       2.3625      1.00000
    396       3.1726      0.00000
    397       3.7080      0.00000
    398       3.8224      0.00000
    399       3.8269      0.00000
    400       3.9811      0.00000
    401       4.0290      0.00000
 spin component 2
 k-point     1 :       0.1880    0.3950    0.4580
  band No.  band energies     occupation
    389       2.1034      1.00000
    390       2.1276      1.00000
    391       2.1431      1.00000
    392       2.2305      1.00000
    393       2.3062      1.00000
    394       2.3474      1.00000
    395       3.1698      0.00000
    396       3.2311      0.00000
    397       3.8737      0.00000
    398       4.0017      0.00000
    399       4.0241      0.00000
    400       4.0847      0.00000
```

The mean potential at the atoms differs from the perfect cell's so that +0.042 eV is added to each, and the perfect cell's highest filled level, 2.426 eV, is taken away. The shares are from VASP's projections on the atoms.

| Spin | Band | Level (eV) | Filling | Atoms spanned | Largest shares |
|---|---|---|---|---|---|
| up | 395 | −0.02 | 1.00 | 3.2 | Cu91 52%, Cu98 20%, Cl44 7% |
| up | 396 | 0.79 | 0.00 | 4.7 | P14 34%, Cl31 17%, Cl68 16% |
| down | 394 | −0.04 | 1.00 | 2.7 | Cu91 57%, Cu98 18%, Cl44 7% |
| down | 395 | 0.79 | 0.00 | 4.7 | P14 34%, Cl31 17%, Cl68 16% |
| down | 396 | 0.85 | 0.00 | 4.4 | P12 29%, Cl67 27%, Cl32 25% |

VASP's potentials at the atoms were these, in eV.

```
       1 -33.7524       2 -33.7971       3 -33.9303       4 -33.9562       5 -33.6662
       6 -81.9506       7 -81.6654       8 -82.0221       9 -81.8233      10 -81.4765
      11 -91.8624      12 -91.8074      13 -91.6351      14 -94.6624      15 -97.0174
      16 -97.7761      17 -97.7857      18 -97.7124      19 -97.2384      20 -97.2733
      21 -97.2470      22 -97.2973      23 -97.1121      24 -96.8995      25 -97.1856
      26 -96.9365      27 -96.4671      28 -97.2588      29 -97.4042      30 -97.0486
      31 -99.5645      32 -96.7361      33 -97.4812      34 -97.5010      35 -96.5254
      36 -97.0057      37 -97.2993      38 -96.6931      39 -96.8738      40 -96.0317
      41 -97.0836      42 -96.7372      43 -97.1427      44 -96.0516      45 -97.0501
      46 -96.7699      47 -96.5397      48 -97.4930      49 -96.6154      50 -97.1407
      51 -97.2201      52 -97.5117      53 -97.5141      54 -97.5049      55 -97.1222
      56 -97.2864      57 -97.2188      58 -97.2563      59 -97.0610      60 -96.9525
      61 -97.0884      62 -97.2000      63 -96.7668      64 -97.4319      65 -97.6618
      66 -97.0560      67 -96.5785      68 -99.5369      69 -99.5131      70 -99.5246
      71 -96.4666      72 -96.9007      73 -97.3900      74 -97.0156      75 -97.0701
      76 -96.3317      77 -97.1412      78 -96.9354      79 -97.3731      80 -96.3486
      81 -96.7626      82 -97.0413      83 -96.7169      84 -97.2685      85 -96.5938
      86 -97.4320      87 -92.1513      88 -92.1630      89 -92.0415      90 -92.2772
      91 -72.2459      92 -73.7950      93 -72.7111      94 -73.0017      95 -72.5410
      96 -73.1948      97 -73.1294      98 -72.7899      99 -72.6711     100 -72.4078
     101 -73.6203     102 -72.8107     103 -72.8377     104 -72.6253     105 -73.4015
     106 -73.3640     107 -72.9890     108 -72.4665
```

Cl67, 5.3 Å away, lies 2.7 V from the far atoms' median. So the alignment leaves out P12. P12, 7.0 Å away, lies 2.6 V from the far atoms' median. So the alignment leaves out Cl34.

The point-charge model gives +0.276 eV for the images. Beyond 6.31 Å the 65 remaining far atoms' potentials differ from the model's by +0.075 V, with a scatter of 0.052 V. So E_corr = 0.276 − (−1)(0.075) = +0.351 eV.

E_defect − E_perfect = −864.6671 − (−869.9112) = 5.244 eV.

With the second sampling of k the same atoms gave this.

```
   1 F= -.86466084E+03 E0= -.86466084E+03  d E =-.165243E-13  mag=     1.0000
```

There the difference is −864.6608 − (−869.8993) = 5.238 eV. The error bar is √(0.006² + 0.052² + 0.016²), which is rounded to 0.06 eV.

Against the pure elements, with E_F = 0, E_f = 5.244 + (0.351) + (−6.668) − (−7.321) + (−1)(2.439) = 3.81 ± 0.06 eV. It becomes 3.81 + (−3.86) − (−1.11) = 1.05 eV when fixed by the rival phases.

##### Its transition levels

Its lowest states cross where E_F = (3.81 − (2.95))/1 = 0.85 eV, from 0 to −1.

#### The B-on-Co antisite, on site Co2

##### Charge +1

VASP printed this energy after each step of the relaxation, in eV, and then these last iterations.

```
   1 F= -.86308317E+03 E0= -.86307840E+03  d E =-.953667E-02  mag=     3.0000
   1 F= -.86488965E+03 E0= -.86488965E+03  d E =-.864890E+03  mag=     3.0000
   2 F= -.86607199E+03 E0= -.86607199E+03  d E =-.866072E+03  mag=     3.0000
   3 F= -.86626149E+03 E0= -.86626149E+03  d E =-.866261E+03  mag=     3.0000
   4 F= -.86636750E+03 E0= -.86636750E+03  d E =-.866367E+03  mag=     3.0000
   5 F= -.86645900E+03 E0= -.86645900E+03  d E =-.866459E+03  mag=     3.0000
   6 F= -.86652479E+03 E0= -.86652479E+03  d E =-.866525E+03  mag=     3.0000
   7 F= -.86656867E+03 E0= -.86656867E+03  d E =-.866569E+03  mag=     3.0000
   8 F= -.86660083E+03 E0= -.86660083E+03  d E =-.866601E+03  mag=     3.0000
   9 F= -.86661305E+03 E0= -.86661305E+03  d E =-.866613E+03  mag=     3.0000
  10 F= -.86663758E+03 E0= -.86663758E+03  d E =-.866638E+03  mag=     3.0000
  11 F= -.86665067E+03 E0= -.86665067E+03  d E =-.866651E+03  mag=     3.0000
  12 F= -.86666311E+03 E0= -.86666311E+03  d E =-.866663E+03  mag=     3.0000
  13 F= -.86667522E+03 E0= -.86667522E+03  d E =-.866675E+03  mag=     3.0000
  14 F= -.86668490E+03 E0= -.86668490E+03  d E =-.866685E+03  mag=     3.0000
  15 F= -.86670077E+03 E0= -.86670077E+03  d E =-.866701E+03  mag=     3.0000
  16 F= -.86671697E+03 E0= -.86671697E+03  d E =-.866717E+03  mag=     3.0000
  17 F= -.86672981E+03 E0= -.86672981E+03  d E =-.866730E+03  mag=     3.0000
  18 F= -.86673575E+03 E0= -.86673575E+03  d E =-.866736E+03  mag=     3.0000
  19 F= -.86663560E+03 E0= -.86663560E+03  d E =-.866636E+03  mag=     3.0000
  20 F= -.86675442E+03 E0= -.86675442E+03  d E =-.866754E+03  mag=     3.0000
  21 F= -.86676668E+03 E0= -.86676668E+03  d E =-.866767E+03  mag=     3.0000
  22 F= -.86670080E+03 E0= -.86670080E+03  d E =-.866701E+03  mag=     3.0000
  23 F= -.86678206E+03 E0= -.86678206E+03  d E =-.866782E+03  mag=     3.0000
  24 F= -.86679025E+03 E0= -.86679025E+03  d E =-.866790E+03  mag=     3.0000
  25 F= -.86679738E+03 E0= -.86679738E+03  d E =-.866797E+03  mag=     3.0000
  26 F= -.86679652E+03 E0= -.86679652E+03  d E =-.866797E+03  mag=     3.0000
  27 F= -.86679635E+03 E0= -.86679635E+03  d E =-.866796E+03  mag=     3.0000
  28 F= -.86680032E+03 E0= -.86680032E+03  d E =-.866800E+03  mag=     3.0000
  29 F= -.86680193E+03 E0= -.86680193E+03  d E =-.866802E+03  mag=     3.0000
  30 F= -.86677717E+03 E0= -.86677717E+03  d E =-.866777E+03  mag=     3.0000
  31 F= -.86665330E+03 E0= -.86665330E+03  d E =-.866653E+03  mag=     3.0000
  32 F= -.86677683E+03 E0= -.86677683E+03  d E =-.866777E+03  mag=     3.0000
   1 F= -.86677968E+03 E0= -.86677968E+03  d E =-.362546E-23  mag=     3.0000
   1 F= -.86680262E+03 E0= -.86680262E+03  d E =-.159027E-24  mag=     3.0000

       N       E                     dE             d eps       ncg     rms          rms(c)
DAV:   1    -0.866802558185E+03   -0.86680E+03   -0.13878E-03   928   0.162E-01    0.501E-02
DAV:   2    -0.866802600226E+03   -0.42041E-04   -0.49652E-04   880   0.784E-02    0.423E-02
DAV:   3    -0.866802624631E+03   -0.24405E-04   -0.22803E-04   880   0.448E-02
   1 F= -.86680262E+03 E0= -.86680262E+03  d E =-.159027E-24  mag=     3.0000

  free  energy   TOTEN  =      -866.80262463 eV
  energy  without entropy=     -866.80262463  energy(sigma->0) =     -866.80262463
```

It has 1 hole more than the nominal charges would give. It started from the perfect crystal's positions, with the bonds round one or two ions bent to hold the extra charge, slightly shaken. In 35 steps F fell by 3.72 eV, E0 ended at −866.8026 eV, and the largest force ended at 0.210 eV/Å. The cell's moment is 3.00 μB, against 0.00 without the defect. The relaxation and the second sampling of k took 168 min of wall time on 16 CPU cores.

Its atoms are B 1 to 5, Al 6 to 11, P 12 to 15, Cl 16 to 87, Co 88 to 90 and Cu 91 to 108. These are the relaxed atoms nearest to the defect, and any others that moved far, with the moments that VASP found in their spheres.

| Atom | From the defect (Å) | Offset x, y, z (Å) | Moved (Å) | Moment (μB) |
|---|---|---|---|---|
| B3 (the defect's) | 0.00 | 0.00 0.00 0.00 | 0.38 | 0.00 |
| Cl30 | 1.81 | −0.68 1.65 0.32 | 0.50 | 0.00 |
| Cl47 | 1.86 | 0.52 −0.90 1.55 | 0.64 | 0.00 |
| Cl16 | 1.87 | 1.48 0.26 −1.11 | 0.24 | 0.00 |
| Cl37 | 1.91 | −1.27 −1.16 −0.82 | 0.58 | 0.03 |
| Cu93 | 3.44 | −1.21 −1.09 3.02 | 0.22 | 0.00 |
| Co88 | 3.60 | −2.19 −0.33 −2.84 | 0.34 | 2.68 |
| Cu101 | 3.67 | 1.58 −0.94 −3.18 | 0.13 | 0.00 |
| Cl44 | 3.93 | 1.67 2.21 2.79 | 0.09 | 0.00 |
| B1 | 4.04 | −2.76 1.95 2.20 | 0.44 | 0.00 |
| Cl53 | 4.06 | 2.71 −2.99 −0.47 | 0.12 | 0.00 |
| Cl31 | 4.13 | −3.83 1.02 1.18 | 0.06 | 0.00 |
| Cu108 | 4.16 | 4.04 1.01 −0.09 | 0.49 | 0.00 |
| Cl29 | 4.17 | −1.89 1.16 3.53 | 0.05 | 0.00 |
| Cu98 | 4.54 | 3.00 0.31 3.40 | 0.38 | 0.00 |
| Cu94 | 6.85 | −6.25 1.17 2.54 | 0.30 | 0.00 |

VASP's levels round the last filled one were these, in eV.

```
 spin component 1
 k-point     1 :       0.1880    0.3950    0.4580
  band No.  band energies     occupation
    387       2.2923      1.00000
    388       2.3483      1.00000
    389       2.3657      1.00000
    390       2.3868      1.00000
    391       2.4186      1.00000
    392       2.4319      1.00000
    393       3.4826      0.00000
    394       3.5239      0.00000
    395       3.9503      0.00000
    396       4.0891      0.00000
    397       4.2851      0.00000
    398       4.7817      0.00000
 spin component 2
 k-point     1 :       0.1880    0.3950    0.4580
  band No.  band energies     occupation
    384       2.2928      1.00000
    385       2.3487      1.00000
    386       2.3651      1.00000
    387       2.3874      1.00000
    388       2.4188      1.00000
    389       2.4320      1.00000
    390       3.4721      0.00000
    391       3.5197      0.00000
    392       3.7499      0.00000
    393       3.9537      0.00000
    394       4.1094      0.00000
    395       4.1417      0.00000
```

The mean potential at the atoms differs from the perfect cell's so that +0.067 eV is added to each, and the perfect cell's highest filled level, 2.426 eV, is taken away. The shares are from VASP's projections on the atoms.

| Spin | Band | Level (eV) | Filling | Atoms spanned | Largest shares |
|---|---|---|---|---|---|
| up | 392 | 0.07 | 1.00 | 1.9 | Cu100 71%, Cu107 11%, Cl81 6% |
| up | 393 | 1.12 | 0.00 | 4.6 | P13 34%, Cl33 16%, Cl68 16% |
| down | 389 | 0.07 | 1.00 | 1.9 | Cu100 71%, Cu107 11%, Cl81 6% |
| down | 390 | 1.11 | 0.00 | 5 | P13 33%, Cl68 16%, Cl33 15% |

VASP's potentials at the atoms were these, in eV.

```
       1 -34.3167       2 -33.7267       3 -34.2156       4 -33.6632       5 -33.6015
       6 -81.8211       7 -81.7708       8 -81.4150       9 -81.6994      10 -81.6561
      11 -81.5797      12 -91.5150      13 -94.3229      14 -91.7081      15 -94.2822
      16 -97.6046      17 -97.4302      18 -97.4358      19 -97.3634      20 -96.8896
      21 -96.9758      22 -97.0148      23 -97.1281      24 -96.9957      25 -96.7180
      26 -97.1959      27 -96.9255      28 -97.5225      29 -97.9943      30 -97.0480
      31 -97.6574      32 -99.1846      33 -99.2089      34 -99.1720      35 -99.1976
      36 -96.5444      37 -97.7843      38 -97.1279      39 -96.7138      40 -97.0396
      41 -96.2109      42 -97.1162      43 -96.7880      44 -97.1871      45 -96.0672
      46 -96.8541      47 -97.6012      48 -96.4961      49 -97.2743      50 -96.6123
      51 -97.2929      52 -96.9289      53 -97.6038      54 -97.6262      55 -97.5568
      56 -96.8090      57 -97.1270      58 -96.9591      59 -96.9226      60 -96.7939
      61 -96.7864      62 -96.9475      63 -96.9238      64 -96.4356      65 -97.1103
      66 -97.3689      67 -96.9091      68 -99.2138      69 -99.1505      70 -99.1519
      71 -99.1319      72 -96.3523      73 -96.7647      74 -97.3484      75 -96.8296
      76 -96.7869      77 -96.0287      78 -97.1267      79 -96.6725      80 -97.1483
      81 -96.0522      82 -96.9501      83 -96.7822      84 -96.6812      85 -97.3518
      86 -96.4352      87 -97.3047      88 -92.1806      89 -91.9118      90 -92.0212
      91 -72.1417      92 -73.4615      93 -72.8343      94 -73.0328      95 -72.4228
      96 -73.1519      97 -73.1171      98 -72.8177      99 -72.3990     100 -72.0945
     101 -73.6894     102 -72.5678     103 -72.8405     104 -72.5541     105 -73.1026
     106 -73.1805     107 -72.7581     108 -72.6432
```

The point-charge model gives +0.276 eV for the images. Beyond 6.31 Å the 63 far atoms' potentials differ from the model's by +0.100 V, with a scatter of 0.057 V. So E_corr = 0.276 − (+1)(0.100) = +0.176 eV.

E_defect − E_perfect = −866.8026 − (−869.9112) = 3.109 eV.

With the second sampling of k the same atoms gave this.

```
   1 F= -.86680017E+03 E0= -.86680017E+03  d E =-.224442E-28  mag=     3.0000
```

There the difference is −866.8002 − (−869.8993) = 3.099 eV. The error bar is √(0.009² + 0.057² + 0.006²), which is rounded to 0.06 eV.

Against the pure elements, with E_F = 0, E_f = 3.109 + (0.176) + (−10.916) − (−7.321) + (+1)(2.439) = 2.13 ± 0.06 eV. It becomes 2.13 + (−2.21) − (−1.11) = 1.03 eV when fixed by the rival phases.

##### Charge 0

VASP printed this energy after each step of the relaxation, in eV, and then these last iterations.

```
   1 F= -.86079757E+03 E0= -.86079458E+03  d E =-.598690E-02  mag=     1.9999
   1 F= -.86234500E+03 E0= -.86233998E+03  d E =-.100250E-01  mag=     2.0000
   1 F= -.86312299E+03 E0= -.86311900E+03  d E =-.797083E-02  mag=     2.0000
   1 F= -.86329294E+03 E0= -.86328760E+03  d E =-.106783E-01  mag=     2.0000
   1 F= -.86328662E+03 E0= -.86328490E+03  d E =-.343351E-02  mag=     2.0000
   1 F= -.86338352E+03 E0= -.86337879E+03  d E =-.863384E+03  mag=     2.0000
   2 F= -.86194482E+03 E0= -.86194242E+03  d E =-.861945E+03  mag=     2.0000
   3 F= -.86334232E+03 E0= -.86334015E+03  d E =-.863342E+03  mag=     2.0000
   4 F= -.86341909E+03 E0= -.86341456E+03  d E =-.863419E+03  mag=     2.0000
   5 F= -.86346025E+03 E0= -.86345748E+03  d E =-.863460E+03  mag=     2.0000
   6 F= -.86346958E+03 E0= -.86346747E+03  d E =-.863470E+03  mag=     2.0000
   7 F= -.86357204E+03 E0= -.86357085E+03  d E =-.863572E+03  mag=     2.0000
   8 F= -.86299450E+03 E0= -.86299450E+03  d E =-.862994E+03  mag=     2.0000
   9 F= -.86366468E+03 E0= -.86366468E+03  d E =-.863665E+03  mag=     2.0000
  10 F= -.86371303E+03 E0= -.86371303E+03  d E =-.863713E+03  mag=     2.0000
  11 F= -.86375223E+03 E0= -.86375223E+03  d E =-.863752E+03  mag=     2.0000
  12 F= -.86377576E+03 E0= -.86377576E+03  d E =-.863776E+03  mag=     2.0000
  13 F= -.86379525E+03 E0= -.86379525E+03  d E =-.863795E+03  mag=     2.0000
  14 F= -.86380072E+03 E0= -.86380072E+03  d E =-.863801E+03  mag=     2.0000
  15 F= -.86380426E+03 E0= -.86380426E+03  d E =-.863804E+03  mag=     2.0000
  16 F= -.86380222E+03 E0= -.86380222E+03  d E =-.863802E+03  mag=     2.0000
  17 F= -.86381753E+03 E0= -.86381753E+03  d E =-.863818E+03  mag=     2.0000
  18 F= -.86368102E+03 E0= -.86368102E+03  d E =-.863681E+03  mag=     2.0000
  19 F= -.86382732E+03 E0= -.86382732E+03  d E =-.863827E+03  mag=     2.0000
  20 F= -.86382946E+03 E0= -.86382946E+03  d E =-.863829E+03  mag=     2.0000
  21 F= -.86382722E+03 E0= -.86382722E+03  d E =-.863827E+03  mag=     2.0000
  22 F= -.86383021E+03 E0= -.86383021E+03  d E =-.863830E+03  mag=     2.0000
  23 F= -.86382838E+03 E0= -.86382838E+03  d E =-.863828E+03  mag=     2.0000
  24 F= -.86382956E+03 E0= -.86382956E+03  d E =-.863830E+03  mag=     2.0000
  25 F= -.86383012E+03 E0= -.86383012E+03  d E =-.863830E+03  mag=     2.0000
  26 F= -.86383266E+03 E0= -.86383266E+03  d E =-.863833E+03  mag=     2.0000
   1 F= -.86383356E+03 E0= -.86383356E+03  d E =-.252729E-15  mag=     2.0000

       N       E                     dE             d eps       ncg     rms          rms(c)
DAV:   1    -0.863833548178E+03   -0.86383E+03   -0.45122E-04   900   0.649E-02    0.486E-02
DAV:   2    -0.863833551565E+03   -0.33870E-05   -0.88107E-05   900   0.298E-02    0.446E-02
DAV:   3    -0.863833555655E+03   -0.40906E-05   -0.47897E-05   900   0.163E-02
   1 F= -.86383356E+03 E0= -.86383356E+03  d E =-.252729E-15  mag=     2.0000

  free  energy   TOTEN  =      -863.83355566 eV
  energy  without entropy=     -863.83355566  energy(sigma->0) =     -863.83355566
```

At this charge every ion could keep its nominal one. It started from PET-MAD's structure, slightly shaken. In 32 steps F fell by 3.04 eV, E0 ended at −863.8336 eV, and the largest force ended at 0.127 eV/Å. The cell's moment is 2.00 μB, against 0.00 without the defect. The last 28 of those steps, a run of their own, and the second sampling of k took 68 min of wall time on 60 CPU cores.

Its atoms are B 1 to 5, Al 6 to 11, P 12 to 15, Cl 16 to 87, Co 88 to 90 and Cu 91 to 108. These are the relaxed atoms nearest to the defect, and any others that moved far, with the moments that VASP found in their spheres.

| Atom | From the defect (Å) | Offset x, y, z (Å) | Moved (Å) | Moment (μB) |
|---|---|---|---|---|
| B3 (the defect's) | 0.00 | 0.00 0.00 0.00 | 0.33 | 0.00 |
| Cl30 | 1.79 | −0.70 1.62 0.27 | 0.56 | 0.00 |
| Cl47 | 1.87 | 0.53 −0.89 1.56 | 0.59 | 0.00 |
| Cl16 | 1.88 | 1.50 0.24 −1.11 | 0.33 | 0.00 |
| Cl37 | 1.92 | −1.23 −1.23 −0.83 | 0.50 | 0.03 |
| Cu93 | 3.45 | −1.16 −1.05 3.07 | 0.19 | 0.00 |
| Co88 | 3.60 | −2.16 −0.40 −2.85 | 0.22 | 2.68 |
| Cu101 | 3.70 | 1.65 −0.93 −3.18 | 0.21 | 0.00 |
| Cl44 | 3.94 | 1.63 2.33 2.72 | 0.03 | 0.00 |
| B1 | 4.09 | −2.79 1.98 2.25 | 0.49 | 0.00 |
| Cu108 | 4.10 | 3.95 1.10 −0.16 | 0.39 | 0.00 |
| Cl53 | 4.12 | 2.81 −2.97 −0.47 | 0.23 | 0.00 |
| Cl31 | 4.16 | −3.84 1.04 1.22 | 0.04 | 0.00 |
| Cl36 | 4.18 | −2.97 1.62 −2.45 | 0.11 | 0.05 |
| Cu98 | 4.47 | 2.94 0.41 3.34 | 0.33 | 0.00 |
| Cl35 | 4.98 | −1.71 4.50 −1.30 | 0.42 | −0.21 |
| P13 | 6.15 | −0.44 6.10 −0.66 | 0.37 | −0.23 |
| Cl68 | 6.96 | 6.51 −2.46 −0.26 | 0.50 | −0.22 |

VASP's levels round the last filled one were these, in eV.

```
 spin component 1
 k-point     1 :       0.1880    0.3950    0.4580
  band No.  band energies     occupation
    387       2.1824      1.00000
    388       2.2002      1.00000
    389       2.2252      1.00000
    390       2.3236      1.00000
    391       2.4151      1.00000
    392       2.4475      1.00000
    393       3.2600      0.00000
    394       3.4478      0.00000
    395       3.8500      0.00000
    396       3.9436      0.00000
    397       4.1778      0.00000
    398       4.6332      0.00000
 spin component 2
 k-point     1 :       0.1880    0.3950    0.4580
  band No.  band energies     occupation
    385       2.1833      1.00000
    386       2.2034      1.00000
    387       2.2251      1.00000
    388       2.3238      1.00000
    389       2.4153      1.00000
    390       2.4494      1.00000
    391       3.2566      0.00000
    392       3.6330      0.00000
    393       3.8727      0.00000
    394       4.0441      0.00000
    395       4.1366      0.00000
    396       4.1948      0.00000
```

The mean potential at the atoms differs from the perfect cell's so that +0.047 eV is added to each, and the perfect cell's highest filled level, 2.426 eV, is taken away. The shares are from VASP's projections on the atoms.

| Spin | Band | Level (eV) | Filling | Atoms spanned | Largest shares |
|---|---|---|---|---|---|
| up | 392 | 0.07 | 1.00 | 2.1 | Cu91 68%, Cu98 14%, Cl45 7% |
| up | 393 | 0.88 | 0.00 | 4.6 | P15 34%, Cl32 16%, Cl70 16% |
| down | 390 | 0.07 | 1.00 | 2.1 | Cu91 67%, Cu98 14%, Cl45 7% |
| down | 391 | 0.88 | 0.00 | 4.7 | P15 34%, Cl32 16%, Cl70 16% |

E_defect − E_perfect = −863.8336 − (−869.9112) = 6.078 eV.

With the second sampling of k the same atoms gave this.

```
   1 F= -.86383311E+03 E0= -.86383311E+03  d E =-.479934E-30  mag=     2.0000
```

There the difference is −863.8331 − (−869.8993) = 6.066 eV. The error bar is √(0.011² + 0.006²), which is rounded to 0.01 eV.

Against the pure elements, with E_F = 0, E_f = 6.078 + (−10.916) − (−7.321) = 2.48 ± 0.01 eV. It becomes 2.48 + (−2.21) − (−1.11) = 1.38 eV when fixed by the rival phases.

##### Charge −1

VASP printed this energy after each step of the relaxation, in eV, and then these last iterations.

```
   1 F= -.85734460E+03 E0= -.85734388E+03  d E =-.143530E-02  mag=     2.9996
   1 F= -.85758248E+03 E0= -.85758248E+03  d E =-.857582E+03  mag=     2.9990
   2 F= -.85775806E+03 E0= -.85775806E+03  d E =-.857758E+03  mag=     3.0004
   3 F= -.85791323E+03 E0= -.85791323E+03  d E =-.857913E+03  mag=     2.9992
   4 F= -.85806775E+03 E0= -.85806775E+03  d E =-.858068E+03  mag=     3.0001
   5 F= -.85795662E+03 E0= -.85795662E+03  d E =-.857957E+03  mag=     3.0000
   6 F= -.85823376E+03 E0= -.85823376E+03  d E =-.858234E+03  mag=     3.0003
   7 F= -.85843298E+03 E0= -.85843298E+03  d E =-.858433E+03  mag=     2.9999
   8 F= -.85870600E+03 E0= -.85870600E+03  d E =-.858706E+03  mag=     3.0000
   9 F= -.85880998E+03 E0= -.85880998E+03  d E =-.858810E+03  mag=     3.0008
  10 F= -.85891570E+03 E0= -.85891570E+03  d E =-.858916E+03  mag=     2.9999
  11 F= -.85913856E+03 E0= -.85913856E+03  d E =-.859139E+03  mag=     3.0010
  12 F= -.85930891E+03 E0= -.85930891E+03  d E =-.859309E+03  mag=     3.0004
  13 F= -.85942406E+03 E0= -.85942406E+03  d E =-.859424E+03  mag=     3.0000
  14 F= -.85949193E+03 E0= -.85949193E+03  d E =-.859492E+03  mag=     3.0003
  15 F= -.85951310E+03 E0= -.85951310E+03  d E =-.859513E+03  mag=     3.0000
  16 F= -.85953225E+03 E0= -.85953225E+03  d E =-.859532E+03  mag=     3.0002
  17 F= -.85954587E+03 E0= -.85954587E+03  d E =-.859546E+03  mag=     3.0000
  18 F= -.85955734E+03 E0= -.85955734E+03  d E =-.859557E+03  mag=     3.0000
  19 F= -.85956664E+03 E0= -.85956664E+03  d E =-.859567E+03  mag=     3.0002
  20 F= -.85957188E+03 E0= -.85957188E+03  d E =-.859572E+03  mag=     3.0002
  21 F= -.85957907E+03 E0= -.85957907E+03  d E =-.859579E+03  mag=     3.0002
  22 F= -.85958310E+03 E0= -.85958310E+03  d E =-.859583E+03  mag=     2.9999
  23 F= -.85955808E+03 E0= -.85955808E+03  d E =-.859558E+03  mag=     3.0003
  24 F= -.85958898E+03 E0= -.85958898E+03  d E =-.859589E+03  mag=     3.0001
  25 F= -.85959568E+03 E0= -.85959568E+03  d E =-.859596E+03  mag=     2.9997
  26 F= -.85957647E+03 E0= -.85957647E+03  d E =-.859576E+03  mag=     3.0000
  27 F= -.85960485E+03 E0= -.85960485E+03  d E =-.859605E+03  mag=     3.0000
  28 F= -.85961082E+03 E0= -.85961082E+03  d E =-.859611E+03  mag=     2.9999
  29 F= -.85961175E+03 E0= -.85961175E+03  d E =-.859612E+03  mag=     3.0000
  30 F= -.85962188E+03 E0= -.85962188E+03  d E =-.859622E+03  mag=     2.9999
  31 F= -.85962833E+03 E0= -.85962833E+03  d E =-.859628E+03  mag=     3.0000
  32 F= -.85960705E+03 E0= -.85960705E+03  d E =-.859607E+03  mag=     2.9999
  33 F= -.85963663E+03 E0= -.85963663E+03  d E =-.859637E+03  mag=     3.0000
  34 F= -.85963181E+03 E0= -.85963181E+03  d E =-.859632E+03  mag=     3.0000
  35 F= -.85964426E+03 E0= -.85964426E+03  d E =-.859644E+03  mag=     3.0000
  36 F= -.85964667E+03 E0= -.85964667E+03  d E =-.859647E+03  mag=     3.0000
  37 F= -.85965091E+03 E0= -.85965091E+03  d E =-.859651E+03  mag=     3.0000
  38 F= -.85965118E+03 E0= -.85965118E+03  d E =-.859651E+03  mag=     3.0000
  39 F= -.85965958E+03 E0= -.85965958E+03  d E =-.859660E+03  mag=     3.0000
  40 F= -.85961542E+03 E0= -.85961542E+03  d E =-.859615E+03  mag=     3.0000
  41 F= -.85966603E+03 E0= -.85966603E+03  d E =-.859666E+03  mag=     3.0000
  42 F= -.85967035E+03 E0= -.85967035E+03  d E =-.859670E+03  mag=     3.0000
  43 F= -.85967305E+03 E0= -.85967305E+03  d E =-.859673E+03  mag=     3.0000
  44 F= -.85967429E+03 E0= -.85967429E+03  d E =-.859674E+03  mag=     3.0000
  45 F= -.85967809E+03 E0= -.85967809E+03  d E =-.859678E+03  mag=     3.0000
  46 F= -.85967244E+03 E0= -.85967244E+03  d E =-.859672E+03  mag=     3.0000
  47 F= -.85968022E+03 E0= -.85968022E+03  d E =-.859680E+03  mag=     3.0000
  48 F= -.85968077E+03 E0= -.85968077E+03  d E =-.859681E+03  mag=     3.0000
   1 F= -.85968290E+03 E0= -.85968290E+03  d E =-.655790E-25  mag=     3.0000
   1 F= -.85945822E+03 E0= -.85945822E+03  d E =-.218345E-11  mag=    -2.9923
   1 F= -.85968243E+03 E0= -.85968243E+03  d E =-.465341E-24  mag=    -2.9981

       N       E                     dE             d eps       ncg     rms          rms(c)
...
DAV:  22    -0.859690847066E+03    0.23756E-03   -0.30473E-03  2024   0.310E-01    0.652E-01
DAV:  23    -0.859687726412E+03    0.31207E-02   -0.21844E-03  1640   0.559E-01    0.629E-01
DAV:  24    -0.859683047932E+03    0.46785E-02   -0.77130E-03  2560   0.847E-01    0.564E-01
DAV:  25    -0.859682708314E+03    0.33962E-03   -0.90045E-03  2432   0.249E-01    0.417E-01
DAV:  26    -0.859682377789E+03    0.33052E-03   -0.79781E-04  1272   0.150E-01    0.389E-01
DAV:  27    -0.859682432827E+03   -0.55038E-04   -0.52226E-04  1064   0.985E-02
   1 F= -.85968243E+03 E0= -.85968243E+03  d E =-.465341E-24  mag=    -2.9981

  free  energy   TOTEN  =      -859.68243283 eV
  energy  without entropy=     -859.68243283  energy(sigma->0) =     -859.68243283
```

It has 1 electron more than the nominal charges would give. It started from the perfect crystal's positions, with the bonds round one or two ions bent to hold the extra charge, slightly shaken. In 52 steps F fell by 2.34 eV, E0 ended at −859.6824 eV, and the largest force ended at 0.055 eV/Å. The cell's moment is −3.00 μB, against 0.00 without the defect. The relaxation and the second sampling of k took 380 min of wall time on 16 CPU cores.

Its atoms are B 1 to 5, Al 6 to 11, P 12 to 15, Cl 16 to 87, Co 88 to 90 and Cu 91 to 108. These are the relaxed atoms nearest to the defect, and any others that moved far, with the moments that VASP found in their spheres.

| Atom | From the defect (Å) | Offset x, y, z (Å) | Moved (Å) | Moment (μB) |
|---|---|---|---|---|
| B3 (the defect's) | 0.00 | 0.00 0.00 0.00 | 1.34 | 0.00 |
| Cl47 | 1.77 | 1.27 −0.97 0.76 | 1.10 | 0.00 |
| Cu93 | 1.87 | −1.68 0.32 0.75 | 1.25 | 0.00 |
| Cl16 | 2.01 | 0.70 0.80 −1.71 | 1.01 | 0.00 |
| Cl37 | 3.30 | −2.20 −1.07 −2.22 | 0.30 | −0.06 |
| Cl30 | 3.47 | −1.62 2.98 −0.75 | 0.38 | 0.00 |
| Cl44 | 3.51 | 0.98 2.90 1.73 | 0.43 | 0.00 |
| Cu98 | 3.61 | 3.05 0.50 1.86 | 0.87 | 0.00 |
| Cu108 | 3.63 | 2.90 1.30 −1.75 | 0.52 | 0.00 |
| Cl29 | 3.82 | −2.44 2.09 2.06 | 0.24 | 0.00 |
| Cl26 | 3.84 | −3.41 −1.34 1.14 | 0.12 | 0.00 |
| Cu96 | 3.93 | 1.35 1.50 3.38 | 1.06 | 0.01 |
| Cl53 | 3.97 | 2.48 −2.52 −1.79 | 0.50 | 0.00 |
| Cl84 | 4.08 | −0.67 −4.00 −0.49 | 0.11 | 0.00 |
| Cu101 | 4.16 | 1.02 −0.04 −4.03 | 0.41 | 0.00 |
| Cl82 | 4.20 | 4.18 0.34 −0.06 | 0.52 | 0.00 |
| Cl51 | 4.69 | 2.68 3.65 −1.22 | 0.35 | 0.00 |
| Cl43 | 4.71 | 1.38 −3.66 2.63 | 0.40 | 0.00 |
| Cl45 | 4.84 | 2.73 −0.18 4.00 | 0.30 | 0.00 |
| Cu97 | 4.92 | 3.09 3.04 2.34 | 0.35 | 0.00 |
| Cl28 | 5.90 | −3.44 4.71 0.91 | 0.33 | 0.00 |
| Cl23 | 6.34 | 2.28 0.85 −5.85 | 0.30 | 0.00 |
| Cl86 | 7.29 | 5.59 4.31 −1.80 | 0.30 | 0.00 |

On the way, 1 of the magnetic ions' moments turned over, so this energy also has that change of spin order in it.

These pairs are much closer than any of their kind in the perfect crystal: B–Cu at 1.87 Å.

VASP's levels round the last filled one were these, in eV.

```
 spin component 1
 k-point     1 :       0.1880    0.3950    0.4580
  band No.  band energies     occupation
    385       2.1649      1.00000
    386       2.1739      1.00000
    387       2.2114      1.00000
    388       2.2662      1.00000
    389       2.3238      1.00000
    390       2.5597      1.00000
    391       3.4270      0.00000
    392       3.4403      0.00000
    393       3.7753      0.00000
    394       3.9050      0.00000
    395       4.1044      0.00000
    396       4.4837      0.00000
 spin component 2
 k-point     1 :       0.1880    0.3950    0.4580
  band No.  band energies     occupation
    388       2.1582      1.00000
    389       2.1720      1.00000
    390       2.2106      1.00000
    391       2.2632      1.00000
    392       2.3227      1.00000
    393       2.5705      1.00000
    394       3.4271      0.00000
    395       3.4393      0.00000
    396       4.0577      0.00000
    397       4.1956      0.00000
    398       4.3144      0.00000
    399       4.5376      0.00000
```

The mean potential at the atoms differs from the perfect cell's so that +0.044 eV is added to each, and the perfect cell's highest filled level, 2.426 eV, is taken away. The shares are from VASP's projections on the atoms.

| Spin | Band | Level (eV) | Filling | Atoms spanned | Largest shares |
|---|---|---|---|---|---|
| up | 390 | 0.18 | 1.00 | 2.5 | Cu93 62%, B3 10%, Cl47 4% |
| up | 391 | 1.05 | 0.00 | 4.8 | P13 33%, Cl34 16%, Cl68 16% |
| down | 393 | 0.19 | 1.00 | 2.5 | Cu93 62%, B3 11%, Cl47 4% |
| down | 394 | 1.05 | 0.00 | 4.9 | P13 33%, Cl68 16%, Cl34 16% |

VASP's potentials at the atoms were these, in eV.

```
       1 -33.1459       2 -33.5937       3 -32.0219       4 -33.9532       5 -33.8279
       6 -81.8639       7 -81.7161       8 -81.6105       9 -81.8564      10 -82.0355
      11 -81.4360      12 -91.8579      13 -94.3894      14 -91.7407      15 -94.3699
      16 -97.4786      17 -97.7631      18 -97.7674      19 -97.7300      20 -97.0954
      21 -97.0646      22 -97.0181      23 -97.0417      24 -96.9268      25 -97.0319
      26 -96.7719      27 -97.2574      28 -96.1091      29 -96.6190      30 -96.0776
      31 -96.5291      32 -99.2255      33 -99.2431      34 -99.2551      35 -99.2295
      36 -96.0858      37 -95.2388      38 -97.1247      39 -96.3427      40 -96.2349
      41 -96.2075      42 -97.1021      43 -96.8823      44 -96.4024      45 -97.0675
      46 -96.8250      47 -97.2461      48 -96.7550      49 -97.2795      50 -96.4129
      51 -97.2620      52 -97.1016      53 -97.6486      54 -97.6104      55 -97.5602
      56 -96.9476      57 -97.2158      58 -97.0453      59 -97.1183      60 -97.3374
      61 -96.7975      62 -97.2554      63 -97.0125      64 -96.7726      65 -97.4414
      66 -97.6460      67 -97.1825      68 -99.2773      69 -99.2487      70 -99.1805
      71 -99.2386      72 -96.5009      73 -96.9602      74 -97.0324      75 -96.5897
      76 -97.0132      77 -96.2295      78 -97.0433      79 -96.8962      80 -97.1957
      81 -96.2377      82 -97.0652      83 -96.8046      84 -96.4998      85 -97.5418
      86 -96.7041      87 -97.2174      88 -91.4374      89 -91.9651      90 -92.2048
      91 -72.6188      92 -73.7367      93 -72.5732      94 -72.6914      95 -72.5429
      96 -73.0588      97 -73.1288      98 -73.1824      99 -72.4721     100 -72.2507
     101 -73.5955     102 -72.7809     103 -73.2099     104 -72.3892     105 -73.1618
     106 -73.1101     107 -72.9011     108 -72.7679
```

The point-charge model gives +0.276 eV for the images. Beyond 6.31 Å the 65 far atoms' potentials differ from the model's by −0.001 V, with a scatter of 0.097 V. So E_corr = 0.276 − (−1)(−0.001) = +0.275 eV.

E_defect − E_perfect = −859.6824 − (−869.9112) = 10.229 eV.

With the second sampling of k the same atoms gave this.

```
   1 F= -.85966441E+03 E0= -.85966441E+03  d E =-.146931E-22  mag=    -2.9969
```

There the difference is −859.6644 − (−869.8993) = 10.235 eV. The error bar is √(0.006² + 0.097² + 0.003²), which is rounded to 0.10 eV.

Against the pure elements, with E_F = 0, E_f = 10.229 + (0.275) + (−10.916) − (−7.321) + (−1)(2.439) = 4.47 ± 0.10 eV. It becomes 4.47 + (−2.21) − (−1.11) = 3.37 eV when fixed by the rival phases.

##### Its transition levels

Its lowest states cross where E_F = (2.48 − (2.13))/1 = 0.35 eV, from +1 to 0.

#### The B-on-Cu antisite, on site Cu3

##### Charge +2, from Cu7

VASP printed this energy after each step of the relaxation, in eV, and then these last iterations.

```
   1 F= -.86689006E+03 E0= -.86688460E+03  d E =-.109183E-01  mag=     1.8513
   1 F= -.86742189E+03 E0= -.86741692E+03  d E =-.867422E+03  mag=     1.9415
   2 F= -.86782121E+03 E0= -.86781636E+03  d E =-.867821E+03  mag=     1.9462
   3 F= -.86794246E+03 E0= -.86793789E+03  d E =-.867942E+03  mag=     1.8209
   4 F= -.86782684E+03 E0= -.86782205E+03  d E =-.867827E+03  mag=     1.6449
   5 F= -.86821393E+03 E0= -.86820852E+03  d E =-.868214E+03  mag=     1.5608
   6 F= -.86845638E+03 E0= -.86845105E+03  d E =-.868456E+03  mag=     1.5015
   7 F= -.86877172E+03 E0= -.86876624E+03  d E =-.868772E+03  mag=     1.2493
   8 F= -.86868667E+03 E0= -.86868103E+03  d E =-.868687E+03  mag=     1.0389
   1 F= -.86878053E+03 E0= -.86877494E+03  d E =-.111756E-01  mag=     1.2397
   1 F= -.86879326E+03 E0= -.86878873E+03  d E =-.905823E-02  mag=     0.0000
   1 F= -.86913853E+03 E0= -.86913350E+03  d E =-.869139E+03  mag=    -0.0000
   2 F= -.86928937E+03 E0= -.86928394E+03  d E =-.869289E+03  mag=     0.0000
   3 F= -.86933201E+03 E0= -.86932659E+03  d E =-.869332E+03  mag=     0.0000
   4 F= -.86980040E+03 E0= -.86979504E+03  d E =-.869800E+03  mag=     0.0000
   5 F= -.86991788E+03 E0= -.86991290E+03  d E =-.869918E+03  mag=     0.0000
   6 F= -.86982609E+03 E0= -.86982127E+03  d E =-.869826E+03  mag=    -0.0000
   7 F= -.87006984E+03 E0= -.87006496E+03  d E =-.870070E+03  mag=    -0.0000
   8 F= -.87009138E+03 E0= -.87008713E+03  d E =-.870091E+03  mag=     0.0000
   9 F= -.87003694E+03 E0= -.87003376E+03  d E =-.870037E+03  mag=     0.0000
  10 F= -.87018338E+03 E0= -.87017988E+03  d E =-.870183E+03  mag=     0.0000
  11 F= -.87022831E+03 E0= -.87022572E+03  d E =-.870228E+03  mag=     0.0000
  12 F= -.87013384E+03 E0= -.87013365E+03  d E =-.870134E+03  mag=    -0.0003
  13 F= -.87028556E+03 E0= -.87028469E+03  d E =-.870286E+03  mag=    -0.0035
  14 F= -.87030793E+03 E0= -.87030789E+03  d E =-.870308E+03  mag=     0.0000
  15 F= -.87032005E+03 E0= -.87032005E+03  d E =-.870320E+03  mag=    -0.0000
  16 F= -.87035532E+03 E0= -.87035530E+03  d E =-.870355E+03  mag=    -0.0001
  17 F= -.87040171E+03 E0= -.87040170E+03  d E =-.870402E+03  mag=    -0.0000
  18 F= -.87035035E+03 E0= -.87035035E+03  d E =-.870350E+03  mag=     0.0000
  19 F= -.87043081E+03 E0= -.87043081E+03  d E =-.870431E+03  mag=     0.0000
  20 F= -.87044005E+03 E0= -.87044005E+03  d E =-.870440E+03  mag=     0.0000
  21 F= -.87045190E+03 E0= -.87045190E+03  d E =-.870452E+03  mag=     0.0000
  22 F= -.87046689E+03 E0= -.87046689E+03  d E =-.870467E+03  mag=     0.0000
  23 F= -.87048001E+03 E0= -.87048001E+03  d E =-.870480E+03  mag=     0.0000
  24 F= -.87044197E+03 E0= -.87044197E+03  d E =-.870442E+03  mag=    -0.0000
  25 F= -.87049443E+03 E0= -.87049443E+03  d E =-.870494E+03  mag=     0.0000
  26 F= -.87051308E+03 E0= -.87051308E+03  d E =-.870513E+03  mag=     0.0000
  27 F= -.87049333E+03 E0= -.87049333E+03  d E =-.870493E+03  mag=    -0.0000
  28 F= -.87052630E+03 E0= -.87052630E+03  d E =-.870526E+03  mag=    -0.0000
  29 F= -.87050557E+03 E0= -.87050557E+03  d E =-.870506E+03  mag=     0.0000
  30 F= -.87054704E+03 E0= -.87054704E+03  d E =-.870547E+03  mag=     0.0000
  31 F= -.87055558E+03 E0= -.87055558E+03  d E =-.870556E+03  mag=     0.0000
  32 F= -.87057044E+03 E0= -.87057044E+03  d E =-.870570E+03  mag=     0.0000
  33 F= -.87054955E+03 E0= -.87054955E+03  d E =-.870550E+03  mag=     0.0000
  34 F= -.87058445E+03 E0= -.87058445E+03  d E =-.870584E+03  mag=     0.0000
  35 F= -.87059275E+03 E0= -.87059275E+03  d E =-.870593E+03  mag=     0.0000
  36 F= -.87052706E+03 E0= -.87052706E+03  d E =-.870527E+03  mag=     0.0000
  37 F= -.87060013E+03 E0= -.87060013E+03  d E =-.870600E+03  mag=    -0.0000
  38 F= -.87060848E+03 E0= -.87060848E+03  d E =-.870608E+03  mag=    -0.0000
  39 F= -.87061241E+03 E0= -.87061241E+03  d E =-.870612E+03  mag=     0.0000
  40 F= -.87061533E+03 E0= -.87061533E+03  d E =-.870615E+03  mag=     0.0000
  41 F= -.87062553E+03 E0= -.87062553E+03  d E =-.870626E+03  mag=     0.0000
  42 F= -.87062692E+03 E0= -.87062692E+03  d E =-.870627E+03  mag=     0.0000
  43 F= -.87061002E+03 E0= -.87061002E+03  d E =-.870610E+03  mag=     0.0000
  44 F= -.87065377E+03 E0= -.87065377E+03  d E =-.870654E+03  mag=     0.0000
  45 F= -.87064676E+03 E0= -.87064676E+03  d E =-.870647E+03  mag=     0.0000
  46 F= -.87069146E+03 E0= -.87069146E+03  d E =-.870691E+03  mag=    -0.0000
  47 F= -.87062945E+03 E0= -.87062945E+03  d E =-.870629E+03  mag=    -0.0000
  48 F= -.87070524E+03 E0= -.87070524E+03  d E =-.870705E+03  mag=     0.0000
  49 F= -.87069633E+03 E0= -.87069633E+03  d E =-.870696E+03  mag=     0.0000
  50 F= -.87071132E+03 E0= -.87071132E+03  d E =-.870711E+03  mag=     0.0000
  51 F= -.87067331E+03 E0= -.87067331E+03  d E =-.870673E+03  mag=    -0.0000
  52 F= -.87071446E+03 E0= -.87071446E+03  d E =-.870714E+03  mag=     0.0000
  53 F= -.87072388E+03 E0= -.87072388E+03  d E =-.870724E+03  mag=     0.0000
  54 F= -.87072892E+03 E0= -.87072892E+03  d E =-.870729E+03  mag=     0.0000
  55 F= -.87072747E+03 E0= -.87072747E+03  d E =-.870727E+03  mag=     0.0000
  56 F= -.87071983E+03 E0= -.87071983E+03  d E =-.870720E+03  mag=     0.0000
  57 F= -.87072776E+03 E0= -.87072776E+03  d E =-.870728E+03  mag=    -0.0000
  58 F= -.87071935E+03 E0= -.87071935E+03  d E =-.870719E+03  mag=    -0.0000
  59 F= -.87057498E+03 E0= -.87057498E+03  d E =-.870575E+03  mag=     0.0000
   1 F= -.87072202E+03 E0= -.87072202E+03  d E =-.534823E-25  mag=    -0.0000

       N       E                     dE             d eps       ncg     rms          rms(c)
DAV:   1    -0.870721949193E+03   -0.87072E+03   -0.28803E-03  1024   0.187E-01    0.851E-02
DAV:   2    -0.870721997801E+03   -0.48609E-04   -0.58896E-04   888   0.804E-02    0.855E-02
DAV:   3    -0.870722016182E+03   -0.18381E-04   -0.23406E-04   856   0.495E-02
   1 F= -.87072202E+03 E0= -.87072202E+03  d E =-.534823E-25  mag=    -0.0000

  free  energy   TOTEN  =      -870.72201618 eV
  energy  without entropy=     -870.72201618  energy(sigma->0) =     -870.72201618
```

At this charge every ion could keep its nominal one. It started from the perfect crystal's positions, slightly shaken. In 71 steps F fell by 3.83 eV, E0 ended at −870.7220 eV, and the largest force ended at 0.218 eV/Å. The cell's moment is 0.00 μB, against 0.00 without the defect. The last 61 of those steps, a run of their own, and the second sampling of k took 339 min of wall time on 16 CPU cores.

Its atoms are B 1 to 5, Al 6 to 11, P 12 to 15, Cl 16 to 87, Co 88 to 91 and Cu 92 to 108. These are the relaxed atoms nearest to the defect, and any others that moved far, with the moments that VASP found in their spheres.

| Atom | From the defect (Å) | Offset x, y, z (Å) | Moved (Å) | Moment (μB) |
|---|---|---|---|---|
| B3 (the defect's) | 0.00 | 0.00 0.00 0.00 | 0.20 | 0.00 |
| Cl85 | 1.78 | 1.29 0.84 −0.90 | 0.70 | 0.00 |
| Cl44 | 1.79 | −1.69 0.07 −0.59 | 0.74 | 0.00 |
| Cl38 | 1.81 | 0.27 −0.05 1.79 | 0.50 | 0.02 |
| Cu98 | 2.34 | −0.83 −2.06 −0.76 | 0.18 | 0.00 |
| Cu103 | 2.57 | 1.78 −1.33 −1.30 | 0.24 | 0.00 |
| Cl42 | 3.46 | −0.80 3.36 0.07 | 0.23 | 0.00 |
| Cl45 | 3.49 | −0.55 −3.24 1.16 | 0.18 | 0.00 |
| Cl60 | 3.63 | 2.69 −2.38 0.53 | 0.15 | 0.00 |
| Cl82 | 3.69 | 0.45 −2.58 −2.61 | 0.16 | 0.00 |
| Co90 | 3.72 | −1.56 0.41 3.35 | 0.35 | 2.68 |
| Cu97 | 4.09 | −2.63 −2.65 1.65 | 2.14 | 0.02 |
| Cl51 | 4.15 | −0.61 0.86 −4.01 | 0.23 | 0.00 |
| Cl39 | 4.29 | −3.31 −0.79 2.61 | 0.38 | 0.04 |
| Cl59 | 4.35 | 3.78 1.08 1.86 | 0.33 | 0.00 |
| B5 | 4.51 | 0.75 2.00 −3.97 | 0.69 | 0.00 |
| Cl47 | 4.65 | −2.78 −3.28 −1.76 | 0.34 | −0.04 |
| Cl48 | 4.97 | 0.44 3.59 −3.40 | 0.33 | 0.00 |
| Cl19 | 5.12 | 2.01 −2.75 3.82 | 0.46 | 0.00 |
| Cl64 | 5.18 | 4.67 1.40 −1.75 | 0.32 | 0.00 |
| Cu93 | 5.35 | 3.44 0.42 4.07 | 1.22 | −0.01 |
| P12 | 5.94 | 3.63 −1.67 4.39 | 0.61 | 0.00 |
| Cl52 | 5.95 | 2.22 1.90 5.18 | 0.41 | −0.04 |
| Co91 | 6.59 | 0.59 0.97 6.49 | 0.32 | −2.68 |

These pairs are much closer than any of their kind in the perfect crystal: B–Cu at 2.34 Å and B–Cu at 2.57 Å.

VASP's levels round the last filled one were these, in eV.

```
 spin component 1
 k-point     1 :       0.1880    0.3950    0.4580
  band No.  band energies     occupation
    384       2.1886      1.00000
    385       2.2168      1.00000
    386       2.2588      1.00000
    387       2.3825      1.00000
    388       2.5021      1.00000
    389       2.5985      1.00000
    390       3.2603      0.00000
    391       3.4373      0.00000
    392       3.7350      0.00000
    393       3.8210      0.00000
    394       3.8839      0.00000
    395       3.9217      0.00000
 spin component 2
 k-point     1 :       0.1880    0.3950    0.4580
  band No.  band energies     occupation
    384       2.2022      1.00000
    385       2.2201      1.00000
    386       2.2607      1.00000
    387       2.3833      1.00000
    388       2.5036      1.00000
    389       2.5987      1.00000
    390       3.2055      0.00000
    391       3.4276      0.00000
    392       3.7121      0.00000
    393       3.8174      0.00000
    394       3.9317      0.00000
    395       4.2450      0.00000
```

The mean potential at the atoms differs from the perfect cell's so that +0.067 eV is added to each, and the perfect cell's highest filled level, 2.426 eV, is taken away. The shares are from VASP's projections on the atoms.

| Spin | Band | Level (eV) | Filling | Atoms spanned | Largest shares |
|---|---|---|---|---|---|
| up | 388 | 0.14 | 1.00 | 4 | Cu100 40%, Cu107 24%, Cu105 16% |
| up | 389 | 0.24 | 1.00 | 3.5 | Cu100 46%, Cu107 19%, Cu105 17% |
| up | 390 | 0.90 | 0.00 | 7.6 | B3 24%, Cu98 19%, Cu103 15% |
| down | 388 | 0.14 | 1.00 | 4.1 | Cu100 40%, Cu107 24%, Cu105 16% |
| down | 389 | 0.24 | 1.00 | 3.5 | Cu100 46%, Cu107 19%, Cu105 17% |
| down | 390 | 0.85 | 0.00 | 7.7 | B3 23%, Cu98 19%, Cu103 14% |

VASP's potentials at the atoms were these, in eV.

```
       1 -33.5846       2 -33.3274       3 -34.7619       4 -33.7808       5 -34.2228
       6 -81.7950       7 -81.5511       8 -81.3140       9 -81.6457      10 -81.7265
      11 -81.6372      12 -91.7685      13 -94.3638      14 -91.4793      15 -94.0590
      16 -97.0953      17 -97.6621      18 -97.6151      19 -97.6358      20 -97.0954
      21 -97.0688      22 -96.9295      23 -96.9429      24 -96.7704      25 -96.8223
      26 -96.8830      27 -96.9904      28 -96.3734      29 -97.0884      30 -97.3309
      31 -96.7018      32 -98.9453      33 -99.2408      34 -99.2971      35 -99.1965
      36 -96.1792      37 -96.7153      38 -98.3406      39 -96.7319      40 -97.5929
      41 -96.1510      42 -96.9596      43 -96.9129      44 -98.5447      45 -97.1876
      46 -96.8090      47 -97.1171      48 -97.5774      49 -97.1166      50 -96.1813
      51 -98.0885      52 -97.1262      53 -97.3983      54 -97.3910      55 -97.3182
      56 -96.7043      57 -97.1631      58 -96.8556      59 -96.9613      60 -97.1034
      61 -96.6015      62 -96.9010      63 -96.7868      64 -96.5943      65 -97.1714
      66 -97.4686      67 -97.1795      68 -99.2171      69 -98.9277      70 -98.8938
      71 -98.9423      72 -96.5295      73 -96.8821      74 -96.9644      75 -96.3071
      76 -96.7178      77 -95.8943      78 -96.9478      79 -96.7092      80 -96.6196
      81 -96.1976      82 -97.2182      83 -96.5632      84 -96.2449      85 -98.5126
      86 -97.5473      87 -96.9089      88 -91.7417      89 -92.1969      90 -92.1712
      91 -92.0843      92 -72.4766      93 -73.7638      94 -72.7507      95 -72.6280
      96 -72.4772      97 -72.9576      98 -74.0739      99 -72.5683     100 -72.0512
     101 -73.4358     102 -72.5728     103 -73.7977     104 -72.2532     105 -72.6008
     106 -72.8379     107 -72.6095     108 -72.7679
```

The point-charge model gives +1.104 eV for the images. Beyond 6.31 Å the 63 far atoms' potentials differ from the model's by +0.118 V, with a scatter of 0.140 V. So E_corr = 1.104 − (+2)(0.118) = +0.868 eV.

E_defect − E_perfect = −870.7220 − (−869.9112) = −0.811 eV.

With the second sampling of k the same atoms gave this.

```
   1 F= -.87070728E+03 E0= -.87070728E+03  d E =-.510418E-22  mag=    -0.0000
```

There the difference is −870.7073 − (−869.8993) = −0.808 eV. The error bar is √(0.003² + 0.279² + 0.013²), which is rounded to 0.28 eV.

Against the pure elements, with E_F = 0, E_f = −0.811 + (0.868) + (−10.534) − (−7.321) + (+2)(2.439) = 1.72 ± 0.28 eV. It becomes 1.72 + (0.04) − (−1.11) = 2.87 eV when fixed by the rival phases.

##### Charge +2, another start

VASP printed this energy after each step of the relaxation, in eV, and then these last iterations.

```
   1 F= -.86661678E+03 E0= -.86661012E+03  d E =-.133075E-01  mag=    -0.0701
   1 F= -.86734808E+03 E0= -.86734318E+03  d E =-.867348E+03  mag=    -0.0000
   2 F= -.86817292E+03 E0= -.86817292E+03  d E =-.868173E+03  mag=    -0.0000
   3 F= -.86793045E+03 E0= -.86793045E+03  d E =-.867930E+03  mag=    -0.0000
   4 F= -.86867392E+03 E0= -.86867392E+03  d E =-.868674E+03  mag=    -0.0000
   5 F= -.86912831E+03 E0= -.86912831E+03  d E =-.869128E+03  mag=    -0.0000
   6 F= -.86915537E+03 E0= -.86915537E+03  d E =-.869155E+03  mag=     0.0000
   7 F= -.86943478E+03 E0= -.86943478E+03  d E =-.869435E+03  mag=     0.0000
   8 F= -.86959636E+03 E0= -.86959636E+03  d E =-.869596E+03  mag=     0.0000
   9 F= -.86964912E+03 E0= -.86964912E+03  d E =-.869649E+03  mag=     0.0000
  10 F= -.86972030E+03 E0= -.86972030E+03  d E =-.869720E+03  mag=     0.0000
  11 F= -.86975154E+03 E0= -.86975154E+03  d E =-.869752E+03  mag=    -0.0000
  12 F= -.86979388E+03 E0= -.86979388E+03  d E =-.869794E+03  mag=     0.0000
  13 F= -.86986061E+03 E0= -.86986061E+03  d E =-.869861E+03  mag=     0.0000
  14 F= -.86989828E+03 E0= -.86989828E+03  d E =-.869898E+03  mag=     0.0000
  15 F= -.86996839E+03 E0= -.86996839E+03  d E =-.869968E+03  mag=     0.0000
  16 F= -.87002131E+03 E0= -.87002131E+03  d E =-.870021E+03  mag=     0.0000
  17 F= -.87006258E+03 E0= -.87006258E+03  d E =-.870063E+03  mag=    -0.0000
  18 F= -.87008945E+03 E0= -.87008945E+03  d E =-.870089E+03  mag=    -0.0000
  19 F= -.87008460E+03 E0= -.87008460E+03  d E =-.870085E+03  mag=    -0.0000
  20 F= -.87010805E+03 E0= -.87010805E+03  d E =-.870108E+03  mag=    -0.0000
  21 F= -.87011606E+03 E0= -.87011606E+03  d E =-.870116E+03  mag=     0.0000
  22 F= -.87009876E+03 E0= -.87009876E+03  d E =-.870099E+03  mag=    -0.0000
  23 F= -.87013601E+03 E0= -.87013601E+03  d E =-.870136E+03  mag=     0.0000
  24 F= -.87011977E+03 E0= -.87011977E+03  d E =-.870120E+03  mag=    -0.0000
  25 F= -.87010370E+03 E0= -.87010370E+03  d E =-.870104E+03  mag=     0.0000
  26 F= -.87009593E+03 E0= -.87009593E+03  d E =-.870096E+03  mag=     0.0000
  27 F= -.87012299E+03 E0= -.87012299E+03  d E =-.870123E+03  mag=    -0.0000
  28 F= -.86991257E+03 E0= -.86991257E+03  d E =-.869913E+03  mag=    -0.0000
   1 F= -.87012507E+03 E0= -.87012507E+03  d E =-.253400E-12  mag=    -0.0000
   1 F= -.87012199E+03 E0= -.87012199E+03  d E =-.151753E-27  mag=     0.0024
   1 F= -.87014951E+03 E0= -.87014951E+03  d E =-.870150E+03  mag=    -0.0000
   2 F= -.87016143E+03 E0= -.87016143E+03  d E =-.870161E+03  mag=    -0.0000
   3 F= -.87016630E+03 E0= -.87016630E+03  d E =-.870166E+03  mag=    -0.0000
   4 F= -.87016874E+03 E0= -.87016874E+03  d E =-.870169E+03  mag=     0.0000
   5 F= -.87017050E+03 E0= -.87017050E+03  d E =-.870171E+03  mag=     0.0000
   6 F= -.87017175E+03 E0= -.87017175E+03  d E =-.870172E+03  mag=     0.0000
   1 F= -.87017287E+03 E0= -.87017287E+03  d E =-.132470E-28  mag=     0.0000
   1 F= -.87013023E+03 E0= -.87013023E+03  d E =-.837293E-23  mag=     0.0246
   1 F= -.87017290E+03 E0= -.87017290E+03  d E =-.363176E-14  mag=     0.0135

       N       E                     dE             d eps       ncg     rms          rms(c)
...
DAV:  18    -0.870175504933E+03    0.76698E-03   -0.73489E-03  2792   0.323E-01    0.302E-01
DAV:  19    -0.870174882449E+03    0.62248E-03   -0.45586E-04  1136   0.170E-01    0.257E-01
DAV:  20    -0.870173483653E+03    0.13988E-02   -0.27891E-04   968   0.366E-01    0.219E-01
DAV:  21    -0.870173006338E+03    0.47732E-03   -0.39249E-03  2272   0.266E-01    0.212E-01
DAV:  22    -0.870173006654E+03   -0.31617E-06   -0.22483E-03  1872   0.114E-01    0.167E-01
DAV:  23    -0.870172895230E+03    0.11142E-03   -0.18802E-04   896   0.638E-02
   1 F= -.87017290E+03 E0= -.87017290E+03  d E =-.363176E-14  mag=     0.0135

  free  energy   TOTEN  =      -870.17289523 eV
  energy  without entropy=     -870.17289523  energy(sigma->0) =     -870.17289523
```

At this charge every ion could keep its nominal one. It started from the perfect crystal's positions, slightly shaken. In 40 steps F fell by 3.56 eV, E0 ended at −870.1729 eV, and the largest force ended at 0.047 eV/Å. The cell's moment is 0.00 μB, against 0.00 without the defect. The last 10 of those steps, a run of their own, and the second sampling of k took 161 min of wall time on 16 CPU cores.

Its atoms are B 1 to 5, Al 6 to 11, P 12 to 15, Cl 16 to 87, Co 88 to 91 and Cu 92 to 108. These are the relaxed atoms nearest to the defect, and any others that moved far, with the moments that VASP found in their spheres.

| Atom | From the defect (Å) | Offset x, y, z (Å) | Moved (Å) | Moment (μB) |
|---|---|---|---|---|
| B3 (the defect's) | 0.00 | 0.00 0.00 0.00 | 0.21 | 0.00 |
| Cl29 | 1.77 | −0.38 1.69 0.38 | 0.72 | 0.00 |
| Cl47 | 1.88 | 1.36 −0.22 −1.27 | 0.54 | −0.03 |
| Cl40 | 1.90 | 0.61 −0.81 1.61 | 0.31 | 0.00 |
| Cl26 | 1.93 | −1.52 −0.98 −0.67 | 0.43 | 0.00 |
| Co89 | 3.53 | 0.82 0.84 −3.33 | 0.26 | −2.67 |
| Al7 | 3.57 | −3.37 −0.86 0.80 | 0.25 | 0.00 |
| Al11 | 3.62 | 1.30 −3.02 1.52 | 0.28 | 0.00 |
| Cu96 | 4.02 | 2.44 2.86 1.42 | 0.17 | 0.01 |
| Cl61 | 4.04 | −2.58 −1.77 2.56 | 0.23 | 0.00 |
| Cl24 | 4.08 | −3.80 1.20 0.88 | 0.20 | 0.00 |
| Cl31 | 4.09 | −2.62 2.01 −2.42 | 0.22 | 0.00 |
| B1 | 4.12 | −1.45 3.23 −2.11 | 0.67 | 0.00 |
| Cl78 | 4.16 | −0.41 −4.07 0.75 | 0.08 | 0.00 |
| Cu98 | 4.40 | 4.14 1.48 0.08 | 0.44 | 0.00 |
| Cl63 | 5.21 | −4.75 −2.12 −0.18 | 0.30 | 0.00 |
| Cu94 | 6.03 | −5.44 2.34 −1.14 | 0.69 | 0.00 |
| Cu97 | 6.12 | 4.63 3.95 0.59 | 0.35 | 0.01 |

VASP's levels round the last filled one were these, in eV.

```
 spin component 1
 k-point     1 :       0.1880    0.3950    0.4580
  band No.  band energies     occupation
    384       2.2637      1.00000
    385       2.2982      1.00000
    386       2.3940      1.00000
    387       2.4156      1.00000
    388       2.4352      1.00000
    389       2.4825      1.00000
    390       2.9777      0.00000
    391       3.3192      0.00000
    392       3.5164      0.00000
    393       3.5398      0.00000
    394       3.6470      0.00000
    395       4.0791      0.00000
 spin component 2
 k-point     1 :       0.1880    0.3950    0.4580
  band No.  band energies     occupation
    384       2.2547      1.00000
    385       2.2977      1.00000
    386       2.3945      1.00000
    387       2.4162      1.00000
    388       2.4294      1.00000
    389       2.4816      1.00000
    390       3.5124      0.00000
    391       3.6413      0.00000
    392       3.9186      0.00000
    393       4.0528      0.00000
    394       4.2126      0.00000
    395       4.2875      0.00000
```

The mean potential at the atoms differs from the perfect cell's so that +0.059 eV is added to each, and the perfect cell's highest filled level, 2.426 eV, is taken away. The shares are from VASP's projections on the atoms.

| Spin | Band | Level (eV) | Filling | Atoms spanned | Largest shares |
|---|---|---|---|---|---|
| up | 389 | 0.12 | 1.00 | 2.2 | Cu92 65%, Cu98 15%, Cl45 5% |
| up | 390 | 0.61 | 0.00 | 1.3 | Co89 86%, Cu108 4%, Cl37 3% |
| down | 389 | 0.12 | 1.00 | 2.2 | Cu92 65%, Cu98 15%, Cl45 5% |
| down | 390 | 1.15 | 0.00 | 4.7 | P13 34%, Cl35 16%, Cl33 16% |

VASP's potentials at the atoms were these, in eV.

```
       1 -34.6807       2 -33.7301       3 -34.9964       4 -33.5374       5 -33.3367
       6 -81.6830       7 -82.1579       8 -81.3372       9 -81.6220      10 -81.5036
      11 -82.0754      12 -91.2912      13 -94.2682      14 -91.6593      15 -94.1510
      16 -97.2568      17 -97.2084      18 -97.2178      19 -97.1467      20 -96.7619
      21 -96.8049      22 -96.9185      23 -97.0361      24 -96.8260      25 -96.5393
      26 -98.5439      27 -96.8639      28 -97.8672      29 -97.6529      30 -98.6688
      31 -98.0169      32 -99.0673      33 -99.1449      34 -99.1155      35 -99.1905
      36 -96.5347      37 -97.2339      38 -96.9346      39 -96.5480      40 -98.5287
      41 -96.5621      42 -97.0207      43 -97.0344      44 -97.0300      45 -96.0202
      46 -96.9309      47 -98.4158      48 -96.2418      49 -97.4552      50 -96.6111
      51 -97.0006      52 -96.7923      53 -97.5824      54 -97.5773      55 -97.5244
      56 -96.7746      57 -96.9276      58 -96.9919      59 -96.7804      60 -96.6830
      61 -97.1390      62 -96.7384      63 -96.9861      64 -96.2891      65 -97.0610
      66 -97.2335      67 -96.7233      68 -99.1237      69 -99.0475      70 -99.0033
      71 -98.9893      72 -96.1582      73 -96.6098      74 -97.3003      75 -96.7744
      76 -96.6977      77 -95.8886      78 -97.3827      79 -96.6561      80 -97.2591
      81 -95.9761      82 -96.6923      83 -96.8117      84 -96.6408      85 -97.0944
      86 -96.1531      87 -97.2362      88 -92.0842      89 -92.8039      90 -91.7302
      91 -91.9484      92 -72.1096      93 -73.2443      94 -73.3468      95 -72.2682
      96 -73.0199      97 -72.9481      98 -72.6605      99 -72.5161     100 -72.1404
     101 -73.6271     102 -72.4561     103 -72.5690     104 -72.5927     105 -73.1591
     106 -73.2587     107 -72.8603     108 -72.4682
```

The point-charge model gives +1.104 eV for the images. Beyond 6.31 Å the 68 far atoms' potentials differ from the model's by +0.117 V, with a scatter of 0.112 V. So E_corr = 1.104 − (+2)(0.117) = +0.871 eV.

E_defect − E_perfect = −870.1729 − (−869.9112) = −0.262 eV.

With the second sampling of k the same atoms gave this.

```
   1 F= -.87016772E+03 E0= -.87016772E+03  d E =-.656876E-29  mag=    -0.0000
```

There the difference is −870.1677 − (−869.8993) = −0.268 eV. The error bar is √(0.007² + 0.223² + 0.002²), which is rounded to 0.23 eV.

Against the pure elements, with E_F = 0, E_f = −0.262 + (0.871) + (−10.534) − (−7.321) + (+2)(2.439) = 2.27 ± 0.23 eV. It becomes 2.27 + (0.04) − (−1.11) = 3.42 eV when fixed by the rival phases. The first start shown for this charge has a formation energy lower by 0.552 eV, and that one counts.

##### Charge +1

VASP printed this energy after each step of the relaxation, in eV, and then these last iterations.

```
   1 F= -.86424607E+03 E0= -.86424101E+03  d E =-.101163E-01  mag=     1.0000
   1 F= -.86437698E+03 E0= -.86437207E+03  d E =-.864377E+03  mag=     1.0000
   2 F= -.86416328E+03 E0= -.86415857E+03  d E =-.864163E+03  mag=     1.0000
   3 F= -.86445555E+03 E0= -.86445093E+03  d E =-.864456E+03  mag=     1.0000
   4 F= -.86456406E+03 E0= -.86456043E+03  d E =-.864564E+03  mag=     1.0000
   5 F= -.86466155E+03 E0= -.86465829E+03  d E =-.864662E+03  mag=     1.0000
   6 F= -.86482091E+03 E0= -.86481722E+03  d E =-.864821E+03  mag=     1.0000
   7 F= -.86491813E+03 E0= -.86491323E+03  d E =-.864918E+03  mag=     1.0000
   8 F= -.86519492E+03 E0= -.86519078E+03  d E =-.865195E+03  mag=     1.0000
   9 F= -.86530714E+03 E0= -.86530255E+03  d E =-.865307E+03  mag=     1.0000
  10 F= -.86544490E+03 E0= -.86544010E+03  d E =-.865445E+03  mag=     1.0000
  11 F= -.86538856E+03 E0= -.86538339E+03  d E =-.865389E+03  mag=     1.0000
  12 F= -.86556138E+03 E0= -.86555642E+03  d E =-.865561E+03  mag=     1.0000
  13 F= -.86562737E+03 E0= -.86562210E+03  d E =-.865627E+03  mag=     1.0000
  14 F= -.86572451E+03 E0= -.86571915E+03  d E =-.865725E+03  mag=     1.0000
   1 F= -.86585864E+03 E0= -.86585324E+03  d E =-.108089E-01  mag=     1.0000
   1 F= -.86585953E+03 E0= -.86585406E+03  d E =-.109516E-01  mag=     0.1886
   1 F= -.86601400E+03 E0= -.86600873E+03  d E =-.866014E+03  mag=    -0.8108
   2 F= -.86609414E+03 E0= -.86608898E+03  d E =-.866094E+03  mag=    -0.9948
   3 F= -.86612786E+03 E0= -.86612256E+03  d E =-.866128E+03  mag=    -0.9971
   4 F= -.86615114E+03 E0= -.86614591E+03  d E =-.866151E+03  mag=    -0.9981
   5 F= -.86616592E+03 E0= -.86616081E+03  d E =-.866166E+03  mag=    -0.9951
   6 F= -.86617179E+03 E0= -.86616687E+03  d E =-.866172E+03  mag=    -0.9960
   7 F= -.86614175E+03 E0= -.86613634E+03  d E =-.866142E+03  mag=    -0.9997
   8 F= -.86618638E+03 E0= -.86618097E+03  d E =-.866186E+03  mag=    -1.0006
   9 F= -.86619291E+03 E0= -.86618751E+03  d E =-.866193E+03  mag=    -0.9997
  10 F= -.86619766E+03 E0= -.86619231E+03  d E =-.866198E+03  mag=    -0.9994
  11 F= -.86619987E+03 E0= -.86619451E+03  d E =-.866200E+03  mag=    -0.9997
  12 F= -.86620206E+03 E0= -.86619669E+03  d E =-.866202E+03  mag=    -0.9996
  13 F= -.86618500E+03 E0= -.86617992E+03  d E =-.866185E+03  mag=    -0.9995
  14 F= -.86620499E+03 E0= -.86619973E+03  d E =-.866205E+03  mag=    -1.0004
  15 F= -.86620606E+03 E0= -.86620092E+03  d E =-.866206E+03  mag=    -1.0005
  16 F= -.86620799E+03 E0= -.86620268E+03  d E =-.866208E+03  mag=    -0.9998
  17 F= -.86620864E+03 E0= -.86620341E+03  d E =-.866209E+03  mag=    -0.9998
  18 F= -.86621138E+03 E0= -.86620623E+03  d E =-.866211E+03  mag=    -1.0001
  19 F= -.86621108E+03 E0= -.86620590E+03  d E =-.866211E+03  mag=    -1.0000
  20 F= -.86619568E+03 E0= -.86619062E+03  d E =-.866196E+03  mag=    -0.9999
  21 F= -.86620972E+03 E0= -.86620461E+03  d E =-.866210E+03  mag=    -1.0002
  22 F= -.86620021E+03 E0= -.86619507E+03  d E =-.866200E+03  mag=    -0.9998
   1 F= -.86620032E+03 E0= -.86619516E+03  d E =-.103116E-01  mag=    -1.0000

       N       E                     dE             d eps       ncg     rms          rms(c)
...
DAV:   7    -0.866200325454E+03   -0.17516E-01   -0.38240E-02  2192   0.119E+00    0.160E+00
DAV:   8    -0.866199449695E+03    0.87576E-03   -0.97310E-03  1752   0.336E-01    0.102E+00
DAV:   9    -0.866200110303E+03   -0.66061E-03   -0.16802E-03  1312   0.318E-01    0.758E-01
DAV:  10    -0.866199757392E+03    0.35291E-03   -0.58949E-03  1424   0.473E-01    0.474E-01
DAV:  11    -0.866200117347E+03   -0.35995E-03   -0.24108E-03  1776   0.132E-01    0.244E-01
DAV:  12    -0.866200315833E+03   -0.19849E-03   -0.20309E-04   880   0.654E-02
   1 F= -.86620032E+03 E0= -.86619516E+03  d E =-.103116E-01  mag=    -1.0000

  free  energy   TOTEN  =      -866.20031583 eV
  energy  without entropy=     -866.19000426  energy(sigma->0) =     -866.19516005
```

It started from the perfect crystal's positions, with the bonds round one or two ions bent to hold the extra charge, slightly shaken. In 40 steps F fell by 1.95 eV, E0 ended at −866.1952 eV, and the largest force ended at 0.096 eV/Å. The cell's moment is −1.00 μB, against 0.00 without the defect. The last 24 of those steps, a run of their own, and the second sampling of k took 237 min of wall time on 16 CPU cores.

Its atoms are B 1 to 5, Al 6 to 11, P 12 to 15, Cl 16 to 87, Co 88 to 91 and Cu 92 to 108. These are the relaxed atoms nearest to the defect, and any others that moved far, with the moments that VASP found in their spheres.

| Atom | From the defect (Å) | Offset x, y, z (Å) | Moved (Å) | Moment (μB) |
|---|---|---|---|---|
| B3 (the defect's) | 0.00 | 0.00 0.00 0.00 | 1.88 | −0.02 |
| Cl47 | 1.73 | 1.61 −0.62 −0.12 | 1.38 | −0.01 |
| Cl40 | 1.90 | −0.76 −0.48 1.67 | 1.56 | −0.01 |
| Co89 | 2.08 | −0.66 1.09 −1.65 | 0.31 | −2.66 |
| Cu98 | 3.53 | 3.04 1.37 1.14 | 0.61 | −0.09 |
| Cl44 | 3.55 | 1.41 3.17 0.72 | 0.45 | −0.01 |
| Cl37 | 3.58 | −1.94 −0.27 −3.00 | 0.14 | 0.00 |
| Al11 | 3.60 | −0.22 −2.56 2.52 | 0.48 | 0.00 |
| Cl26 | 3.64 | −3.54 −0.83 −0.01 | 0.52 | 0.00 |
| Cl29 | 3.65 | −2.16 2.60 1.36 | 0.11 | 0.00 |
| Cl84 | 3.74 | −0.35 −3.48 −1.32 | 0.10 | 0.00 |
| Cl16 | 3.79 | 1.05 1.69 −3.22 | 0.23 | −0.03 |
| Cl30 | 3.83 | −1.17 3.36 −1.43 | 0.16 | −0.03 |
| Cl43 | 4.02 | 1.64 −3.23 1.74 | 0.51 | 0.00 |
| Cl53 | 4.27 | 2.69 −1.82 −2.78 | 0.52 | 0.00 |
| Cl82 | 4.42 | 4.21 1.11 −0.78 | 0.39 | −0.01 |
| Cl41 | 5.11 | −0.14 −2.25 4.58 | 1.09 | 0.00 |
| Cl61 | 5.50 | −4.01 −1.53 3.43 | 0.38 | 0.00 |
| Cl54 | 5.71 | −2.98 1.42 4.66 | 0.38 | 0.00 |
| Cu94 | 6.39 | −5.91 2.42 0.11 | 0.46 | −0.12 |

These pairs are much closer than any of their kind in the perfect crystal: Co–B at 2.08 Å.

VASP's levels round the last filled one were these, in eV.

```
 spin component 1
 k-point     1 :       0.1880    0.3950    0.4580
  band No.  band energies     occupation
    384       1.9804      1.00000
    385       2.0082      1.00000
    386       2.0357      1.00000
    387       2.0581      1.00000
    388       2.0648      1.00000
    389       2.1395      0.66440
    390       2.1515      0.33560
    391       3.5475      0.00000
    392       3.6399      0.00000
    393       3.7514      0.00000
    394       3.8621      0.00000
    395       3.9715      0.00000
 spin component 2
 k-point     1 :       0.1880    0.3950    0.4580
  band No.  band energies     occupation
    385       1.9331      1.00000
    386       1.9587      1.00000
    387       1.9691      1.00000
    388       1.9920      1.00000
    389       2.0252      1.00000
    390       2.0358      1.00000
    391       3.5447      0.00000
    392       3.6317      0.00000
    393       4.0378      0.00000
    394       4.1729      0.00000
    395       4.1982      0.00000
    396       4.2220      0.00000
```

The mean potential at the atoms differs from the perfect cell's so that +0.050 eV is added to each, and the perfect cell's highest filled level, 2.426 eV, is taken away. The shares are from VASP's projections on the atoms.

| Spin | Band | Level (eV) | Filling | Atoms spanned | Largest shares |
|---|---|---|---|---|---|
| up | 389 | −0.24 | 0.66 | 6.8 | Cu92 24%, Cu98 22%, Cu108 19% |
| up | 390 | −0.22 | 0.34 | 8 | Cu100 19%, Cu94 18%, Cu107 17% |
| down | 390 | −0.34 | 1.00 | 1.4 | Cu104 85%, Cl58 4%, Cl36 4% |
| down | 391 | 1.17 | 0.00 | 4.6 | P13 34%, Cl68 16%, Cl33 16% |

The defect, or an ion beside it, has taken one or more electrons from the host, each of which leaves a hole. The orbital that holds the hole, or part of it, spans 6.8 atoms and lies near the valence band's edge, so the hole has gone to the band. From this start the defect doesn't localise that carrier, so this isn't counted as a charge state of its own. The carrier is taken as free, which leaves out any weaker binding.

##### Charge 0, from Cu7

VASP printed this energy after each step of the relaxation, in eV, and then these last iterations.

```
   1 F= -.86539197E+03 E0= -.86539197E+03  d E =-.264559E-24  mag=     0.0018
   1 F= -.86577162E+03 E0= -.86577162E+03  d E =-.220631E-22  mag=    -0.0000
   1 F= -.86609295E+03 E0= -.86609295E+03  d E =-.246505E-31  mag=    -0.0012
   1 F= -.86613030E+03 E0= -.86613030E+03  d E =-.495904E-21  mag=    -0.0000
   1 F= -.86615190E+03 E0= -.86615190E+03  d E =-.134004E-21  mag=    -0.0000
   1 F= -.86616020E+03 E0= -.86616020E+03  d E =-.244520E-20  mag=    -0.0000
   1 F= -.86617032E+03 E0= -.86617032E+03  d E =-.227956E-24  mag=    -0.0000
   1 F= -.86617377E+03 E0= -.86617377E+03  d E =-.270524E-20  mag=    -0.0000
   1 F= -.86617936E+03 E0= -.86617936E+03  d E =-.103785E-16  mag=    -0.0000
   1 F= -.86596281E+03 E0= -.86596281E+03  d E =-.120209E-19  mag=    -0.0000
   1 F= -.86618117E+03 E0= -.86618117E+03  d E =-.852398E-21  mag=     0.0008
   1 F= -.86618536E+03 E0= -.86618536E+03  d E =-.331834E-11  mag=    -0.0000
   1 F= -.86611466E+03 E0= -.86611466E+03  d E =-.768376E-27  mag=     0.0038
   1 F= -.86618293E+03 E0= -.86618293E+03  d E =-.385001E-12  mag=    -0.0000

       N       E                     dE             d eps       ncg     rms          rms(c)
DAV:   1    -0.866182868257E+03   -0.86618E+03   -0.13730E-03   928   0.224E-01    0.683E-02
DAV:   2    -0.866182908286E+03   -0.40029E-04   -0.53196E-04   928   0.720E-02    0.582E-02
DAV:   3    -0.866182934578E+03   -0.26292E-04   -0.27334E-04   928   0.471E-02
   1 F= -.86618293E+03 E0= -.86618293E+03  d E =-.385001E-12  mag=    -0.0000

  free  energy   TOTEN  =      -866.18293458 eV
  energy  without entropy=     -866.18293458  energy(sigma->0) =     -866.18293458
```

It has 2 electrons more than the nominal charges would give. It started from PET-OMat's structure, with the bonds round one or two ions bent to hold the extra charge, slightly shaken. In 14 steps F fell by 0.79 eV, E0 ended at −866.1829 eV, and the largest force ended at 0.066 eV/Å. The cell's moment is 0.00 μB, against 0.00 without the defect. The relaxation and the second sampling of k took 413 min of wall time on 16 CPU cores.

Its atoms are B 1 to 5, Al 6 to 11, P 12 to 15, Cl 16 to 87, Co 88 to 91 and Cu 92 to 108. These are the relaxed atoms nearest to the defect, and any others that moved far, with the moments that VASP found in their spheres.

| Atom | From the defect (Å) | Offset x, y, z (Å) | Moved (Å) | Moment (μB) |
|---|---|---|---|---|
| B3 (the defect's) | 0.00 | 0.00 0.00 0.00 | 1.55 | 0.00 |
| Cl44 | 1.69 | −1.11 1.20 −0.43 | 0.75 | 0.00 |
| Cu97 | 1.96 | 0.54 −0.59 1.79 | 1.77 | 0.01 |
| Cu103 | 1.99 | 1.87 −0.42 −0.52 | 1.22 | 0.00 |
| Cu98 | 2.00 | 0.10 −2.00 −0.13 | 0.50 | −0.01 |
| Cl85 | 3.26 | 2.68 1.64 −0.87 | 0.12 | 0.00 |
| Cl39 | 3.41 | −1.37 −0.15 3.12 | 0.54 | 0.05 |
| Cl38 | 3.53 | 1.80 1.03 2.85 | 0.15 | 0.04 |
| Cl82 | 3.55 | 1.91 −2.34 −1.87 | 0.33 | 0.00 |
| Cu108 | 3.57 | 1.23 −0.78 −3.25 | 0.36 | −0.01 |
| Cl45 | 3.60 | 0.54 −2.95 2.00 | 0.42 | 0.00 |
| Cl47 | 3.61 | −1.66 −2.95 −1.24 | 0.04 | −0.04 |
| Cl51 | 3.70 | 0.80 1.40 −3.33 | 0.07 | 0.00 |
| Cl42 | 4.07 | 0.44 3.94 0.95 | 0.08 | 0.00 |
| Cl33 | 4.75 | −1.76 3.79 −2.25 | 0.35 | 0.00 |
| Cu92 | 5.44 | 1.25 −5.08 1.47 | 0.48 | 0.00 |
| Cl68 | 7.12 | 3.93 −4.50 −3.87 | 0.31 | 0.00 |

These pairs are much closer than any of their kind in the perfect crystal: Cu–B at 1.96 Å, B–Cu at 1.99 Å and B–Cu at 2.00 Å.

VASP's levels round the last filled one were these, in eV.

```
 spin component 1
 k-point     1 :       0.1880    0.3950    0.4580
  band No.  band energies     occupation
    385       2.1552      1.00000
    386       2.1668      1.00000
    387       2.2207      1.00000
    388       2.3439      1.00000
    389       2.3656      1.00000
    390       2.4164      1.00000
    391       3.4334      0.00000
    392       3.4777      0.00000
    393       3.6147      0.00000
    394       3.6553      0.00000
    395       3.7977      0.00000
    396       3.8166      0.00000
 spin component 2
 k-point     1 :       0.1880    0.3950    0.4580
  band No.  band energies     occupation
    385       2.1653      1.00000
    386       2.1790      1.00000
    387       2.2165      1.00000
    388       2.3432      1.00000
    389       2.3654      1.00000
    390       2.4167      1.00000
    391       3.4307      0.00000
    392       3.4740      0.00000
    393       3.7530      0.00000
    394       3.8979      0.00000
    395       3.9499      0.00000
    396       4.0940      0.00000
```

The mean potential at the atoms differs from the perfect cell's so that +0.051 eV is added to each, and the perfect cell's highest filled level, 2.426 eV, is taken away. The shares are from VASP's projections on the atoms.

| Spin | Band | Level (eV) | Filling | Atoms spanned | Largest shares |
|---|---|---|---|---|---|
| up | 390 | 0.04 | 1.00 | 2.1 | Cu100 68%, Cu107 13%, Cl81 6% |
| up | 391 | 1.06 | 0.00 | 5.2 | P13 32%, Cl68 15%, Cl35 15% |
| down | 390 | 0.04 | 1.00 | 2.1 | Cu100 67%, Cu107 14%, Cl81 6% |
| down | 391 | 1.06 | 0.00 | 5.3 | P13 32%, Cl68 15%, Cl35 15% |

E_defect − E_perfect = −866.1829 − (−869.9112) = 3.728 eV.

With the second sampling of k the same atoms gave this.

```
   1 F= -.86617552E+03 E0= -.86617552E+03  d E =-.217220E-15  mag=    -0.0001
```

There the difference is −866.1755 − (−869.8993) = 3.724 eV. The error bar is √(0.004² + 0.005²), which is rounded to 0.01 eV.

Against the pure elements, with E_F = 0, E_f = 3.728 + (−10.534) − (−7.321) = 0.52 ± 0.01 eV. It becomes 0.52 + (0.04) − (−1.11) = 1.66 eV when fixed by the rival phases.

##### Charge 0, another start

VASP printed this energy after each step of the relaxation, in eV, and then these last iterations.

```
   1 F= -.86144425E+03 E0= -.86144425E+03  d E =-.109705E-15  mag=     2.0001
   1 F= -.86317941E+03 E0= -.86317941E+03  d E =-.863179E+03  mag=     1.9939
   2 F= -.86400109E+03 E0= -.86400109E+03  d E =-.864001E+03  mag=     1.9994
   3 F= -.86412816E+03 E0= -.86412816E+03  d E =-.864128E+03  mag=     2.0003
   4 F= -.86415547E+03 E0= -.86415547E+03  d E =-.864155E+03  mag=     1.9996
   5 F= -.86416611E+03 E0= -.86416611E+03  d E =-.864166E+03  mag=     2.0006
   6 F= -.86417824E+03 E0= -.86417824E+03  d E =-.864178E+03  mag=     2.0001
   7 F= -.86418403E+03 E0= -.86418403E+03  d E =-.864184E+03  mag=     2.0002
   8 F= -.86419062E+03 E0= -.86419062E+03  d E =-.864191E+03  mag=     1.9999
   9 F= -.86419423E+03 E0= -.86419423E+03  d E =-.864194E+03  mag=     2.0000
  10 F= -.86419617E+03 E0= -.86419617E+03  d E =-.864196E+03  mag=     1.9998
  11 F= -.86419872E+03 E0= -.86419872E+03  d E =-.864199E+03  mag=     2.0001
  12 F= -.86416126E+03 E0= -.86416126E+03  d E =-.864161E+03  mag=     2.0000
  13 F= -.86420364E+03 E0= -.86420364E+03  d E =-.864204E+03  mag=     2.0000
  14 F= -.86420644E+03 E0= -.86420644E+03  d E =-.864206E+03  mag=     2.0000
  15 F= -.86420100E+03 E0= -.86420100E+03  d E =-.864201E+03  mag=     2.0001
  16 F= -.86421238E+03 E0= -.86421238E+03  d E =-.864212E+03  mag=     2.0000
  17 F= -.86421004E+03 E0= -.86421004E+03  d E =-.864210E+03  mag=     2.0000
  18 F= -.86421599E+03 E0= -.86421599E+03  d E =-.864216E+03  mag=     2.0001
   1 F= -.86422034E+03 E0= -.86422034E+03  d E =-.372150E-14  mag=     2.0000
   1 F= -.86359437E+03 E0= -.86359437E+03  d E =-.567906E-22  mag=    -3.9984
   1 F= -.86380706E+03 E0= -.86380706E+03  d E =-.243789E-24  mag=    -2.0021
   1 F= -.86386798E+03 E0= -.86386798E+03  d E =-.168111E-23  mag=     0.0000
   1 F= -.86404521E+03 E0= -.86404521E+03  d E =-.140478E-21  mag=    -0.0001
   1 F= -.86421642E+03 E0= -.86421642E+03  d E =-.603792E-11  mag=     6.0028
   1 F= -.86392002E+03 E0= -.86392002E+03  d E =-.251019E-28  mag=     2.0026
   1 F= -.86402241E+03 E0= -.86402241E+03  d E =-.878529E-28  mag=    -0.0000
   1 F= -.86422389E+03 E0= -.86422389E+03  d E =-.956449E-23  mag=     1.9988
   1 F= -.86422799E+03 E0= -.86422799E+03  d E =-.864228E+03  mag=     2.0000
   2 F= -.86422862E+03 E0= -.86422862E+03  d E =-.864229E+03  mag=     2.0000
   3 F= -.86423190E+03 E0= -.86423190E+03  d E =-.864232E+03  mag=     2.0000
   1 F= -.86423351E+03 E0= -.86423351E+03  d E =-.758266E-15  mag=     2.0000
   1 F= -.86398987E+03 E0= -.86398987E+03  d E =-.588758E-13  mag=    -0.0000
   1 F= -.86402543E+03 E0= -.86402543E+03  d E =-.583366E-17  mag=    -0.0000
   1 F= -.86403003E+03 E0= -.86403003E+03  d E =-.571507E-19  mag=    -0.0000
   1 F= -.86404396E+03 E0= -.86404396E+03  d E =-.632791E-27  mag=    -0.0000
   1 F= -.86405509E+03 E0= -.86405509E+03  d E =-.799286E-16  mag=    -5.9960
   1 F= -.86411031E+03 E0= -.86411031E+03  d E =-.786085E-25  mag=    -0.0000
   1 F= -.86414815E+03 E0= -.86414815E+03  d E =-.171527E-13  mag=    -0.0002
   1 F= -.86419858E+03 E0= -.86419858E+03  d E =-.185955E-11  mag=    -0.0018
   1 F= -.86423420E+03 E0= -.86423420E+03  d E =-.621695E-32  mag=     2.0000

       N       E                     dE             d eps       ncg     rms          rms(c)
DAV:   1    -0.864234156583E+03   -0.86423E+03   -0.20256E-03  1000   0.118E-01    0.790E-02
DAV:   2    -0.864234190016E+03   -0.33434E-04   -0.42525E-04   928   0.678E-02    0.707E-02
DAV:   3    -0.864234203486E+03   -0.13470E-04   -0.18804E-04   888   0.400E-02
   1 F= -.86423420E+03 E0= -.86423420E+03  d E =-.621695E-32  mag=     2.0000

  free  energy   TOTEN  =      -864.23420349 eV
  energy  without entropy=     -864.23420349  energy(sigma->0) =     -864.23420349
```

It has 2 electrons more than the nominal charges would give. It started from PET-MAD's structure, with the bonds round one or two ions bent to hold the extra charge, slightly shaken. In 41 steps F fell by 2.79 eV, E0 ended at −864.2342 eV, and the largest force ended at 0.037 eV/Å. The cell's moment is 2.00 μB, against 0.00 without the defect. The last 14 of those steps, a run of their own, and the second sampling of k took 386 min of wall time on 16 CPU cores.

Its atoms are B 1 to 5, Al 6 to 11, P 12 to 15, Cl 16 to 87, Co 88 to 91 and Cu 92 to 108. These are the relaxed atoms nearest to the defect, and any others that moved far, with the moments that VASP found in their spheres.

| Atom | From the defect (Å) | Offset x, y, z (Å) | Moved (Å) | Moment (μB) |
|---|---|---|---|---|
| B3 (the defect's) | 0.00 | 0.00 0.00 0.00 | 1.21 | 0.25 |
| Cl29 | 1.73 | −0.64 0.87 1.35 | 0.79 | 0.04 |
| Cl47 | 1.79 | 1.37 −1.15 0.01 | 0.37 | 0.06 |
| Co89 | 1.87 | 0.44 0.14 −1.82 | 0.31 | −1.52 |
| Cl26 | 3.04 | −2.24 −2.05 0.16 | 0.11 | 0.01 |
| Cl30 | 3.10 | −0.30 2.34 −2.01 | 0.37 | 0.01 |
| B1 | 3.33 | −1.84 2.53 −1.14 | 0.79 | 0.00 |
| Cl37 | 3.44 | −0.93 −1.29 −3.05 | 0.16 | 0.05 |
| Cl44 | 3.44 | 2.39 2.45 0.39 | 0.10 | 0.00 |
| Cl31 | 3.53 | −3.03 1.29 −1.28 | 0.16 | 0.00 |
| Cl40 | 3.63 | 0.21 −1.77 3.17 | 0.29 | 0.00 |
| Cu96 | 3.66 | 2.13 1.76 2.41 | 0.22 | 0.01 |
| Cu98 | 4.00 | 3.84 0.46 1.03 | 0.40 | 0.00 |
| Cl16 | 4.01 | 2.18 0.64 −3.31 | 0.27 | −0.01 |
| Cu94 | 5.71 | −5.52 1.42 0.40 | 0.38 | 0.00 |

These pairs are much closer than any of their kind in the perfect crystal: Co–B at 1.87 Å.

VASP's levels round the last filled one were these, in eV.

```
 spin component 1
 k-point     1 :       0.1880    0.3950    0.4580
  band No.  band energies     occupation
    386       2.2320      1.00000
    387       2.2878      1.00000
    388       2.3257      1.00000
    389       2.3766      1.00000
    390       2.3867      1.00000
    391       2.4458      1.00000
    392       3.3607      0.00000
    393       3.5258      0.00000
    394       3.8267      0.00000
    395       3.9676      0.00000
    396       4.1716      0.00000
    397       4.5344      0.00000
 spin component 2
 k-point     1 :       0.1880    0.3950    0.4580
  band No.  band energies     occupation
    384       2.2349      1.00000
    385       2.2881      1.00000
    386       2.3254      1.00000
    387       2.3761      1.00000
    388       2.3863      1.00000
    389       2.4456      1.00000
    390       3.3578      0.00000
    391       3.5208      0.00000
    392       3.8648      0.00000
    393       3.9893      0.00000
    394       4.1639      0.00000
    395       4.2434      0.00000
```

The mean potential at the atoms differs from the perfect cell's so that +0.020 eV is added to each, and the perfect cell's highest filled level, 2.426 eV, is taken away. The shares are from VASP's projections on the atoms.

| Spin | Band | Level (eV) | Filling | Atoms spanned | Largest shares |
|---|---|---|---|---|---|
| up | 391 | 0.04 | 1.00 | 1.7 | Cu100 76%, Cu107 9%, Cl81 7% |
| up | 392 | 0.95 | 0.00 | 4.6 | P13 34%, Cl68 16%, Cl33 16% |
| down | 389 | 0.04 | 1.00 | 1.7 | Cu100 76%, Cu107 9%, Cl81 7% |
| down | 390 | 0.95 | 0.00 | 4.7 | P13 34%, Cl68 16%, Cl33 16% |

E_defect − E_perfect = −864.2342 − (−869.9112) = 5.677 eV.

With the second sampling of k the same atoms gave this.

```
   1 F= -.86422477E+03 E0= -.86422477E+03  d E =-.124618E-16  mag=     2.0000
```

There the difference is −864.2248 − (−869.8993) = 5.675 eV. The error bar is √(0.002² + 0.005²), which is rounded to 0.01 eV.

Against the pure elements, with E_F = 0, E_f = 5.677 + (−10.534) − (−7.321) = 2.46 ± 0.01 eV. It becomes 2.46 + (0.04) − (−1.11) = 3.61 eV when fixed by the rival phases. The first start shown for this charge has a formation energy lower by 1.949 eV, and that one counts.

##### Charge −1

VASP printed this energy after each step of the relaxation, in eV, and then these last iterations.

```
   1 F= -.85810622E+03 E0= -.85810015E+03  d E =-.121457E-01  mag=     0.2594
   1 F= -.85859422E+03 E0= -.85858662E+03  d E =-.858594E+03  mag=    -0.2022
   2 F= -.85877470E+03 E0= -.85876714E+03  d E =-.858775E+03  mag=    -0.4754
   3 F= -.85852089E+03 E0= -.85851469E+03  d E =-.858521E+03  mag=    -0.8300
   4 F= -.85783103E+03 E0= -.85782641E+03  d E =-.857831E+03  mag=    -0.8989
   5 F= -.85895390E+03 E0= -.85894961E+03  d E =-.858954E+03  mag=    -0.9999
   1 F= -.85896702E+03 E0= -.85896220E+03  d E =-.964414E-02  mag=    -1.0000
   1 F= -.85896301E+03 E0= -.85895781E+03  d E =-.104039E-01  mag=    -1.0000
   1 F= -.85934066E+03 E0= -.85933772E+03  d E =-.859341E+03  mag=    -1.0000
   2 F= -.85958663E+03 E0= -.85958663E+03  d E =-.859587E+03  mag=    -1.0000
   3 F= -.85970621E+03 E0= -.85970621E+03  d E =-.859706E+03  mag=    -1.0000
   4 F= -.85998711E+03 E0= -.85998711E+03  d E =-.859987E+03  mag=    -1.0000
   5 F= -.86011618E+03 E0= -.86011618E+03  d E =-.860116E+03  mag=    -1.0000
   6 F= -.86012948E+03 E0= -.86012948E+03  d E =-.860129E+03  mag=    -1.0000
   7 F= -.86036891E+03 E0= -.86036891E+03  d E =-.860369E+03  mag=    -1.0000
   8 F= -.86057692E+03 E0= -.86057692E+03  d E =-.860577E+03  mag=    -1.0000
   9 F= -.86079040E+03 E0= -.86079040E+03  d E =-.860790E+03  mag=    -1.0000
  10 F= -.86078501E+03 E0= -.86078501E+03  d E =-.860785E+03  mag=    -1.0000
  11 F= -.86094204E+03 E0= -.86094204E+03  d E =-.860942E+03  mag=    -1.0000
  12 F= -.86095925E+03 E0= -.86095925E+03  d E =-.860959E+03  mag=    -1.0000
  13 F= -.86100718E+03 E0= -.86100718E+03  d E =-.861007E+03  mag=    -1.0000
  14 F= -.86099908E+03 E0= -.86099908E+03  d E =-.860999E+03  mag=    -1.0000
  15 F= -.86101763E+03 E0= -.86101763E+03  d E =-.861018E+03  mag=    -1.0000
  16 F= -.86104878E+03 E0= -.86104878E+03  d E =-.861049E+03  mag=    -1.0000
  17 F= -.86106435E+03 E0= -.86106435E+03  d E =-.861064E+03  mag=    -1.0000
  18 F= -.86107247E+03 E0= -.86107247E+03  d E =-.861072E+03  mag=    -1.0000
  19 F= -.86108032E+03 E0= -.86108032E+03  d E =-.861080E+03  mag=    -1.0000
  20 F= -.86108346E+03 E0= -.86108346E+03  d E =-.861083E+03  mag=    -1.0000
  21 F= -.86108767E+03 E0= -.86108767E+03  d E =-.861088E+03  mag=    -1.0000
  22 F= -.86108710E+03 E0= -.86108710E+03  d E =-.861087E+03  mag=    -1.0000
  23 F= -.86108806E+03 E0= -.86108806E+03  d E =-.861088E+03  mag=    -1.0000
  24 F= -.86108899E+03 E0= -.86108899E+03  d E =-.861089E+03  mag=    -1.0000
  25 F= -.86109188E+03 E0= -.86109188E+03  d E =-.861092E+03  mag=    -1.0000
  26 F= -.86109116E+03 E0= -.86109116E+03  d E =-.861091E+03  mag=    -1.0000
  27 F= -.86109448E+03 E0= -.86109448E+03  d E =-.861094E+03  mag=    -1.0000
  28 F= -.86108874E+03 E0= -.86108874E+03  d E =-.861089E+03  mag=    -1.0000
  29 F= -.86109482E+03 E0= -.86109482E+03  d E =-.861095E+03  mag=    -1.0000
  30 F= -.86107244E+03 E0= -.86107244E+03  d E =-.861072E+03  mag=    -1.0000
  31 F= -.86109601E+03 E0= -.86109601E+03  d E =-.861096E+03  mag=    -1.0000
  32 F= -.86109559E+03 E0= -.86109559E+03  d E =-.861096E+03  mag=    -1.0000
   1 F= -.86109678E+03 E0= -.86109678E+03  d E =-.147320E-23  mag=    -1.0000

       N       E                     dE             d eps       ncg     rms          rms(c)
DAV:   1    -0.861096773712E+03   -0.86110E+03   -0.25593E-04   855   0.120E-01    0.335E-02
DAV:   2    -0.861096778956E+03   -0.52444E-05   -0.83678E-05   855   0.253E-02    0.316E-02
DAV:   3    -0.861096781856E+03   -0.28997E-05   -0.33539E-05   855   0.153E-02
   1 F= -.86109678E+03 E0= -.86109678E+03  d E =-.147320E-23  mag=    -1.0000

  free  energy   TOTEN  =      -861.09678186 eV
  energy  without entropy=     -861.09678186  energy(sigma->0) =     -861.09678186
```

It has 3 electrons more than the nominal charges would give. It started from the perfect crystal's positions, with the bonds round one or two ions bent to hold the extra charge, slightly shaken. In 41 steps F fell by 2.99 eV, E0 ended at −861.0968 eV, and the largest force ended at 0.091 eV/Å. The cell's moment is −1.00 μB, against 0.00 without the defect. The last 34 of those steps, a run of their own, and the second sampling of k took 85 min of wall time on 60 CPU cores.

Its atoms are B 1 to 5, Al 6 to 11, P 12 to 15, Cl 16 to 87, Co 88 to 91 and Cu 92 to 108. These are the relaxed atoms nearest to the defect, and any others that moved far, with the moments that VASP found in their spheres.

| Atom | From the defect (Å) | Offset x, y, z (Å) | Moved (Å) | Moment (μB) |
|---|---|---|---|---|
| B3 (the defect's) | 0.00 | 0.00 0.00 0.00 | 1.77 | −0.02 |
| Cl47 | 1.72 | 1.59 −0.65 −0.17 | 1.30 | −0.01 |
| Cl40 | 1.90 | −0.71 −0.45 1.70 | 1.45 | −0.01 |
| Co89 | 2.09 | −0.67 1.08 −1.65 | 0.42 | −2.66 |
| Cu98 | 3.53 | 3.01 1.44 1.14 | 0.50 | −0.01 |
| Cl29 | 3.60 | −2.17 2.55 1.31 | 0.14 | 0.00 |
| Cl37 | 3.60 | −1.89 −0.31 −3.04 | 0.13 | 0.01 |
| Cl26 | 3.61 | −3.49 −0.90 0.00 | 0.44 | 0.00 |
| Cl44 | 3.61 | 1.50 3.25 0.46 | 0.36 | −0.01 |
| Al11 | 3.61 | −0.15 −2.53 2.58 | 0.35 | 0.00 |
| Cl16 | 3.79 | 1.08 1.71 −3.20 | 0.27 | −0.03 |
| Cl84 | 3.79 | −0.38 −3.50 −1.40 | 0.06 | 0.00 |
| Cl30 | 3.87 | −1.32 3.30 −1.53 | 0.15 | −0.04 |
| Cu96 | 3.98 | 1.11 2.88 2.51 | 0.12 | 0.01 |
| Cl43 | 4.02 | 1.68 −3.20 1.76 | 0.47 | 0.00 |
| Cl53 | 4.29 | 2.68 −1.85 −2.79 | 0.43 | 0.00 |
| Cl41 | 5.13 | −0.12 −2.21 4.63 | 1.15 | 0.00 |
| Cl33 | 6.29 | 0.43 6.24 −0.61 | 0.50 | −0.22 |
| Cl68 | 6.77 | 6.13 −1.10 −2.66 | 0.57 | −0.22 |
| Cl34 | 6.93 | 1.45 0.06 6.77 | 0.50 | −0.03 |
| Cl35 | 7.27 | 5.22 −4.16 −2.89 | 0.58 | −0.03 |
| P13 | 7.76 | 6.77 −3.11 −2.17 | 0.66 | −0.22 |

These pairs are much closer than any of their kind in the perfect crystal: Co–B at 2.09 Å.

VASP's levels round the last filled one were these, in eV.

```
 spin component 1
 k-point     1 :       0.1880    0.3950    0.4580
  band No.  band energies     occupation
    385       2.1396      1.00000
    386       2.1774      1.00000
    387       2.1879      1.00000
    388       2.2268      1.00000
    389       2.2540      1.00000
    390       2.3043      1.00000
    391       3.3037      0.00000
    392       3.3210      0.00000
    393       3.7202      0.00000
    394       3.7378      0.00000
    395       3.8368      0.00000
    396       3.9186      0.00000
 spin component 2
 k-point     1 :       0.1880    0.3950    0.4580
  band No.  band energies     occupation
    386       2.1398      1.00000
    387       2.1753      1.00000
    388       2.1877      1.00000
    389       2.2272      1.00000
    390       2.2545      1.00000
    391       2.3269      1.00000
    392       3.2996      0.00000
    393       3.9851      0.00000
    394       4.0133      0.00000
    395       4.0627      0.00000
    396       4.1203      0.00000
    397       4.2431      0.00000
```

The mean potential at the atoms differs from the perfect cell's so that −0.001 eV is added to each, and the perfect cell's highest filled level, 2.426 eV, is taken away. The shares are from VASP's projections on the atoms.

| Spin | Band | Level (eV) | Filling | Atoms spanned | Largest shares |
|---|---|---|---|---|---|
| up | 390 | −0.12 | 1.00 | 3.8 | Cu92 44%, Cu98 23%, Cu108 11% |
| up | 391 | 0.88 | 0.00 | 4.7 | P15 34%, Cl69 16%, Cl70 16% |
| up | 392 | 0.89 | 0.00 | 4.3 | P13 29%, Cl68 26%, Cl33 26% |
| down | 391 | −0.10 | 1.00 | 4.1 | Cu92 42%, Cu98 23%, Cu108 8% |
| down | 392 | 0.87 | 0.00 | 4.7 | P15 34%, Cl69 16%, Cl70 16% |

VASP's potentials at the atoms were these, in eV.

```
       1 -33.3100       2 -33.7298       3 -32.8510       4 -33.9401       5 -33.6970
       6 -81.7224       7 -81.6057       8 -81.6378       9 -81.9757      10 -81.9040
      11 -82.0311      12 -91.8457      13 -91.7499      14 -91.5819      15 -94.5160
      16 -96.9501      17 -97.7606      18 -97.7680      19 -97.6935      20 -96.9697
      21 -97.2003      22 -97.0219      23 -96.9829      24 -96.9213      25 -96.9280
      26 -96.3029      27 -97.1039      28 -96.1374      29 -96.2821      30 -97.0402
      31 -96.6748      32 -99.3829      33 -96.6318      34 -97.4631      35 -97.4553
      36 -96.4530      37 -96.7458      38 -97.2918      39 -96.7163      40 -98.3697
      41 -96.4225      42 -97.1423      43 -97.0824      44 -97.1629      45 -96.2405
      46 -96.9463      47 -97.6930      48 -96.5864      49 -97.4400      50 -96.5003
      51 -97.1531      52 -97.1773      53 -97.4592      54 -97.4398      55 -97.4545
      56 -97.0714      57 -96.9471      58 -97.1847      59 -97.2265      60 -97.1467
      61 -96.8567      62 -97.1245      63 -96.9882      64 -96.7595      65 -97.4287
      66 -97.6545      67 -97.1027      68 -96.6012      69 -99.3949      70 -99.3767
      71 -99.3841      72 -96.5351      73 -96.9010      74 -97.2874      75 -96.8872
      76 -97.0687      77 -96.3286      78 -97.2952      79 -96.9043      80 -97.2099
      81 -96.3659      82 -96.7350      83 -97.0296      84 -96.7108      85 -97.2652
      86 -96.6379      87 -97.3562      88 -92.0011      89 -91.7686      90 -92.0678
      91 -92.2634      92 -72.3502      93 -73.7672      94 -72.8792      95 -72.5652
      96 -73.1798      97 -73.2109      98 -72.8409      99 -72.5988     100 -72.3486
     101 -73.5437     102 -72.8219     103 -72.9104     104 -72.5611     105 -73.2650
     106 -73.2659     107 -72.9349     108 -72.3631
```

Cl68, 6.8 Å away, lies 2.7 V from the far atoms' median. So the alignment leaves out P13 and Cl68. P13, 7.8 Å away, lies 2.7 V from the far atoms' median. So the alignment leaves out Cl34 and Cl35.

The point-charge model gives +0.276 eV for the images. Beyond 6.31 Å the 59 remaining far atoms' potentials differ from the model's by +0.032 V, with a scatter of 0.059 V. So E_corr = 0.276 − (−1)(0.032) = +0.308 eV.

E_defect − E_perfect = −861.0968 − (−869.9112) = 8.814 eV.

With the second sampling of k the same atoms gave this.

```
   1 F= -.86109070E+03 E0= -.86109070E+03  d E =-.831919E-23  mag=    -1.0000
```

There the difference is −861.0907 − (−869.8993) = 8.809 eV. The error bar is √(0.006² + 0.059² + 0.006²), which is rounded to 0.06 eV.

Against the pure elements, with E_F = 0, E_f = 8.814 + (0.308) + (−10.534) − (−7.321) + (−1)(2.439) = 3.47 ± 0.06 eV. It becomes 3.47 + (0.04) − (−1.11) = 4.62 eV when fixed by the rival phases.

##### Its transition levels

Of these states, that at 0 is lowest for every Fermi level in the gap.

#### The B-on-P antisite, on site P1

##### Charge +1

VASP printed this energy after each step of the relaxation, in eV, and then these last iterations.

```
   1 F= -.86772104E+03 E0= -.86771319E+03  d E =-.156982E-01  mag=     1.5068
   1 F= -.86915547E+03 E0= -.86914982E+03  d E =-.869155E+03  mag=     0.9994
   2 F= -.87056119E+03 E0= -.87055559E+03  d E =-.870561E+03  mag=     1.0000
   3 F= -.87070455E+03 E0= -.87069890E+03  d E =-.870705E+03  mag=     1.0000
   4 F= -.87073504E+03 E0= -.87072937E+03  d E =-.870735E+03  mag=     1.0000
   5 F= -.87084168E+03 E0= -.87083607E+03  d E =-.870842E+03  mag=     1.0000
   6 F= -.87094027E+03 E0= -.87093466E+03  d E =-.870940E+03  mag=     1.0000
   7 F= -.87090295E+03 E0= -.87089734E+03  d E =-.870903E+03  mag=     1.0000
   8 F= -.87102919E+03 E0= -.87102358E+03  d E =-.871029E+03  mag=     1.0000
   9 F= -.87105587E+03 E0= -.87105025E+03  d E =-.871056E+03  mag=     1.0000
  10 F= -.87102211E+03 E0= -.87101650E+03  d E =-.871022E+03  mag=     1.0000
  11 F= -.87106992E+03 E0= -.87106430E+03  d E =-.871070E+03  mag=     1.0000
  12 F= -.87108955E+03 E0= -.87108393E+03  d E =-.871090E+03  mag=     1.0000
  13 F= -.87107602E+03 E0= -.87107040E+03  d E =-.871076E+03  mag=     1.0000
  14 F= -.87109634E+03 E0= -.87109072E+03  d E =-.871096E+03  mag=     1.0000
  15 F= -.87112026E+03 E0= -.87111464E+03  d E =-.871120E+03  mag=     1.0000
  16 F= -.87112960E+03 E0= -.87112397E+03  d E =-.871130E+03  mag=     1.0000
  17 F= -.87113326E+03 E0= -.87112763E+03  d E =-.871133E+03  mag=     1.0000
  18 F= -.87112103E+03 E0= -.87111540E+03  d E =-.871121E+03  mag=     1.0000
  19 F= -.87114344E+03 E0= -.87113781E+03  d E =-.871143E+03  mag=     1.0000
   1 F= -.87114626E+03 E0= -.87114071E+03  d E =-.110893E-01  mag=     1.0000
   1 F= -.87114540E+03 E0= -.87113977E+03  d E =-.112531E-01  mag=     1.0000
   1 F= -.87110529E+03 E0= -.87110081E+03  d E =-.871105E+03  mag=     0.6239
   2 F= -.87100800E+03 E0= -.87100079E+03  d E =-.871008E+03  mag=     0.5404
   3 F= -.87114225E+03 E0= -.87113485E+03  d E =-.871142E+03  mag=     0.5129
   4 F= -.87115133E+03 E0= -.87114401E+03  d E =-.871151E+03  mag=     0.5189
   5 F= -.87115776E+03 E0= -.87115036E+03  d E =-.871158E+03  mag=     0.5214
   6 F= -.87115960E+03 E0= -.87115231E+03  d E =-.871160E+03  mag=     0.5091
   7 F= -.87116693E+03 E0= -.87116140E+03  d E =-.871167E+03  mag=     0.4932
   8 F= -.87113577E+03 E0= -.87113042E+03  d E =-.871136E+03  mag=     0.5245
   9 F= -.87087794E+03 E0= -.87087255E+03  d E =-.870878E+03  mag=     0.5353
  10 F= -.87035564E+03 E0= -.87034967E+03  d E =-.870356E+03  mag=     1.0050
  11 F= -.87092613E+03 E0= -.87092038E+03  d E =-.870926E+03  mag=     1.0011
  12 F= -.87111745E+03 E0= -.87111175E+03  d E =-.871117E+03  mag=     0.9995
  13 F= -.87117151E+03 E0= -.87116584E+03  d E =-.871172E+03  mag=     0.9987
  14 F= -.87118794E+03 E0= -.87118225E+03  d E =-.871188E+03  mag=     0.9992
  15 F= -.87119420E+03 E0= -.87118859E+03  d E =-.871194E+03  mag=     0.9992
  16 F= -.87112437E+03 E0= -.87111881E+03  d E =-.871124E+03  mag=     0.9945
  17 F= -.87118581E+03 E0= -.87118021E+03  d E =-.871186E+03  mag=     0.9981
  18 F= -.87118962E+03 E0= -.87118407E+03  d E =-.871190E+03  mag=     0.9994
  19 F= -.87119814E+03 E0= -.87119257E+03  d E =-.871198E+03  mag=     0.9990
  20 F= -.87116588E+03 E0= -.87116030E+03  d E =-.871166E+03  mag=     1.0019
  21 F= -.87120499E+03 E0= -.87119941E+03  d E =-.871205E+03  mag=     0.9997
  22 F= -.87120845E+03 E0= -.87120287E+03  d E =-.871208E+03  mag=     1.0007
  23 F= -.87119978E+03 E0= -.87119415E+03  d E =-.871200E+03  mag=     0.9975
  24 F= -.87122243E+03 E0= -.87121684E+03  d E =-.871222E+03  mag=     1.0002
  25 F= -.87123657E+03 E0= -.87123103E+03  d E =-.871237E+03  mag=     1.0012
  26 F= -.87125709E+03 E0= -.87125156E+03  d E =-.871257E+03  mag=     1.0009
  27 F= -.87130253E+03 E0= -.87129703E+03  d E =-.871303E+03  mag=     1.0002
  28 F= -.87131398E+03 E0= -.87130850E+03  d E =-.871314E+03  mag=     1.0004
  29 F= -.87134992E+03 E0= -.87134446E+03  d E =-.871350E+03  mag=     1.0000
  30 F= -.87137938E+03 E0= -.87137391E+03  d E =-.871379E+03  mag=     0.9997
  31 F= -.87140422E+03 E0= -.87139876E+03  d E =-.871404E+03  mag=     1.0009
  32 F= -.87143029E+03 E0= -.87142480E+03  d E =-.871430E+03  mag=     0.9997
  33 F= -.87145646E+03 E0= -.87145094E+03  d E =-.871456E+03  mag=     0.9999
  34 F= -.87147352E+03 E0= -.87146799E+03  d E =-.871474E+03  mag=     1.0000
  35 F= -.87148468E+03 E0= -.87147916E+03  d E =-.871485E+03  mag=     0.9998
  36 F= -.87149127E+03 E0= -.87148573E+03  d E =-.871491E+03  mag=     1.0000
  37 F= -.87149628E+03 E0= -.87149074E+03  d E =-.871496E+03  mag=     1.0001
  38 F= -.87149858E+03 E0= -.87149302E+03  d E =-.871499E+03  mag=     0.9998
  39 F= -.87150177E+03 E0= -.87149621E+03  d E =-.871502E+03  mag=     0.9999
  40 F= -.87150289E+03 E0= -.87149732E+03  d E =-.871503E+03  mag=     1.0000
  41 F= -.87150540E+03 E0= -.87149982E+03  d E =-.871505E+03  mag=     0.9999
  42 F= -.87150473E+03 E0= -.87149916E+03  d E =-.871505E+03  mag=     1.0000
  43 F= -.87150592E+03 E0= -.87150036E+03  d E =-.871506E+03  mag=     0.9999
  44 F= -.87148781E+03 E0= -.87148227E+03  d E =-.871488E+03  mag=     1.0001
  45 F= -.87150551E+03 E0= -.87149996E+03  d E =-.871506E+03  mag=     1.0001
  46 F= -.87150514E+03 E0= -.87149957E+03  d E =-.871505E+03  mag=     1.0001
   1 F= -.87150518E+03 E0= -.87149962E+03  d E =-.111286E-01  mag=     1.0000

       N       E                     dE             d eps       ncg     rms          rms(c)
...
DAV:   5    -0.871491419157E+03    0.63708E-02   -0.20021E-02  2104   0.141E+00    0.113E+00
DAV:   6    -0.871504962600E+03   -0.13543E-01   -0.16356E-02  2024   0.427E-01    0.379E-01
DAV:   7    -0.871505268690E+03   -0.30609E-03   -0.95127E-04  1200   0.199E-01    0.457E-01
DAV:   8    -0.871504894021E+03    0.37467E-03   -0.17278E-04   912   0.131E-01    0.115E-01
DAV:   9    -0.871505142161E+03   -0.24814E-03   -0.40676E-04   992   0.129E-01    0.116E-01
DAV:  10    -0.871505180629E+03   -0.38468E-04   -0.31358E-04  1016   0.659E-02
   1 F= -.87150518E+03 E0= -.87149962E+03  d E =-.111286E-01  mag=     1.0000

  free  energy   TOTEN  =      -871.50518063 eV
  energy  without entropy=     -871.49405200  energy(sigma->0) =     -871.49961631
```

It started from the perfect crystal's positions, with the bonds round one or two ions bent to hold the extra charge, slightly shaken. In 69 steps F fell by 3.78 eV, E0 ended at −871.4996 eV, and the largest force ended at 0.068 eV/Å. The cell's moment is 1.00 μB, against 0.00 without the defect. The last 48 of those steps, a run of their own, and the second sampling of k took 324 min of wall time on 16 CPU cores.

Its atoms are B 1 to 5, Al 6 to 11, P 12 to 14, Cl 15 to 86, Co 87 to 90 and Cu 91 to 108. These are the relaxed atoms nearest to the defect, and any others that moved far, with the moments that VASP found in their spheres.

| Atom | From the defect (Å) | Offset x, y, z (Å) | Moved (Å) | Moment (μB) |
|---|---|---|---|---|
| B3 (the defect's) | 0.00 | 0.00 0.00 0.00 | 0.91 | 0.00 |
| Cl18 | 1.73 | −1.60 −0.30 −0.60 | 0.69 | 0.00 |
| Cl16 | 1.74 | 0.34 −0.06 1.71 | 0.65 | 0.00 |
| Cl17 | 1.75 | 1.30 0.36 −1.11 | 0.53 | 0.00 |
| Cl51 | 3.41 | −0.93 3.24 0.51 | 0.60 | −0.03 |
| Cl24 | 3.81 | 0.25 −2.83 −2.54 | 0.27 | 0.00 |
| Cl85 | 3.84 | −0.89 −3.49 1.33 | 0.12 | 0.00 |
| Cl70 | 3.86 | 2.90 −2.48 0.56 | 0.12 | 0.00 |
| Cl47 | 4.15 | −2.80 −1.50 2.67 | 0.11 | 0.00 |
| Cl31 | 4.16 | 3.86 0.41 1.48 | 0.14 | 0.00 |
| Cl59 | 4.24 | −0.83 0.00 −4.16 | 0.15 | 0.00 |
| Cu92 | 4.42 | −1.46 3.82 −1.67 | 1.45 | 0.03 |
| Co90 | 4.47 | −2.68 2.99 1.96 | 0.12 | −2.68 |
| Cu99 | 4.52 | 1.05 4.18 1.36 | 0.14 | 0.09 |

VASP's levels round the last filled one were these, in eV.

```
 spin component 1
 k-point     1 :       0.1880    0.3950    0.4580
  band No.  band energies     occupation
    388       1.9487      1.00000
    389       1.9508      1.00000
    390       1.9602      1.00000
    391       2.0009      1.00000
    392       2.0081      1.00000
    393       2.0229      1.00000
    394       3.4715      0.00000
    395       3.5054      0.00000
    396       3.8325      0.00000
    397       3.8434      0.00000
    398       3.9253      0.00000
    399       3.9312      0.00000
 spin component 2
 k-point     1 :       0.1880    0.3950    0.4580
  band No.  band energies     occupation
    387       2.0183      1.00000
    388       2.0220      1.00000
    389       2.0325      1.00000
    390       2.0393      1.00000
    391       2.0569      1.00000
    392       2.1413      0.56608
    393       2.1460      0.43392
    394       3.4671      0.00000
    395       3.5018      0.00000
    396       4.0228      0.00000
    397       4.0483      0.00000
    398       4.1953      0.00000
```

The mean potential at the atoms differs from the perfect cell's so that +0.080 eV is added to each, and the perfect cell's highest filled level, 2.426 eV, is taken away. The shares are from VASP's projections on the atoms.

| Spin | Band | Level (eV) | Filling | Atoms spanned | Largest shares |
|---|---|---|---|---|---|
| up | 393 | −0.32 | 1.00 | 1.5 | Cu95 80%, Cl71 5%, Cu104 3% |
| up | 394 | 1.13 | 0.00 | 4.6 | P14 34%, Cl70 16%, Cl31 16% |
| down | 392 | −0.21 | 0.57 | 12.8 | Cu100 12%, Cu107 12%, Cu99 12% |
| down | 393 | −0.20 | 0.43 | 13.1 | Cu91 14%, Cu98 12%, Cu108 10% |

The orbital that holds the hole, or part of it, spans 12.8 atoms and lies near the valence band's edge, so the hole has gone to the band. From this start the defect doesn't localise that carrier, so this isn't counted as a charge state of its own. The carrier is taken as free, which leaves out any weaker binding.

##### Charge 0

VASP printed this energy after each step of the relaxation, in eV, and then these last iterations.

```
   1 F= -.86875123E+03 E0= -.86875123E+03  d E =-.356739E-32  mag=    -0.0004
   1 F= -.86911091E+03 E0= -.86911091E+03  d E =-.869111E+03  mag=     0.0001
   2 F= -.86918683E+03 E0= -.86918683E+03  d E =-.869187E+03  mag=    -0.0004
   3 F= -.86921560E+03 E0= -.86921560E+03  d E =-.869216E+03  mag=    -0.0004
   4 F= -.86923136E+03 E0= -.86923136E+03  d E =-.869231E+03  mag=     0.0001
   5 F= -.86924282E+03 E0= -.86924282E+03  d E =-.869243E+03  mag=     0.0005
   6 F= -.86925079E+03 E0= -.86925079E+03  d E =-.869251E+03  mag=     0.0004
   7 F= -.86925320E+03 E0= -.86925320E+03  d E =-.869253E+03  mag=     0.0017
   8 F= -.86925468E+03 E0= -.86925468E+03  d E =-.869255E+03  mag=    -0.0007
   9 F= -.86925348E+03 E0= -.86925348E+03  d E =-.869253E+03  mag=    -0.0002
  10 F= -.86925805E+03 E0= -.86925805E+03  d E =-.869258E+03  mag=    -0.0003
  11 F= -.86925948E+03 E0= -.86925948E+03  d E =-.869259E+03  mag=     0.0002
  12 F= -.86925980E+03 E0= -.86925980E+03  d E =-.869260E+03  mag=    -0.0005
  13 F= -.86917528E+03 E0= -.86917528E+03  d E =-.869175E+03  mag=    -0.0002
  14 F= -.86925876E+03 E0= -.86925876E+03  d E =-.869259E+03  mag=    -0.0003
  15 F= -.86926073E+03 E0= -.86926073E+03  d E =-.869261E+03  mag=    -0.0000
  16 F= -.86926006E+03 E0= -.86926006E+03  d E =-.869260E+03  mag=    -0.0000
  17 F= -.86926066E+03 E0= -.86926066E+03  d E =-.869261E+03  mag=    -0.0005
   1 F= -.86926069E+03 E0= -.86926069E+03  d E =-.263550E-21  mag=    -0.0000

       N       E                     dE             d eps       ncg     rms          rms(c)
DAV:   1    -0.869260680839E+03   -0.86926E+03   -0.31101E-04  1064   0.253E-01    0.342E-02
DAV:   2    -0.869260678339E+03    0.25009E-05   -0.25986E-04   944   0.110E-01    0.204E-02
DAV:   3    -0.869260682251E+03   -0.39123E-05   -0.11689E-04   864   0.399E-02    0.195E-02
DAV:   4    -0.869260685254E+03   -0.30028E-05   -0.60881E-05   864   0.321E-02
   1 F= -.86926069E+03 E0= -.86926069E+03  d E =-.263550E-21  mag=    -0.0000

  free  energy   TOTEN  =      -869.26068525 eV
  energy  without entropy=     -869.26068525  energy(sigma->0) =     -869.26068525
```

At this charge every ion could keep its nominal one. It started from PET-MAD's structure, slightly shaken. In 19 steps F fell by 0.51 eV, E0 ended at −869.2607 eV, and the largest force ended at 0.077 eV/Å. The cell's moment is 0.00 μB, against 0.00 without the defect. The relaxation and the second sampling of k took 122 min of wall time on 16 CPU cores.

Its atoms are B 1 to 5, Al 6 to 11, P 12 to 14, Cl 15 to 86, Co 87 to 90 and Cu 91 to 108. These are the relaxed atoms nearest to the defect, and any others that moved far, with the moments that VASP found in their spheres.

| Atom | From the defect (Å) | Offset x, y, z (Å) | Moved (Å) | Moment (μB) |
|---|---|---|---|---|
| B3 (the defect's) | 0.00 | 0.00 0.00 0.00 | 0.88 | 0.00 |
| Cl18 | 1.73 | −1.59 −0.31 −0.61 | 0.69 | 0.00 |
| Cl16 | 1.74 | 0.33 −0.04 1.71 | 0.61 | 0.00 |
| Cl17 | 1.75 | 1.30 0.34 −1.11 | 0.52 | 0.00 |
| Cl51 | 3.41 | −0.92 3.24 0.54 | 0.59 | −0.04 |
| Cl85 | 3.84 | −0.84 −3.49 1.35 | 0.10 | 0.00 |
| Cl24 | 3.84 | 0.27 −2.88 −2.52 | 0.24 | 0.00 |
| Cl70 | 3.85 | 2.88 −2.48 0.60 | 0.10 | 0.00 |
| Cl31 | 4.14 | 3.83 0.40 1.50 | 0.10 | 0.00 |
| Cl47 | 4.15 | −2.78 −1.53 2.68 | 0.10 | 0.00 |
| Cl59 | 4.21 | −0.81 −0.05 −4.13 | 0.11 | 0.00 |
| Cu92 | 4.37 | −1.41 3.81 −1.62 | 1.43 | 0.00 |
| Co90 | 4.45 | −2.65 2.97 2.00 | 0.12 | −2.67 |
| Cl20 | 4.52 | 2.61 3.68 −0.24 | 0.16 | 0.00 |

VASP's levels round the last filled one were these, in eV.

```
 spin component 1
 k-point     1 :       0.1880    0.3950    0.4580
  band No.  band energies     occupation
    388       2.2197      1.00000
    389       2.3015      1.00000
    390       2.3104      1.00000
    391       2.3350      1.00000
    392       2.3413      1.00000
    393       2.3892      1.00000
    394       3.3842      0.00000
    395       3.4190      0.00000
    396       3.8148      0.00000
    397       3.8795      0.00000
    398       3.9494      0.00000
    399       3.9839      0.00000
 spin component 2
 k-point     1 :       0.1880    0.3950    0.4580
  band No.  band energies     occupation
    388       2.2179      1.00000
    389       2.3006      1.00000
    390       2.3087      1.00000
    391       2.3353      1.00000
    392       2.3401      1.00000
    393       2.3890      1.00000
    394       3.3805      0.00000
    395       3.4147      0.00000
    396       3.9747      0.00000
    397       4.0636      0.00000
    398       4.1323      0.00000
    399       4.2126      0.00000
```

The mean potential at the atoms differs from the perfect cell's so that +0.046 eV is added to each, and the perfect cell's highest filled level, 2.426 eV, is taken away. The shares are from VASP's projections on the atoms.

| Spin | Band | Level (eV) | Filling | Atoms spanned | Largest shares |
|---|---|---|---|---|---|
| up | 393 | 0.01 | 1.00 | 2.1 | Cu91 67%, Cu98 14%, Cl44 6% |
| up | 394 | 1.00 | 0.00 | 4.6 | P14 34%, Cl68 16%, Cl69 16% |
| down | 393 | 0.01 | 1.00 | 2.1 | Cu91 67%, Cu98 14%, Cl44 6% |
| down | 394 | 1.00 | 0.00 | 4.8 | P14 34%, Cl31 16%, Cl68 16% |

E_defect − E_perfect = −869.2607 − (−869.9112) = 0.650 eV.

With the second sampling of k the same atoms gave this.

```
   1 F= -.86924534E+03 E0= -.86924534E+03  d E =-.421673E-26  mag=     0.0000
```

There the difference is −869.2453 − (−869.8993) = 0.654 eV. The error bar is √(0.003² + 0.003²), which is rounded to 0.01 eV.

Against the pure elements, with E_F = 0, E_f = 0.650 − (−7.321) + (−8.894) = −0.92 ± 0.01 eV. It becomes −0.92 − (−1.11) + (−0.10) = 0.09 eV when fixed by the rival phases.

##### Charge −1

VASP printed this energy after each step of the relaxation, in eV, and then these last iterations.

```
   1 F= -.86309633E+03 E0= -.86309633E+03  d E =-.225350E-16  mag=    -1.0117
   1 F= -.86447944E+03 E0= -.86447943E+03  d E =-.449400E-05  mag=     0.9997
   1 F= -.86474580E+03 E0= -.86474315E+03  d E =-.529726E-02  mag=    -1.0041
   1 F= -.86501595E+03 E0= -.86501113E+03  d E =-.964896E-02  mag=     1.0000
   1 F= -.86507307E+03 E0= -.86506913E+03  d E =-.787191E-02  mag=     1.0000
   1 F= -.86506695E+03 E0= -.86506212E+03  d E =-.966046E-02  mag=     1.0000
   1 F= -.86447736E+03 E0= -.86447185E+03  d E =-.864477E+03  mag=     1.0000
   2 F= -.86451948E+03 E0= -.86451386E+03  d E =-.864519E+03  mag=     1.0000
   3 F= -.86517505E+03 E0= -.86517272E+03  d E =-.865175E+03  mag=     1.0000
   4 F= -.86541268E+03 E0= -.86541268E+03  d E =-.865413E+03  mag=     1.0000
   5 F= -.86556845E+03 E0= -.86556845E+03  d E =-.865568E+03  mag=     1.0000
   6 F= -.86562200E+03 E0= -.86562200E+03  d E =-.865622E+03  mag=     1.0000
   7 F= -.86569040E+03 E0= -.86569040E+03  d E =-.865690E+03  mag=     1.0000
   8 F= -.86574154E+03 E0= -.86574154E+03  d E =-.865742E+03  mag=     1.0000
   9 F= -.86577435E+03 E0= -.86577435E+03  d E =-.865774E+03  mag=     1.0000
  10 F= -.86582531E+03 E0= -.86582531E+03  d E =-.865825E+03  mag=     1.0000
  11 F= -.86586948E+03 E0= -.86586948E+03  d E =-.865869E+03  mag=     1.0000
  12 F= -.86593473E+03 E0= -.86593473E+03  d E =-.865935E+03  mag=     1.0000
  13 F= -.86595169E+03 E0= -.86595169E+03  d E =-.865952E+03  mag=     1.0000
  14 F= -.86599181E+03 E0= -.86599181E+03  d E =-.865992E+03  mag=     1.0000
  15 F= -.86598127E+03 E0= -.86598127E+03  d E =-.865981E+03  mag=     1.0000
  16 F= -.86599403E+03 E0= -.86599403E+03  d E =-.865994E+03  mag=     1.0000
  17 F= -.86599442E+03 E0= -.86599442E+03  d E =-.865994E+03  mag=     1.0000
  18 F= -.86598964E+03 E0= -.86598964E+03  d E =-.865990E+03  mag=     1.0000
  19 F= -.86601229E+03 E0= -.86601229E+03  d E =-.866012E+03  mag=     1.0000
  20 F= -.86601996E+03 E0= -.86601996E+03  d E =-.866020E+03  mag=     1.0000
  21 F= -.86600651E+03 E0= -.86600651E+03  d E =-.866007E+03  mag=     1.0000
  22 F= -.86602568E+03 E0= -.86602568E+03  d E =-.866026E+03  mag=     1.0000
  23 F= -.86600981E+03 E0= -.86600981E+03  d E =-.866010E+03  mag=     1.0000
  24 F= -.86604111E+03 E0= -.86604111E+03  d E =-.866041E+03  mag=     1.0000
  25 F= -.86572695E+03 E0= -.86572695E+03  d E =-.865727E+03  mag=     1.0000
  26 F= -.86603694E+03 E0= -.86603694E+03  d E =-.866037E+03  mag=     1.0000
  27 F= -.86603735E+03 E0= -.86603735E+03  d E =-.866037E+03  mag=     1.0000
  28 F= -.86604072E+03 E0= -.86604072E+03  d E =-.866041E+03  mag=     1.0000
  29 F= -.86604526E+03 E0= -.86604526E+03  d E =-.866045E+03  mag=     1.0000
  30 F= -.86603799E+03 E0= -.86603799E+03  d E =-.866038E+03  mag=     1.0000
  31 F= -.86604589E+03 E0= -.86604589E+03  d E =-.866046E+03  mag=     1.0000
   1 F= -.86604697E+03 E0= -.86604697E+03  d E =-.178823E-25  mag=     1.0000

       N       E                     dE             d eps       ncg     rms          rms(c)
DAV:   1    -0.866046963859E+03   -0.86605E+03   -0.70052E-04  1005   0.836E-02    0.644E-02
DAV:   2    -0.866046969563E+03   -0.57040E-05   -0.14067E-04   945   0.385E-02    0.588E-02
DAV:   3    -0.866046971681E+03   -0.21181E-05   -0.62842E-05   930   0.155E-02
   1 F= -.86604697E+03 E0= -.86604697E+03  d E =-.178823E-25  mag=     1.0000

  free  energy   TOTEN  =      -866.04697168 eV
  energy  without entropy=     -866.04697168  energy(sigma->0) =     -866.04697168
```

It has 1 electron more than the nominal charges would give. It started from the perfect crystal's positions, with the bonds round one or two ions bent to hold the extra charge, slightly shaken. In 38 steps F fell by 2.95 eV, E0 ended at −866.0470 eV, and the largest force ended at 0.144 eV/Å. The cell's moment is 1.00 μB, against 0.00 without the defect. The last 33 of those steps, a run of their own, and the second sampling of k took 100 min of wall time on 60 CPU cores.

Its atoms are B 1 to 5, Al 6 to 11, P 12 to 14, Cl 15 to 86, Co 87 to 90 and Cu 91 to 108. These are the relaxed atoms nearest to the defect, and any others that moved far, with the moments that VASP found in their spheres.

| Atom | From the defect (Å) | Offset x, y, z (Å) | Moved (Å) | Moment (μB) |
|---|---|---|---|---|
| B3 (the defect's) | 0.00 | 0.00 0.00 0.00 | 0.73 | 0.00 |
| Cl16 | 1.73 | 0.20 0.07 1.72 | 0.34 | 0.00 |
| Cl17 | 1.74 | 1.37 −0.02 −1.07 | 0.26 | 0.00 |
| Cl18 | 1.77 | −1.62 −0.25 −0.66 | 0.91 | 0.00 |
| Cu92 | 2.63 | −1.31 1.98 −1.11 | 0.37 | 0.00 |
| Cl51 | 3.56 | −1.14 3.29 0.75 | 0.39 | −0.04 |
| Cl24 | 3.90 | 0.05 −3.07 −2.41 | 0.18 | 0.00 |
| Cl70 | 3.92 | 2.74 −2.67 0.88 | 0.11 | 0.00 |
| Cl58 | 3.99 | 0.15 2.99 −2.63 | 0.28 | 0.00 |
| Cl85 | 4.00 | −0.91 −3.58 1.53 | 0.21 | 0.00 |
| Cl31 | 4.12 | 3.72 0.22 1.77 | 0.16 | 0.00 |
| Cl20 | 4.15 | 2.41 3.38 0.06 | 0.10 | 0.00 |
| Cl59 | 4.17 | −0.97 −0.25 −4.04 | 0.18 | 0.00 |
| Cl47 | 4.31 | −2.81 −1.60 2.85 | 0.13 | 0.00 |
| Cl33 | 6.12 | −5.89 −1.60 0.53 | 0.33 | 0.03 |
| P12 | 7.61 | −7.23 −1.29 2.00 | 0.58 | 0.22 |
| Cl32 | 7.85 | −6.50 −2.60 3.54 | 0.39 | 0.22 |
| Cl67 | 8.09 | −7.91 0.72 1.54 | 0.59 | 0.22 |
| Cl34 | 9.24 | −8.84 −2.34 1.38 | 0.61 | 0.03 |

These pairs are much closer than any of their kind in the perfect crystal: B–Cu at 2.63 Å.

VASP's levels round the last filled one were these, in eV.

```
 spin component 1
 k-point     1 :       0.1880    0.3950    0.4580
  band No.  band energies     occupation
    389       2.1362      1.00000
    390       2.1548      1.00000
    391       2.1834      1.00000
    392       2.2708      1.00000
    393       2.3280      1.00000
    394       2.4167      1.00000
    395       3.1684      0.00000
    396       3.7207      0.00000
    397       3.7918      0.00000
    398       3.8571      0.00000
    399       3.9768      0.00000
    400       4.0401      0.00000
 spin component 2
 k-point     1 :       0.1880    0.3950    0.4580
  band No.  band energies     occupation
    388       2.1363      1.00000
    389       2.1546      1.00000
    390       2.1824      1.00000
    391       2.2722      1.00000
    392       2.3250      1.00000
    393       2.4008      1.00000
    394       3.1650      0.00000
    395       3.3295      0.00000
    396       3.8460      0.00000
    397       3.9867      0.00000
    398       4.0544      0.00000
    399       4.1018      0.00000
```

The mean potential at the atoms differs from the perfect cell's so that +0.029 eV is added to each, and the perfect cell's highest filled level, 2.426 eV, is taken away. The shares are from VASP's projections on the atoms.

| Spin | Band | Level (eV) | Filling | Atoms spanned | Largest shares |
|---|---|---|---|---|---|
| up | 394 | 0.02 | 1.00 | 2.5 | Cu91 60%, Cu98 17%, Cl44 7% |
| up | 395 | 0.77 | 0.00 | 4.6 | P14 34%, Cl31 16%, Cl70 16% |
| down | 393 | 0.00 | 1.00 | 2.2 | Cu91 66%, Cu98 15%, Cl44 6% |
| down | 394 | 0.77 | 0.00 | 4.7 | P14 34%, Cl31 16%, Cl70 16% |

VASP's potentials at the atoms were these, in eV.

```
       1 -33.7907       2 -33.8217       3 -34.3856       4 -33.9619       5 -33.7069
       6 -81.7561       7 -81.9606       8 -81.6323       9 -82.0160      10 -81.8061
      11 -81.5277      12 -91.7512      13 -91.6522      14 -94.6484      15 -97.0094
      16 -97.6933      17 -97.7571      18 -98.2722      19 -96.8499      20 -97.2252
      21 -97.0237      22 -97.0859      23 -97.1411      24 -96.9681      25 -97.2094
      26 -96.9591      27 -96.5011      28 -97.2976      29 -97.4479      30 -97.0758
      31 -99.5334      32 -96.6455      33 -97.4582      34 -97.4682      35 -96.5355
      36 -97.0259      37 -97.2389      38 -96.7084      39 -96.9124      40 -96.0634
      41 -97.0439      42 -96.8546      43 -97.1662      44 -96.1037      45 -96.9589
      46 -96.8115      47 -96.5719      48 -97.5410      49 -96.6338      50 -97.2182
      51 -97.3097      52 -97.5241      53 -97.5344      54 -97.5278      55 -97.1019
      56 -96.9864      57 -97.2047      58 -97.2200      59 -96.9478      60 -96.9848
      61 -97.0514      62 -97.2139      63 -96.7764      64 -97.3945      65 -97.6088
      66 -97.0453      67 -96.6022      68 -99.5119      69 -99.4900      70 -99.5158
      71 -96.4672      72 -96.7942      73 -97.3695      74 -96.9966      75 -97.0429
      76 -96.3165      77 -97.1656      78 -96.9080      79 -97.3663      80 -96.3100
      81 -96.8190      82 -96.9841      83 -96.7405      84 -97.3537      85 -96.6410
      86 -97.4360      87 -92.1472      88 -92.1890      89 -92.0424      90 -92.2556
      91 -72.1851      92 -73.3652      93 -72.7409      94 -72.9590      95 -72.5133
      96 -73.1514      97 -73.1307      98 -72.8125      99 -72.6513     100 -72.3955
     101 -73.5907     102 -72.7568     103 -72.8939     104 -72.6358     105 -73.3810
     106 -73.3279     107 -72.9613     108 -72.4868
```

Cl67, 8.1 Å away, lies 2.8 V from the far atoms' median. So the alignment leaves out P12 and Cl67. P12, 7.6 Å away, lies 2.7 V from the far atoms' median. So the alignment leaves out Cl32 and Cl34.

The point-charge model gives +0.276 eV for the images. Beyond 6.31 Å the 59 remaining far atoms' potentials differ from the model's by +0.007 V, with a scatter of 0.133 V. So E_corr = 0.276 − (−1)(0.007) = +0.283 eV.

E_defect − E_perfect = −866.0470 − (−869.9112) = 3.864 eV.

With the second sampling of k the same atoms gave this.

```
   1 F= -.86604179E+03 E0= -.86604179E+03  d E =-.244414E-32  mag=     1.0000
```

There the difference is −866.0418 − (−869.8993) = 3.858 eV. The error bar is √(0.007² + 0.133² + 0.006²), which is rounded to 0.14 eV.

Against the pure elements, with E_F = 0, E_f = 3.864 + (0.283) − (−7.321) + (−8.894) + (−1)(2.439) = 0.13 ± 0.14 eV. It becomes 0.13 − (−1.11) + (−0.10) = 1.14 eV when fixed by the rival phases.

##### Its transition levels

Of these states, that at 0 is lowest for every Fermi level in the gap. This leaves out charge +2, for which no run reached a usable energy, and which could add a level.

#### The P vacancy, on site P1

##### Charge 0

VASP printed this energy after each step of the relaxation, in eV, and then these last iterations.

```
   1 F= -.85747641E+03 E0= -.85747144E+03  d E =-.993630E-02  mag=     1.0000
   1 F= -.85773813E+03 E0= -.85773350E+03  d E =-.857738E+03  mag=     1.0000
   2 F= -.85760811E+03 E0= -.85760426E+03  d E =-.857608E+03  mag=     1.0000
   3 F= -.85777223E+03 E0= -.85776757E+03  d E =-.857772E+03  mag=     1.0000
   4 F= -.85774021E+03 E0= -.85773579E+03  d E =-.857740E+03  mag=     1.0000
   5 F= -.85783056E+03 E0= -.85782603E+03  d E =-.857831E+03  mag=     1.0000
   6 F= -.85779050E+03 E0= -.85778574E+03  d E =-.857791E+03  mag=     1.0000
   7 F= -.85782503E+03 E0= -.85782071E+03  d E =-.857825E+03  mag=     1.0000
   8 F= -.85780592E+03 E0= -.85780137E+03  d E =-.857806E+03  mag=     1.0000
   9 F= -.85754278E+03 E0= -.85753780E+03  d E =-.857543E+03  mag=     1.0000
  10 F= -.85775166E+03 E0= -.85774639E+03  d E =-.857752E+03  mag=     1.0000
  11 F= -.85779077E+03 E0= -.85778559E+03  d E =-.857791E+03  mag=     1.0000
  12 F= -.85779225E+03 E0= -.85778758E+03  d E =-.857792E+03  mag=     1.0000
   1 F= -.85780843E+03 E0= -.85780397E+03  d E =-.892856E-02  mag=     1.0000
   1 F= -.85783411E+03 E0= -.85782947E+03  d E =-.927662E-02  mag=     1.0000

       N       E                     dE             d eps       ncg     rms          rms(c)
DAV:   1    -0.857836830822E+03   -0.85784E+03   -0.27021E-02   992   0.324E-01    0.217E+00
DAV:   2    -0.857833328717E+03    0.35021E-02   -0.14097E-02   896   0.328E-01    0.631E-01
DAV:   3    -0.857834106997E+03   -0.77828E-03   -0.26992E-03   888   0.117E-01
   1 F= -.85783411E+03 E0= -.85782947E+03  d E =-.927662E-02  mag=     1.0000

  free  energy   TOTEN  =      -857.83410700 eV
  energy  without entropy=     -857.82483038  energy(sigma->0) =     -857.82946869
```

It started from PET-MAD's structure, slightly shaken. In 15 steps F fell by 0.36 eV, E0 ended at −857.8295 eV, and the largest force ended at 0.263 eV/Å. The cell's moment is 1.00 μB, against 0.00 without the defect. The relaxation and the second sampling of k took 294 min of wall time on 16 CPU cores.

Its atoms are B 1 to 4, Al 5 to 10, P 11 to 13, Cl 14 to 85, Co 86 to 89 and Cu 90 to 107. These are the relaxed atoms nearest to the defect, and any others that moved far, with the moments that VASP found in their spheres.

| Atom | From the defect (Å) | Offset x, y, z (Å) | Moved (Å) | Moment (μB) |
|---|---|---|---|---|
| Cl16 | 1.77 | 1.72 −0.33 −0.22 | 0.68 | 0.00 |
| Cl17 | 1.78 | −1.67 −0.55 −0.25 | 1.05 | 0.07 |
| Cu91 | 1.78 | −0.84 1.34 −0.82 | 0.63 | 0.32 |
| Cl15 | 2.01 | 1.13 −0.09 1.66 | 0.76 | 0.00 |
| Cl50 | 3.18 | −0.72 2.91 1.04 | 0.36 | −0.02 |
| Cl57 | 3.45 | 0.61 2.59 −2.20 | 0.34 | 0.01 |
| Cl58 | 3.62 | −0.48 −0.67 −3.53 | 0.07 | 0.00 |
| Cl23 | 4.06 | 0.61 −3.50 −1.96 | 0.18 | 0.00 |
| Cl36 | 4.06 | −2.84 2.18 −1.92 | 0.30 | 0.06 |
| Co89 | 4.28 | −2.37 2.47 2.56 | 0.09 | −2.69 |
| Cl19 | 4.29 | 2.94 3.10 0.45 | 0.18 | 0.00 |
| Cu98 | 4.32 | 1.27 3.61 2.01 | 0.19 | 0.03 |
| Cl46 | 4.38 | −2.36 −2.05 3.07 | 0.15 | 0.00 |
| Cl84 | 4.49 | −0.49 −4.09 1.78 | 0.19 | 0.00 |
| Cl71 | 4.63 | −4.11 1.29 1.70 | 0.43 | 0.00 |
| B4 | 4.90 | −1.98 −3.67 2.57 | 0.41 | 0.00 |

These pairs are much closer than any of their kind in the perfect crystal: Cl–Cl at 1.99 Å.

VASP's levels round the last filled one were these, in eV.

```
 spin component 1
 k-point     1 :       0.1880    0.3950    0.4580
  band No.  band energies     occupation
    387       2.0062      1.00000
    388       2.0354      1.00000
    389       2.0450      1.00000
    390       2.0708      1.00000
    391       2.0813      1.00000
    392       2.1213      1.00000
    393       3.3517      0.00000
    394       3.3795      0.00000
    395       3.3945      0.00000
    396       3.6938      0.00000
    397       3.8229      0.00000
    398       3.8691      0.00000
 spin component 2
 k-point     1 :       0.1880    0.3950    0.4580
  band No.  band energies     occupation
    386       2.0635      1.00000
    387       2.0832      1.00000
    388       2.1082      1.00000
    389       2.1387      1.00000
    390       2.1889      0.95414
    391       2.1997      0.82193
    392       2.2234      0.22392
    393       3.3476      0.00000
    394       3.3792      0.00000
    395       3.3915      0.00000
    396       3.8841      0.00000
    397       4.0222      0.00000
```

The mean potential at the atoms differs from the perfect cell's so that +0.115 eV is added to each, and the perfect cell's highest filled level, 2.426 eV, is taken away. The shares are from VASP's projections on the atoms.

| Spin | Band | Level (eV) | Filling | Atoms spanned | Largest shares |
|---|---|---|---|---|---|
| up | 392 | −0.19 | 1.00 | 5.5 | Cu106 29%, Cu99 21%, Cu98 20% |
| up | 393 | 1.04 | 0.00 | 4.7 | P11 34%, Cl66 16%, Cl32 16% |
| down | 391 | −0.11 | 0.82 | 9.2 | Cu90 20%, Cu97 17%, Cu102 11% |
| down | 392 | −0.09 | 0.22 | 4.8 | Cu91 43%, Cl17 8%, Cu98 6% |

The orbital that holds the hole, or part of it, spans 9.2 atoms and lies near the valence band's edge, so the hole has gone to the band. From this start the defect doesn't localise that carrier, so this isn't counted as a charge state of its own. The carrier is taken as free, which leaves out any weaker binding.

##### Charge −1

VASP printed this energy after each step of the relaxation, in eV, and then these last iterations.

```
   1 F= -.85326530E+03 E0= -.85326530E+03  d E =-.585361E-09  mag=     2.0331
   1 F= -.85394894E+03 E0= -.85394894E+03  d E =-.853949E+03  mag=    -1.9748
   2 F= -.85428248E+03 E0= -.85428248E+03  d E =-.854282E+03  mag=    -2.0194
   3 F= -.85446875E+03 E0= -.85446875E+03  d E =-.854469E+03  mag=    -2.0022
   4 F= -.85469028E+03 E0= -.85469028E+03  d E =-.854690E+03  mag=    -2.0002
   5 F= -.85476493E+03 E0= -.85476493E+03  d E =-.854765E+03  mag=    -2.0023
   6 F= -.85534292E+03 E0= -.85534289E+03  d E =-.855343E+03  mag=    -1.9911
   7 F= -.85549031E+03 E0= -.85548735E+03  d E =-.855490E+03  mag=    -1.9539
   8 F= -.85545913E+03 E0= -.85545428E+03  d E =-.855459E+03  mag=    -2.5714
   9 F= -.85567283E+03 E0= -.85567141E+03  d E =-.855673E+03  mag=    -2.0006
  10 F= -.85565245E+03 E0= -.85564858E+03  d E =-.855652E+03  mag=    -1.9843
   1 F= -.85581114E+03 E0= -.85581032E+03  d E =-.164030E-02  mag=     2.0000
   1 F= -.85588809E+03 E0= -.85588718E+03  d E =-.181754E-02  mag=     2.0161
   1 F= -.85591461E+03 E0= -.85591352E+03  d E =-.218858E-02  mag=     2.0000

       N       E                     dE             d eps       ncg     rms          rms(c)
DAV:   1    -0.855915967165E+03   -0.85592E+03   -0.94071E-03  1024   0.369E-01    0.129E+00
DAV:   2    -0.855914655679E+03    0.13115E-02   -0.26723E-03   936   0.171E-01    0.681E-01
DAV:   3    -0.855914611734E+03    0.43944E-04   -0.99756E-04   912   0.999E-02
   1 F= -.85591461E+03 E0= -.85591352E+03  d E =-.218858E-02  mag=     2.0000

  free  energy   TOTEN  =      -855.91461173 eV
  energy  without entropy=     -855.91242315  energy(sigma->0) =     -855.91351744
```

It has 2 holes more than the nominal charges would give. It started from the perfect crystal's positions, with the bonds round one or two ions bent to hold the extra charge, slightly shaken. In 14 steps F fell by 2.65 eV, E0 ended at −855.9135 eV, and the largest force ended at 0.156 eV/Å. The cell's moment is 2.00 μB, against 0.00 without the defect. The relaxation and the second sampling of k took 445 min of wall time on 16 CPU cores.

Its atoms are B 1 to 4, Al 5 to 10, P 11 to 13, Cl 14 to 85, Co 86 to 89 and Cu 90 to 107. These are the relaxed atoms nearest to the defect, and any others that moved far, with the moments that VASP found in their spheres.

| Atom | From the defect (Å) | Offset x, y, z (Å) | Moved (Å) | Moment (μB) |
|---|---|---|---|---|
| Cu91 | 1.08 | −0.42 0.83 −0.54 | 1.11 | 0.44 |
| Cl16 | 1.61 | 1.54 −0.19 −0.46 | 0.63 | 0.35 |
| Cl17 | 2.02 | −1.86 −0.76 −0.24 | 0.97 | 0.13 |
| Cl15 | 2.33 | 0.82 −0.42 2.14 | 0.49 | 0.49 |
| Cl50 | 3.02 | −0.71 2.75 1.02 | 0.51 | −0.04 |
| Cl57 | 3.54 | 0.60 2.71 −2.20 | 0.26 | 0.01 |
| Cl58 | 3.63 | −0.52 −0.62 −3.54 | 0.12 | 0.00 |
| Cl36 | 3.89 | −2.68 2.07 −1.91 | 0.17 | 0.05 |
| Cl23 | 3.97 | 0.59 −3.44 −1.90 | 0.29 | 0.00 |
| Cu98 | 4.18 | 1.25 3.48 1.94 | 0.29 | 0.04 |
| Co89 | 4.20 | −2.31 2.38 2.58 | 0.13 | −2.68 |
| Cl19 | 4.35 | 2.97 3.14 0.42 | 0.22 | 0.00 |
| Cl69 | 4.44 | 3.09 −2.99 1.14 | 0.19 | 0.00 |
| Cl46 | 4.47 | −2.32 −2.09 3.20 | 0.04 | 0.00 |
| Cl71 | 4.55 | −4.04 1.24 1.69 | 0.35 | 0.00 |

VASP's levels round the last filled one were these, in eV.

```
 spin component 1
 k-point     1 :       0.1880    0.3950    0.4580
  band No.  band energies     occupation
    388       2.0149      1.00000
    389       2.0913      1.00000
    390       2.1032      1.00000
    391       2.1142      1.00000
    392       2.1513      1.00000
    393       2.1650      1.00000
    394       3.2343      0.00000
    395       3.4957      0.00000
    396       3.5993      0.00000
    397       3.7380      0.00000
    398       3.8414      0.00000
    399       3.9228      0.00000
 spin component 2
 k-point     1 :       0.1880    0.3950    0.4580
  band No.  band energies     occupation
    386       2.0473      1.00000
    387       2.1173      1.00000
    388       2.1221      1.00000
    389       2.1629      1.00000
    390       2.1651      1.00000
    391       2.2127      0.96494
    392       2.2640      0.03506
    393       2.7294      0.00000
    394       3.2334      0.00000
    395       3.4926      0.00000
    396       3.7994      0.00000
    397       3.9411      0.00000
```

The mean potential at the atoms differs from the perfect cell's so that +0.105 eV is added to each, and the perfect cell's highest filled level, 2.426 eV, is taken away. The shares are from VASP's projections on the atoms.

| Spin | Band | Level (eV) | Filling | Atoms spanned | Largest shares |
|---|---|---|---|---|---|
| up | 393 | −0.16 | 1.00 | 3.1 | Cu99 52%, Cu106 19%, Cu98 7% |
| up | 394 | 0.91 | 0.00 | 4.6 | P11 34%, Cl66 17%, Cl31 16% |
| down | 391 | −0.11 | 0.96 | 2.8 | Cu99 57%, Cu106 16%, Cl79 5% |
| down | 392 | −0.06 | 0.04 | 4 | Cu91 47%, Cl17 13%, Cl16 7% |
| down | 393 | 0.41 | 0.00 | 2.2 | Cl15 58%, Cl16 33%, Cu91 5% |
| down | 394 | 0.91 | 0.00 | 4.8 | P11 33%, Cl66 17%, Cl31 16% |

VASP's potentials at the atoms were these, in eV.

```
       1 -34.0440       2 -33.8627       3 -33.8440       4 -33.6207       5 -81.9691
       6 -81.9639       7 -81.5553       8 -81.7883       9 -81.8474      10 -81.7427
      11 -94.5747      12 -91.9680      13 -94.3252      14 -97.2622      15 -95.3405
      16 -96.0891      17 -95.0134      18 -97.0578      19 -96.9527      20 -97.1442
      21 -97.2749      22 -97.2021      23 -96.9223      24 -97.2847      25 -97.1149
      26 -96.8383      27 -97.4931      28 -97.7390      29 -97.1823      30 -99.1825
      31 -99.4485      32 -99.4119      33 -99.4538      34 -96.6786      35 -97.1336
      36 -96.7176      37 -96.8058      38 -97.1466      39 -96.3910      40 -97.0723
      41 -97.0107      42 -97.3232      43 -96.2231      44 -96.8451      45 -97.0416
      46 -96.4774      47 -97.5406      48 -96.6983      49 -97.3205      50 -97.0019
      51 -97.8786      52 -97.8945      53 -97.8183      54 -96.9566      55 -97.2430
      56 -97.1321      57 -96.6778      58 -97.0141      59 -97.0345      60 -97.1191
      61 -97.0502      62 -96.6068      63 -97.2946      64 -97.4570      65 -96.9957
      66 -99.4681      67 -99.2074      68 -99.2064      69 -99.1422      70 -96.3038
      71 -96.7394      72 -97.4502      73 -96.9445      74 -96.9370      75 -96.1600
      76 -97.2511      77 -96.8157      78 -97.3013      79 -96.2977      80 -97.0364
      81 -96.9868      82 -96.7780      83 -97.2901      84 -96.4308      85 -97.3335
      86 -92.2169      87 -92.3798      88 -91.9501      89 -92.1585      90 -72.5642
      91 -74.1346      92 -72.9043      93 -73.0247      94 -72.4664      95 -73.2290
      96 -73.1921      97 -73.0391      98 -72.6964      99 -72.3914     100 -73.8824
     101 -72.7562     102 -72.8844     103 -72.7171     104 -73.3232     105 -73.3058
     106 -72.9075     107 -72.6616
```

The point-charge model gives +0.276 eV for the images. Beyond 6.31 Å the 62 far atoms' potentials differ from the model's by +0.108 V, with a scatter of 0.052 V. So E_corr = 0.276 − (−1)(0.108) = +0.384 eV.

E_defect − E_perfect = −855.9135 − (−869.9112) = 13.998 eV.

With the second sampling of k the same atoms gave this.

```
   1 F= -.85589600E+03 E0= -.85589473E+03  d E =-.253907E-02  mag=     2.0000
```

There the difference is −855.8947 − (−869.8993) = 14.005 eV. The error bar is √(0.007² + 0.052² + 0.242²), which is rounded to 0.25 eV.

Against the pure elements, with E_F = 0, E_f = 13.998 + (0.384) + (−8.894) + (−1)(2.439) = 3.05 ± 0.25 eV. It becomes 3.05 + (−0.10) = 2.95 eV when fixed by the rival phases.

##### Charge −2

VASP printed this energy after each step of the relaxation, in eV, and then these last iterations.

```
   1 F= -.85055848E+03 E0= -.85055672E+03  d E =-.352263E-02  mag=     1.0833
   1 F= -.85116280E+03 E0= -.85116280E+03  d E =-.851163E+03  mag=     1.0000
   2 F= -.85150377E+03 E0= -.85150377E+03  d E =-.851504E+03  mag=     1.0000
   3 F= -.85185003E+03 E0= -.85185003E+03  d E =-.851850E+03  mag=     1.0000
   4 F= -.85215946E+03 E0= -.85215946E+03  d E =-.852159E+03  mag=     1.0000
   5 F= -.85241561E+03 E0= -.85241561E+03  d E =-.852416E+03  mag=     1.0000
   6 F= -.85281283E+03 E0= -.85281283E+03  d E =-.852813E+03  mag=     1.0000
   7 F= -.85312763E+03 E0= -.85312763E+03  d E =-.853128E+03  mag=     1.0000
   8 F= -.85334123E+03 E0= -.85334123E+03  d E =-.853341E+03  mag=     1.0000
   9 F= -.85362210E+03 E0= -.85362161E+03  d E =-.853622E+03  mag=     1.0000
  10 F= -.85383914E+03 E0= -.85383914E+03  d E =-.853839E+03  mag=     1.0000
  11 F= -.85393546E+03 E0= -.85393546E+03  d E =-.853935E+03  mag=     1.0000
  12 F= -.85409054E+03 E0= -.85409054E+03  d E =-.854091E+03  mag=     1.0000
  13 F= -.85428318E+03 E0= -.85428318E+03  d E =-.854283E+03  mag=     1.0000
  14 F= -.85440565E+03 E0= -.85440565E+03  d E =-.854406E+03  mag=     1.0000
  15 F= -.85452152E+03 E0= -.85452152E+03  d E =-.854522E+03  mag=     1.0000
  16 F= -.85461875E+03 E0= -.85461875E+03  d E =-.854619E+03  mag=     1.0000
  17 F= -.85466422E+03 E0= -.85466422E+03  d E =-.854664E+03  mag=     1.0000
  18 F= -.85471354E+03 E0= -.85471354E+03  d E =-.854714E+03  mag=     1.0000
  19 F= -.85475789E+03 E0= -.85475789E+03  d E =-.854758E+03  mag=     1.0000
  20 F= -.85478977E+03 E0= -.85478977E+03  d E =-.854790E+03  mag=     1.0000
  21 F= -.85475945E+03 E0= -.85475945E+03  d E =-.854759E+03  mag=     1.0000
  22 F= -.85482395E+03 E0= -.85482395E+03  d E =-.854824E+03  mag=     1.0000
  23 F= -.85484952E+03 E0= -.85484952E+03  d E =-.854850E+03  mag=     1.0000
  24 F= -.85486454E+03 E0= -.85486454E+03  d E =-.854865E+03  mag=     1.0000
  25 F= -.85486886E+03 E0= -.85486886E+03  d E =-.854869E+03  mag=     1.0000
  26 F= -.85488833E+03 E0= -.85488833E+03  d E =-.854888E+03  mag=     1.0000
  27 F= -.85490838E+03 E0= -.85490838E+03  d E =-.854908E+03  mag=     1.0000
  28 F= -.85488864E+03 E0= -.85488864E+03  d E =-.854889E+03  mag=     1.0000
  29 F= -.85495038E+03 E0= -.85495038E+03  d E =-.854950E+03  mag=     1.0000
  30 F= -.85491357E+03 E0= -.85491357E+03  d E =-.854914E+03  mag=     1.0000
  31 F= -.85497624E+03 E0= -.85497624E+03  d E =-.854976E+03  mag=     1.0000
  32 F= -.85500360E+03 E0= -.85500360E+03  d E =-.855004E+03  mag=     1.0000
  33 F= -.85498135E+03 E0= -.85498135E+03  d E =-.854981E+03  mag=     1.0000
  34 F= -.85505291E+03 E0= -.85505291E+03  d E =-.855053E+03  mag=     1.0000
   1 F= -.85505553E+03 E0= -.85505553E+03  d E =-.407950E-12  mag=     1.0000
   1 F= -.85505097E+03 E0= -.85505097E+03  d E =-.168632E-20  mag=    -1.0047
   1 F= -.85509822E+03 E0= -.85509822E+03  d E =-.855098E+03  mag=    -0.9998
   2 F= -.85514517E+03 E0= -.85514517E+03  d E =-.855145E+03  mag=    -0.9990
   3 F= -.85518588E+03 E0= -.85518588E+03  d E =-.855186E+03  mag=    -0.9972
   4 F= -.85520264E+03 E0= -.85520264E+03  d E =-.855203E+03  mag=    -1.0003
   5 F= -.85521145E+03 E0= -.85521145E+03  d E =-.855211E+03  mag=    -0.9997
   6 F= -.85521608E+03 E0= -.85521608E+03  d E =-.855216E+03  mag=    -1.0003
   7 F= -.85521928E+03 E0= -.85521928E+03  d E =-.855219E+03  mag=    -0.9997
   1 F= -.85522173E+03 E0= -.85522173E+03  d E =-.717290E-29  mag=    -1.0000
   1 F= -.85503386E+03 E0= -.85503386E+03  d E =-.110166E-23  mag=     1.0000
   1 F= -.85495037E+03 E0= -.85495037E+03  d E =-.307710E-26  mag=     5.0243
   1 F= -.85495095E+03 E0= -.85495095E+03  d E =-.136419E-23  mag=     5.0000
   1 F= -.85497317E+03 E0= -.85497317E+03  d E =-.820839E-23  mag=     5.0000
   1 F= -.85498452E+03 E0= -.85498452E+03  d E =-.124850E-27  mag=     4.9985
   1 F= -.85522109E+03 E0= -.85522109E+03  d E =-.708665E-25  mag=     1.0000

       N       E                     dE             d eps       ncg     rms          rms(c)
DAV:   1    -0.855221038275E+03   -0.85522E+03   -0.13090E-03   920   0.119E-01    0.760E-02
DAV:   2    -0.855221072338E+03   -0.34063E-04   -0.42721E-04   912   0.715E-02    0.663E-02
DAV:   3    -0.855221094918E+03   -0.22580E-04   -0.23181E-04   912   0.394E-02
   1 F= -.85522109E+03 E0= -.85522109E+03  d E =-.708665E-25  mag=     1.0000

  free  energy   TOTEN  =      -855.22109492 eV
  energy  without entropy=     -855.22109492  energy(sigma->0) =     -855.22109492
```

It has 1 hole more than the nominal charges would give. It started from the perfect crystal's positions, with the bonds round one or two ions bent to hold the extra charge, slightly shaken. In 51 steps F fell by 4.66 eV, E0 ended at −855.2211 eV, and the largest force ended at 0.028 eV/Å. The cell's moment is 1.00 μB, against 0.00 without the defect. The last 15 of those steps, a run of their own, and the second sampling of k took 263 min of wall time on 16 CPU cores.

Its atoms are B 1 to 4, Al 5 to 10, P 11 to 13, Cl 14 to 85, Co 86 to 89 and Cu 90 to 107. These are the relaxed atoms nearest to the defect, and any others that moved far, with the moments that VASP found in their spheres.

| Atom | From the defect (Å) | Offset x, y, z (Å) | Moved (Å) | Moment (μB) |
|---|---|---|---|---|
| Cu91 | 0.73 | 0.02 −0.63 0.36 | 2.87 | 0.54 |
| Cl16 | 1.96 | 1.81 −0.17 −0.72 | 0.48 | 0.10 |
| Cl17 | 2.35 | −1.98 −1.26 −0.07 | 0.78 | 0.10 |
| Cl15 | 2.59 | 0.63 −0.61 2.43 | 0.72 | 0.14 |
| Cl50 | 2.97 | −0.77 2.70 0.97 | 0.58 | −0.06 |
| Cl58 | 3.54 | −0.55 −0.59 −3.44 | 0.22 | 0.00 |
| Cl57 | 3.83 | 0.58 2.94 −2.39 | 0.10 | 0.00 |
| Cl36 | 3.84 | −2.73 1.96 −1.84 | 0.06 | 0.04 |
| Cu98 | 3.93 | 1.20 3.30 1.77 | 0.52 | −0.03 |
| Cl23 | 3.95 | 0.59 −3.45 −1.85 | 0.33 | 0.00 |
| Co89 | 4.23 | −2.29 2.45 2.57 | 0.09 | −2.67 |
| Cl19 | 4.41 | 2.97 3.24 0.30 | 0.26 | 0.00 |
| Cl69 | 4.41 | 3.03 −3.00 1.12 | 0.19 | 0.00 |
| Cl30 | 4.48 | 4.00 −0.12 2.02 | 0.12 | 0.00 |
| Cl71 | 4.54 | −4.02 1.25 1.71 | 0.35 | 0.00 |
| Cl32 | 5.42 | −4.99 −1.96 0.83 | 0.45 | 0.00 |
| Cu101 | 5.91 | 3.51 −1.47 −4.52 | 0.33 | −0.02 |
| Cu97 | 6.12 | −3.79 −0.58 −4.77 | 0.30 | 0.00 |
| Cu95 | 6.19 | −5.32 0.57 −3.11 | 0.47 | 0.01 |

VASP's levels round the last filled one were these, in eV.

```
 spin component 1
 k-point     1 :       0.1880    0.3950    0.4580
  band No.  band energies     occupation
    388       2.1531      1.00000
    389       2.1808      1.00000
    390       2.2098      1.00000
    391       2.2205      1.00000
    392       2.2663      1.00000
    393       2.3161      1.00000
    394       3.1867      0.00000
    395       3.4742      0.00000
    396       3.5020      0.00000
    397       3.6688      0.00000
    398       3.8341      0.00000
    399       4.0590      0.00000
 spin component 2
 k-point     1 :       0.1880    0.3950    0.4580
  band No.  band energies     occupation
    387       2.1323      1.00000
    388       2.1849      1.00000
    389       2.2082      1.00000
    390       2.2188      1.00000
    391       2.2686      1.00000
    392       2.3172      1.00000
    393       2.8141      0.00000
    394       3.1829      0.00000
    395       3.4719      0.00000
    396       3.7348      0.00000
    397       3.8652      0.00000
    398       3.9945      0.00000
```

The mean potential at the atoms differs from the perfect cell's so that +0.089 eV is added to each, and the perfect cell's highest filled level, 2.426 eV, is taken away. The shares are from VASP's projections on the atoms.

| Spin | Band | Level (eV) | Filling | Atoms spanned | Largest shares |
|---|---|---|---|---|---|
| up | 393 | −0.02 | 1.00 | 3.2 | Cu98 53%, Cu99 14%, Cu106 11% |
| up | 394 | 0.85 | 0.00 | 4.8 | P11 33%, Cl66 16%, Cl33 16% |
| down | 392 | −0.02 | 1.00 | 3.4 | Cu98 49%, Cu99 16%, Cu106 12% |
| down | 393 | 0.48 | 0.00 | 2.2 | Cu91 63%, Cl15 15%, Cl16 11% |
| down | 394 | 0.85 | 0.00 | 4.9 | P11 33%, Cl66 16%, Cl33 16% |

VASP's potentials at the atoms were these, in eV.

```
       1 -34.1276       2 -33.8794       3 -33.8270       4 -33.6584       5 -82.0700
       6 -82.0409       7 -81.5362       8 -81.4380       9 -81.9046      10 -81.8701
      11 -94.5906      12 -92.1089      13 -94.3512      14 -97.4067      15 -94.9529
      16 -95.0680      17 -95.1760      18 -97.1972      19 -96.8010      20 -97.2096
      21 -97.4080      22 -97.3072      23 -97.0237      24 -97.3512      25 -97.2102
      26 -96.9444      27 -97.5651      28 -97.8298      29 -97.2144      30 -99.1823
      31 -99.4908      32 -99.4151      33 -99.5280      34 -96.7565      35 -97.2201
      36 -96.4005      37 -96.6474      38 -97.2422      39 -96.5159      40 -97.1085
      41 -97.1451      42 -97.0166      43 -96.4615      44 -96.8180      45 -97.0622
      46 -96.4933      47 -97.4359      48 -96.7473      49 -97.3574      50 -96.2915
      51 -98.0186      52 -98.0239      53 -97.9566      54 -96.8243      55 -97.3456
      56 -97.0196      57 -95.8680      58 -97.0286      59 -97.0970      60 -97.0719
      61 -97.0918      62 -96.5774      63 -97.2979      64 -97.3988      65 -97.0174
      66 -99.5114      67 -99.2483      68 -99.2260      69 -99.1599      70 -96.3420
      71 -96.6269      72 -97.5345      73 -96.9369      74 -96.9223      75 -96.1233
      76 -97.3220      77 -96.8083      78 -97.2273      79 -96.3190      80 -97.1937
      81 -96.8487      82 -96.8465      83 -97.4081      84 -96.4699      85 -97.1677
      86 -92.2797      87 -92.4566      88 -91.8301      89 -91.8606      90 -72.5137
      91 -74.0748      92 -73.0275      93 -73.0495      94 -72.5106      95 -72.9418
      96 -73.1350      97 -72.9726      98 -72.2651      99 -72.3098     100 -74.0281
     101 -72.6911     102 -72.9731     103 -72.7600     104 -73.3257     105 -73.3252
     106 -72.8963     107 -72.7251
```

The point-charge model gives +1.104 eV for the images. Beyond 6.31 Å the 63 far atoms' potentials differ from the model's by +0.044 V, with a scatter of 0.087 V. So E_corr = 1.104 − (−2)(0.044) = +1.192 eV.

E_defect − E_perfect = −855.2211 − (−869.9112) = 14.690 eV.

With the second sampling of k the same atoms gave this.

```
   1 F= -.85519772E+03 E0= -.85519772E+03  d E =-.547752E-13  mag=     1.0000
```

There the difference is −855.1977 − (−869.8993) = 14.702 eV. The error bar is √(0.012² + 0.175² + 0.006²), which is rounded to 0.18 eV.

Against the pure elements, with E_F = 0, E_f = 14.690 + (1.192) + (−8.894) + (−2)(2.439) = 2.11 ± 0.18 eV. It becomes 2.11 + (−0.10) = 2.01 eV when fixed by the rival phases.

##### Charge −3

VASP printed this energy after each step of the relaxation, in eV, and then these last iterations.

```
   1 F= -.84735501E+03 E0= -.84735121E+03  d E =-.759488E-02  mag=    -0.0000
   1 F= -.84807496E+03 E0= -.84807074E+03  d E =-.848075E+03  mag=    -0.0000
   2 F= -.84844862E+03 E0= -.84844511E+03  d E =-.848449E+03  mag=    -0.0000
   3 F= -.84876751E+03 E0= -.84876474E+03  d E =-.848768E+03  mag=    -0.0000
   4 F= -.84923512E+03 E0= -.84923512E+03  d E =-.849235E+03  mag=     0.0000
   5 F= -.84969389E+03 E0= -.84969389E+03  d E =-.849694E+03  mag=    -0.0000
   6 F= -.85003722E+03 E0= -.85003722E+03  d E =-.850037E+03  mag=     0.0000
   7 F= -.84993415E+03 E0= -.84993415E+03  d E =-.849934E+03  mag=    -0.0000
   8 F= -.85049230E+03 E0= -.85049230E+03  d E =-.850492E+03  mag=     0.0000
   9 F= -.85100108E+03 E0= -.85100108E+03  d E =-.851001E+03  mag=    -0.0000
  10 F= -.85122428E+03 E0= -.85122428E+03  d E =-.851224E+03  mag=     0.0000
  11 F= -.85153952E+03 E0= -.85153952E+03  d E =-.851540E+03  mag=    -0.0000
  12 F= -.85185111E+03 E0= -.85185111E+03  d E =-.851851E+03  mag=     0.0000
  13 F= -.85209078E+03 E0= -.85209078E+03  d E =-.852091E+03  mag=    -0.0000
  14 F= -.85220553E+03 E0= -.85220553E+03  d E =-.852206E+03  mag=    -0.0000
  15 F= -.85224951E+03 E0= -.85224951E+03  d E =-.852250E+03  mag=    -0.0000
  16 F= -.85229614E+03 E0= -.85229614E+03  d E =-.852296E+03  mag=     0.0000
   1 F= -.85229826E+03 E0= -.85229826E+03  d E =-.131161E-24  mag=     0.0000
   1 F= -.85229658E+03 E0= -.85229658E+03  d E =-.128496E-13  mag=     0.0000
   1 F= -.85236435E+03 E0= -.85236435E+03  d E =-.852364E+03  mag=     0.0000
   2 F= -.85239838E+03 E0= -.85239838E+03  d E =-.852398E+03  mag=    -0.0000
   3 F= -.85241552E+03 E0= -.85241552E+03  d E =-.852416E+03  mag=    -0.0000
   4 F= -.85242616E+03 E0= -.85242616E+03  d E =-.852426E+03  mag=     0.0000
   5 F= -.85242279E+03 E0= -.85242279E+03  d E =-.852423E+03  mag=     0.0000
   6 F= -.85244960E+03 E0= -.85244960E+03  d E =-.852450E+03  mag=     0.0000
   7 F= -.85243360E+03 E0= -.85243360E+03  d E =-.852434E+03  mag=    -0.0000
   8 F= -.85246819E+03 E0= -.85246819E+03  d E =-.852468E+03  mag=    -0.0000
   9 F= -.85240257E+03 E0= -.85240257E+03  d E =-.852403E+03  mag=    -0.0000
  10 F= -.85247099E+03 E0= -.85247099E+03  d E =-.852471E+03  mag=     0.0000
  11 F= -.85247292E+03 E0= -.85247292E+03  d E =-.852473E+03  mag=     0.0000
  12 F= -.85247449E+03 E0= -.85247449E+03  d E =-.852474E+03  mag=    -0.0000
  13 F= -.85246175E+03 E0= -.85246175E+03  d E =-.852462E+03  mag=    -0.0000
  14 F= -.85246367E+03 E0= -.85246367E+03  d E =-.852464E+03  mag=    -0.0000
  15 F= -.85246801E+03 E0= -.85246801E+03  d E =-.852468E+03  mag=    -0.0000
  16 F= -.85243750E+03 E0= -.85243750E+03  d E =-.852438E+03  mag=    -0.0000
  17 F= -.85240963E+03 E0= -.85240963E+03  d E =-.852410E+03  mag=     0.0000
   1 F= -.85241154E+03 E0= -.85241154E+03  d E =-.407631E-24  mag=     0.0000
   1 F= -.85247777E+03 E0= -.85247777E+03  d E =-.748712E-11  mag=    -0.0000

       N       E                     dE             d eps       ncg     rms          rms(c)
DAV:   1    -0.852477738695E+03   -0.85248E+03   -0.80393E-04   904   0.122E-01    0.669E-02
DAV:   2    -0.852477756401E+03   -0.17706E-04   -0.23084E-04   872   0.542E-02    0.608E-02
DAV:   3    -0.852477765988E+03   -0.95868E-05   -0.99532E-05   840   0.297E-02
   1 F= -.85247777E+03 E0= -.85247777E+03  d E =-.748712E-11  mag=    -0.0000

  free  energy   TOTEN  =      -852.47776599 eV
  energy  without entropy=     -852.47776599  energy(sigma->0) =     -852.47776599
```

At this charge every ion could keep its nominal one. It started from the perfect crystal's positions, slightly shaken. In 38 steps F fell by 5.12 eV, E0 ended at −852.4778 eV, and the largest force ended at 0.134 eV/Å. The cell's moment is 0.00 μB, against 0.00 without the defect. The last 20 of those steps, a run of their own, and the second sampling of k took 195 min of wall time on 16 CPU cores.

Its atoms are B 1 to 4, Al 5 to 10, P 11 to 13, Cl 14 to 85, Co 86 to 89 and Cu 90 to 107. These are the relaxed atoms nearest to the defect, and any others that moved far, with the moments that VASP found in their spheres.

| Atom | From the defect (Å) | Offset x, y, z (Å) | Moved (Å) | Moment (μB) |
|---|---|---|---|---|
| Cu91 | 0.57 | −0.01 −0.56 0.06 | 2.70 | 0.51 |
| Cl16 | 2.10 | 1.95 −0.24 −0.74 | 0.44 | 0.07 |
| Cl15 | 2.15 | −0.08 0.12 2.15 | 0.60 | 0.10 |
| Cl17 | 2.40 | −1.89 −1.43 −0.34 | 0.61 | 0.10 |
| Cl50 | 3.32 | −0.63 3.15 0.86 | 0.37 | −0.04 |
| Co89 | 3.61 | −1.76 2.01 2.42 | 0.81 | −2.70 |
| Cl58 | 3.67 | −0.48 −0.71 −3.57 | 0.05 | 0.00 |
| Cl36 | 3.77 | −2.62 1.94 −1.89 | 0.11 | 0.04 |
| Cl57 | 3.84 | 0.67 2.88 −2.45 | 0.08 | 0.00 |
| Cl23 | 4.13 | 0.63 −3.56 −1.99 | 0.11 | 0.00 |
| Cl71 | 4.15 | −3.68 1.07 1.58 | 0.11 | 0.00 |
| Cu98 | 4.18 | 1.28 3.47 1.94 | 0.29 | −0.03 |
| Cl30 | 4.36 | 3.81 −0.20 2.12 | 0.26 | 0.00 |
| Cl19 | 4.41 | 2.99 3.22 0.34 | 0.26 | 0.00 |
| Cl32 | 5.30 | −4.87 −2.00 0.65 | 0.45 | −0.20 |
| Cl64 | 6.06 | −3.04 4.33 2.96 | 0.35 | −0.02 |
| Cl62 | 6.49 | 2.16 −4.33 4.33 | 0.30 | 0.00 |
| P11 | 7.26 | −6.74 −2.17 1.56 | 0.31 | −0.22 |
| Cl33 | 9.38 | −8.76 −3.06 1.40 | 0.57 | −0.24 |

Cu91 has moved to within 0.57 Å of the emptied site, so the defect has ended as Cu on the P site. Its own old place is the empty one.

VASP's levels round the last filled one were these, in eV.

```
 spin component 1
 k-point     1 :       0.1880    0.3950    0.4580
  band No.  band energies     occupation
    388       2.0193      1.00000
    389       2.0375      1.00000
    390       2.1069      1.00000
    391       2.1492      1.00000
    392       2.1528      1.00000
    393       2.1983      1.00000
    394       3.1356      0.00000
    395       3.1582      0.00000
    396       3.4359      0.00000
    397       3.5924      0.00000
    398       3.7337      0.00000
    399       3.9646      0.00000
 spin component 2
 k-point     1 :       0.1880    0.3950    0.4580
  band No.  band energies     occupation
    388       2.0290      1.00000
    389       2.0365      1.00000
    390       2.1082      1.00000
    391       2.1524      1.00000
    392       2.1714      1.00000
    393       2.2109      1.00000
    394       2.5179      0.00000
    395       3.1559      0.00000
    396       3.6148      0.00000
    397       3.8151      0.00000
    398       3.9097      0.00000
    399       4.3245      0.00000
```

The mean potential at the atoms differs from the perfect cell's so that +0.058 eV is added to each, and the perfect cell's highest filled level, 2.426 eV, is taken away. The shares are from VASP's projections on the atoms.

| Spin | Band | Level (eV) | Filling | Atoms spanned | Largest shares |
|---|---|---|---|---|---|
| up | 393 | −0.17 | 1.00 | 4.6 | Cu90 35%, Cu97 27%, Cu107 10% |
| up | 394 | 0.77 | 0.00 | 4.3 | Cl33 29%, P11 28%, Cl32 24% |
| up | 395 | 0.79 | 0.00 | 4.6 | P13 34%, Cl30 16%, Cl68 16% |
| down | 393 | −0.16 | 1.00 | 3.9 | Cu90 42%, Cu97 24%, Cu95 7% |
| down | 394 | 0.15 | 0.00 | 2.5 | Cu91 60%, Cl15 12%, Cl17 12% |
| down | 395 | 0.79 | 0.00 | 4.7 | P13 34%, Cl30 16%, Cl68 16% |

But the nominal charges don't describe this state. The lowest empty orbital is led by Cu91, where an electron's potential energy has changed by −0.7 eV, so that ion has been oxidised.

VASP's potentials at the atoms were these, in eV.

```
       1 -34.1536       2 -33.9955       3 -33.7048       4 -33.7273       5 -82.0937
       6 -82.1995       7 -81.6281       8 -81.6352       9 -81.9304      10 -81.8457
      11 -92.0277      12 -92.0435      13 -94.6742      14 -97.4020      15 -95.8870
      16 -95.3617      17 -95.2735      18 -97.1574      19 -96.9238      20 -97.3053
      21 -97.4562      22 -97.4101      23 -97.0394      24 -97.5304      25 -97.1823
      26 -96.8720      27 -97.6422      28 -97.8173      29 -97.3849      30 -99.5386
      31 -97.7724      32 -97.0707      33 -96.6933      34 -96.8057      35 -97.3627
      36 -96.4175      37 -96.6577      38 -97.2480      39 -96.4412      40 -97.1866
      41 -97.0497      42 -97.2904      43 -96.1934      44 -97.0484      45 -97.1567
      46 -96.5174      47 -97.6298      48 -96.8423      49 -97.3585      50 -96.2081
      51 -97.9250      52 -97.9183      53 -97.9171      54 -96.9849      55 -97.3431
      56 -97.2065      57 -96.0398      58 -97.0221      59 -97.1954      60 -97.1792
      61 -97.2925      62 -96.5617      63 -97.2122      64 -96.9281      65 -96.9202
      66 -97.7764      67 -99.5416      68 -99.5439      69 -99.4922      70 -96.3702
      71 -96.4103      72 -97.6590      73 -97.1058      74 -96.9927      75 -96.2255
      76 -97.3994      77 -96.9799      78 -97.4547      79 -96.4189      80 -97.1284
      81 -96.8647      82 -96.9967      83 -97.4309      84 -96.6238      85 -97.3777
      86 -92.3476      87 -92.5438      88 -91.8118      89 -91.7882      90 -72.4781
      91 -74.3050      92 -73.1044      93 -73.1970      94 -72.5850      95 -73.1534
      96 -73.1517      97 -72.9554      98 -72.4556      99 -72.4781     100 -74.0298
     101 -72.6849     102 -72.9253     103 -72.8790     104 -73.5256     105 -73.5090
     106 -73.0664     107 -72.7676
```

Cl33, 9.4 Å away, lies 3.1 V from the far atoms' median. So the alignment leaves out P11 and Cl33. P11, 7.3 Å away, lies 2.7 V from the far atoms' median. So the alignment leaves out Cl31 and Cl66.

The point-charge model gives +2.484 eV for the images. Beyond 6.31 Å the 62 remaining far atoms' potentials differ from the model's by +0.003 V, with a scatter of 0.129 V. So E_corr = 2.484 − (−3)(0.003) = +2.491 eV.

E_defect − E_perfect = −852.4778 − (−869.9112) = 17.433 eV.

With the second sampling of k the same atoms gave this.

```
   1 F= -.85253172E+03 E0= -.85253172E+03  d E =-.251145E-15  mag=    -0.0000
```

There the difference is −852.5317 − (−869.8993) = 17.368 eV. The error bar is √(0.066² + 0.387² + 0.006²), which is rounded to 0.39 eV.

Against the pure elements, with E_F = 0, E_f = 17.433 + (2.491) + (−8.894) + (−3)(2.439) = 3.71 ± 0.39 eV. It becomes 3.71 + (−0.10) = 3.61 eV when fixed by the rival phases.

##### Its transition levels

Of these states, that at −2 is lowest for every Fermi level in the gap.

#### The P interstitial, from void 66

##### Charge +3, from void 32

VASP printed this energy after each step of the relaxation, in eV, and then these last iterations.

```
   1 F= -.88255952E+03 E0= -.88255107E+03  d E =-.169113E-01  mag=    -0.3253
   1 F= -.88301373E+03 E0= -.88300647E+03  d E =-.145257E-01  mag=    -0.3588
   1 F= -.88313265E+03 E0= -.88312577E+03  d E =-.137566E-01  mag=    -0.4531
   1 F= -.88313458E+03 E0= -.88312729E+03  d E =-.145825E-01  mag=    -0.4584
   1 F= -.88319258E+03 E0= -.88318497E+03  d E =-.883193E+03  mag=    -0.4337
   2 F= -.88318341E+03 E0= -.88317638E+03  d E =-.883183E+03  mag=    -0.4944
   3 F= -.88272707E+03 E0= -.88272036E+03  d E =-.882727E+03  mag=    -0.3581
   4 F= -.88316459E+03 E0= -.88315799E+03  d E =-.883165E+03  mag=    -0.4124
   5 F= -.88314030E+03 E0= -.88313351E+03  d E =-.883140E+03  mag=    -0.3933
   6 F= -.88319688E+03 E0= -.88318990E+03  d E =-.883197E+03  mag=    -0.4503
   7 F= -.88322613E+03 E0= -.88321904E+03  d E =-.883226E+03  mag=    -0.4438
   8 F= -.88325706E+03 E0= -.88325019E+03  d E =-.883257E+03  mag=    -0.4236
   9 F= -.88322270E+03 E0= -.88321572E+03  d E =-.883223E+03  mag=    -0.3816
  10 F= -.88328685E+03 E0= -.88327998E+03  d E =-.883287E+03  mag=    -0.3920
  11 F= -.88328871E+03 E0= -.88328226E+03  d E =-.883289E+03  mag=    -0.3859
  12 F= -.88330734E+03 E0= -.88330084E+03  d E =-.883307E+03  mag=    -0.3537
  13 F= -.88322875E+03 E0= -.88322269E+03  d E =-.883229E+03  mag=    -0.3085
  14 F= -.88333699E+03 E0= -.88333088E+03  d E =-.883337E+03  mag=    -0.3053
  15 F= -.88335227E+03 E0= -.88334628E+03  d E =-.883352E+03  mag=    -0.2775
  16 F= -.88328358E+03 E0= -.88327839E+03  d E =-.883284E+03  mag=    -0.1336
  17 F= -.88338230E+03 E0= -.88337681E+03  d E =-.883382E+03  mag=    -0.1799
  18 F= -.88338572E+03 E0= -.88338116E+03  d E =-.883386E+03  mag=    -0.0633
  19 F= -.88340725E+03 E0= -.88340341E+03  d E =-.883407E+03  mag=     0.0100
  20 F= -.88349960E+03 E0= -.88349586E+03  d E =-.883500E+03  mag=     0.0055
  21 F= -.88352728E+03 E0= -.88352358E+03  d E =-.883527E+03  mag=     0.0378
  22 F= -.88361771E+03 E0= -.88361413E+03  d E =-.883618E+03  mag=     0.0646
  23 F= -.88366168E+03 E0= -.88365885E+03  d E =-.883662E+03  mag=     0.0476
  24 F= -.88371586E+03 E0= -.88371368E+03  d E =-.883716E+03  mag=     0.0208
  25 F= -.88372938E+03 E0= -.88372770E+03  d E =-.883729E+03  mag=    -0.0745
  26 F= -.88375624E+03 E0= -.88375352E+03  d E =-.883756E+03  mag=    -0.2267
  27 F= -.88376368E+03 E0= -.88376104E+03  d E =-.883764E+03  mag=    -0.2138
  28 F= -.88379559E+03 E0= -.88379289E+03  d E =-.883796E+03  mag=    -0.2220
  29 F= -.88376995E+03 E0= -.88376734E+03  d E =-.883770E+03  mag=    -0.2139
  30 F= -.88381171E+03 E0= -.88380906E+03  d E =-.883812E+03  mag=    -0.2181
  31 F= -.88379129E+03 E0= -.88378844E+03  d E =-.883791E+03  mag=    -0.2426
  32 F= -.88382215E+03 E0= -.88381941E+03  d E =-.883822E+03  mag=    -0.2284
  33 F= -.88380814E+03 E0= -.88380541E+03  d E =-.883808E+03  mag=    -0.2268
  34 F= -.88382491E+03 E0= -.88382201E+03  d E =-.883825E+03  mag=    -0.2474
  35 F= -.88380350E+03 E0= -.88380086E+03  d E =-.883803E+03  mag=    -0.2171
   1 F= -.88383021E+03 E0= -.88382874E+03  d E =-.293113E-02  mag=    -0.2281

       N       E                     dE             d eps       ncg     rms          rms(c)
DAV:   1    -0.883831161122E+03   -0.88383E+03   -0.11111E-02  1290   0.302E-01    0.828E-01
DAV:   2    -0.883830568499E+03    0.59262E-03   -0.16312E-03   930   0.183E-01    0.701E-01
DAV:   3    -0.883830207514E+03    0.36099E-03   -0.75736E-04   930   0.971E-02
   1 F= -.88383021E+03 E0= -.88382874E+03  d E =-.293113E-02  mag=    -0.2281

  free  energy   TOTEN  =      -883.83020751 eV
  energy  without entropy=     -883.82727638  energy(sigma->0) =     -883.82874195
```

It started from PET-OMat's structure, slightly shaken. In 40 steps F fell by 1.27 eV, E0 ended at −883.8287 eV, and the largest force ended at 0.126 eV/Å. The relaxation hadn't ended, with about 0.05 eV still to gain, so the energy is an upper bound. The cell's moment is −0.10 μB, against 0.00 without the defect. The last 37 of those steps, a run of their own, and the second sampling of k took 338 min of wall time on 60 CPU cores.

Its atoms are B 1 to 4, Al 5 to 10, P 11 to 15, Cl 16 to 87, Co 88 to 91 and Cu 92 to 109. These are the relaxed atoms nearest to the defect, and any others that moved far, with the moments that VASP found in their spheres.

| Atom | From the defect (Å) | Offset x, y, z (Å) | Moved (Å) | Moment (μB) |
|---|---|---|---|---|
| P15 (the defect's) | 0.00 | 0.00 0.00 0.00 |  | −0.02 |
| Cl37 | 2.02 | 0.96 −1.76 −0.26 | 1.33 | −0.02 |
| Cl32 | 2.03 | −1.88 −0.50 0.56 | 1.74 | −0.02 |
| Co88 | 2.30 | −0.47 0.74 −2.12 | 0.50 | 2.54 |
| Co89 | 2.34 | 1.68 1.02 1.27 | 0.35 | −2.61 |
| Cl36 | 3.41 | −0.86 2.88 −1.61 | 0.36 | 0.03 |
| Cl31 | 3.42 | −1.45 2.25 2.13 | 0.29 | −0.02 |
| Cl74 | 3.60 | 1.48 0.29 −3.26 | 0.14 | 0.00 |
| Cl75 | 3.62 | −1.99 −0.75 −2.93 | 0.38 | 0.02 |
| Cl16 | 3.69 | 3.38 1.48 −0.24 | 0.25 | −0.03 |
| Cl26 | 3.75 | −0.69 −1.20 3.48 | 0.18 | 0.00 |
| Cl30 | 3.92 | 1.31 3.25 1.77 | 0.37 | −0.04 |
| Cl47 | 3.99 | 2.74 −0.14 2.90 | 0.17 | −0.03 |
| Cu102 | 4.23 | 3.59 0.24 −2.22 | 0.13 | −0.01 |
| Cl70 | 4.27 | −1.55 −3.84 −1.06 | 0.64 | 0.00 |
| P14 | 4.70 | −3.03 −3.58 0.34 | 0.66 | 0.00 |
| Cl84 | 4.81 | 2.33 −3.81 1.80 | 0.37 | 0.00 |
| Cu95 | 5.22 | −3.44 2.23 3.23 | 0.45 | −0.23 |
| Cl69 | 5.27 | −2.08 −4.42 1.97 | 0.36 | 0.00 |
| Cu106 | 5.33 | −1.76 −0.34 −5.01 | 0.75 | −0.13 |
| Cl81 | 5.41 | 0.47 −3.05 −4.45 | 0.33 | −0.07 |
| Cu109 | 5.82 | 5.49 1.87 0.58 | 0.32 | 0.13 |
| B2 | 5.94 | 2.46 −5.31 0.98 | 0.56 | 0.00 |
| Cu99 | 6.08 | 4.58 0.94 3.89 | 0.51 | 0.27 |

These pairs are much closer than any of their kind in the perfect crystal: Co–P at 2.30 Å and Co–P at 2.34 Å.

VASP's levels round the last filled one were these, in eV.

```
 spin component 1
 k-point     1 :       0.1880    0.3950    0.4580
  band No.  band energies     occupation
    390       1.7058      1.00000
    391       1.7407      1.00000
    392       1.7777      1.00000
    393       1.8118      1.00000
    394       1.8284      1.00000
    395       1.8820      0.94971
    396       1.9711      0.00000
    397       2.0550      0.00000
    398       3.5541      0.00000
    399       3.6444      0.00000
    400       3.7866      0.00000
    401       3.9321      0.00000
 spin component 2
 k-point     1 :       0.1880    0.3950    0.4580
  band No.  band energies     occupation
    390       1.6633      1.00000
    391       1.6876      1.00000
    392       1.7294      1.00000
    393       1.7392      1.00000
    394       1.7590      1.00000
    395       1.7880      1.00000
    396       1.9284      0.05028
    397       1.9650      0.00001
    398       3.6385      0.00000
    399       4.0087      0.00000
    400       4.1168      0.00000
    401       4.1305      0.00000
```

The mean potential at the atoms differs from the perfect cell's so that +0.014 eV is added to each, and the perfect cell's highest filled level, 2.426 eV, is taken away. The shares are from VASP's projections on the atoms.

| Spin | Band | Level (eV) | Filling | Atoms spanned | Largest shares |
|---|---|---|---|---|---|
| up | 395 | −0.53 | 0.95 | 8.2 | Cu105 29%, Cu101 14%, Cu95 8% |
| up | 396 | −0.44 | 0.00 | 9.4 | Cu101 20%, Cu108 18%, Cu100 13% |
| down | 395 | −0.62 | 1.00 | 10.4 | Cu96 16%, Cu104 15%, Cu94 14% |
| down | 396 | −0.48 | 0.05 | 6.1 | Cu99 27%, Cu92 25%, Cu109 13% |

The defect, or an ion beside it, has taken one or more electrons from the host, each of which leaves a hole. The orbital that holds the hole, or part of it, spans 6.1 atoms and lies near the valence band's edge, so the hole has gone to the band. From this start the defect doesn't localise that carrier, so this isn't counted as a charge state of its own. The carrier is taken as free, which leaves out any weaker binding.

##### Charge +3, another start

VASP printed this energy after each step of the relaxation, in eV, and then these last iterations.

```
   1 F= -.87840404E+03 E0= -.87839547E+03  d E =-.171435E-01  mag=    -0.4107
   1 F= -.87840434E+03 E0= -.87839528E+03  d E =-.181385E-01  mag=    -0.4128
   1 F= -.88072531E+03 E0= -.88071663E+03  d E =-.880725E+03  mag=    -0.5252
   2 F= -.88169249E+03 E0= -.88168392E+03  d E =-.881692E+03  mag=    -0.5941
   3 F= -.88198336E+03 E0= -.88197532E+03  d E =-.881983E+03  mag=    -0.5167
   4 F= -.88213800E+03 E0= -.88213129E+03  d E =-.882138E+03  mag=    -0.4367
   5 F= -.88236099E+03 E0= -.88235469E+03  d E =-.882361E+03  mag=    -0.3650
   6 F= -.88249080E+03 E0= -.88248444E+03  d E =-.882491E+03  mag=    -0.4086
   7 F= -.88254554E+03 E0= -.88253943E+03  d E =-.882546E+03  mag=    -0.4090
   8 F= -.88257999E+03 E0= -.88257386E+03  d E =-.882580E+03  mag=    -0.3910
   9 F= -.88241754E+03 E0= -.88241147E+03  d E =-.882418E+03  mag=    -0.3682
  10 F= -.88086180E+03 E0= -.88085315E+03  d E =-.880862E+03  mag=    -1.0015
  11 F= -.88240492E+03 E0= -.88239637E+03  d E =-.882405E+03  mag=    -1.1463
  12 F= -.88243369E+03 E0= -.88242519E+03  d E =-.882434E+03  mag=    -1.2563
  13 F= -.87986884E+03 E0= -.87986260E+03  d E =-.879869E+03  mag=    -1.7594
  14 F= -.88253529E+03 E0= -.88252845E+03  d E =-.882535E+03  mag=    -1.6361
  15 F= -.88263934E+03 E0= -.88263232E+03  d E =-.882639E+03  mag=    -1.6404
  16 F= -.88249870E+03 E0= -.88249146E+03  d E =-.882499E+03  mag=    -1.6387
  17 F= -.88017307E+03 E0= -.88016804E+03  d E =-.880173E+03  mag=    -1.7516
  18 F= -.88250036E+03 E0= -.88249557E+03  d E =-.882500E+03  mag=    -1.9344
  19 F= -.88265915E+03 E0= -.88265418E+03  d E =-.882659E+03  mag=    -1.9601
  20 F= -.88250429E+03 E0= -.88249940E+03  d E =-.882504E+03  mag=    -2.0000
  21 F= -.88279473E+03 E0= -.88278959E+03  d E =-.882795E+03  mag=    -1.9891
  22 F= -.88272297E+03 E0= -.88271744E+03  d E =-.882723E+03  mag=    -1.9556
  23 F= -.88283329E+03 E0= -.88282781E+03  d E =-.882833E+03  mag=    -1.9563
  24 F= -.88280862E+03 E0= -.88280319E+03  d E =-.882809E+03  mag=    -1.9266
  25 F= -.88285282E+03 E0= -.88284729E+03  d E =-.882853E+03  mag=    -1.9158
  26 F= -.88280331E+03 E0= -.88279772E+03  d E =-.882803E+03  mag=    -1.8786
  27 F= -.88280852E+03 E0= -.88280319E+03  d E =-.882809E+03  mag=    -1.8156
  28 F= -.88282014E+03 E0= -.88281489E+03  d E =-.882820E+03  mag=    -1.7372
  29 F= -.88287113E+03 E0= -.88286595E+03  d E =-.882871E+03  mag=    -1.7306
  30 F= -.88288559E+03 E0= -.88288028E+03  d E =-.882886E+03  mag=    -1.6912
  31 F= -.88291763E+03 E0= -.88291231E+03  d E =-.882918E+03  mag=    -1.6956
  32 F= -.88291272E+03 E0= -.88290755E+03  d E =-.882913E+03  mag=    -1.6126
  33 F= -.88293982E+03 E0= -.88293475E+03  d E =-.882940E+03  mag=    -1.5630
  34 F= -.88267532E+03 E0= -.88267017E+03  d E =-.882675E+03  mag=    -1.4413
  35 F= -.88299588E+03 E0= -.88299116E+03  d E =-.882996E+03  mag=    -1.4555
  36 F= -.88296695E+03 E0= -.88296185E+03  d E =-.882967E+03  mag=    -1.3672
  37 F= -.88302076E+03 E0= -.88301583E+03  d E =-.883021E+03  mag=    -1.3994
  38 F= -.88299589E+03 E0= -.88299068E+03  d E =-.882996E+03  mag=    -1.3171
  39 F= -.88302594E+03 E0= -.88302097E+03  d E =-.883026E+03  mag=    -1.3933
  40 F= -.88302621E+03 E0= -.88302107E+03  d E =-.883026E+03  mag=    -1.3395
  41 F= -.88299998E+03 E0= -.88299486E+03  d E =-.883000E+03  mag=    -1.3446
  42 F= -.88306035E+03 E0= -.88305517E+03  d E =-.883060E+03  mag=    -1.3258
  43 F= -.88306293E+03 E0= -.88305781E+03  d E =-.883063E+03  mag=    -1.3397
  44 F= -.88308751E+03 E0= -.88308233E+03  d E =-.883088E+03  mag=    -1.3213
  45 F= -.88308317E+03 E0= -.88307788E+03  d E =-.883083E+03  mag=    -1.2816
  46 F= -.88304816E+03 E0= -.88304273E+03  d E =-.883048E+03  mag=    -1.2214
  47 F= -.88309667E+03 E0= -.88309131E+03  d E =-.883097E+03  mag=    -1.2525
  48 F= -.88309056E+03 E0= -.88308520E+03  d E =-.883091E+03  mag=    -1.2567
  49 F= -.88311256E+03 E0= -.88310726E+03  d E =-.883113E+03  mag=    -1.2754
  50 F= -.88308553E+03 E0= -.88308021E+03  d E =-.883086E+03  mag=    -1.2693
  51 F= -.88310895E+03 E0= -.88310363E+03  d E =-.883109E+03  mag=    -1.2666
  52 F= -.88310764E+03 E0= -.88310219E+03  d E =-.883108E+03  mag=    -1.2134
  53 F= -.88311873E+03 E0= -.88311334E+03  d E =-.883119E+03  mag=    -1.2403
  54 F= -.88308622E+03 E0= -.88308074E+03  d E =-.883086E+03  mag=    -1.1970
  55 F= -.88312326E+03 E0= -.88311788E+03  d E =-.883123E+03  mag=    -1.2443
  56 F= -.88311810E+03 E0= -.88311262E+03  d E =-.883118E+03  mag=    -1.1911
  57 F= -.88311796E+03 E0= -.88311262E+03  d E =-.883118E+03  mag=    -1.2616
  58 F= -.88311200E+03 E0= -.88310653E+03  d E =-.883112E+03  mag=    -1.2142
  59 F= -.88309562E+03 E0= -.88309029E+03  d E =-.883096E+03  mag=    -1.2721
   1 F= -.88310023E+03 E0= -.88309468E+03  d E =-.110973E-01  mag=    -1.2631
   1 F= -.88313046E+03 E0= -.88312490E+03  d E =-.111161E-01  mag=    -1.2274

       N       E                     dE             d eps       ncg     rms          rms(c)
DAV:   1    -0.883131866056E+03   -0.88313E+03   -0.24254E-02  1290   0.395E-01    0.112E+00
DAV:   2    -0.883130880018E+03    0.98604E-03   -0.36688E-03   945   0.207E-01    0.816E-01
DAV:   3    -0.883130457545E+03    0.42247E-03   -0.14889E-03   930   0.130E-01
   1 F= -.88313046E+03 E0= -.88312490E+03  d E =-.111161E-01  mag=    -1.2274

  free  energy   TOTEN  =      -883.13045755 eV
  energy  without entropy=     -883.11934149  energy(sigma->0) =     -883.12489952
```

It started from PET-MAD's structure, slightly shaken. In 63 steps F fell by 4.73 eV, E0 ended at −883.1249 eV, and the largest force ended at 0.120 eV/Å. The cell's moment is −1.14 μB, against 0.00 without the defect. The last 62 of those steps, a run of their own, and the second sampling of k took 297 min of wall time on 60 CPU cores.

Its atoms are B 1 to 4, Al 5 to 10, P 11 to 15, Cl 16 to 87, Co 88 to 91 and Cu 92 to 109. These are the relaxed atoms nearest to the defect, and any others that moved far, with the moments that VASP found in their spheres.

| Atom | From the defect (Å) | Offset x, y, z (Å) | Moved (Å) | Moment (μB) |
|---|---|---|---|---|
| P15 (the defect's) | 0.00 | 0.00 0.00 0.00 |  | −0.16 |
| Cl31 | 2.13 | −0.71 1.95 0.51 | 0.93 | −0.01 |
| Cu94 | 2.27 | 1.09 −0.45 1.94 | 1.31 | −0.18 |
| Co88 | 2.32 | 0.35 −0.28 −2.28 | 0.70 | 2.50 |
| Co89 | 2.42 | 2.41 0.14 −0.26 | 0.49 | −2.66 |
| Cl37 | 2.94 | 1.81 −1.87 −1.38 | 0.80 | −0.04 |
| B1 | 3.29 | 0.83 2.72 1.65 | 0.66 | 0.00 |
| Cl36 | 3.30 | 0.26 1.93 −2.66 | 0.40 | −0.01 |
| Cl26 | 3.34 | −0.08 −2.35 2.38 | 0.36 | −0.04 |
| Cl30 | 3.49 | 2.31 2.54 0.58 | 0.62 | −0.03 |
| Cl29 | 3.62 | 0.92 1.61 3.11 | 0.33 | −0.01 |
| Cl32 | 3.70 | −2.38 −2.79 −0.47 | 0.17 | 0.00 |
| Cl47 | 3.88 | 3.42 −0.82 1.64 | 0.36 | −0.04 |
| Cl75 | 4.01 | −1.11 −1.58 −3.52 | 0.22 | 0.05 |
| Cl21 | 4.05 | −3.29 0.79 −2.22 | 0.35 | 0.00 |
| Cl24 | 4.45 | −2.00 0.18 3.97 | 0.32 | 0.01 |
| Cl16 | 4.52 | 4.14 0.86 −1.59 | 0.33 | −0.04 |
| Cl28 | 4.81 | 0.31 4.37 1.97 | 0.48 | 0.00 |
| Cl50 | 4.98 | −2.46 4.25 −0.87 | 0.36 | 0.00 |
| Cl49 | 5.27 | −3.06 3.48 2.50 | 0.40 | 0.04 |
| Cl40 | 5.53 | 2.35 −1.32 4.83 | 0.44 | −0.01 |
| Cu106 | 5.61 | 0.13 −1.88 −5.29 | 0.85 | 0.25 |
| Cl41 | 5.92 | 3.35 3.33 −3.58 | 0.43 | 0.00 |
| Cu99 | 5.95 | 5.27 0.10 2.77 | 0.52 | −0.26 |

These pairs are much closer than any of their kind in the perfect crystal: Co–P at 2.32 Å, Co–P at 2.42 Å, Co–Cu at 2.63 Å and Co–Co at 2.91 Å.

VASP's levels round the last filled one were these, in eV.

```
 spin component 1
 k-point     1 :       0.1880    0.3950    0.4580
  band No.  band energies     occupation
    389       1.9115      1.00000
    390       1.9264      1.00000
    391       1.9505      1.00000
    392       1.9561      1.00000
    393       1.9884      1.00000
    394       2.0555      0.99982
    395       2.1085      0.42947
    396       2.2930      0.00000
    397       2.4782      0.00000
    398       3.7563      0.00000
    399       3.8385      0.00000
    400       3.9342      0.00000
 spin component 2
 k-point     1 :       0.1880    0.3950    0.4580
  band No.  band energies     occupation
    391       1.8740      1.00000
    392       1.8868      1.00000
    393       1.9582      1.00000
    394       2.0191      1.00000
    395       2.0240      1.00000
    396       2.1035      0.57071
    397       2.2275      0.00000
    398       3.7524      0.00000
    399       3.8341      0.00000
    400       4.0532      0.00000
    401       4.3164      0.00000
    402       4.3342      0.00000
```

The mean potential at the atoms differs from the perfect cell's so that +0.013 eV is added to each, and the perfect cell's highest filled level, 2.426 eV, is taken away. The shares are from VASP's projections on the atoms.

| Spin | Band | Level (eV) | Filling | Atoms spanned | Largest shares |
|---|---|---|---|---|---|
| up | 394 | −0.36 | 1.00 | 5.8 | Cu109 34%, Cu92 21%, Cu97 7% |
| up | 395 | −0.30 | 0.43 | 7.8 | Cu96 18%, Cu109 17%, Cu104 17% |
| down | 396 | −0.31 | 0.57 | 10 | Cu95 17%, Cu101 13%, Cu108 13% |
| down | 397 | −0.18 | 0.00 | 8.2 | Cu106 21%, Cu107 17%, Cu108 14% |

The defect, or an ion beside it, has taken one or more electrons from the host, each of which leaves a hole. The orbital that holds the hole, or part of it, spans 10 atoms and lies near the valence band's edge, so the hole has gone to the band. From this start the defect doesn't localise that carrier, so this isn't counted as a charge state of its own. The carrier is taken as free, which leaves out any weaker binding.

##### Charge +2

VASP printed this energy after each step of the relaxation, in eV, and then these last iterations.

```
   1 F= -.87721435E+03 E0= -.87720666E+03  d E =-.153775E-01  mag=    -0.8724
   1 F= -.87914320E+03 E0= -.87913691E+03  d E =-.879143E+03  mag=    -1.0047
   2 F= -.87993469E+03 E0= -.87992885E+03  d E =-.879935E+03  mag=    -1.2857
   3 F= -.87944998E+03 E0= -.87944734E+03  d E =-.879450E+03  mag=    -1.0000
   4 F= -.88020685E+03 E0= -.88020274E+03  d E =-.880207E+03  mag=    -1.0767
   5 F= -.88025024E+03 E0= -.88024644E+03  d E =-.880250E+03  mag=    -1.0804
   6 F= -.88031816E+03 E0= -.88031468E+03  d E =-.880318E+03  mag=    -1.0514
   7 F= -.88046756E+03 E0= -.88046375E+03  d E =-.880468E+03  mag=    -1.0664
   1 F= -.88048385E+03 E0= -.88047917E+03  d E =-.937054E-02  mag=    -1.0769
   1 F= -.88024094E+03 E0= -.88023781E+03  d E =-.626094E-02  mag=     2.9979
   1 F= -.88044186E+03 E0= -.88043858E+03  d E =-.880442E+03  mag=     3.0000
   2 F= -.88038444E+03 E0= -.88038076E+03  d E =-.880384E+03  mag=     3.0000
   3 F= -.88059584E+03 E0= -.88059249E+03  d E =-.880596E+03  mag=     3.0000
   4 F= -.88038708E+03 E0= -.88038311E+03  d E =-.880387E+03  mag=     3.0000
   5 F= -.88062413E+03 E0= -.88062074E+03  d E =-.880624E+03  mag=     3.0000
   6 F= -.88038676E+03 E0= -.88038321E+03  d E =-.880387E+03  mag=     3.0000
   7 F= -.88059969E+03 E0= -.88059625E+03  d E =-.880600E+03  mag=     3.0000
   8 F= -.88064006E+03 E0= -.88063666E+03  d E =-.880640E+03  mag=     3.0000
   9 F= -.88064934E+03 E0= -.88064569E+03  d E =-.880649E+03  mag=     3.0000
  10 F= -.88055198E+03 E0= -.88054860E+03  d E =-.880552E+03  mag=     3.0000
  11 F= -.88067463E+03 E0= -.88067123E+03  d E =-.880675E+03  mag=     3.0000
  12 F= -.88064329E+03 E0= -.88064017E+03  d E =-.880643E+03  mag=     3.0000
  13 F= -.88069560E+03 E0= -.88069237E+03  d E =-.880696E+03  mag=     3.0000
  14 F= -.88068984E+03 E0= -.88068648E+03  d E =-.880690E+03  mag=     3.0000
  15 F= -.88060541E+03 E0= -.88060210E+03  d E =-.880605E+03  mag=     3.0000
  16 F= -.88067375E+03 E0= -.88067068E+03  d E =-.880674E+03  mag=     3.0000
  17 F= -.88068292E+03 E0= -.88067996E+03  d E =-.880683E+03  mag=     3.0000
  18 F= -.88070398E+03 E0= -.88070093E+03  d E =-.880704E+03  mag=     3.0000
  19 F= -.88072934E+03 E0= -.88072619E+03  d E =-.880729E+03  mag=     3.0000
  20 F= -.88070151E+03 E0= -.88069863E+03  d E =-.880702E+03  mag=     3.0000
  21 F= -.88074178E+03 E0= -.88073886E+03  d E =-.880742E+03  mag=     3.0000
  22 F= -.88072651E+03 E0= -.88072384E+03  d E =-.880727E+03  mag=     3.0000
  23 F= -.88075333E+03 E0= -.88075061E+03  d E =-.880753E+03  mag=     3.0000
  24 F= -.88074103E+03 E0= -.88073822E+03  d E =-.880741E+03  mag=     3.0000
  25 F= -.88072149E+03 E0= -.88071866E+03  d E =-.880721E+03  mag=     3.0000
  26 F= -.88074090E+03 E0= -.88073834E+03  d E =-.880741E+03  mag=     3.0000
  27 F= -.88076326E+03 E0= -.88076045E+03  d E =-.880763E+03  mag=     3.0000
  28 F= -.88075826E+03 E0= -.88075543E+03  d E =-.880758E+03  mag=     3.0000
  29 F= -.88061264E+03 E0= -.88060960E+03  d E =-.880613E+03  mag=     3.0000
  30 F= -.88076868E+03 E0= -.88076585E+03  d E =-.880769E+03  mag=     3.0000
  31 F= -.88076793E+03 E0= -.88076511E+03  d E =-.880768E+03  mag=     3.0000
  32 F= -.88079019E+03 E0= -.88078731E+03  d E =-.880790E+03  mag=     3.0000
  33 F= -.88078203E+03 E0= -.88077923E+03  d E =-.880782E+03  mag=     3.0000
  34 F= -.88079966E+03 E0= -.88079689E+03  d E =-.880800E+03  mag=     3.0000
  35 F= -.88075164E+03 E0= -.88074877E+03  d E =-.880752E+03  mag=     3.0000
  36 F= -.88080517E+03 E0= -.88080238E+03  d E =-.880805E+03  mag=     3.0000
  37 F= -.88078859E+03 E0= -.88078573E+03  d E =-.880789E+03  mag=     3.0000
  38 F= -.88080326E+03 E0= -.88080014E+03  d E =-.880803E+03  mag=     3.0000
  39 F= -.88078149E+03 E0= -.88077869E+03  d E =-.880781E+03  mag=     3.0000
  40 F= -.88082230E+03 E0= -.88081956E+03  d E =-.880822E+03  mag=     3.0000
  41 F= -.88079072E+03 E0= -.88078813E+03  d E =-.880791E+03  mag=     3.0000
  42 F= -.88082903E+03 E0= -.88082635E+03  d E =-.880829E+03  mag=     3.0000
  43 F= -.88082863E+03 E0= -.88082581E+03  d E =-.880829E+03  mag=     3.0000
  44 F= -.88083748E+03 E0= -.88083456E+03  d E =-.880837E+03  mag=     3.0000
  45 F= -.88081661E+03 E0= -.88081344E+03  d E =-.880817E+03  mag=     3.0000
  46 F= -.88084895E+03 E0= -.88084591E+03  d E =-.880849E+03  mag=     3.0000
  47 F= -.88084410E+03 E0= -.88084119E+03  d E =-.880844E+03  mag=     3.0000
   1 F= -.88084592E+03 E0= -.88084283E+03  d E =-.618028E-02  mag=     3.0000
   1 F= -.88074844E+03 E0= -.88074540E+03  d E =-.606286E-02  mag=     3.0046
   1 F= -.88087938E+03 E0= -.88087518E+03  d E =-.880879E+03  mag=     1.4234
   2 F= -.88092661E+03 E0= -.88092278E+03  d E =-.880927E+03  mag=     1.4000
   3 F= -.88095229E+03 E0= -.88094860E+03  d E =-.880952E+03  mag=     1.3586
   4 F= -.88096645E+03 E0= -.88096285E+03  d E =-.880966E+03  mag=     1.3431
   5 F= -.88097769E+03 E0= -.88097404E+03  d E =-.880978E+03  mag=     1.3258
   6 F= -.88098383E+03 E0= -.88098046E+03  d E =-.880984E+03  mag=     1.3258
   7 F= -.88098700E+03 E0= -.88098368E+03  d E =-.880987E+03  mag=     1.3124
   8 F= -.88098030E+03 E0= -.88097703E+03  d E =-.880980E+03  mag=     1.2942
   9 F= -.88099283E+03 E0= -.88098953E+03  d E =-.880993E+03  mag=     1.3009
  10 F= -.88099733E+03 E0= -.88099427E+03  d E =-.880997E+03  mag=     1.2884
  11 F= -.88100187E+03 E0= -.88099878E+03  d E =-.881002E+03  mag=     1.2700
  12 F= -.88101762E+03 E0= -.88101466E+03  d E =-.881018E+03  mag=     1.2498
  13 F= -.88104554E+03 E0= -.88104271E+03  d E =-.881046E+03  mag=     1.2345
  14 F= -.88107396E+03 E0= -.88107144E+03  d E =-.881074E+03  mag=     1.2067
  15 F= -.88109487E+03 E0= -.88109245E+03  d E =-.881095E+03  mag=     1.1986
  16 F= -.88110497E+03 E0= -.88110268E+03  d E =-.881105E+03  mag=     1.1852
  17 F= -.88110826E+03 E0= -.88110599E+03  d E =-.881108E+03  mag=     1.1833
  18 F= -.88110702E+03 E0= -.88110474E+03  d E =-.881107E+03  mag=     1.1821
  19 F= -.88110330E+03 E0= -.88110107E+03  d E =-.881103E+03  mag=     1.1866
  20 F= -.88110659E+03 E0= -.88110413E+03  d E =-.881107E+03  mag=     1.1895
  21 F= -.88110963E+03 E0= -.88110708E+03  d E =-.881110E+03  mag=     1.1997
  22 F= -.88111061E+03 E0= -.88110801E+03  d E =-.881111E+03  mag=     1.2088
  23 F= -.88111108E+03 E0= -.88110851E+03  d E =-.881111E+03  mag=     1.2104
  24 F= -.88110914E+03 E0= -.88110646E+03  d E =-.881109E+03  mag=     1.2147
   1 F= -.88109506E+03 E0= -.88108913E+03  d E =-.118639E-01  mag=     2.6863
   1 F= -.88109679E+03 E0= -.88109151E+03  d E =-.105516E-01  mag=     2.6783

       N       E                     dE             d eps       ncg     rms          rms(c)
...
DAV:  10    -0.881104894624E+03   -0.12369E-02   -0.33083E-02  2445   0.148E+00    0.164E+00
DAV:  11    -0.881100788282E+03    0.41063E-02   -0.25676E-02  2865   0.125E+00    0.149E+00
DAV:  12    -0.881097959879E+03    0.28284E-02   -0.17051E-02  2700   0.760E-01    0.847E-01
DAV:  13    -0.881097253757E+03    0.70612E-03   -0.14949E-02  2490   0.872E-01    0.748E-01
DAV:  14    -0.881096784319E+03    0.46944E-03   -0.38593E-03  1695   0.385E-01    0.398E-01
DAV:  15    -0.881096787704E+03   -0.33853E-05   -0.13423E-03  1500   0.290E-01
   1 F= -.88109679E+03 E0= -.88109151E+03  d E =-.105516E-01  mag=     2.6783

  free  energy   TOTEN  =      -881.09678770 eV
  energy  without entropy=     -881.08623606  energy(sigma->0) =     -881.09151188
```

It started from PET-MAD's structure, with the bonds round one or two ions bent to hold the extra charge, slightly shaken. In 85 steps F fell by 3.88 eV, E0 ended at −881.0915 eV, and the largest force ended at 0.085 eV/Å. The cell's moment is 2.70 μB, against 0.00 without the defect. The last 27 of those steps, a run of their own, and the second sampling of k took 68 min of wall time on 60 CPU cores.

Its atoms are B 1 to 4, Al 5 to 10, P 11 to 15, Cl 16 to 87, Co 88 to 91 and Cu 92 to 109. These are the relaxed atoms nearest to the defect, and any others that moved far, with the moments that VASP found in their spheres.

| Atom | From the defect (Å) | Offset x, y, z (Å) | Moved (Å) | Moment (μB) |
|---|---|---|---|---|
| P15 (the defect's) | 0.00 | 0.00 0.00 0.00 |  | 0.23 |
| Cl31 | 2.06 | −1.19 1.55 0.67 | 0.72 | 0.04 |
| Cu94 | 2.20 | 0.99 −0.61 1.87 | 1.62 | 0.08 |
| Co89 | 2.40 | 2.40 0.11 0.00 | 0.48 | −2.50 |
| Co88 | 2.51 | 0.54 −0.32 −2.43 | 0.25 | 2.67 |
| Cl37 | 2.89 | 1.89 −1.84 −1.20 | 0.92 | 0.01 |
| Cl36 | 3.14 | 0.23 1.97 −2.43 | 0.36 | 0.05 |
| Cl30 | 3.54 | 2.21 2.64 0.85 | 0.56 | −0.01 |
| Cl26 | 3.56 | −0.15 −2.38 2.64 | 0.47 | 0.02 |
| Cl32 | 3.64 | −2.39 −2.74 −0.25 | 0.20 | 0.00 |
| B1 | 3.77 | 1.09 2.88 2.18 | 0.89 | 0.00 |
| Cl29 | 3.88 | 0.94 1.63 3.40 | 0.28 | 0.00 |
| Cl75 | 3.93 | −1.15 −1.57 −3.41 | 0.05 | 0.04 |
| Cl47 | 3.94 | 3.35 −0.76 1.92 | 0.37 | −0.04 |
| Cl16 | 4.40 | 4.10 0.97 −1.28 | 0.33 | −0.03 |
| Cu95 | 4.48 | −3.42 1.37 2.56 | 0.36 | 0.10 |
| Cl24 | 4.65 | −2.02 0.21 4.18 | 0.36 | 0.01 |
| Cl28 | 4.94 | 0.24 4.37 2.29 | 0.37 | 0.00 |
| Cl49 | 5.49 | −3.13 3.49 2.85 | 0.44 | 0.01 |
| Cl40 | 5.75 | 2.35 −1.23 5.11 | 0.43 | 0.01 |
| Cl41 | 5.85 | 3.38 3.46 −3.29 | 0.47 | 0.00 |
| Cu99 | 6.03 | 5.21 0.16 3.03 | 0.58 | 0.23 |
| Cl44 | 6.11 | 4.38 2.32 3.57 | 0.79 | 0.05 |
| B2 | 6.12 | −3.91 4.71 0.17 | 0.57 | 0.00 |

These pairs are much closer than any of their kind in the perfect crystal: Co–P at 2.40 Å, Co–Cu at 2.46 Å, Co–P at 2.51 Å and Co–Co at 3.09 Å.

VASP's levels round the last filled one were these, in eV.

```
 spin component 1
 k-point     1 :       0.1880    0.3950    0.4580
  band No.  band energies     occupation
    392       2.0145      1.00000
    393       2.0267      1.00000
    394       2.0437      1.00000
    395       2.0657      1.00000
    396       2.0765      1.00000
    397       2.1869      0.84784
    398       3.6603      0.00000
    399       3.7014      0.00000
    400       3.7730      0.00000
    401       3.9490      0.00000
    402       4.0274      0.00000
    403       4.1715      0.00000
 spin component 2
 k-point     1 :       0.1880    0.3950    0.4580
  band No.  band energies     occupation
    389       2.0842      1.00000
    390       2.0950      1.00000
    391       2.1036      1.00000
    392       2.1122      1.00000
    393       2.1308      1.00000
    394       2.1840      0.89163
    395       2.2105      0.26052
    396       2.3902      0.00000
    397       3.0373      0.00000
    398       3.6707      0.00000
    399       3.6993      0.00000
    400       4.2115      0.00000
```

The mean potential at the atoms differs from the perfect cell's so that −0.017 eV is added to each, and the perfect cell's highest filled level, 2.426 eV, is taken away. The shares are from VASP's projections on the atoms.

| Spin | Band | Level (eV) | Filling | Atoms spanned | Largest shares |
|---|---|---|---|---|---|
| up | 397 | −0.26 | 0.85 | 5.1 | Cu105 41%, Cu94 9%, Cl36 8% |
| up | 398 | 1.22 | 0.00 | 5.4 | P14 31%, Cl32 15%, Cl71 15% |
| down | 394 | −0.26 | 0.89 | 7.2 | Cu96 23%, Cu98 17%, Cu104 17% |
| down | 395 | −0.23 | 0.26 | 8.6 | Cu101 18%, Cu108 18%, Cu95 13% |
| down | 397 | 0.59 | 0.00 | 5.7 | P15 34%, Cu94 19%, Co89 9% |

The defect, or an ion beside it, has taken one or more electrons from the host, each of which leaves a hole. The orbital that holds the hole, or part of it, spans 8.6 atoms and lies near the valence band's edge, so the hole has gone to the band. From this start the defect doesn't localise that carrier, so this isn't counted as a charge state of its own. The carrier is taken as free, which leaves out any weaker binding.

##### Charge +1

VASP printed this energy after each step of the relaxation, in eV, and then these last iterations.

```
   1 F= -.87488600E+03 E0= -.87487848E+03  d E =-.150244E-01  mag=    -0.5661
   1 F= -.87673092E+03 E0= -.87672326E+03  d E =-.876731E+03  mag=    -0.7373
   2 F= -.87767092E+03 E0= -.87766466E+03  d E =-.877671E+03  mag=    -1.1861
   3 F= -.87782986E+03 E0= -.87782409E+03  d E =-.877830E+03  mag=    -1.2234
   4 F= -.87797028E+03 E0= -.87796481E+03  d E =-.877970E+03  mag=    -1.2599
   5 F= -.87816942E+03 E0= -.87816429E+03  d E =-.878169E+03  mag=    -1.3390
   6 F= -.87831826E+03 E0= -.87831308E+03  d E =-.878318E+03  mag=    -1.3189
   7 F= -.87839339E+03 E0= -.87838818E+03  d E =-.878393E+03  mag=    -1.3117
   8 F= -.87843729E+03 E0= -.87843223E+03  d E =-.878437E+03  mag=    -1.3605
   9 F= -.87849550E+03 E0= -.87849044E+03  d E =-.878495E+03  mag=    -1.3600
  10 F= -.87804062E+03 E0= -.87803551E+03  d E =-.878041E+03  mag=    -1.3431
  11 F= -.87849959E+03 E0= -.87849441E+03  d E =-.878500E+03  mag=    -1.3229
  12 F= -.87852199E+03 E0= -.87851680E+03  d E =-.878522E+03  mag=    -1.3167
  13 F= -.87789346E+03 E0= -.87788894E+03  d E =-.877893E+03  mag=    -1.4963
  14 F= -.87850040E+03 E0= -.87849551E+03  d E =-.878500E+03  mag=    -1.4048
  15 F= -.87854932E+03 E0= -.87854436E+03  d E =-.878549E+03  mag=    -1.3869
  16 F= -.87855441E+03 E0= -.87854942E+03  d E =-.878554E+03  mag=    -1.3799
  17 F= -.87856920E+03 E0= -.87856423E+03  d E =-.878569E+03  mag=    -1.3849
  18 F= -.87856116E+03 E0= -.87855620E+03  d E =-.878561E+03  mag=    -1.3907
  19 F= -.87856304E+03 E0= -.87855810E+03  d E =-.878563E+03  mag=    -1.3922
  20 F= -.87852824E+03 E0= -.87852357E+03  d E =-.878528E+03  mag=    -1.4602
  21 F= -.87856505E+03 E0= -.87856017E+03  d E =-.878565E+03  mag=    -1.4111
  22 F= -.87856588E+03 E0= -.87856096E+03  d E =-.878566E+03  mag=    -1.3975
  23 F= -.87855768E+03 E0= -.87855280E+03  d E =-.878558E+03  mag=    -1.4095
  24 F= -.87853412E+03 E0= -.87852943E+03  d E =-.878534E+03  mag=    -1.4557
   1 F= -.87856501E+03 E0= -.87855989E+03  d E =-.102306E-01  mag=    -1.4140

       N       E                     dE             d eps       ncg     rms          rms(c)
DAV:   1    -0.878569257966E+03   -0.87857E+03   -0.57592E-03  1184   0.296E-01    0.239E+00
DAV:   2    -0.878564753391E+03    0.45046E-02   -0.21850E-03   936   0.392E-01    0.107E+00
DAV:   3    -0.878565007585E+03   -0.25419E-03   -0.10217E-03   896   0.161E-01
   1 F= -.87856501E+03 E0= -.87855989E+03  d E =-.102306E-01  mag=    -1.4140

  free  energy   TOTEN  =      -878.56500758 eV
  energy  without entropy=     -878.55477695  energy(sigma->0) =     -878.55989227
```

It started from PET-MAD's structure, with the bonds round one or two ions bent to hold the extra charge, slightly shaken. In 26 steps F fell by 3.68 eV, E0 ended at −878.5599 eV, and the largest force ended at 0.156 eV/Å. The cell's moment is −1.34 μB, against 0.00 without the defect. The relaxation and the second sampling of k took 343 min of wall time on 16 CPU cores.

Its atoms are B 1 to 4, Al 5 to 10, P 11 to 15, Cl 16 to 87, Co 88 to 91 and Cu 92 to 109. These are the relaxed atoms nearest to the defect, and any others that moved far, with the moments that VASP found in their spheres.

| Atom | From the defect (Å) | Offset x, y, z (Å) | Moved (Å) | Moment (μB) |
|---|---|---|---|---|
| P15 (the defect's) | 0.00 | 0.00 0.00 0.00 |  | −0.15 |
| Cl31 | 2.16 | −0.86 1.88 0.62 | 0.66 | −0.01 |
| Cu94 | 2.33 | 1.06 −0.47 2.01 | 1.12 | −0.20 |
| Co88 | 2.35 | 0.29 −0.23 −2.32 | 0.67 | 2.51 |
| Co89 | 2.38 | 2.35 0.26 −0.26 | 0.38 | −2.63 |
| Cl37 | 2.89 | 1.77 −1.78 −1.42 | 0.95 | −0.04 |
| B1 | 3.27 | 0.67 2.76 1.62 | 0.55 | 0.00 |
| Cl26 | 3.28 | −0.31 −2.28 2.33 | 0.48 | −0.04 |
| Cl36 | 3.30 | −0.11 1.95 −2.65 | 0.14 | −0.01 |
| Cl30 | 3.44 | 2.10 2.69 0.47 | 0.54 | −0.03 |
| Cl29 | 3.64 | 0.91 1.68 3.09 | 0.25 | −0.01 |
| Cl32 | 3.71 | −2.51 −2.68 −0.50 | 0.20 | 0.00 |
| Cl47 | 3.81 | 3.38 −0.62 1.64 | 0.28 | −0.05 |
| Cl75 | 4.06 | −1.19 −1.49 −3.58 | 0.19 | 0.04 |
| Cl24 | 4.47 | −2.15 0.30 3.90 | 0.37 | 0.00 |
| Cu95 | 4.65 | −3.64 1.52 2.46 | 0.42 | 0.01 |
| Cl28 | 4.82 | 0.09 4.41 1.96 | 0.32 | 0.00 |
| Cl40 | 5.29 | 2.07 −1.27 4.71 | 0.44 | −0.01 |
| Cl41 | 5.83 | 3.04 3.44 −3.59 | 0.31 | 0.00 |
| Cl44 | 5.83 | 4.24 2.60 3.04 | 0.52 | −0.03 |
| Cu99 | 5.93 | 5.23 0.43 2.76 | 0.37 | −0.18 |
| Cu97 | 6.49 | 4.18 1.23 4.81 | 0.91 | −0.16 |

These pairs are much closer than any of their kind in the perfect crystal: Co–P at 2.35 Å, Co–P at 2.38 Å, Co–Cu at 2.71 Å and Co–Co at 2.95 Å.

VASP's levels round the last filled one were these, in eV.

```
 spin component 1
 k-point     1 :       0.1880    0.3950    0.4580
  band No.  band energies     occupation
    390       2.1023      1.00000
    391       2.1225      1.00000
    392       2.1339      1.00000
    393       2.1494      1.00000
    394       2.1597      1.00000
    395       2.1686      1.00000
    396       2.3439      0.32900
    397       2.5469      0.00000
    398       3.6240      0.00000
    399       3.6929      0.00000
    400       3.9524      0.00000
    401       3.9607      0.00000
 spin component 2
 k-point     1 :       0.1880    0.3950    0.4580
  band No.  band energies     occupation
    392       2.1025      1.00000
    393       2.1225      1.00000
    394       2.1522      1.00000
    395       2.1803      1.00000
    396       2.1943      1.00000
    397       2.3313      0.67100
    398       3.6211      0.00000
    399       3.6869      0.00000
    400       4.1300      0.00000
    401       4.1484      0.00000
    402       4.3257      0.00000
    403       4.3357      0.00000
```

The mean potential at the atoms differs from the perfect cell's so that −0.037 eV is added to each, and the perfect cell's highest filled level, 2.426 eV, is taken away. The shares are from VASP's projections on the atoms.

| Spin | Band | Level (eV) | Filling | Atoms spanned | Largest shares |
|---|---|---|---|---|---|
| up | 395 | −0.29 | 1.00 | 9.7 | Cu101 17%, Cu96 15%, Cu108 14% |
| up | 396 | −0.12 | 0.33 | 6.6 | Cu97 25%, Cu99 24%, Cu109 12% |
| down | 397 | −0.13 | 0.67 | 5.8 | Cu101 26%, Cu108 25%, Cu100 14% |
| down | 398 | 1.16 | 0.00 | 4.6 | P12 34%, Cl34 16%, Cl68 16% |

The defect, or an ion beside it, has taken one or more electrons from the host, each of which leaves a hole. The orbital that holds the hole, or part of it, spans 5.8 atoms and lies near the valence band's edge, so the hole has gone to the band. From this start the defect doesn't localise that carrier, so this isn't counted as a charge state of its own. The carrier is taken as free, which leaves out any weaker binding.

#### The P-on-Al antisite, on site Al3

##### Charge 0, from the atoms of charge −1

VASP printed this energy after each step of the relaxation, in eV, and then these last iterations.

```
   1 F= -.86705961E+03 E0= -.86705392E+03  d E =-.113974E-01  mag=     1.0239
   1 F= -.86707457E+03 E0= -.86706893E+03  d E =-.867075E+03  mag=     1.0319
   2 F= -.86591346E+03 E0= -.86590784E+03  d E =-.865913E+03  mag=     0.9252
   3 F= -.86699731E+03 E0= -.86699169E+03  d E =-.866997E+03  mag=     0.9411
   4 F= -.86705733E+03 E0= -.86705169E+03  d E =-.867057E+03  mag=     1.0304
   5 F= -.86700390E+03 E0= -.86699826E+03  d E =-.867004E+03  mag=     0.9964
   6 F= -.86705338E+03 E0= -.86704779E+03  d E =-.867053E+03  mag=     0.8927
   7 F= -.86706715E+03 E0= -.86706153E+03  d E =-.867067E+03  mag=     0.9292
   8 F= -.86708706E+03 E0= -.86708153E+03  d E =-.867087E+03  mag=     0.8421
   9 F= -.86709929E+03 E0= -.86709375E+03  d E =-.867099E+03  mag=     0.8440
  10 F= -.86714432E+03 E0= -.86713937E+03  d E =-.867144E+03  mag=     0.6081
  11 F= -.86727950E+03 E0= -.86727930E+03  d E =-.867279E+03  mag=     0.0099
  12 F= -.86697980E+03 E0= -.86697980E+03  d E =-.866980E+03  mag=    -0.0000
   1 F= -.86728676E+03 E0= -.86728670E+03  d E =-.106248E-03  mag=    -0.0012
   1 F= -.86728654E+03 E0= -.86728651E+03  d E =-.645040E-04  mag=     0.0004
   1 F= -.86744743E+03 E0= -.86744743E+03  d E =-.867447E+03  mag=     6.0035
   2 F= -.86757209E+03 E0= -.86757209E+03  d E =-.867572E+03  mag=     6.0008
   3 F= -.86758856E+03 E0= -.86758856E+03  d E =-.867589E+03  mag=     5.9991
   4 F= -.86760998E+03 E0= -.86760998E+03  d E =-.867610E+03  mag=     6.0006
   5 F= -.86761616E+03 E0= -.86761616E+03  d E =-.867616E+03  mag=     5.9989
   6 F= -.86762429E+03 E0= -.86762429E+03  d E =-.867624E+03  mag=     6.0003
   7 F= -.86762307E+03 E0= -.86762307E+03  d E =-.867623E+03  mag=     6.0006
   8 F= -.86762677E+03 E0= -.86762677E+03  d E =-.867627E+03  mag=     6.0000
   9 F= -.86762643E+03 E0= -.86762643E+03  d E =-.867626E+03  mag=     5.9995
  10 F= -.86763255E+03 E0= -.86763255E+03  d E =-.867633E+03  mag=     6.0005
  11 F= -.86763228E+03 E0= -.86763228E+03  d E =-.867632E+03  mag=     6.0008
  12 F= -.86763445E+03 E0= -.86763445E+03  d E =-.867634E+03  mag=     6.0005
  13 F= -.86762942E+03 E0= -.86762942E+03  d E =-.867629E+03  mag=     5.9986
  14 F= -.86763258E+03 E0= -.86763258E+03  d E =-.867633E+03  mag=     6.0000
  15 F= -.86760713E+03 E0= -.86760713E+03  d E =-.867607E+03  mag=     5.9994
  16 F= -.86763183E+03 E0= -.86763183E+03  d E =-.867632E+03  mag=     6.0006
  17 F= -.86763133E+03 E0= -.86763133E+03  d E =-.867631E+03  mag=     5.9998
   1 F= -.86763298E+03 E0= -.86763298E+03  d E =-.920187E-23  mag=     6.0000

       N       E                     dE             d eps       ncg     rms          rms(c)
...
DAV:   4    -0.867626977663E+03    0.40335E-01   -0.34904E-01  2016   0.104E+00    0.552E-01
DAV:   5    -0.867634916414E+03   -0.79388E-02   -0.84997E-02  2296   0.637E-01    0.964E-01
DAV:   6    -0.867636435111E+03   -0.15187E-02   -0.72192E-03  2328   0.265E-01    0.621E-01
DAV:   7    -0.867632914864E+03    0.35202E-02   -0.90335E-03  1992   0.273E-01    0.402E-01
DAV:   8    -0.867633078567E+03   -0.16370E-03   -0.61850E-03  2256   0.180E-01    0.182E-01
DAV:   9    -0.867632979326E+03    0.99242E-04   -0.80591E-04  1184   0.126E-01
   1 F= -.86763298E+03 E0= -.86763298E+03  d E =-.920187E-23  mag=     6.0000

  free  energy   TOTEN  =      -867.63297933 eV
  energy  without entropy=     -867.63297933  energy(sigma->0) =     -867.63297933
```

At this charge every ion could keep its nominal one. It started from an earlier relaxed structure of charge −1, whose atoms had ended in other places. In 33 steps F fell by 0.57 eV, E0 ended at −867.6330 eV, and the largest force ended at 0.070 eV/Å. The cell's moment is 6.00 μB, against 0.00 without the defect. The last 19 of those steps, a run of their own, and the second sampling of k took 102 min of wall time on 16 CPU cores.

Its atoms are B 1 to 4, Al 5 to 9, P 10 to 14, Cl 15 to 86, Co 87 to 90 and Cu 91 to 108. These are the relaxed atoms nearest to the defect, and any others that moved far, with the moments that VASP found in their spheres.

| Atom | From the defect (Å) | Offset x, y, z (Å) | Moved (Å) | Moment (μB) |
|---|---|---|---|---|
| P10 (the defect's) | 0.00 | 0.00 0.00 0.00 | 0.62 | 0.00 |
| Cl76 | 2.04 | 0.47 −0.85 1.80 | 0.65 | 0.00 |
| Cl78 | 2.11 | 1.89 −0.21 −0.91 | 0.38 | 0.00 |
| Cl75 | 2.15 | 0.01 2.06 0.63 | 0.48 | 0.00 |
| Cl41 | 3.01 | −1.77 −2.28 −0.87 | 0.95 | 0.00 |
| Cu102 | 3.23 | −0.86 2.76 −1.43 | 0.20 | −0.02 |
| Cl24 | 3.56 | −3.35 0.53 1.10 | 0.32 | 0.00 |
| Cl61 | 3.62 | −2.56 1.36 −2.18 | 0.18 | 0.00 |
| Cu95 | 3.62 | −2.79 −2.06 1.06 | 0.43 | 0.04 |
| Cl82 | 3.86 | 0.97 2.52 −2.76 | 0.22 | −0.05 |
| Cu100 | 3.87 | 3.79 0.77 0.11 | 0.19 | 0.00 |
| Cl47 | 4.08 | 0.21 −1.31 −3.86 | 0.11 | 0.00 |
| Cl80 | 4.40 | 3.28 2.88 0.52 | 0.19 | 0.00 |
| Al8 | 4.42 | −4.13 1.42 −0.68 | 0.18 | 0.00 |
| Cu97 | 4.60 | −0.82 −4.44 −0.91 | 0.30 | 0.01 |
| Cl51 | 5.44 | 1.81 −3.01 4.15 | 0.36 | −0.04 |
| Cl43 | 6.34 | −2.55 −5.39 −2.16 | 0.54 | 0.00 |
| Cu98 | 7.23 | −1.16 −7.02 −1.29 | 0.31 | 0.00 |
| Cl46 | 9.75 | −3.51 −8.67 −2.76 | 0.36 | 0.05 |

On the way, 1 of the magnetic ions' moments turned over, so this energy also has that change of spin order in it.

VASP's levels round the last filled one were these, in eV.

```
 spin component 1
 k-point     1 :       0.1880    0.3950    0.4580
  band No.  band energies     occupation
    393       2.2528      1.00000
    394       2.3250      1.00000
    395       2.3807      1.00000
    396       2.4350      1.00000
    397       2.4630      1.00000
    398       2.5693      1.00000
    399       3.3156      0.00000
    400       3.6500      0.00000
    401       3.7875      0.00000
    402       3.8944      0.00000
    403       4.1357      0.00000
    404       4.6137      0.00000
 spin component 2
 k-point     1 :       0.1880    0.3950    0.4580
  band No.  band energies     occupation
    387       2.2596      1.00000
    388       2.3478      1.00000
    389       2.3881      1.00000
    390       2.4358      1.00000
    391       2.4663      1.00000
    392       2.5701      1.00000
    393       3.3129      0.00000
    394       3.6434      0.00000
    395       3.8342      0.00000
    396       4.0189      0.00000
    397       4.1414      0.00000
    398       4.1795      0.00000
```

The mean potential at the atoms differs from the perfect cell's so that 0.000 eV is added to each, and the perfect cell's highest filled level, 2.426 eV, is taken away. The shares are from VASP's projections on the atoms.

| Spin | Band | Level (eV) | Filling | Atoms spanned | Largest shares |
|---|---|---|---|---|---|
| up | 398 | 0.14 | 1.00 | 2.3 | Cu91 64%, Cu98 14%, Cl44 6% |
| up | 399 | 0.89 | 0.00 | 4.6 | P14 34%, Cl31 16%, Cl70 16% |
| down | 392 | 0.14 | 1.00 | 2.3 | Cu91 64%, Cu98 14%, Cl44 6% |
| down | 393 | 0.89 | 0.00 | 4.7 | P14 34%, Cl31 16%, Cl70 16% |

E_defect − E_perfect = −867.6330 − (−869.9112) = 2.278 eV.

With the second sampling of k the same atoms gave this.

```
   1 F= -.86762705E+03 E0= -.86762705E+03  d E =-.261923E-31  mag=     6.0000
```

There the difference is −867.6271 − (−869.8993) = 2.272 eV. The error bar is √(0.006² + 0.007²), which is rounded to 0.01 eV.

Against the pure elements, with E_F = 0, E_f = 2.278 + (−6.668) − (−8.894) = 4.50 ± 0.01 eV. It becomes 4.50 + (−3.86) − (−0.10) = 0.74 eV when fixed by the rival phases.

Another start, from Al1, ended at nearly the same energy, in 450 min of wall time on 16 CPU cores.

```
1 F= -.86761777E+03 E0= -.86761777E+03  d E =-.188510E-23  mag=    -0.0000
```

##### Charge 0, another start

VASP printed this energy after each step of the relaxation, in eV, and then these last iterations.

```
   1 F= -.86729194E+03 E0= -.86729194E+03  d E =-.255407E-24  mag=     0.0002
   1 F= -.86700452E+03 E0= -.86700452E+03  d E =-.867005E+03  mag=     0.2948
   2 F= -.86704154E+03 E0= -.86704154E+03  d E =-.867042E+03  mag=     0.1909
   3 F= -.86710567E+03 E0= -.86710567E+03  d E =-.867106E+03  mag=     0.0020
   4 F= -.86717921E+03 E0= -.86717921E+03  d E =-.867179E+03  mag=     0.0021
   5 F= -.86721946E+03 E0= -.86721946E+03  d E =-.867219E+03  mag=     0.0025
   6 F= -.86723602E+03 E0= -.86723602E+03  d E =-.867236E+03  mag=     0.0015
   7 F= -.86725856E+03 E0= -.86725856E+03  d E =-.867259E+03  mag=    -0.0003
   8 F= -.86728622E+03 E0= -.86728622E+03  d E =-.867286E+03  mag=     0.0006
   9 F= -.86729705E+03 E0= -.86729705E+03  d E =-.867297E+03  mag=     0.0006
  10 F= -.86729720E+03 E0= -.86729720E+03  d E =-.867297E+03  mag=    -0.0000
  11 F= -.86729980E+03 E0= -.86729980E+03  d E =-.867300E+03  mag=    -0.0000
  12 F= -.86729783E+03 E0= -.86729783E+03  d E =-.867298E+03  mag=    -0.0001
   1 F= -.86731186E+03 E0= -.86731186E+03  d E =-.195604E-21  mag=    -0.0000

       N       E                     dE             d eps       ncg     rms          rms(c)
...
DAV:   8    -0.867307659013E+03   -0.13026E-02   -0.33551E-03  2328   0.221E-01    0.163E-01
DAV:   9    -0.867308057062E+03   -0.39805E-03   -0.13927E-03  1528   0.115E-01    0.145E-01
DAV:  10    -0.867308306330E+03   -0.24927E-03   -0.14286E-04   864   0.616E-02    0.134E-01
DAV:  11    -0.867309157395E+03   -0.85107E-03   -0.16718E-04   928   0.101E-01    0.120E-01
DAV:  12    -0.867311732726E+03   -0.25753E-02   -0.18279E-03  1456   0.257E-01    0.118E-01
DAV:  13    -0.867311858200E+03   -0.12547E-03   -0.11270E-03  1368   0.732E-02
   1 F= -.86731186E+03 E0= -.86731186E+03  d E =-.195604E-21  mag=    -0.0000

  free  energy   TOTEN  =      -867.31185820 eV
  energy  without entropy=     -867.31185820  energy(sigma->0) =     -867.31185820
```

At this charge every ion could keep its nominal one. It started from PET-MAD's structure, slightly shaken. In 14 steps F fell by 0.02 eV, E0 ended at −867.3119 eV, and the largest force ended at 0.043 eV/Å. The cell's moment is 0.00 μB, against 0.00 without the defect. The relaxation and the second sampling of k took 163 min of wall time on 16 CPU cores.

Its atoms are B 1 to 4, Al 5 to 9, P 10 to 14, Cl 15 to 86, Co 87 to 90 and Cu 91 to 108. These are the relaxed atoms nearest to the defect, and any others that moved far, with the moments that VASP found in their spheres.

| Atom | From the defect (Å) | Offset x, y, z (Å) | Moved (Å) | Moment (μB) |
|---|---|---|---|---|
| P10 (the defect's) | 0.00 | 0.00 0.00 0.00 | 0.59 | 0.00 |
| Cl76 | 2.04 | 0.47 −0.88 1.78 | 0.63 | 0.00 |
| Cl78 | 2.11 | 1.89 −0.21 −0.91 | 0.36 | 0.00 |
| Cl75 | 2.16 | 0.02 2.05 0.67 | 0.48 | 0.00 |
| Cl41 | 2.99 | −1.76 −2.24 −0.91 | 0.94 | 0.00 |
| Cu102 | 3.18 | −0.88 2.73 −1.38 | 0.19 | −0.02 |
| Cu95 | 3.57 | −2.82 −1.96 1.00 | 0.36 | 0.04 |
| Cl24 | 3.60 | −3.38 0.57 1.08 | 0.28 | 0.00 |
| Cl61 | 3.62 | −2.55 1.35 −2.19 | 0.19 | 0.00 |
| Cl82 | 3.84 | 1.01 2.57 −2.67 | 0.21 | −0.05 |
| Cu100 | 3.87 | 3.79 0.77 0.09 | 0.17 | 0.00 |
| Cl47 | 4.08 | 0.21 −1.26 −3.87 | 0.12 | 0.00 |
| Cl80 | 4.41 | 3.29 2.90 0.50 | 0.19 | 0.00 |
| Al8 | 4.45 | −4.15 1.45 −0.72 | 0.16 | 0.00 |
| Cl51 | 5.38 | 1.82 −2.95 4.11 | 0.38 | −0.04 |
| Cl43 | 6.29 | −2.53 −5.32 −2.21 | 0.51 | 0.00 |
| Cu98 | 7.17 | −1.15 −6.95 −1.33 | 0.31 | 0.00 |
| Cl46 | 9.71 | −3.49 −8.62 −2.79 | 0.33 | −0.05 |

VASP's levels round the last filled one were these, in eV.

```
 spin component 1
 k-point     1 :       0.1880    0.3950    0.4580
  band No.  band energies     occupation
    390       2.2638      1.00000
    391       2.3306      1.00000
    392       2.4001      1.00000
    393       2.4394      1.00000
    394       2.4796      1.00000
    395       2.5736      1.00000
    396       3.3113      0.00000
    397       3.3416      0.00000
    398       3.4202      0.00000
    399       3.6459      0.00000
    400       3.9576      0.00000
    401       4.2449      0.00000
 spin component 2
 k-point     1 :       0.1880    0.3950    0.4580
  band No.  band energies     occupation
    390       2.2748      1.00000
    391       2.3496      1.00000
    392       2.4065      1.00000
    393       2.4396      1.00000
    394       2.4772      1.00000
    395       2.5735      1.00000
    396       3.3309      0.00000
    397       3.6406      0.00000
    398       4.0548      0.00000
    399       4.1101      0.00000
    400       4.2213      0.00000
    401       4.2522      0.00000
```

The mean potential at the atoms differs from the perfect cell's so that −0.001 eV is added to each, and the perfect cell's highest filled level, 2.426 eV, is taken away. The shares are from VASP's projections on the atoms.

| Spin | Band | Level (eV) | Filling | Atoms spanned | Largest shares |
|---|---|---|---|---|---|
| up | 395 | 0.15 | 1.00 | 2.3 | Cu91 63%, Cu98 15%, Cl44 6% |
| up | 396 | 0.88 | 0.00 | 2 | Co90 69%, P14 7%, Cl69 3% |
| up | 397 | 0.92 | 0.00 | 5.8 | Co90 27%, P14 23%, Cl31 11% |
| down | 395 | 0.15 | 1.00 | 2.3 | Cu91 63%, Cu98 14%, Cl44 6% |
| down | 396 | 0.90 | 0.00 | 4.7 | P14 34%, Cl31 16%, Cl69 16% |

E_defect − E_perfect = −867.3119 − (−869.9112) = 2.599 eV.

With the second sampling of k the same atoms gave this.

```
   1 F= -.86750804E+03 E0= -.86750804E+03  d E =-.111878E-13  mag=    -0.0000
```

There the difference is −867.5080 − (−869.8993) = 2.391 eV. The error bar is √(0.208² + 0.001²), which is rounded to 0.21 eV.

Against the pure elements, with E_F = 0, E_f = 2.599 + (−6.668) − (−8.894) = 4.83 ± 0.21 eV. It becomes 4.83 + (−3.86) − (−0.10) = 1.06 eV when fixed by the rival phases. The first start shown for this charge has a formation energy lower by 0.321 eV, and that one counts.

##### Charge −1

VASP printed this energy after each step of the relaxation, in eV, and then these last iterations.

```
   1 F= -.86278594E+03 E0= -.86277859E+03  d E =-.147105E-01  mag=     1.0000
   1 F= -.86348703E+03 E0= -.86348141E+03  d E =-.863487E+03  mag=     1.0000
   2 F= -.86358967E+03 E0= -.86358417E+03  d E =-.863590E+03  mag=     1.0000
   3 F= -.86364888E+03 E0= -.86364344E+03  d E =-.863649E+03  mag=     1.0000
   4 F= -.86386174E+03 E0= -.86385646E+03  d E =-.863862E+03  mag=     1.0000
   5 F= -.86385873E+03 E0= -.86385335E+03  d E =-.863859E+03  mag=     1.0000
   6 F= -.86406795E+03 E0= -.86406301E+03  d E =-.864068E+03  mag=     1.0000
   7 F= -.86389788E+03 E0= -.86389438E+03  d E =-.863898E+03  mag=     1.0000
   8 F= -.86423115E+03 E0= -.86422719E+03  d E =-.864231E+03  mag=     1.0000
   9 F= -.86426585E+03 E0= -.86426544E+03  d E =-.864266E+03  mag=     1.0000
  10 F= -.86432648E+03 E0= -.86432648E+03  d E =-.864326E+03  mag=     1.0000
  11 F= -.86441459E+03 E0= -.86441459E+03  d E =-.864415E+03  mag=     1.0000
  12 F= -.86443918E+03 E0= -.86443918E+03  d E =-.864439E+03  mag=     1.0000
  13 F= -.86459976E+03 E0= -.86459976E+03  d E =-.864600E+03  mag=     1.0000
  14 F= -.86462755E+03 E0= -.86462755E+03  d E =-.864628E+03  mag=     1.0000
  15 F= -.86471729E+03 E0= -.86471729E+03  d E =-.864717E+03  mag=     1.0000
  16 F= -.86474355E+03 E0= -.86474355E+03  d E =-.864744E+03  mag=     1.0000
  17 F= -.86479832E+03 E0= -.86479832E+03  d E =-.864798E+03  mag=     1.0000
  18 F= -.86475803E+03 E0= -.86475803E+03  d E =-.864758E+03  mag=     1.0000
  19 F= -.86483115E+03 E0= -.86483115E+03  d E =-.864831E+03  mag=     1.0000
  20 F= -.86483621E+03 E0= -.86483621E+03  d E =-.864836E+03  mag=     1.0000
  21 F= -.86484352E+03 E0= -.86484352E+03  d E =-.864844E+03  mag=     1.0000
  22 F= -.86484938E+03 E0= -.86484938E+03  d E =-.864849E+03  mag=     1.0000
  23 F= -.86485564E+03 E0= -.86485564E+03  d E =-.864856E+03  mag=     1.0000
  24 F= -.86485354E+03 E0= -.86485354E+03  d E =-.864854E+03  mag=     1.0000
  25 F= -.86485937E+03 E0= -.86485937E+03  d E =-.864859E+03  mag=     1.0000
  26 F= -.86485808E+03 E0= -.86485808E+03  d E =-.864858E+03  mag=     1.0000
  27 F= -.86486334E+03 E0= -.86486334E+03  d E =-.864863E+03  mag=     1.0000
  28 F= -.86486133E+03 E0= -.86486133E+03  d E =-.864861E+03  mag=     1.0000
  29 F= -.86486712E+03 E0= -.86486712E+03  d E =-.864867E+03  mag=     1.0000
  30 F= -.86481516E+03 E0= -.86481516E+03  d E =-.864815E+03  mag=     1.0000
  31 F= -.86486631E+03 E0= -.86486631E+03  d E =-.864866E+03  mag=     1.0000
  32 F= -.86486864E+03 E0= -.86486864E+03  d E =-.864869E+03  mag=     1.0000
   1 F= -.86487067E+03 E0= -.86487067E+03  d E =-.264500E-21  mag=     1.0000

       N       E                     dE             d eps       ncg     rms          rms(c)
DAV:   1    -0.864870651542E+03   -0.86487E+03   -0.82429E-05   872   0.966E-02    0.188E-02
DAV:   2    -0.864870666710E+03   -0.15168E-04   -0.15487E-04   848   0.375E-02    0.245E-02
DAV:   3    -0.864870671336E+03   -0.46259E-05   -0.56668E-05   816   0.253E-02
   1 F= -.86487067E+03 E0= -.86487067E+03  d E =-.264500E-21  mag=     1.0000

  free  energy   TOTEN  =      -864.87067134 eV
  energy  without entropy=     -864.87067134  energy(sigma->0) =     -864.87067134
```

It has 1 electron more than the nominal charges would give. It started from the perfect crystal's positions, with the bonds round one or two ions bent to hold the extra charge, slightly shaken. In 34 steps F fell by 2.08 eV, E0 ended at −864.8707 eV, and the largest force ended at 0.028 eV/Å. The cell's moment is 1.00 μB, against 0.00 without the defect. The relaxation and the second sampling of k took 389 min of wall time on 16 CPU cores.

Its atoms are B 1 to 4, Al 5 to 9, P 10 to 14, Cl 15 to 86, Co 87 to 90 and Cu 91 to 108. These are the relaxed atoms nearest to the defect, and any others that moved far, with the moments that VASP found in their spheres.

| Atom | From the defect (Å) | Offset x, y, z (Å) | Moved (Å) | Moment (μB) |
|---|---|---|---|---|
| P10 (the defect's) | 0.00 | 0.00 0.00 0.00 | 0.64 | 0.00 |
| Cl76 | 2.03 | 0.43 −0.89 1.77 | 0.70 | 0.00 |
| Cl78 | 2.11 | 1.90 −0.19 −0.90 | 0.41 | 0.00 |
| Cl75 | 2.14 | 0.01 2.04 0.65 | 0.48 | 0.00 |
| Cl41 | 3.05 | −1.82 −2.28 −0.88 | 0.98 | 0.00 |
| Cu102 | 3.24 | −0.84 2.81 −1.37 | 0.28 | −0.02 |
| Cl24 | 3.58 | −3.35 0.54 1.12 | 0.31 | 0.00 |
| Cu95 | 3.60 | −2.79 −2.01 1.07 | 0.37 | 0.04 |
| Cl61 | 3.61 | −2.54 1.38 −2.15 | 0.21 | 0.00 |
| Cl82 | 3.87 | 0.94 2.54 −2.77 | 0.27 | −0.05 |
| Cu100 | 3.89 | 3.81 0.77 0.13 | 0.21 | 0.00 |
| Cl47 | 4.06 | 0.17 −1.32 −3.84 | 0.08 | 0.00 |
| Cl80 | 4.39 | 3.27 2.90 0.45 | 0.23 | 0.00 |
| Al8 | 4.41 | −4.12 1.44 −0.66 | 0.19 | 0.00 |
| Cl69 | 4.54 | 2.13 1.73 3.62 | 0.53 | 0.21 |
| Cu97 | 4.58 | −0.81 −4.42 −0.89 | 0.31 | 0.01 |
| Cl70 | 4.61 | −0.98 1.36 4.30 | 0.35 | 0.03 |
| Cl51 | 5.44 | 1.81 −2.96 4.18 | 0.39 | −0.04 |
| P14 | 5.52 | 0.57 2.52 4.87 | 0.46 | 0.22 |
| Cl43 | 6.33 | −2.54 −5.38 −2.16 | 0.53 | 0.00 |
| Cl31 | 6.99 | −0.47 4.31 5.48 | 0.41 | 0.22 |
| Cu98 | 7.20 | −1.14 −6.99 −1.29 | 0.31 | 0.00 |
| Cl46 | 9.73 | −3.52 −8.65 −2.73 | 0.32 | −0.05 |

VASP's levels round the last filled one were these, in eV.

```
 spin component 1
 k-point     1 :       0.1880    0.3950    0.4580
  band No.  band energies     occupation
    391       2.2055      1.00000
    392       2.2145      1.00000
    393       2.2340      1.00000
    394       2.2580      1.00000
    395       2.3150      1.00000
    396       2.3469      1.00000
    397       3.3881      0.00000
    398       3.7235      0.00000
    399       3.8147      0.00000
    400       3.8555      0.00000
    401       4.0360      0.00000
    402       4.0659      0.00000
 spin component 2
 k-point     1 :       0.1880    0.3950    0.4580
  band No.  band energies     occupation
    390       2.1899      1.00000
    391       2.2184      1.00000
    392       2.2281      1.00000
    393       2.2573      1.00000
    394       2.3119      1.00000
    395       2.3470      1.00000
    396       3.2505      0.00000
    397       3.3849      0.00000
    398       3.9691      0.00000
    399       4.0665      0.00000
    400       4.1072      0.00000
    401       4.1610      0.00000
```

The mean potential at the atoms differs from the perfect cell's so that −0.020 eV is added to each, and the perfect cell's highest filled level, 2.426 eV, is taken away. The shares are from VASP's projections on the atoms.

| Spin | Band | Level (eV) | Filling | Atoms spanned | Largest shares |
|---|---|---|---|---|---|
| up | 396 | −0.10 | 1.00 | 2.5 | Cu91 60%, Cu98 15%, Cl44 6% |
| up | 397 | 0.94 | 0.00 | 4.8 | P12 33%, Cl67 16%, Cl34 16% |
| down | 395 | −0.10 | 1.00 | 2.5 | Cu91 60%, Cu98 15%, Cl44 6% |
| down | 396 | 0.80 | 0.00 | 4.3 | P14 29%, Cl31 27%, Cl69 26% |

VASP's potentials at the atoms were these, in eV.

```
       1 -33.7727       2 -33.5716       3 -33.8086       4 -33.6573       5 -81.7190
       6 -81.7369       7 -81.8618       8 -81.8684       9 -81.5941      10 -91.5341
      11 -91.6722      12 -94.3869      13 -91.7233      14 -91.8570      15 -97.0394
      16 -97.5554      17 -97.5530      18 -97.5217      19 -96.9273      20 -97.0559
      21 -96.7659      22 -97.0630      23 -96.9687      24 -96.7987      25 -96.8688
      26 -97.0980      27 -96.5773      28 -97.2796      29 -97.4736      30 -96.8766
      31 -96.6956      32 -99.2551      33 -99.2849      34 -99.3096      35 -96.4468
      36 -96.7773      37 -97.1622      38 -96.8448      39 -96.9444      40 -96.2305
      41 -96.1208      42 -96.8533      43 -97.0645      44 -96.1667      45 -96.7647
      46 -96.5460      47 -96.5987      48 -97.2130      49 -96.4983      50 -97.2684
      51 -97.2296      52 -97.6304      53 -97.6431      54 -97.5720      55 -97.0736
      56 -97.0773      57 -97.0630      58 -97.1309      59 -97.0306      60 -96.8500
      61 -97.1866      62 -97.0214      63 -96.5319      64 -97.3416      65 -97.4839
      66 -96.9511      67 -99.3243      68 -97.5523      69 -96.7268      70 -97.5697
      71 -96.5966      72 -97.0169      73 -97.1947      74 -96.7814      75 -97.8222
      76 -97.6230      77 -97.1252      78 -97.7951      79 -97.1323      80 -96.0547
      81 -96.8935      82 -96.9137      83 -96.4476      84 -97.4225      85 -96.4605
      86 -97.1032      87 -91.9748      88 -92.0875      89 -92.0376      90 -92.3047
      91 -72.2505      92 -73.6591      93 -72.6519      94 -72.7615      95 -72.5620
      96 -73.1224      97 -72.9018      98 -72.8674      99 -72.4389     100 -72.5602
     101 -73.6553     102 -72.9638     103 -72.9040     104 -72.5264     105 -73.1905
     106 -73.0785     107 -72.7976     108 -72.4820
```

Cl31, 7.0 Å away, lies 2.5 V from the far atoms' median. So the alignment leaves out Cl31. P14, 5.5 Å away, lies 2.4 V from the far atoms' median. So the alignment leaves out Cl68.

The point-charge model gives +0.276 eV for the images. Beyond 6.31 Å the 63 remaining far atoms' potentials differ from the model's by −0.075 V, with a scatter of 0.098 V. So E_corr = 0.276 − (−1)(−0.075) = +0.201 eV.

E_defect − E_perfect = −864.8707 − (−869.9112) = 5.040 eV.

With the second sampling of k the same atoms gave this.

```
   1 F= -.86486870E+03 E0= -.86486870E+03  d E =-.638892E-12  mag=     1.0000
```

There the difference is −864.8687 − (−869.8993) = 5.031 eV. The error bar is √(0.010² + 0.098² + 0.004²), which is rounded to 0.10 eV.

Against the pure elements, with E_F = 0, E_f = 5.040 + (0.201) + (−6.668) − (−8.894) + (−1)(2.439) = 5.03 ± 0.10 eV. It becomes 5.03 + (−3.86) − (−0.10) = 1.26 eV when fixed by the rival phases.

##### Charge −1, another start, from the atoms of charge 0

VASP printed this energy after each step of the relaxation, in eV, and then these last iterations.

```
   1 F= -.86391100E+03 E0= -.86390335E+03  d E =-.152912E-01  mag=     0.0745
   1 F= -.86382720E+03 E0= -.86381964E+03  d E =-.863827E+03  mag=    -0.6505
   2 F= -.86250953E+03 E0= -.86250780E+03  d E =-.862510E+03  mag=    -1.1239
   3 F= -.86420523E+03 E0= -.86420304E+03  d E =-.864205E+03  mag=    -1.0000
   4 F= -.86417491E+03 E0= -.86417491E+03  d E =-.864175E+03  mag=    -1.0000
   5 F= -.86430898E+03 E0= -.86430898E+03  d E =-.864309E+03  mag=    -1.0000
   6 F= -.86423629E+03 E0= -.86423629E+03  d E =-.864236E+03  mag=    -1.0000
   7 F= -.86438680E+03 E0= -.86438680E+03  d E =-.864387E+03  mag=    -1.0000
   8 F= -.86440566E+03 E0= -.86440566E+03  d E =-.864406E+03  mag=    -1.0000
   9 F= -.86442448E+03 E0= -.86442448E+03  d E =-.864424E+03  mag=    -1.0000
  10 F= -.86445558E+03 E0= -.86445558E+03  d E =-.864456E+03  mag=    -1.0000
  11 F= -.86449272E+03 E0= -.86449272E+03  d E =-.864493E+03  mag=    -1.0000
  12 F= -.86444377E+03 E0= -.86444377E+03  d E =-.864444E+03  mag=    -1.0000
  13 F= -.86453412E+03 E0= -.86453412E+03  d E =-.864534E+03  mag=    -1.0000
  14 F= -.86452793E+03 E0= -.86452793E+03  d E =-.864528E+03  mag=    -1.0000
  15 F= -.86457501E+03 E0= -.86457501E+03  d E =-.864575E+03  mag=    -1.0000
  16 F= -.86458365E+03 E0= -.86458365E+03  d E =-.864584E+03  mag=    -1.0000
  17 F= -.86459011E+03 E0= -.86459011E+03  d E =-.864590E+03  mag=    -1.0000
   1 F= -.86459136E+03 E0= -.86459136E+03  d E =-.942965E-21  mag=    -1.0000
   1 F= -.86458940E+03 E0= -.86458940E+03  d E =-.246423E-24  mag=    -1.0010
   1 F= -.86460911E+03 E0= -.86460911E+03  d E =-.864609E+03  mag=    -1.0027
   2 F= -.86461934E+03 E0= -.86461934E+03  d E =-.864619E+03  mag=    -1.0002
   3 F= -.86462501E+03 E0= -.86462501E+03  d E =-.864625E+03  mag=    -0.9999
   4 F= -.86462812E+03 E0= -.86462812E+03  d E =-.864628E+03  mag=    -0.9994
   5 F= -.86462908E+03 E0= -.86462908E+03  d E =-.864629E+03  mag=    -0.9981
   6 F= -.86455954E+03 E0= -.86455954E+03  d E =-.864560E+03  mag=    -1.0033
   7 F= -.86462738E+03 E0= -.86462738E+03  d E =-.864627E+03  mag=    -1.0005
   8 F= -.86462875E+03 E0= -.86462875E+03  d E =-.864629E+03  mag=    -1.0003
   9 F= -.86462668E+03 E0= -.86462668E+03  d E =-.864627E+03  mag=    -1.0000
  10 F= -.86462862E+03 E0= -.86462862E+03  d E =-.864629E+03  mag=    -0.9996
   1 F= -.86462859E+03 E0= -.86462859E+03  d E =-.421863E-26  mag=    -1.0000
   1 F= -.86462936E+03 E0= -.86462936E+03  d E =-.120602E-18  mag=    -1.0000

       N       E                     dE             d eps       ncg     rms          rms(c)
...
DAV:  10    -0.864631056298E+03   -0.13007E-03   -0.28635E-03  2216   0.191E-01    0.156E-01
DAV:  11    -0.864630796153E+03    0.26015E-03   -0.13781E-04   888   0.114E-01    0.137E-01
DAV:  12    -0.864629575216E+03    0.12209E-02   -0.12807E-03  1392   0.347E-01    0.130E-01
DAV:  13    -0.864629084108E+03    0.49111E-03   -0.33727E-03  1904   0.316E-01    0.218E-01
DAV:  14    -0.864629345019E+03   -0.26091E-03   -0.42256E-03  2312   0.145E-01    0.133E-01
DAV:  15    -0.864629356821E+03   -0.11802E-04   -0.17921E-04   864   0.496E-02
   1 F= -.86462936E+03 E0= -.86462936E+03  d E =-.120602E-18  mag=    -1.0000

  free  energy   TOTEN  =      -864.62935682 eV
  energy  without entropy=     -864.62935682  energy(sigma->0) =     -864.62935682
```

It has 1 electron more than the nominal charges would give. It started from an earlier relaxed structure of charge 0, whose atoms had ended in other places. In 32 steps F fell by 0.72 eV, E0 ended at −864.6294 eV, and the largest force ended at 0.026 eV/Å. The cell's moment is −1.00 μB, against 0.00 without the defect. The last 13 of those steps, a run of their own, and the second sampling of k took 73 min of wall time on 16 CPU cores.

Its atoms are B 1 to 4, Al 5 to 9, P 10 to 14, Cl 15 to 86, Co 87 to 90 and Cu 91 to 108. These are the relaxed atoms nearest to the defect, and any others that moved far, with the moments that VASP found in their spheres.

| Atom | From the defect (Å) | Offset x, y, z (Å) | Moved (Å) | Moment (μB) |
|---|---|---|---|---|
| P10 (the defect's) | 0.00 | 0.00 0.00 0.00 | 0.55 | 0.00 |
| Cl19 | 2.03 | −0.76 1.86 0.31 | 0.52 | 0.00 |
| Cl56 | 2.13 | −0.09 −0.77 1.98 | 0.40 | 0.00 |
| Cl22 | 2.16 | −1.77 −0.91 −0.83 | 0.44 | 0.00 |
| Cl21 | 3.06 | 1.56 0.23 −2.62 | 1.05 | 0.00 |
| Cu95 | 3.11 | 2.86 0.83 −0.92 | 0.37 | 0.02 |
| Cu96 | 3.40 | 2.40 −1.62 −1.78 | 1.32 | 0.02 |
| Cl71 | 3.64 | 3.40 0.53 1.19 | 0.18 | 0.04 |
| Cl38 | 3.68 | 2.34 −2.84 0.04 | 0.17 | 0.04 |
| Cu101 | 3.88 | −3.39 −1.77 0.67 | 0.06 | 0.00 |
| Cu108 | 3.98 | −1.50 0.07 3.69 | 0.38 | −0.01 |
| Cl24 | 4.11 | 2.31 3.30 −0.81 | 0.09 | 0.00 |
| Cl15 | 4.35 | −3.51 −0.43 2.54 | 0.06 | −0.04 |
| Cl28 | 4.42 | −0.02 −3.18 −3.07 | 0.04 | 0.00 |
| Cu91 | 4.87 | −1.87 3.79 −2.42 | 0.72 | 0.00 |
| Cl43 | 5.64 | 3.53 −2.52 −3.61 | 0.50 | 0.00 |
| Cl44 | 5.98 | −2.18 5.46 −1.09 | 0.31 | 0.00 |
| Cl70 | 6.33 | 4.66 3.58 2.35 | 0.40 | −0.21 |
| Cu98 | 7.24 | 4.82 −4.39 −3.15 | 0.38 | 0.00 |
| P14 | 8.43 | 5.95 5.13 3.05 | 0.44 | −0.23 |
| Cl68 | 9.27 | 6.64 4.36 4.78 | 0.35 | −0.03 |
| Cl31 | 10.02 | 5.97 7.27 3.45 | 0.53 | −0.22 |

VASP's levels round the last filled one were these, in eV.

```
 spin component 1
 k-point     1 :       0.1880    0.3950    0.4580
  band No.  band energies     occupation
    390       2.1630      1.00000
    391       2.2672      1.00000
    392       2.2849      1.00000
    393       2.4010      1.00000
    394       2.4327      1.00000
    395       2.4727      1.00000
    396       3.3674      0.00000
    397       3.4323      0.00000
    398       3.7614      0.00000
    399       3.8770      0.00000
    400       3.9260      0.00000
    401       4.0195      0.00000
 spin component 2
 k-point     1 :       0.1880    0.3950    0.4580
  band No.  band energies     occupation
    391       2.1746      1.00000
    392       2.2618      1.00000
    393       2.2922      1.00000
    394       2.4010      1.00000
    395       2.4313      1.00000
    396       2.4742      1.00000
    397       3.3624      0.00000
    398       3.9957      0.00000
    399       4.0020      0.00000
    400       4.0329      0.00000
    401       4.0804      0.00000
    402       4.1743      0.00000
```

The mean potential at the atoms differs from the perfect cell's so that −0.015 eV is added to each, and the perfect cell's highest filled level, 2.426 eV, is taken away. The shares are from VASP's projections on the atoms.

| Spin | Band | Level (eV) | Filling | Atoms spanned | Largest shares |
|---|---|---|---|---|---|
| up | 395 | 0.03 | 1.00 | 2.1 | Cu100 67%, Cu107 14%, Cl80 6% |
| up | 396 | 0.93 | 0.00 | 4.8 | P12 33%, Cl67 16%, Cl34 16% |
| down | 396 | 0.03 | 1.00 | 2.1 | Cu100 66%, Cu107 15%, Cl80 6% |
| down | 397 | 0.92 | 0.00 | 5 | P12 33%, Cl34 16%, Cl67 16% |

VASP's potentials at the atoms were these, in eV.

```
       1 -33.8751       2 -33.6464       3 -33.7432       4 -33.7228       5 -81.7144
       6 -81.2545       7 -81.7456       8 -81.8843       9 -81.6879      10 -91.8090
      11 -91.5928      12 -94.4007      13 -91.8958      14 -91.7386      15 -97.2426
      16 -97.4592      17 -97.4775      18 -97.4638      19 -97.8783      20 -96.9608
      21 -96.5109      22 -97.9444      23 -97.0059      24 -96.7458      25 -96.8931
      26 -97.2886      27 -96.6672      28 -97.3926      29 -97.6069      30 -97.0069
      31 -96.5266      32 -99.2889      33 -99.3171      34 -99.3441      35 -96.5202
      36 -96.8211      37 -97.2100      38 -96.7811      39 -97.0171      40 -96.3414
      41 -96.6962      42 -97.0899      43 -96.8069      44 -96.3852      45 -96.6893
      46 -96.7517      47 -96.6196      48 -97.2384      49 -96.5695      50 -97.4441
      51 -96.9798      52 -97.8142      53 -97.8207      54 -97.7252      55 -96.8349
      56 -98.0288      57 -97.0385      58 -97.0137      59 -97.0783      60 -96.8595
      61 -97.1193      62 -96.8380      63 -96.4545      64 -97.2324      65 -97.3957
      66 -97.0378      67 -99.3565      68 -97.4606      69 -97.4285      70 -96.6507
      71 -96.6753      72 -96.9208      73 -97.3329      74 -96.6800      75 -96.7324
      76 -95.8636      77 -97.0970      78 -96.6428      79 -97.0891      80 -95.9808
      81 -97.1651      82 -96.7575      83 -96.5397      84 -97.5299      85 -96.5486
      86 -97.1646      87 -92.0283      88 -92.1980      89 -92.0662      90 -92.0962
      91 -72.7893      92 -73.5396      93 -72.7024      94 -72.7820      95 -72.9474
      96 -72.8666      97 -73.0277      98 -72.7893      99 -72.3702     100 -72.0882
     101 -73.9037     102 -72.6343     103 -72.9366     104 -72.5492     105 -73.1763
     106 -73.1047     107 -72.7134     108 -72.9368
```

Cl31, 10.0 Å away, lies 2.8 V from the far atoms' median. So the alignment leaves out Cl31 and P14. P14, 8.4 Å away, lies 2.6 V from the far atoms' median. So the alignment leaves out Cl68, Cl69 and Cl70.

The point-charge model gives +0.276 eV for the images. Beyond 6.31 Å the 59 remaining far atoms' potentials differ from the model's by −0.094 V, with a scatter of 0.133 V. So E_corr = 0.276 − (−1)(−0.094) = +0.182 eV.

E_defect − E_perfect = −864.6294 − (−869.9112) = 5.282 eV.

With the second sampling of k the same atoms gave this.

```
   1 F= -.86460323E+03 E0= -.86460323E+03  d E =-.482972E-27  mag=    -0.9973
```

There the difference is −864.6032 − (−869.8993) = 5.296 eV. The error bar is √(0.014² + 0.133² + 0.001²), which is rounded to 0.14 eV.

Against the pure elements, with E_F = 0, E_f = 5.282 + (0.182) + (−6.668) − (−8.894) + (−1)(2.439) = 5.25 ± 0.14 eV. It becomes 5.25 + (−3.86) − (−0.10) = 1.49 eV when fixed by the rival phases. The first start shown for this charge has a formation energy lower by 0.222 eV, and that one counts.

##### Its transition levels

Its lowest states cross where E_F = (5.03 − (4.50))/1 = 0.52 eV, from 0 to −1. This leaves out charge +1, for which no run reached a usable energy, and which could add a level or replace one.

#### The P-on-Co antisite, on site Co1

##### Charge +1

VASP printed this energy after each step of the relaxation, in eV, and then these last iterations.

```
   1 F= -.86543726E+03 E0= -.86543726E+03  d E =-.904838E-11  mag=    -2.9983
   1 F= -.86571400E+03 E0= -.86571400E+03  d E =-.865714E+03  mag=    -3.0008
   2 F= -.86585988E+03 E0= -.86585988E+03  d E =-.865860E+03  mag=    -2.9995
   3 F= -.86603019E+03 E0= -.86603019E+03  d E =-.866030E+03  mag=    -3.0004
   4 F= -.86611850E+03 E0= -.86611850E+03  d E =-.866119E+03  mag=    -2.9996
   5 F= -.86620270E+03 E0= -.86620270E+03  d E =-.866203E+03  mag=    -3.0001
   6 F= -.86629999E+03 E0= -.86629999E+03  d E =-.866300E+03  mag=    -3.0001
   7 F= -.86637819E+03 E0= -.86637819E+03  d E =-.866378E+03  mag=    -3.0004
   8 F= -.86643768E+03 E0= -.86643768E+03  d E =-.866438E+03  mag=    -3.0000
   9 F= -.86648445E+03 E0= -.86648445E+03  d E =-.866484E+03  mag=    -3.0001
  10 F= -.86650995E+03 E0= -.86650995E+03  d E =-.866510E+03  mag=    -2.9999
  11 F= -.86656574E+03 E0= -.86656574E+03  d E =-.866566E+03  mag=    -3.0000
  12 F= -.86658869E+03 E0= -.86658869E+03  d E =-.866589E+03  mag=    -3.0005
  13 F= -.86661539E+03 E0= -.86661539E+03  d E =-.866615E+03  mag=    -2.9999
  14 F= -.86663521E+03 E0= -.86663521E+03  d E =-.866635E+03  mag=    -3.0003
  15 F= -.86664809E+03 E0= -.86664809E+03  d E =-.866648E+03  mag=    -3.0002
  16 F= -.86657537E+03 E0= -.86657537E+03  d E =-.866575E+03  mag=    -3.0002
  17 F= -.86665691E+03 E0= -.86665691E+03  d E =-.866657E+03  mag=    -2.9999
  18 F= -.86666707E+03 E0= -.86666707E+03  d E =-.866667E+03  mag=    -2.9999
  19 F= -.86667260E+03 E0= -.86667260E+03  d E =-.866673E+03  mag=    -3.0000
  20 F= -.86667874E+03 E0= -.86667874E+03  d E =-.866679E+03  mag=    -3.0002
  21 F= -.86668095E+03 E0= -.86668095E+03  d E =-.866681E+03  mag=    -3.0000
  22 F= -.86669661E+03 E0= -.86669661E+03  d E =-.866697E+03  mag=    -3.0001
  23 F= -.86670933E+03 E0= -.86670933E+03  d E =-.866709E+03  mag=    -3.0000
  24 F= -.86671923E+03 E0= -.86671923E+03  d E =-.866719E+03  mag=    -3.0000
  25 F= -.86673502E+03 E0= -.86673502E+03  d E =-.866735E+03  mag=    -3.0001
  26 F= -.86674066E+03 E0= -.86674066E+03  d E =-.866741E+03  mag=    -2.9998
  27 F= -.86674753E+03 E0= -.86674753E+03  d E =-.866748E+03  mag=    -3.0001
  28 F= -.86672434E+03 E0= -.86672434E+03  d E =-.866724E+03  mag=    -2.9998
  29 F= -.86675848E+03 E0= -.86675848E+03  d E =-.866758E+03  mag=    -3.0001
  30 F= -.86676510E+03 E0= -.86676510E+03  d E =-.866765E+03  mag=    -3.0000
  31 F= -.86677427E+03 E0= -.86677427E+03  d E =-.866774E+03  mag=    -3.0000
  32 F= -.86678392E+03 E0= -.86678392E+03  d E =-.866784E+03  mag=    -3.0000
  33 F= -.86677406E+03 E0= -.86677406E+03  d E =-.866774E+03  mag=    -3.0000
  34 F= -.86680198E+03 E0= -.86680198E+03  d E =-.866802E+03  mag=    -3.0000
  35 F= -.86681507E+03 E0= -.86681507E+03  d E =-.866815E+03  mag=    -3.0000
  36 F= -.86683496E+03 E0= -.86683496E+03  d E =-.866835E+03  mag=    -3.0000
  37 F= -.86685616E+03 E0= -.86685616E+03  d E =-.866856E+03  mag=    -3.0000
  38 F= -.86688025E+03 E0= -.86688025E+03  d E =-.866880E+03  mag=    -3.0000
  39 F= -.86689599E+03 E0= -.86689599E+03  d E =-.866896E+03  mag=    -3.0000
  40 F= -.86691641E+03 E0= -.86691641E+03  d E =-.866916E+03  mag=    -3.0000
  41 F= -.86694464E+03 E0= -.86694464E+03  d E =-.866945E+03  mag=    -3.0000
  42 F= -.86696832E+03 E0= -.86696832E+03  d E =-.866968E+03  mag=    -3.0000
  43 F= -.86698691E+03 E0= -.86698691E+03  d E =-.866987E+03  mag=    -3.0000
  44 F= -.86700047E+03 E0= -.86700047E+03  d E =-.867000E+03  mag=    -3.0000
  45 F= -.86700927E+03 E0= -.86700927E+03  d E =-.867009E+03  mag=    -3.0000
  46 F= -.86701233E+03 E0= -.86701233E+03  d E =-.867012E+03  mag=    -3.0000
  47 F= -.86700743E+03 E0= -.86700743E+03  d E =-.867007E+03  mag=    -3.0000
  48 F= -.86701939E+03 E0= -.86701939E+03  d E =-.867019E+03  mag=    -3.0000
  49 F= -.86701785E+03 E0= -.86701785E+03  d E =-.867018E+03  mag=    -3.0000
  50 F= -.86702082E+03 E0= -.86702082E+03  d E =-.867021E+03  mag=    -3.0000
  51 F= -.86699418E+03 E0= -.86699418E+03  d E =-.866994E+03  mag=    -3.0000
  52 F= -.86702401E+03 E0= -.86702401E+03  d E =-.867024E+03  mag=    -3.0000
  53 F= -.86702483E+03 E0= -.86702483E+03  d E =-.867025E+03  mag=    -3.0000
  54 F= -.86702524E+03 E0= -.86702524E+03  d E =-.867025E+03  mag=    -3.0000
  55 F= -.86702675E+03 E0= -.86702675E+03  d E =-.867027E+03  mag=    -3.0000
  56 F= -.86702822E+03 E0= -.86702822E+03  d E =-.867028E+03  mag=    -3.0000
  57 F= -.86702942E+03 E0= -.86702942E+03  d E =-.867029E+03  mag=    -3.0000
   1 F= -.86702955E+03 E0= -.86702955E+03  d E =-.192054E-30  mag=    -3.0000

       N       E                     dE             d eps       ncg     rms          rms(c)
DAV:   1    -0.867029506723E+03   -0.86703E+03   -0.26919E-04   984   0.224E-01    0.299E-02
DAV:   2    -0.867029520330E+03   -0.13607E-04   -0.31195E-04   880   0.118E-01    0.184E-02
DAV:   3    -0.867029540370E+03   -0.20040E-04   -0.22255E-04   832   0.426E-02    0.220E-02
DAV:   4    -0.867029552385E+03   -0.12014E-04   -0.10152E-04   832   0.315E-02
   1 F= -.86702955E+03 E0= -.86702955E+03  d E =-.192054E-30  mag=    -3.0000

  free  energy   TOTEN  =      -867.02955238 eV
  energy  without entropy=     -867.02955238  energy(sigma->0) =     -867.02955238
```

It has 1 hole more than the nominal charges would give. It started from the perfect crystal's positions, with the bonds round one or two ions bent to hold the extra charge, slightly shaken. In 59 steps F fell by 1.59 eV, E0 ended at −867.0295 eV, and the largest force ended at 0.044 eV/Å. The cell's moment is −3.00 μB, against 0.00 without the defect. The relaxation and the second sampling of k took 384 min of wall time on 16 CPU cores.

Its atoms are B 1 to 4, Al 5 to 10, P 11 to 15, Cl 16 to 87, Co 88 to 90 and Cu 91 to 108. These are the relaxed atoms nearest to the defect, and any others that moved far, with the moments that VASP found in their spheres.

| Atom | From the defect (Å) | Offset x, y, z (Å) | Moved (Å) | Moment (μB) |
|---|---|---|---|---|
| P13 (the defect's) | 0.00 | 0.00 0.00 0.00 | 0.68 | 0.00 |
| Cl75 | 2.02 | −1.38 −1.39 −0.51 | 0.71 | 0.00 |
| Cl36 | 2.15 | −1.23 1.49 0.95 | 0.56 | 0.00 |
| Cl37 | 2.40 | 0.54 −1.26 1.97 | 0.45 | −0.03 |
| Cu104 | 2.55 | −1.13 1.89 −1.29 | 0.22 | 0.00 |
| Cl74 | 2.77 | 1.94 −1.30 −1.49 | 0.63 | 0.00 |
| Cl41 | 3.53 | 2.28 2.69 −0.13 | 0.28 | 0.00 |
| Cl78 | 3.58 | 0.41 2.01 −2.93 | 0.18 | 0.00 |
| Co88 | 3.86 | 2.11 −0.14 3.23 | 0.13 | −2.67 |
| Cu106 | 3.89 | 1.12 −1.12 −3.56 | 0.29 | 0.00 |
| Cu101 | 3.90 | 3.80 −0.89 −0.15 | 0.15 | −0.01 |
| Cl58 | 3.96 | −3.15 0.96 −2.21 | 0.11 | 0.00 |
| Cl16 | 4.11 | 3.69 0.47 1.74 | 0.13 | −0.05 |
| Cl30 | 4.34 | 1.22 1.94 3.68 | 0.07 | −0.03 |
| Cl80 | 4.48 | −0.96 −1.01 −4.25 | 0.37 | 0.00 |
| Cu105 | 4.88 | −0.63 −3.10 −3.72 | 1.85 | −0.01 |
| Cu107 | 5.42 | 1.80 −3.59 −3.63 | 1.59 | 0.00 |
| Cu94 | 6.43 | −3.87 1.39 4.94 | 0.66 | 0.00 |
| Cl46 | 6.57 | −4.83 −0.53 4.41 | 0.32 | 0.00 |
| Cu98 | 8.17 | 5.24 0.03 6.26 | 0.36 | 0.00 |
| Cu96 | 8.74 | 3.67 1.18 7.85 | 0.52 | 0.01 |

VASP's levels round the last filled one were these, in eV.

```
 spin component 1
 k-point     1 :       0.1880    0.3950    0.4580
  band No.  band energies     occupation
    385       2.2265      1.00000
    386       2.2405      1.00000
    387       2.2625      1.00000
    388       2.3189      1.00000
    389       2.4388      1.00000
    390       2.5183      1.00000
    391       3.0775      0.00000
    392       3.5108      0.00000
    393       3.5970      0.00000
    394       3.7577      0.00000
    395       3.9734      0.00000
    396       4.0306      0.00000
 spin component 2
 k-point     1 :       0.1880    0.3950    0.4580
  band No.  band energies     occupation
    388       2.2321      1.00000
    389       2.2533      1.00000
    390       2.2620      1.00000
    391       2.3135      1.00000
    392       2.4364      1.00000
    393       2.5181      1.00000
    394       3.1273      0.00000
    395       3.5080      0.00000
    396       3.5967      0.00000
    397       4.2642      0.00000
    398       4.4251      0.00000
    399       4.4598      0.00000
```

The mean potential at the atoms differs from the perfect cell's so that +0.017 eV is added to each, and the perfect cell's highest filled level, 2.426 eV, is taken away. The shares are from VASP's projections on the atoms.

| Spin | Band | Level (eV) | Filling | Atoms spanned | Largest shares |
|---|---|---|---|---|---|
| up | 390 | 0.11 | 1.00 | 5.7 | Cu91 24%, Cu98 23%, Cu96 21% |
| up | 391 | 0.67 | 0.00 | 5.2 | P13 33%, Cu104 20%, Cl37 14% |
| down | 393 | 0.11 | 1.00 | 5.7 | Cu91 23%, Cu98 23%, Cu96 22% |
| down | 394 | 0.72 | 0.00 | 4.3 | P13 37%, Cu104 23%, Cl37 18% |

VASP's potentials at the atoms were these, in eV.

```
       1 -33.8159       2 -33.6580       3 -33.5804       4 -33.4027       5 -81.5714
       6 -81.9057       7 -81.3886       8 -81.7194       9 -81.6164      10 -81.6571
      11 -91.5194      12 -94.2021      13 -91.8185      14 -91.5001      15 -94.2941
      16 -96.9591      17 -97.4236      18 -97.4328      19 -97.3547      20 -96.7991
      21 -96.9057      22 -96.7675      23 -96.8320      24 -97.1472      25 -96.6453
      26 -97.0637      27 -96.8788      28 -96.5701      29 -97.2385      30 -97.4844
      31 -97.1470      32 -99.2048      33 -99.0647      34 -99.0663      35 -99.0756
      36 -98.1038      37 -97.4179      38 -96.9950      39 -96.3548      40 -96.9625
      41 -96.3839      42 -96.8638      43 -96.8537      44 -96.5747      45 -96.3761
      46 -97.3232      47 -96.6639      48 -96.3242      49 -97.5916      50 -96.5351
      51 -97.0043      52 -96.9288      53 -97.4305      54 -97.4452      55 -97.3693
      56 -96.9411      57 -96.8345      58 -96.9172      59 -96.9248      60 -96.8389
      61 -97.1037      62 -96.9142      63 -97.1494      64 -96.3727      65 -97.0328
      66 -97.3008      67 -96.7680      68 -99.0686      69 -99.1592      70 -99.1781
      71 -99.1490      72 -96.2097      73 -96.7064      74 -96.5455      75 -97.9264
      76 -96.8264      77 -96.0141      78 -97.4167      79 -96.7052      80 -96.2954
      81 -96.9748      82 -96.7907      83 -97.0363      84 -96.5519      85 -97.1393
      86 -96.2517      87 -97.2684      88 -92.1125      89 -91.7498      90 -92.0778
      91 -72.2095      92 -73.4343      93 -72.6624      94 -73.4270      95 -72.2465
      96 -72.6656      97 -72.8881      98 -72.6746      99 -72.7873     100 -72.4262
     101 -73.4226     102 -72.5884     103 -72.7012     104 -74.0768     105 -72.9480
     106 -73.0343     107 -73.1412     108 -72.2736
```

The point-charge model gives +0.276 eV for the images. Beyond 6.31 Å the 66 far atoms' potentials differ from the model's by +0.053 V, with a scatter of 0.161 V. So E_corr = 0.276 − (+1)(0.053) = +0.223 eV.

E_defect − E_perfect = −867.0295 − (−869.9112) = 2.882 eV.

With the second sampling of k the same atoms gave this.

```
   1 F= -.86701238E+03 E0= -.86701238E+03  d E =-.145834E-13  mag=    -2.9996
```

There the difference is −867.0124 − (−869.8993) = 2.887 eV. The error bar is √(0.005² + 0.161² + 0.003²), which is rounded to 0.16 eV.

Against the pure elements, with E_F = 0, E_f = 2.882 + (0.223) + (−10.916) − (−8.894) + (+1)(2.439) = 3.52 ± 0.16 eV. It becomes 3.52 + (−2.21) − (−0.10) = 1.41 eV when fixed by the rival phases.

##### Charge 0

VASP printed this energy after each step of the relaxation, in eV, and then these last iterations.

```
   1 F= -.86336909E+03 E0= -.86336909E+03  d E =-.153398E-21  mag=    -2.0195
   1 F= -.86388496E+03 E0= -.86388496E+03  d E =-.863885E+03  mag=    -2.0002
   2 F= -.86417337E+03 E0= -.86417337E+03  d E =-.864173E+03  mag=    -2.0000
   3 F= -.86416278E+03 E0= -.86416278E+03  d E =-.864163E+03  mag=    -1.9999
   4 F= -.86431742E+03 E0= -.86431742E+03  d E =-.864317E+03  mag=    -2.0000
   5 F= -.86435625E+03 E0= -.86435625E+03  d E =-.864356E+03  mag=    -2.0000
   6 F= -.86439099E+03 E0= -.86439099E+03  d E =-.864391E+03  mag=    -2.0000
   7 F= -.86440014E+03 E0= -.86440014E+03  d E =-.864400E+03  mag=    -2.0000
   8 F= -.86440507E+03 E0= -.86440507E+03  d E =-.864405E+03  mag=    -2.0000
   9 F= -.86440739E+03 E0= -.86440739E+03  d E =-.864407E+03  mag=    -2.0000
  10 F= -.86440959E+03 E0= -.86440959E+03  d E =-.864410E+03  mag=    -2.0000
  11 F= -.86430219E+03 E0= -.86430219E+03  d E =-.864302E+03  mag=    -2.0001
  12 F= -.86441054E+03 E0= -.86441054E+03  d E =-.864411E+03  mag=    -2.0000
  13 F= -.86441297E+03 E0= -.86441297E+03  d E =-.864413E+03  mag=    -2.0000
  14 F= -.86430028E+03 E0= -.86430028E+03  d E =-.864300E+03  mag=    -2.0000
  15 F= -.86441167E+03 E0= -.86441167E+03  d E =-.864412E+03  mag=    -2.0000
  16 F= -.86441386E+03 E0= -.86441386E+03  d E =-.864414E+03  mag=    -2.0000
  17 F= -.86440551E+03 E0= -.86440551E+03  d E =-.864406E+03  mag=    -2.0000
   1 F= -.86440559E+03 E0= -.86440559E+03  d E =-.997371E-30  mag=    -2.0000

       N       E                     dE             d eps       ncg     rms          rms(c)
DAV:   1    -0.864405532092E+03   -0.86441E+03   -0.30389E-04  1080   0.264E-01    0.312E-02
DAV:   2    -0.864405562943E+03   -0.30851E-04   -0.51533E-04  1000   0.103E-01    0.248E-02
DAV:   3    -0.864405581001E+03   -0.18058E-04   -0.26976E-04   880   0.530E-02    0.252E-02
DAV:   4    -0.864405593159E+03   -0.12158E-04   -0.12387E-04   880   0.324E-02
   1 F= -.86440559E+03 E0= -.86440559E+03  d E =-.997371E-30  mag=    -2.0000

  free  energy   TOTEN  =      -864.40559316 eV
  energy  without entropy=     -864.40559316  energy(sigma->0) =     -864.40559316
```

At this charge every ion could keep its nominal one. It started from PET-MAD's structure, slightly shaken. In 19 steps F fell by 1.04 eV, E0 ended at −864.4056 eV, and the largest force ended at 0.110 eV/Å. The cell's moment is −2.00 μB, against 0.00 without the defect. The relaxation and the second sampling of k took 63 min of wall time on 16 CPU cores.

Its atoms are B 1 to 4, Al 5 to 10, P 11 to 15, Cl 16 to 87, Co 88 to 90 and Cu 91 to 108. These are the relaxed atoms nearest to the defect, and any others that moved far, with the moments that VASP found in their spheres.

| Atom | From the defect (Å) | Offset x, y, z (Å) | Moved (Å) | Moment (μB) |
|---|---|---|---|---|
| P13 (the defect's) | 0.00 | 0.00 0.00 0.00 | 1.10 | 0.23 |
| Cl36 | 2.11 | −1.27 1.31 1.07 | 0.76 | 0.09 |
| Cl75 | 2.15 | −1.28 −1.72 −0.15 | 0.81 | 0.03 |
| Cu104 | 2.28 | −0.98 1.48 −1.43 | 0.21 | 0.26 |
| Cl74 | 2.83 | 2.00 −1.53 −1.29 | 0.41 | 0.00 |
| Cl41 | 3.25 | 2.39 2.19 −0.16 | 0.28 | 0.00 |
| Cu105 | 3.32 | −0.31 −2.61 −2.03 | 0.94 | 0.01 |
| Cl37 | 3.46 | 0.92 −2.30 2.42 | 0.32 | −0.05 |
| Cl78 | 3.62 | 0.57 1.77 −3.11 | 0.16 | 0.04 |
| Cl58 | 3.77 | −3.04 0.54 −2.18 | 0.08 | 0.01 |
| Cu106 | 3.94 | 1.35 −1.35 −3.45 | 0.21 | 0.01 |
| Cu101 | 4.05 | 3.82 −1.34 0.07 | 0.11 | 0.00 |
| Co88 | 4.10 | 2.21 −0.80 3.35 | 0.16 | −2.67 |
| Cl30 | 4.17 | 1.32 1.35 3.72 | 0.13 | −0.03 |
| Cl80 | 4.40 | −0.79 −1.60 −4.01 | 0.45 | 0.00 |

VASP's levels round the last filled one were these, in eV.

```
 spin component 1
 k-point     1 :       0.1880    0.3950    0.4580
  band No.  band energies     occupation
    386       2.2559      1.00000
    387       2.3160      1.00000
    388       2.3420      1.00000
    389       2.3788      1.00000
    390       2.4043      1.00000
    391       2.4363      1.00000
    392       3.4576      0.00000
    393       3.4707      0.00000
    394       3.8955      0.00000
    395       3.9987      0.00000
    396       4.2066      0.00000
    397       4.2371      0.00000
 spin component 2
 k-point     1 :       0.1880    0.3950    0.4580
  band No.  band energies     occupation
    388       2.2580      1.00000
    389       2.3310      1.00000
    390       2.3410      1.00000
    391       2.3770      1.00000
    392       2.4034      1.00000
    393       2.4395      1.00000
    394       2.9464      0.00000
    395       3.4550      0.00000
    396       3.4704      0.00000
    397       4.0697      0.00000
    398       4.2274      0.00000
    399       4.3169      0.00000
```

The mean potential at the atoms differs from the perfect cell's so that 0.000 eV is added to each, and the perfect cell's highest filled level, 2.426 eV, is taken away. The shares are from VASP's projections on the atoms.

| Spin | Band | Level (eV) | Filling | Atoms spanned | Largest shares |
|---|---|---|---|---|---|
| up | 391 | 0.01 | 1.00 | 4.8 | Cu91 34%, Cu108 21%, Cu98 20% |
| up | 392 | 1.03 | 0.00 | 4.7 | P15 34%, Cl32 16%, Cl69 16% |
| down | 393 | 0.01 | 1.00 | 4.9 | Cu91 34%, Cu108 21%, Cu98 20% |
| down | 394 | 0.52 | 0.00 | 3.8 | Cu104 40%, P13 28%, Cl36 12% |

But the nominal charges don't describe this state. The lowest empty orbital is led by Cu104, where an electron's potential energy has changed by −1.5 eV, so that ion has been oxidised.

E_defect − E_perfect = −864.4056 − (−869.9112) = 5.506 eV.

With the second sampling of k the same atoms gave this.

```
   1 F= -.86439995E+03 E0= -.86439995E+03  d E =-.324554E-14  mag=    -4.0041
```

There the difference is −864.3999 − (−869.8993) = 5.499 eV. The error bar is √(0.006² + 0.014²), which is rounded to 0.02 eV.

Against the pure elements, with E_F = 0, E_f = 5.506 + (−10.916) − (−8.894) = 3.48 ± 0.02 eV. It becomes 3.48 + (−2.21) − (−0.10) = 1.38 eV when fixed by the rival phases.

##### Charge 0, another start, from Co2

VASP printed this energy after each step of the relaxation, in eV, and then these last iterations.

```
   1 F= -.86381715E+03 E0= -.86381715E+03  d E =-.645404E-18  mag=     2.0007
   1 F= -.86401305E+03 E0= -.86401305E+03  d E =-.864013E+03  mag=    -4.0009
   2 F= -.86407553E+03 E0= -.86407553E+03  d E =-.864076E+03  mag=    -4.0023
   3 F= -.86412401E+03 E0= -.86412401E+03  d E =-.864124E+03  mag=    -3.9994
   4 F= -.86418359E+03 E0= -.86418359E+03  d E =-.864184E+03  mag=    -3.9984
   5 F= -.86424180E+03 E0= -.86424180E+03  d E =-.864242E+03  mag=    -3.9990
   6 F= -.86427981E+03 E0= -.86427981E+03  d E =-.864280E+03  mag=    -4.0014
   7 F= -.86430083E+03 E0= -.86430083E+03  d E =-.864301E+03  mag=    -4.0000
   8 F= -.86431173E+03 E0= -.86431173E+03  d E =-.864312E+03  mag=    -4.0002
   9 F= -.86430909E+03 E0= -.86430909E+03  d E =-.864309E+03  mag=    -3.9997
  10 F= -.86432479E+03 E0= -.86432479E+03  d E =-.864325E+03  mag=    -4.0012
  11 F= -.86432969E+03 E0= -.86432969E+03  d E =-.864330E+03  mag=    -3.9997
  12 F= -.86433451E+03 E0= -.86433451E+03  d E =-.864335E+03  mag=    -3.9988
  13 F= -.86433855E+03 E0= -.86433855E+03  d E =-.864339E+03  mag=    -4.0003
  14 F= -.86434178E+03 E0= -.86434178E+03  d E =-.864342E+03  mag=    -4.0006
  15 F= -.86434354E+03 E0= -.86434354E+03  d E =-.864344E+03  mag=    -3.9992
  16 F= -.86433782E+03 E0= -.86433782E+03  d E =-.864338E+03  mag=    -3.9997
  17 F= -.86434069E+03 E0= -.86434069E+03  d E =-.864341E+03  mag=    -4.0002
  18 F= -.86434125E+03 E0= -.86434125E+03  d E =-.864341E+03  mag=    -3.9999
  19 F= -.86434734E+03 E0= -.86434734E+03  d E =-.864347E+03  mag=    -4.0002
  20 F= -.86434740E+03 E0= -.86434740E+03  d E =-.864347E+03  mag=    -3.9997
  21 F= -.86434815E+03 E0= -.86434815E+03  d E =-.864348E+03  mag=    -3.9995
  22 F= -.86435264E+03 E0= -.86435264E+03  d E =-.864353E+03  mag=    -4.0002
  23 F= -.86433399E+03 E0= -.86433399E+03  d E =-.864334E+03  mag=    -3.9998
  24 F= -.86435786E+03 E0= -.86435786E+03  d E =-.864358E+03  mag=    -3.9999
  25 F= -.86435554E+03 E0= -.86435554E+03  d E =-.864356E+03  mag=    -4.0001
  26 F= -.86436367E+03 E0= -.86436367E+03  d E =-.864364E+03  mag=    -3.9999
  27 F= -.86436562E+03 E0= -.86436562E+03  d E =-.864366E+03  mag=    -4.0000
  28 F= -.86435216E+03 E0= -.86435216E+03  d E =-.864352E+03  mag=    -3.9991
  29 F= -.86436539E+03 E0= -.86436539E+03  d E =-.864365E+03  mag=    -4.0004
  30 F= -.86436669E+03 E0= -.86436669E+03  d E =-.864367E+03  mag=    -4.0005
  31 F= -.86436914E+03 E0= -.86436914E+03  d E =-.864369E+03  mag=    -4.0001
  32 F= -.86434016E+03 E0= -.86434016E+03  d E =-.864340E+03  mag=    -3.9994
  33 F= -.86437142E+03 E0= -.86437142E+03  d E =-.864371E+03  mag=    -3.9998
  34 F= -.86437156E+03 E0= -.86437156E+03  d E =-.864372E+03  mag=    -3.9997
   1 F= -.86437591E+03 E0= -.86437591E+03  d E =-.267488E-15  mag=    -4.0000
   1 F= -.86433026E+03 E0= -.86433026E+03  d E =-.337404E-16  mag=     2.0000
   1 F= -.86437183E+03 E0= -.86437183E+03  d E =-.109898E-32  mag=     4.0000

       N       E                     dE             d eps       ncg     rms          rms(c)
DAV:   1    -0.864371783173E+03   -0.86437E+03   -0.99257E-04   944   0.124E-01    0.586E-02
DAV:   2    -0.864371816383E+03   -0.33210E-04   -0.37477E-04   936   0.661E-02    0.536E-02
DAV:   3    -0.864371834056E+03   -0.17674E-04   -0.18341E-04   912   0.398E-02
   1 F= -.86437183E+03 E0= -.86437183E+03  d E =-.109898E-32  mag=     4.0000

  free  energy   TOTEN  =      -864.37183406 eV
  energy  without entropy=     -864.37183406  energy(sigma->0) =     -864.37183406
```

At this charge every ion could keep its nominal one. It started from PET-OMat's structure, slightly shaken. In 38 steps F fell by 0.55 eV, E0 ended at −864.3718 eV, and the largest force ended at 0.070 eV/Å. The cell's moment is 4.00 μB, against 0.00 without the defect. The relaxation and the second sampling of k took 318 min of wall time on 16 CPU cores.

Its atoms are B 1 to 4, Al 5 to 10, P 11 to 15, Cl 16 to 87, Co 88 to 90 and Cu 91 to 108. These are the relaxed atoms nearest to the defect, and any others that moved far, with the moments that VASP found in their spheres.

| Atom | From the defect (Å) | Offset x, y, z (Å) | Moved (Å) | Moment (μB) |
|---|---|---|---|---|
| P13 (the defect's) | 0.00 | 0.00 0.00 0.00 | 0.79 | 0.28 |
| Cl47 | 2.02 | 1.58 −1.21 0.30 | 1.07 | 0.06 |
| Cu93 | 2.18 | −1.11 −0.15 1.87 | 0.74 | 0.16 |
| Cl37 | 2.19 | −1.07 −1.11 −1.55 | 0.16 | 0.05 |
| Cl30 | 3.02 | −0.68 2.93 −0.19 | 0.57 | 0.02 |
| Cl16 | 3.04 | 1.68 1.40 −2.11 | 0.49 | 0.06 |
| Cl26 | 3.59 | −2.77 −1.71 1.51 | 0.33 | 0.02 |
| Cl29 | 3.60 | −1.46 1.98 2.62 | 0.30 | 0.01 |
| B1 | 3.67 | −2.05 2.87 1.01 | 0.40 | 0.00 |
| Cl44 | 3.68 | 2.06 2.41 1.87 | 0.39 | 0.00 |
| Cl31 | 3.82 | −3.39 1.75 0.28 | 0.27 | 0.00 |
| Cl40 | 3.90 | 0.02 −1.10 3.74 | 0.74 | 0.01 |
| Co88 | 3.95 | −1.59 0.03 −3.62 | 0.22 | 2.69 |
| Cu101 | 4.20 | 2.44 −0.18 −3.42 | 0.67 | 0.01 |
| Cu108 | 4.26 | 3.80 1.23 −1.48 | 0.51 | 0.04 |
| Cu98 | 4.47 | 3.80 0.45 2.30 | 0.60 | 0.00 |
| Cu96 | 4.66 | 2.13 1.51 3.87 | 0.74 | 0.01 |
| P14 | 4.87 | 3.00 −2.21 −3.13 | 0.31 | 0.00 |
| Cl53 | 4.90 | 3.68 −2.93 −1.35 | 0.77 | 0.00 |
| Al10 | 5.07 | 0.58 −3.21 3.88 | 0.37 | 0.00 |
| Cl28 | 5.42 | −2.60 4.53 1.45 | 0.48 | 0.00 |
| Cl41 | 5.81 | 0.86 3.63 −4.45 | 0.49 | 0.00 |
| Cl35 | 6.02 | −0.83 5.54 −2.22 | 0.36 | 0.00 |
| Cl34 | 7.29 | 2.16 6.43 −2.67 | 0.32 | 0.00 |

VASP's levels round the last filled one were these, in eV.

```
 spin component 1
 k-point     1 :       0.1880    0.3950    0.4580
  band No.  band energies     occupation
    389       2.2425      1.00000
    390       2.2703      1.00000
    391       2.3179      1.00000
    392       2.3634      1.00000
    393       2.3716      1.00000
    394       2.4148      1.00000
    395       3.4470      0.00000
    396       3.5811      0.00000
    397       3.8660      0.00000
    398       4.0212      0.00000
    399       4.1947      0.00000
    400       4.4182      0.00000
 spin component 2
 k-point     1 :       0.1880    0.3950    0.4580
  band No.  band energies     occupation
    385       2.2426      1.00000
    386       2.2464      1.00000
    387       2.3170      1.00000
    388       2.3578      1.00000
    389       2.3670      1.00000
    390       2.4163      1.00000
    391       3.0528      0.00000
    392       3.4428      0.00000
    393       3.5750      0.00000
    394       3.8314      0.00000
    395       4.0602      0.00000
    396       4.1040      0.00000
```

The mean potential at the atoms differs from the perfect cell's so that +0.003 eV is added to each, and the perfect cell's highest filled level, 2.426 eV, is taken away. The shares are from VASP's projections on the atoms.

| Spin | Band | Level (eV) | Filling | Atoms spanned | Largest shares |
|---|---|---|---|---|---|
| up | 394 | −0.01 | 1.00 | 2.4 | Cu100 62%, Cu107 16%, Cl81 6% |
| up | 395 | 1.02 | 0.00 | 4.7 | P15 34%, Cl32 16%, Cl69 16% |
| down | 390 | −0.01 | 1.00 | 2.4 | Cu100 62%, Cu107 16%, Cl81 6% |
| down | 391 | 0.63 | 0.00 | 5 | P13 33%, Cu93 26%, Cl47 8% |

E_defect − E_perfect = −864.3718 − (−869.9112) = 5.539 eV.

With the second sampling of k the same atoms gave this.

```
   1 F= -.86435143E+03 E0= -.86435143E+03  d E =-.185174E-22  mag=     4.0000
```

There the difference is −864.3514 − (−869.8993) = 5.548 eV. The error bar is √(0.009² + 0.007²), which is rounded to 0.01 eV.

Against the pure elements, with E_F = 0, E_f = 5.539 + (−10.916) − (−8.894) = 3.52 ± 0.01 eV. It becomes 3.52 + (−2.21) − (−0.10) = 1.41 eV when fixed by the rival phases. The first start shown for this charge has a formation energy lower by 0.034 eV, and that one counts.

##### Charge −1

VASP printed this energy after each step of the relaxation, in eV, and then these last iterations.

```
   1 F= -.85915505E+03 E0= -.85914640E+03  d E =-.173070E-01  mag=    -2.1764
   1 F= -.85996004E+03 E0= -.85995420E+03  d E =-.859960E+03  mag=    -2.9717
   2 F= -.86009147E+03 E0= -.86008613E+03  d E =-.860091E+03  mag=    -3.0000
   3 F= -.85978276E+03 E0= -.85977741E+03  d E =-.859783E+03  mag=    -3.0000
   4 F= -.85940621E+03 E0= -.85940085E+03  d E =-.859406E+03  mag=    -3.0000
   5 F= -.86000862E+03 E0= -.86000337E+03  d E =-.860009E+03  mag=    -3.0000
   6 F= -.86011967E+03 E0= -.86011493E+03  d E =-.860120E+03  mag=    -3.0000
   7 F= -.86010652E+03 E0= -.86010543E+03  d E =-.860107E+03  mag=    -2.9998
   8 F= -.86033777E+03 E0= -.86033777E+03  d E =-.860338E+03  mag=    -3.0000
   9 F= -.86054408E+03 E0= -.86054408E+03  d E =-.860544E+03  mag=    -3.0000
  10 F= -.86074286E+03 E0= -.86074286E+03  d E =-.860743E+03  mag=    -3.0000
  11 F= -.86095331E+03 E0= -.86095331E+03  d E =-.860953E+03  mag=    -3.0000
  12 F= -.86110951E+03 E0= -.86110951E+03  d E =-.861110E+03  mag=    -3.0000
  13 F= -.86119980E+03 E0= -.86119980E+03  d E =-.861200E+03  mag=    -3.0000
  14 F= -.86121546E+03 E0= -.86121546E+03  d E =-.861215E+03  mag=    -3.0000
  15 F= -.86130039E+03 E0= -.86130039E+03  d E =-.861300E+03  mag=    -3.0000
  16 F= -.86132405E+03 E0= -.86132405E+03  d E =-.861324E+03  mag=    -3.0000
  17 F= -.86135722E+03 E0= -.86135722E+03  d E =-.861357E+03  mag=    -3.0000
   1 F= -.86135843E+03 E0= -.86135843E+03  d E =-.710861E-28  mag=    -3.0000
   1 F= -.86136319E+03 E0= -.86136319E+03  d E =-.196912E-26  mag=    -2.9952
   1 F= -.86139707E+03 E0= -.86139707E+03  d E =-.861397E+03  mag=    -3.0000
   2 F= -.86142128E+03 E0= -.86142128E+03  d E =-.861421E+03  mag=    -3.0000
   3 F= -.86143950E+03 E0= -.86143950E+03  d E =-.861440E+03  mag=    -3.0000
   4 F= -.86146040E+03 E0= -.86146040E+03  d E =-.861460E+03  mag=    -3.0000
   5 F= -.86148184E+03 E0= -.86148184E+03  d E =-.861482E+03  mag=    -3.0000
   6 F= -.86145989E+03 E0= -.86145989E+03  d E =-.861460E+03  mag=    -3.0000
   7 F= -.86149477E+03 E0= -.86149477E+03  d E =-.861495E+03  mag=    -3.0000
   8 F= -.86150439E+03 E0= -.86150439E+03  d E =-.861504E+03  mag=    -3.0000
   9 F= -.86151139E+03 E0= -.86151139E+03  d E =-.861511E+03  mag=    -3.0000
  10 F= -.86151969E+03 E0= -.86151969E+03  d E =-.861520E+03  mag=    -3.0000
  11 F= -.86146446E+03 E0= -.86146446E+03  d E =-.861464E+03  mag=    -3.0000
  12 F= -.86153150E+03 E0= -.86153150E+03  d E =-.861532E+03  mag=    -3.0000
  13 F= -.86154168E+03 E0= -.86154168E+03  d E =-.861542E+03  mag=    -3.0000
  14 F= -.86154879E+03 E0= -.86154879E+03  d E =-.861549E+03  mag=    -3.0000
  15 F= -.86155121E+03 E0= -.86155121E+03  d E =-.861551E+03  mag=    -3.0000
  16 F= -.86155846E+03 E0= -.86155846E+03  d E =-.861558E+03  mag=    -3.0000
  17 F= -.86155892E+03 E0= -.86155892E+03  d E =-.861559E+03  mag=    -3.0000
  18 F= -.86156057E+03 E0= -.86156057E+03  d E =-.861561E+03  mag=    -3.0000
  19 F= -.86156344E+03 E0= -.86156344E+03  d E =-.861563E+03  mag=    -3.0000
  20 F= -.86156339E+03 E0= -.86156339E+03  d E =-.861563E+03  mag=    -3.0000
  21 F= -.86156635E+03 E0= -.86156635E+03  d E =-.861566E+03  mag=    -3.0000
  22 F= -.86156399E+03 E0= -.86156399E+03  d E =-.861564E+03  mag=    -3.0000
  23 F= -.86156723E+03 E0= -.86156723E+03  d E =-.861567E+03  mag=    -3.0000
  24 F= -.86156949E+03 E0= -.86156949E+03  d E =-.861569E+03  mag=    -3.0000
  25 F= -.86157000E+03 E0= -.86157000E+03  d E =-.861570E+03  mag=    -3.0000
  26 F= -.86157506E+03 E0= -.86157506E+03  d E =-.861575E+03  mag=    -3.0000
  27 F= -.86157625E+03 E0= -.86157625E+03  d E =-.861576E+03  mag=    -3.0000
  28 F= -.86156092E+03 E0= -.86156092E+03  d E =-.861561E+03  mag=    -3.0000
  29 F= -.86158748E+03 E0= -.86158748E+03  d E =-.861587E+03  mag=    -3.0000
  30 F= -.86159046E+03 E0= -.86159046E+03  d E =-.861590E+03  mag=    -3.0000
  31 F= -.86159109E+03 E0= -.86159109E+03  d E =-.861591E+03  mag=    -3.0000
  32 F= -.86159662E+03 E0= -.86159662E+03  d E =-.861597E+03  mag=    -3.0000
  33 F= -.86160159E+03 E0= -.86160159E+03  d E =-.861602E+03  mag=    -3.0000
  34 F= -.86160650E+03 E0= -.86160650E+03  d E =-.861607E+03  mag=    -3.0000
  35 F= -.86160658E+03 E0= -.86160658E+03  d E =-.861607E+03  mag=    -3.0000
  36 F= -.86160916E+03 E0= -.86160916E+03  d E =-.861609E+03  mag=    -3.0000
  37 F= -.86160825E+03 E0= -.86160825E+03  d E =-.861608E+03  mag=    -3.0000
  38 F= -.86161601E+03 E0= -.86161601E+03  d E =-.861616E+03  mag=    -3.0000
  39 F= -.86162118E+03 E0= -.86162118E+03  d E =-.861621E+03  mag=    -3.0000
  40 F= -.86161863E+03 E0= -.86161863E+03  d E =-.861619E+03  mag=    -3.0000
  41 F= -.86162326E+03 E0= -.86162326E+03  d E =-.861623E+03  mag=    -3.0000
  42 F= -.86162748E+03 E0= -.86162748E+03  d E =-.861627E+03  mag=    -3.0000
  43 F= -.86163310E+03 E0= -.86163310E+03  d E =-.861633E+03  mag=    -3.0000
  44 F= -.86162474E+03 E0= -.86162474E+03  d E =-.861625E+03  mag=    -3.0000
  45 F= -.86163934E+03 E0= -.86163934E+03  d E =-.861639E+03  mag=    -3.0000
  46 F= -.86161859E+03 E0= -.86161859E+03  d E =-.861619E+03  mag=    -3.0000
  47 F= -.86164028E+03 E0= -.86164028E+03  d E =-.861640E+03  mag=    -3.0000
  48 F= -.86164037E+03 E0= -.86164037E+03  d E =-.861640E+03  mag=    -3.0000
  49 F= -.86164300E+03 E0= -.86164300E+03  d E =-.861643E+03  mag=    -3.0000
  50 F= -.86163200E+03 E0= -.86163200E+03  d E =-.861632E+03  mag=    -3.0000
  51 F= -.86164960E+03 E0= -.86164960E+03  d E =-.861650E+03  mag=    -3.0000
  52 F= -.86165263E+03 E0= -.86165263E+03  d E =-.861653E+03  mag=    -3.0000
  53 F= -.86164980E+03 E0= -.86164980E+03  d E =-.861650E+03  mag=    -3.0000
  54 F= -.86165756E+03 E0= -.86165756E+03  d E =-.861658E+03  mag=    -3.0000
  55 F= -.86163716E+03 E0= -.86163716E+03  d E =-.861637E+03  mag=    -3.0000
  56 F= -.86166379E+03 E0= -.86166379E+03  d E =-.861664E+03  mag=    -3.0000
  57 F= -.86166691E+03 E0= -.86166691E+03  d E =-.861667E+03  mag=    -3.0000
  58 F= -.86166505E+03 E0= -.86166505E+03  d E =-.861665E+03  mag=    -3.0000
  59 F= -.86167332E+03 E0= -.86167332E+03  d E =-.861673E+03  mag=    -3.0000
   1 F= -.86167345E+03 E0= -.86167345E+03  d E =-.342106E-16  mag=    -3.0000

       N       E                     dE             d eps       ncg     rms          rms(c)
DAV:   1    -0.861673378486E+03   -0.86167E+03   -0.15119E-04   920   0.226E-01    0.245E-02
DAV:   2    -0.861673412118E+03   -0.33632E-04   -0.40586E-04   848   0.888E-02    0.228E-02
DAV:   3    -0.861673431047E+03   -0.18929E-04   -0.23144E-04   832   0.492E-02    0.250E-02
DAV:   4    -0.861673446393E+03   -0.15346E-04   -0.12092E-04   832   0.273E-02
   1 F= -.86167345E+03 E0= -.86167345E+03  d E =-.342106E-16  mag=    -3.0000

  free  energy   TOTEN  =      -861.67344639 eV
  energy  without entropy=     -861.67344639  energy(sigma->0) =     -861.67344639
```

It has 1 electron more than the nominal charges would give. It started from the perfect crystal's positions, with the bonds round one or two ions bent to hold the extra charge, slightly shaken. In 80 steps F fell by 2.52 eV, E0 ended at −861.6735 eV, and the largest force ended at 0.213 eV/Å. The relaxation hadn't ended, with about 0.07 eV still to gain, so the energy is an upper bound. The cell's moment is −3.00 μB, against 0.00 without the defect. The last 61 of those steps, a run of their own, and the second sampling of k took 349 min of wall time on 16 CPU cores.

Its atoms are B 1 to 4, Al 5 to 10, P 11 to 15, Cl 16 to 87, Co 88 to 90 and Cu 91 to 108. These are the relaxed atoms nearest to the defect, and any others that moved far, with the moments that VASP found in their spheres.

| Atom | From the defect (Å) | Offset x, y, z (Å) | Moved (Å) | Moment (μB) |
|---|---|---|---|---|
| P13 (the defect's) | 0.00 | 0.00 0.00 0.00 | 1.30 | −0.28 |
| Cl36 | 2.02 | −0.88 0.78 1.64 | 0.85 | −0.08 |
| Cl75 | 2.06 | −0.87 −1.86 −0.19 | 0.76 | −0.05 |
| Cu104 | 2.21 | −0.82 1.33 −1.57 | 0.62 | −0.17 |
| Cl74 | 3.05 | 2.56 −1.15 −1.18 | 0.61 | −0.02 |
| Cl41 | 3.40 | 2.62 2.17 0.14 | 0.35 | 0.00 |
| Cu105 | 3.53 | 1.38 −2.94 −1.38 | 2.37 | 0.00 |
| Cl58 | 3.54 | −2.90 0.44 −2.00 | 0.27 | −0.03 |
| Cl37 | 3.60 | 1.45 −2.22 2.43 | 0.46 | −0.08 |
| Cl78 | 3.60 | 0.96 1.76 −2.99 | 0.36 | −0.01 |
| Cu106 | 3.94 | 1.53 −1.34 −3.38 | 0.41 | 0.00 |
| Cl61 | 4.08 | −1.44 3.63 −1.17 | 0.29 | 0.00 |
| Al10 | 4.19 | 2.44 2.86 −1.85 | 0.07 | 0.00 |
| Cl80 | 4.21 | −0.56 −1.70 −3.81 | 0.39 | 0.01 |
| Cl21 | 4.24 | −4.02 −0.30 1.34 | 0.31 | 0.00 |
| Cl32 | 4.71 | −2.46 −2.87 2.80 | 0.64 | 0.22 |
| Cl81 | 5.26 | 0.68 −4.93 −1.71 | 0.33 | 0.00 |
| Cl69 | 5.75 | −1.37 1.04 −5.48 | 0.37 | 0.22 |
| Cl23 | 5.88 | 5.72 −0.48 −1.25 | 0.35 | 0.00 |
| P15 | 6.16 | −1.83 −4.88 3.29 | 0.53 | 0.22 |
| Cl71 | 7.32 | −3.42 −5.92 2.62 | 0.51 | 0.03 |

VASP's levels round the last filled one were these, in eV.

```
 spin component 1
 k-point     1 :       0.1880    0.3950    0.4580
  band No.  band energies     occupation
    386       2.1636      1.00000
    387       2.1839      1.00000
    388       2.1999      1.00000
    389       2.2422      1.00000
    390       2.2553      1.00000
    391       2.3271      1.00000
    392       3.1656      0.00000
    393       3.2052      0.00000
    394       3.8825      0.00000
    395       4.0130      0.00000
    396       4.0947      0.00000
    397       4.1456      0.00000
 spin component 2
 k-point     1 :       0.1880    0.3950    0.4580
  band No.  band energies     occupation
    389       2.1659      1.00000
    390       2.1864      1.00000
    391       2.1993      1.00000
    392       2.2358      1.00000
    393       2.2471      1.00000
    394       2.3083      1.00000
    395       3.2041      0.00000
    396       3.3860      0.00000
    397       3.9204      0.00000
    398       4.1100      0.00000
    399       4.1811      0.00000
    400       4.5950      0.00000
```

The mean potential at the atoms differs from the perfect cell's so that −0.018 eV is added to each, and the perfect cell's highest filled level, 2.426 eV, is taken away. The shares are from VASP's projections on the atoms.

| Spin | Band | Level (eV) | Filling | Atoms spanned | Largest shares |
|---|---|---|---|---|---|
| up | 391 | −0.12 | 1.00 | 5.5 | Cu107 35%, Cu99 16%, Cu100 14% |
| up | 392 | 0.72 | 0.00 | 4 | P13 37%, Cu104 31%, Cl36 11% |
| up | 393 | 0.76 | 0.00 | 4.7 | P12 34%, Cl33 16%, Cl68 16% |
| down | 394 | −0.14 | 1.00 | 5 | Cu107 34%, Cu99 24%, Cu100 12% |
| down | 395 | 0.76 | 0.00 | 4.7 | P12 34%, Cl34 16%, Cl33 16% |

VASP's potentials at the atoms were these, in eV.

```
       1 -33.8989       2 -33.5572       3 -33.6363       4 -33.6961       5 -81.8564
       6 -81.9094       7 -81.4890       8 -81.8709       9 -81.8794      10 -81.6803
      11 -91.5885      12 -94.6110      13 -90.2930      14 -91.7685      15 -91.6932
      16 -96.9951      17 -97.4595      18 -97.4691      19 -97.4589      20 -97.0180
      21 -97.0223      22 -97.1428      23 -96.9828      24 -96.9901      25 -96.9045
      26 -97.1096      27 -97.1718      28 -96.7220      29 -97.3828      30 -97.4635
      31 -97.0527      32 -96.5518      33 -99.4875      34 -99.4748      35 -99.4687
      36 -97.3193      37 -95.4641      38 -97.2782      39 -96.9274      40 -97.0197
      41 -96.4603      42 -97.1090      43 -96.9281      44 -97.2901      45 -96.2048
      46 -96.8827      47 -96.8313      48 -96.6392      49 -97.5201      50 -96.5379
      51 -97.3017      52 -96.9755      53 -97.6859      54 -97.6780      55 -97.6364
      56 -97.1056      57 -97.1281      58 -97.1463      59 -97.0956      60 -96.9947
      61 -97.1050      62 -97.1344      63 -97.1404      64 -96.3722      65 -97.1080
      66 -97.3120      67 -96.9209      68 -99.4919      69 -96.5764      70 -97.3976
      71 -97.4020      72 -96.4905      73 -96.9518      74 -96.9914      75 -97.2936
      76 -96.8465      77 -96.0293      78 -97.1402      79 -96.8132      80 -96.1287
      81 -96.9060      82 -96.8420      83 -96.8763      84 -96.3870      85 -97.3881
      86 -96.5174      87 -97.1180      88 -91.7525      89 -92.0785      90 -92.1233
      91 -72.3517      92 -73.5641      93 -72.6655      94 -72.8662      95 -72.5825
      96 -73.2393      97 -73.2096      98 -72.8367      99 -72.4691     100 -72.4936
     101 -73.6175     102 -72.6725     103 -72.8637     104 -73.6974     105 -73.0215
     106 -73.0006     107 -72.6131     108 -72.4877
```

P15, 6.2 Å away, lies 2.6 V from the far atoms' median. So the alignment leaves out Cl71.

The point-charge model gives +0.276 eV for the images. Beyond 6.31 Å the 65 remaining far atoms' potentials differ from the model's by −0.024 V, with a scatter of 0.115 V. So E_corr = 0.276 − (−1)(−0.024) = +0.252 eV.

E_defect − E_perfect = −861.6735 − (−869.9112) = 8.238 eV.

With the second sampling of k the same atoms gave this.

```
   1 F= -.86167412E+03 E0= -.86167412E+03  d E =-.218783E-23  mag=    -1.0285
```

There the difference is −861.6741 − (−869.8993) = 8.225 eV. The error bar is √(0.013² + 0.115² + 0.073²), which is rounded to 0.14 eV.

Against the pure elements, with E_F = 0, E_f = 8.238 + (0.252) + (−10.916) − (−8.894) + (−1)(2.439) = 4.03 ± 0.14 eV. It becomes 4.03 + (−2.21) − (−0.10) = 1.92 eV when fixed by the rival phases.

##### Its transition levels

Its lowest states cross where E_F = (4.03 − (3.48))/1 = 0.54 eV, from 0 to −1.

#### The P-on-Cu antisite, on site Cu5

##### Charge +2, from Cu9

VASP printed this energy after each step of the relaxation, in eV, and then these last iterations.

```
   1 F= -.86868714E+03 E0= -.86868186E+03  d E =-.105594E-01  mag=     1.0800
   1 F= -.86947600E+03 E0= -.86947180E+03  d E =-.839601E-02  mag=     1.4663
   1 F= -.86947473E+03 E0= -.86946977E+03  d E =-.991500E-02  mag=     1.5918
   1 F= -.86973650E+03 E0= -.86973144E+03  d E =-.869736E+03  mag=     1.6444
   2 F= -.86959807E+03 E0= -.86959336E+03  d E =-.869598E+03  mag=     1.6802
   3 F= -.86989042E+03 E0= -.86988560E+03  d E =-.869890E+03  mag=     1.6481
   4 F= -.86994143E+03 E0= -.86993642E+03  d E =-.869941E+03  mag=     1.6295
   5 F= -.86994339E+03 E0= -.86993847E+03  d E =-.869943E+03  mag=     1.6006
   6 F= -.86951588E+03 E0= -.86951033E+03  d E =-.869516E+03  mag=     1.5099
   7 F= -.86997382E+03 E0= -.86996916E+03  d E =-.869974E+03  mag=     1.6600
   8 F= -.86945872E+03 E0= -.86945322E+03  d E =-.869459E+03  mag=     1.4963
   9 F= -.87004158E+03 E0= -.87003624E+03  d E =-.870042E+03  mag=     1.5345
  10 F= -.87003018E+03 E0= -.87002430E+03  d E =-.870030E+03  mag=     1.4445
  11 F= -.86899467E+03 E0= -.86898878E+03  d E =-.868995E+03  mag=     1.3817
  12 F= -.86589351E+03 E0= -.86588861E+03  d E =-.865894E+03  mag=     1.6539
  13 F= -.86904683E+03 E0= -.86904125E+03  d E =-.869047E+03  mag=     1.5848
  14 F= -.86959151E+03 E0= -.86958640E+03  d E =-.869592E+03  mag=     1.6541
  15 F= -.86987807E+03 E0= -.86987240E+03  d E =-.869878E+03  mag=     1.5338
  16 F= -.87007726E+03 E0= -.87007190E+03  d E =-.870077E+03  mag=     1.5492
  17 F= -.87024914E+03 E0= -.87024381E+03  d E =-.870249E+03  mag=     1.5332
  18 F= -.87027117E+03 E0= -.87026510E+03  d E =-.870271E+03  mag=     1.4788
  19 F= -.86987250E+03 E0= -.86986728E+03  d E =-.869873E+03  mag=     1.5188
  20 F= -.87040119E+03 E0= -.87039570E+03  d E =-.870401E+03  mag=     1.5282
  21 F= -.87017208E+03 E0= -.87016671E+03  d E =-.870172E+03  mag=     1.5519
  22 F= -.87040535E+03 E0= -.87040006E+03  d E =-.870405E+03  mag=     1.5071
  23 F= -.87042971E+03 E0= -.87042434E+03  d E =-.870430E+03  mag=     1.5185
  24 F= -.87046016E+03 E0= -.87045457E+03  d E =-.870460E+03  mag=     1.4643
  25 F= -.87048151E+03 E0= -.87047604E+03  d E =-.870482E+03  mag=     1.4339
  26 F= -.87020803E+03 E0= -.87020269E+03  d E =-.870208E+03  mag=     1.3396
  27 F= -.87055405E+03 E0= -.87054894E+03  d E =-.870554E+03  mag=     1.3630
  28 F= -.87057996E+03 E0= -.87057482E+03  d E =-.870580E+03  mag=     1.3334
  29 F= -.87063825E+03 E0= -.87063308E+03  d E =-.870638E+03  mag=     1.3241
  30 F= -.87065451E+03 E0= -.87064935E+03  d E =-.870655E+03  mag=     1.3268
  31 F= -.87067724E+03 E0= -.87067214E+03  d E =-.870677E+03  mag=     1.3470
  32 F= -.87069249E+03 E0= -.87068746E+03  d E =-.870692E+03  mag=     1.3680
  33 F= -.87071860E+03 E0= -.87071350E+03  d E =-.870719E+03  mag=     1.3482
  34 F= -.87072671E+03 E0= -.87072165E+03  d E =-.870727E+03  mag=     1.3584
  35 F= -.87074927E+03 E0= -.87074420E+03  d E =-.870749E+03  mag=     1.3554
  36 F= -.87075796E+03 E0= -.87075289E+03  d E =-.870758E+03  mag=     1.3561
  37 F= -.87075158E+03 E0= -.87074651E+03  d E =-.870752E+03  mag=     1.3569
  38 F= -.87077335E+03 E0= -.87076822E+03  d E =-.870773E+03  mag=     1.3400
  39 F= -.87059288E+03 E0= -.87058774E+03  d E =-.870593E+03  mag=     1.3355
  40 F= -.87078117E+03 E0= -.87077603E+03  d E =-.870781E+03  mag=     1.3357
  41 F= -.87077828E+03 E0= -.87077309E+03  d E =-.870778E+03  mag=     1.3190
  42 F= -.87077614E+03 E0= -.87077112E+03  d E =-.870776E+03  mag=     1.3702
  43 F= -.87078790E+03 E0= -.87078288E+03  d E =-.870788E+03  mag=     1.3699
  44 F= -.87077704E+03 E0= -.87077207E+03  d E =-.870777E+03  mag=     1.3853
  45 F= -.87078933E+03 E0= -.87078439E+03  d E =-.870789E+03  mag=     1.3939
  46 F= -.87066895E+03 E0= -.87066401E+03  d E =-.870669E+03  mag=     1.3927
  47 F= -.87080889E+03 E0= -.87080397E+03  d E =-.870809E+03  mag=     1.4009
  48 F= -.87080897E+03 E0= -.87080401E+03  d E =-.870809E+03  mag=     1.3860
  49 F= -.87082039E+03 E0= -.87081549E+03  d E =-.870820E+03  mag=     1.4045
  50 F= -.87082160E+03 E0= -.87081668E+03  d E =-.870822E+03  mag=     1.3997
  51 F= -.87083290E+03 E0= -.87082801E+03  d E =-.870833E+03  mag=     1.4064
  52 F= -.87076663E+03 E0= -.87076155E+03  d E =-.870767E+03  mag=     1.3526
  53 F= -.87080445E+03 E0= -.87079983E+03  d E =-.870804E+03  mag=     1.4712
  54 F= -.87083988E+03 E0= -.87083494E+03  d E =-.870840E+03  mag=     1.3954
  55 F= -.87082973E+03 E0= -.87082478E+03  d E =-.870830E+03  mag=     1.3918
  56 F= -.87082800E+03 E0= -.87082299E+03  d E =-.870828E+03  mag=     1.3732
  57 F= -.87081345E+03 E0= -.87080845E+03  d E =-.870813E+03  mag=     1.3748
  58 F= -.87083916E+03 E0= -.87083412E+03  d E =-.870839E+03  mag=     1.3667
  59 F= -.87084701E+03 E0= -.87084197E+03  d E =-.870847E+03  mag=     1.3651
   1 F= -.87084922E+03 E0= -.87084434E+03  d E =-.976629E-02  mag=     1.3766

       N       E                     dE             d eps       ncg     rms          rms(c)
DAV:   1    -0.870849944657E+03   -0.87085E+03   -0.35534E-03   900   0.457E-01    0.103E+00
DAV:   2    -0.870849163559E+03    0.78110E-03   -0.15016E-03   900   0.172E-01    0.486E-01
DAV:   3    -0.870849219801E+03   -0.56242E-04   -0.77356E-04   900   0.876E-02
   1 F= -.87084922E+03 E0= -.87084434E+03  d E =-.976629E-02  mag=     1.3766

  free  energy   TOTEN  =      -870.84921980 eV
  energy  without entropy=     -870.83945351  energy(sigma->0) =     -870.84433666
```

It started from the perfect crystal's positions, slightly shaken. In 63 steps F fell by 2.16 eV, E0 ended at −870.8443 eV, and the largest force ended at 0.302 eV/Å. The relaxation hadn't ended, with about 0.14 eV still to gain, so the energy is an upper bound. The cell's moment is 1.41 μB, against 0.00 without the defect. The last 61 of those steps, a run of their own, and the second sampling of k took 251 min of wall time on 60 CPU cores.

Its atoms are B 1 to 4, Al 5 to 10, P 11 to 15, Cl 16 to 87, Co 88 to 91 and Cu 92 to 108. These are the relaxed atoms nearest to the defect, and any others that moved far, with the moments that VASP found in their spheres.

| Atom | From the defect (Å) | Offset x, y, z (Å) | Moved (Å) | Moment (μB) |
|---|---|---|---|---|
| P13 (the defect's) | 0.00 | 0.00 0.00 0.00 | 1.58 | 0.24 |
| Cl46 | 2.02 | −1.39 −1.10 0.97 | 0.80 | 0.08 |
| Cl87 | 2.09 | −1.05 1.71 −0.57 | 0.97 | 0.02 |
| Cu95 | 2.21 | 1.34 0.60 1.66 | 0.68 | 0.18 |
| Cl21 | 3.17 | 0.21 −0.58 −3.11 | 0.40 | 0.02 |
| Cl31 | 3.29 | 3.24 0.40 0.37 | 0.46 | 0.01 |
| Cl49 | 3.45 | 0.57 2.79 1.96 | 0.29 | 0.02 |
| B2 | 3.49 | 0.31 3.46 0.26 | 0.57 | 0.01 |
| Cl50 | 3.80 | 1.63 3.32 −0.87 | 0.42 | 0.00 |
| Cl52 | 3.87 | −3.37 −0.18 −1.91 | 0.08 | −0.05 |
| Cl24 | 3.91 | 1.53 −0.64 3.55 | 0.08 | 0.01 |
| Cu107 | 4.07 | −2.91 −0.45 2.80 | 0.92 | 0.02 |
| Cl32 | 4.14 | 1.47 −3.68 −1.19 | 0.17 | 0.00 |
| Cl80 | 4.18 | −3.11 1.79 2.13 | 0.23 | 0.00 |
| Cu106 | 4.82 | −1.71 2.66 3.64 | 1.03 | 0.01 |
| Cl84 | 4.88 | −0.82 4.81 0.13 | 0.49 | 0.01 |
| B1 | 4.93 | 4.57 1.42 1.19 | 0.40 | 0.00 |
| Cl83 | 4.93 | −4.36 −1.82 1.42 | 0.35 | −0.04 |
| Cl28 | 5.38 | 4.12 3.13 1.47 | 0.30 | 0.00 |
| Cu105 | 5.96 | −4.03 1.56 4.10 | 0.77 | 0.02 |
| Cl30 | 6.14 | 5.99 1.34 −0.06 | 0.39 | −0.03 |
| Cu102 | 6.95 | −6.20 −1.56 2.73 | 0.36 | −0.02 |

VASP's levels round the last filled one were these, in eV.

```
 spin component 1
 k-point     1 :       0.1880    0.3950    0.4580
  band No.  band energies     occupation
    386       1.9907      1.00000
    387       2.0152      1.00000
    388       2.0440      1.00000
    389       2.0632      1.00000
    390       2.1155      1.00000
    391       2.1848      0.70452
    392       3.6291      0.00000
    393       3.6642      0.00000
    394       3.8795      0.00000
    395       3.9321      0.00000
    396       4.1873      0.00000
    397       4.2062      0.00000
 spin component 2
 k-point     1 :       0.1880    0.3950    0.4580
  band No.  band energies     occupation
    384       1.9905      1.00000
    385       2.0018      1.00000
    386       2.0207      1.00000
    387       2.0389      1.00000
    388       2.0505      1.00000
    389       2.0653      1.00000
    390       2.2000      0.29548
    391       2.6465      0.00000
    392       3.6313      0.00000
    393       3.6608      0.00000
    394       4.1350      0.00000
    395       4.1947      0.00000
```

The mean potential at the atoms differs from the perfect cell's so that +0.026 eV is added to each, and the perfect cell's highest filled level, 2.426 eV, is taken away. The shares are from VASP's projections on the atoms.

| Spin | Band | Level (eV) | Filling | Atoms spanned | Largest shares |
|---|---|---|---|---|---|
| up | 391 | −0.22 | 0.70 | 3.4 | Cu100 50%, Cu107 15%, Cu96 12% |
| up | 392 | 1.23 | 0.00 | 4.6 | P15 34%, Cl32 17%, Cl69 16% |
| down | 389 | −0.34 | 1.00 | 1.9 | Cu96 72%, Cu102 4%, Cl72 3% |
| down | 390 | −0.20 | 0.30 | 7 | Cu99 22%, Cu108 21%, Cu92 17% |
| down | 391 | 0.25 | 0.00 | 5.1 | P13 30%, Cu95 29%, Cl46 10% |

The defect, or an ion beside it, has taken one or more electrons from the host, each of which leaves a hole. The orbital that holds the hole, or part of it, spans 3.4 atoms and lies near the valence band's edge, so the hole has gone to the band. From this start the defect doesn't localise that carrier, so this isn't counted as a charge state of its own. The carrier is taken as free, which leaves out any weaker binding.

##### Charge +2, another start

VASP printed this energy after each step of the relaxation, in eV, and then these last iterations.

```
   1 F= -.86875303E+03 E0= -.86874728E+03  d E =-.114970E-01  mag=    -0.0000
   1 F= -.86961032E+03 E0= -.86960416E+03  d E =-.123255E-01  mag=    -0.0000
   1 F= -.86983510E+03 E0= -.86982966E+03  d E =-.108669E-01  mag=    -0.0000
   1 F= -.86995228E+03 E0= -.86994671E+03  d E =-.111378E-01  mag=    -0.0000
   1 F= -.86995106E+03 E0= -.86994540E+03  d E =-.113165E-01  mag=    -0.0005
   1 F= -.86987495E+03 E0= -.86987162E+03  d E =-.869875E+03  mag=    -0.5167
   2 F= -.86995791E+03 E0= -.86995161E+03  d E =-.869958E+03  mag=    -0.5806
   3 F= -.87013885E+03 E0= -.87013860E+03  d E =-.870139E+03  mag=    -0.3167
   4 F= -.87012052E+03 E0= -.87012052E+03  d E =-.870121E+03  mag=     0.0208
   1 F= -.86940853E+03 E0= -.86940312E+03  d E =-.108135E-01  mag=    -0.7422
   1 F= -.87016269E+03 E0= -.87015770E+03  d E =-.997715E-02  mag=     0.0000
   1 F= -.87022734E+03 E0= -.87022271E+03  d E =-.924987E-02  mag=    -0.5871
   1 F= -.87027188E+03 E0= -.87026725E+03  d E =-.924445E-02  mag=    -1.6939
   1 F= -.87030752E+03 E0= -.87030242E+03  d E =-.102037E-01  mag=    -0.5400
   1 F= -.87031547E+03 E0= -.87031107E+03  d E =-.879174E-02  mag=    -0.5799
   1 F= -.87034865E+03 E0= -.87034429E+03  d E =-.871884E-02  mag=    -0.5563
   1 F= -.87034687E+03 E0= -.87034222E+03  d E =-.930670E-02  mag=    -0.5450
   1 F= -.87037759E+03 E0= -.87037305E+03  d E =-.907540E-02  mag=    -0.5289
   1 F= -.87037743E+03 E0= -.87037296E+03  d E =-.892380E-02  mag=    -0.5162
   1 F= -.87040242E+03 E0= -.87039757E+03  d E =-.971087E-02  mag=    -0.5321
   1 F= -.87042114E+03 E0= -.87041644E+03  d E =-.940573E-02  mag=    -0.5348
   1 F= -.87043019E+03 E0= -.87042517E+03  d E =-.100322E-01  mag=    -0.5420
   1 F= -.87043292E+03 E0= -.87042733E+03  d E =-.111865E-01  mag=    -0.1872
   1 F= -.87044778E+03 E0= -.87044271E+03  d E =-.101347E-01  mag=    -0.1966
   1 F= -.87046760E+03 E0= -.87046345E+03  d E =-.830610E-02  mag=    -0.4463

       N       E                     dE             d eps       ncg     rms          rms(c)
DAV:   1    -0.870468221303E+03   -0.87047E+03   -0.59509E-03   975   0.391E-01    0.819E-01
DAV:   2    -0.870467815068E+03    0.40624E-03   -0.24124E-03   930   0.153E-01    0.635E-01
DAV:   3    -0.870467602311E+03    0.21276E-03   -0.69212E-04   900   0.111E-01
   1 F= -.87046760E+03 E0= -.87046345E+03  d E =-.830610E-02  mag=    -0.4463

  free  energy   TOTEN  =      -870.46760231 eV
  energy  without entropy=     -870.45929621  energy(sigma->0) =     -870.46344926
```

It started from the perfect crystal's positions, slightly shaken. In 25 steps F fell by 1.71 eV, E0 ended at −870.4634 eV, and the largest force ended at 0.081 eV/Å. The cell's moment is −0.34 μB, against 0.00 without the defect. The last 21 of those steps, a run of their own, and the second sampling of k took 323 min of wall time on 60 CPU cores.

Its atoms are B 1 to 4, Al 5 to 10, P 11 to 15, Cl 16 to 87, Co 88 to 91 and Cu 92 to 108. These are the relaxed atoms nearest to the defect, and any others that moved far, with the moments that VASP found in their spheres.

| Atom | From the defect (Å) | Offset x, y, z (Å) | Moved (Å) | Moment (μB) |
|---|---|---|---|---|
| P13 (the defect's) | 0.00 | 0.00 0.00 0.00 | 0.90 | −0.10 |
| Cl72 | 2.12 | −0.05 −0.14 2.11 | 0.60 | 0.02 |
| Cu96 | 2.26 | −0.06 −2.12 −0.76 | 0.92 | −0.13 |
| Cl22 | 2.30 | −2.19 −0.12 −0.68 | 0.27 | −0.01 |
| Co90 | 2.93 | 1.02 −2.22 1.62 | 0.45 | 2.64 |
| Cl42 | 2.94 | 1.56 1.09 −2.25 | 0.62 | 0.00 |
| Cl25 | 3.23 | −0.79 3.13 −0.09 | 0.14 | −0.01 |
| Cl77 | 3.40 | 3.00 1.30 0.93 | 0.67 | 0.00 |
| Cl38 | 3.57 | 2.84 −2.16 0.19 | 0.22 | 0.03 |
| Cl39 | 3.59 | −0.83 −3.38 0.90 | 0.28 | 0.00 |
| Cu97 | 3.61 | 2.34 −1.88 −2.01 | 0.27 | −0.02 |
| Cl44 | 3.69 | 0.27 −2.24 −2.93 | 0.23 | −0.03 |
| Al7 | 3.81 | 2.98 2.14 −1.02 | 0.27 | 0.00 |
| Al5 | 3.99 | −3.91 0.10 0.78 | 0.37 | 0.00 |
| Cl86 | 4.96 | −2.01 2.40 3.84 | 0.32 | 0.00 |
| Cl48 | 6.24 | 3.14 1.23 −5.25 | 0.35 | 0.00 |

These pairs are much closer than any of their kind in the perfect crystal: Cu–Co at 2.61 Å and P–Co at 2.93 Å.

VASP's levels round the last filled one were these, in eV.

```
 spin component 1
 k-point     1 :       0.1880    0.3950    0.4580
  band No.  band energies     occupation
    385       2.0049      1.00000
    386       2.0199      1.00000
    387       2.0399      1.00000
    388       2.0557      1.00000
    389       2.0937      0.99479
    390       2.1161      0.83600
    391       2.2455      0.00000
    392       3.5191      0.00000
    393       3.6666      0.00000
    394       3.6742      0.00000
    395       3.7956      0.00000
    396       3.9411      0.00000
 spin component 2
 k-point     1 :       0.1880    0.3950    0.4580
  band No.  band energies     occupation
    385       1.9755      1.00000
    386       1.9787      1.00000
    387       2.0051      1.00000
    388       2.0268      1.00000
    389       2.0552      1.00000
    390       2.1015      0.97795
    391       2.1423      0.19126
    392       3.3547      0.00000
    393       3.6545      0.00000
    394       3.6708      0.00000
    395       3.7029      0.00000
    396       3.8022      0.00000
```

The mean potential at the atoms differs from the perfect cell's so that +0.030 eV is added to each, and the perfect cell's highest filled level, 2.426 eV, is taken away. The shares are from VASP's projections on the atoms.

| Spin | Band | Level (eV) | Filling | Atoms spanned | Largest shares |
|---|---|---|---|---|---|
| up | 390 | −0.28 | 0.84 | 6.1 | Cu92 35%, Cu94 13%, Cu108 9% |
| up | 391 | −0.15 | 0.00 | 8.4 | Cu96 21%, Cu98 20%, P13 13% |
| down | 390 | −0.29 | 0.98 | 1.6 | Cu104 80%, Cl36 4% |
| down | 391 | −0.25 | 0.19 | 6.7 | Cu100 22%, Cu107 22%, Cu99 18% |

The defect, or an ion beside it, has taken one or more electrons from the host, each of which leaves a hole. The orbital that holds the hole, or part of it, spans 6.1 atoms and lies near the valence band's edge, so the hole has gone to the band. From this start the defect doesn't localise that carrier, so this isn't counted as a charge state of its own. The carrier is taken as free, which leaves out any weaker binding.

##### Charge +1

VASP printed this energy after each step of the relaxation, in eV, and then these last iterations.

```
   1 F= -.86662998E+03 E0= -.86662832E+03  d E =-.331831E-02  mag=    -1.1116
   1 F= -.86726351E+03 E0= -.86726351E+03  d E =-.867264E+03  mag=    -1.0008
   2 F= -.86754667E+03 E0= -.86754534E+03  d E =-.867547E+03  mag=    -1.0164
   3 F= -.86768594E+03 E0= -.86768364E+03  d E =-.867686E+03  mag=    -1.0011
   4 F= -.86781661E+03 E0= -.86781433E+03  d E =-.867817E+03  mag=    -1.0005
   5 F= -.86788446E+03 E0= -.86788154E+03  d E =-.867884E+03  mag=    -1.0001
   6 F= -.86792126E+03 E0= -.86791856E+03  d E =-.867921E+03  mag=    -0.9992
   7 F= -.86798435E+03 E0= -.86798052E+03  d E =-.867984E+03  mag=    -1.0002
   8 F= -.86802652E+03 E0= -.86802304E+03  d E =-.868027E+03  mag=    -1.0012
   9 F= -.86806471E+03 E0= -.86806081E+03  d E =-.868065E+03  mag=    -1.0002
  10 F= -.86808682E+03 E0= -.86808270E+03  d E =-.868087E+03  mag=    -0.9989
  11 F= -.86810288E+03 E0= -.86809831E+03  d E =-.868103E+03  mag=    -1.0001
  12 F= -.86812207E+03 E0= -.86811770E+03  d E =-.868122E+03  mag=    -1.0005
  13 F= -.86813786E+03 E0= -.86813335E+03  d E =-.868138E+03  mag=    -0.9991
  14 F= -.86815285E+03 E0= -.86814817E+03  d E =-.868153E+03  mag=    -0.9994
  15 F= -.86817490E+03 E0= -.86817021E+03  d E =-.868175E+03  mag=    -1.0000
  16 F= -.86819839E+03 E0= -.86819337E+03  d E =-.868198E+03  mag=    -0.9994
  17 F= -.86822661E+03 E0= -.86822164E+03  d E =-.868227E+03  mag=    -0.9999
  18 F= -.86825991E+03 E0= -.86825488E+03  d E =-.868260E+03  mag=    -1.0001
  19 F= -.86828553E+03 E0= -.86828039E+03  d E =-.868286E+03  mag=    -1.0000
  20 F= -.86830205E+03 E0= -.86829687E+03  d E =-.868302E+03  mag=    -0.9995
  21 F= -.86832171E+03 E0= -.86831667E+03  d E =-.868322E+03  mag=    -1.0001
  22 F= -.86833698E+03 E0= -.86833188E+03  d E =-.868337E+03  mag=    -0.9998
  23 F= -.86835061E+03 E0= -.86834556E+03  d E =-.868351E+03  mag=    -0.9998
  24 F= -.86836398E+03 E0= -.86835899E+03  d E =-.868364E+03  mag=    -1.0000
  25 F= -.86836077E+03 E0= -.86835588E+03  d E =-.868361E+03  mag=    -0.9999
  26 F= -.86839069E+03 E0= -.86838575E+03  d E =-.868391E+03  mag=    -0.9999
  27 F= -.86840134E+03 E0= -.86839633E+03  d E =-.868401E+03  mag=    -1.0000
  28 F= -.86841943E+03 E0= -.86841458E+03  d E =-.868419E+03  mag=    -0.9999
  29 F= -.86842918E+03 E0= -.86842454E+03  d E =-.868429E+03  mag=    -0.9998
  30 F= -.86843730E+03 E0= -.86843238E+03  d E =-.868437E+03  mag=    -1.0001
  31 F= -.86844547E+03 E0= -.86844052E+03  d E =-.868445E+03  mag=    -1.0001
  32 F= -.86845227E+03 E0= -.86844739E+03  d E =-.868452E+03  mag=    -0.9997
  33 F= -.86845343E+03 E0= -.86844841E+03  d E =-.868453E+03  mag=    -1.0002
  34 F= -.86845095E+03 E0= -.86844614E+03  d E =-.868451E+03  mag=    -0.9999
  35 F= -.86845518E+03 E0= -.86845047E+03  d E =-.868455E+03  mag=    -1.0000
  36 F= -.86845782E+03 E0= -.86845272E+03  d E =-.868458E+03  mag=    -0.9999
  37 F= -.86846087E+03 E0= -.86845588E+03  d E =-.868461E+03  mag=    -1.0000
  38 F= -.86846014E+03 E0= -.86845547E+03  d E =-.868460E+03  mag=    -1.0001
  39 F= -.86846332E+03 E0= -.86845842E+03  d E =-.868463E+03  mag=    -1.0000
  40 F= -.86846275E+03 E0= -.86845782E+03  d E =-.868463E+03  mag=    -1.0000
  41 F= -.86846419E+03 E0= -.86845927E+03  d E =-.868464E+03  mag=    -1.0000
  42 F= -.86846446E+03 E0= -.86845956E+03  d E =-.868464E+03  mag=    -1.0000
   1 F= -.86846483E+03 E0= -.86845984E+03  d E =-.998334E-02  mag=    -1.0000

       N       E                     dE             d eps       ncg     rms          rms(c)
...
DAV:   9    -0.868466185906E+03   -0.12985E-03   -0.25479E-03  1296   0.251E-01    0.520E-01
DAV:  10    -0.868481290750E+03   -0.15105E-01   -0.17569E-01  1720   0.106E+00    0.432E+00
DAV:  11    -0.868449586205E+03    0.31705E-01   -0.18751E-02  2272   0.801E-01    0.199E+00
DAV:  12    -0.868458462222E+03   -0.88760E-02   -0.23668E-02  1696   0.469E-01    0.231E-01
DAV:  13    -0.868465005145E+03   -0.65429E-02   -0.34384E-03  1760   0.235E-01    0.491E-01
DAV:  14    -0.868464828482E+03    0.17666E-03   -0.60846E-04  1000   0.136E-01
   1 F= -.86846483E+03 E0= -.86845984E+03  d E =-.998334E-02  mag=    -1.0000

  free  energy   TOTEN  =      -868.46482848 eV
  energy  without entropy=     -868.45484514  energy(sigma->0) =     -868.45983681
```

It started from the perfect crystal's positions, with the bonds round one or two ions bent to hold the extra charge, slightly shaken. In 44 steps F fell by 1.83 eV, E0 ended at −868.4598 eV, and the largest force ended at 0.039 eV/Å. The cell's moment is −1.00 μB, against 0.00 without the defect. The relaxation and the second sampling of k took 437 min of wall time on 16 CPU cores.

Its atoms are B 1 to 4, Al 5 to 10, P 11 to 15, Cl 16 to 87, Co 88 to 91 and Cu 92 to 108. These are the relaxed atoms nearest to the defect, and any others that moved far, with the moments that VASP found in their spheres.

| Atom | From the defect (Å) | Offset x, y, z (Å) | Moved (Å) | Moment (μB) |
|---|---|---|---|---|
| P13 (the defect's) | 0.00 | 0.00 0.00 0.00 | 0.94 | 0.03 |
| Cl72 | 2.16 | −0.19 −0.40 2.11 | 0.52 | 0.04 |
| Cu96 | 2.17 | −0.46 −1.91 −0.92 | 1.56 | 0.02 |
| Cl77 | 2.38 | 2.31 0.50 0.24 | 1.13 | 0.00 |
| Co90 | 2.92 | 0.53 −2.54 1.34 | 0.40 | 2.63 |
| Cl42 | 2.94 | 0.79 0.81 −2.71 | 0.76 | 0.00 |
| Cl22 | 3.00 | −2.69 −0.47 −1.24 | 0.13 | 0.00 |
| Cl25 | 3.25 | −1.51 2.83 −0.53 | 0.19 | 0.00 |
| Al7 | 3.33 | 2.34 1.75 −1.61 | 0.53 | 0.00 |
| Cl38 | 3.73 | 2.37 −2.89 −0.05 | 0.56 | 0.03 |
| Cl39 | 3.81 | −1.32 −3.55 0.48 | 0.11 | 0.04 |
| Cu97 | 3.84 | 1.81 −2.55 −2.23 | 0.25 | −0.01 |
| Cl44 | 4.14 | −0.29 −2.83 −3.01 | 0.49 | −0.02 |
| Al5 | 4.31 | −4.29 −0.33 0.17 | 0.09 | 0.00 |

These pairs are much closer than any of their kind in the perfect crystal: Cu–Co at 2.55 Å and P–Co at 2.92 Å.

VASP's levels round the last filled one were these, in eV.

```
 spin component 1
 k-point     1 :       0.1880    0.3950    0.4580
  band No.  band energies     occupation
    385       2.0920      1.00000
    386       2.1015      1.00000
    387       2.1226      1.00000
    388       2.1559      1.00000
    389       2.1967      1.00000
    390       2.2523      0.68968
    391       2.2663      0.31032
    392       3.4387      0.00000
    393       3.6622      0.00000
    394       3.7427      0.00000
    395       3.8623      0.00000
    396       3.9211      0.00000
 spin component 2
 k-point     1 :       0.1880    0.3950    0.4580
  band No.  band energies     occupation
    386       2.0633      1.00000
    387       2.0744      1.00000
    388       2.0892      1.00000
    389       2.1079      1.00000
    390       2.1226      1.00000
    391       2.1325      1.00000
    392       3.4364      0.00000
    393       3.6570      0.00000
    394       3.8738      0.00000
    395       4.0607      0.00000
    396       4.1207      0.00000
    397       4.2935      0.00000
```

The mean potential at the atoms differs from the perfect cell's so that +0.003 eV is added to each, and the perfect cell's highest filled level, 2.426 eV, is taken away. The shares are from VASP's projections on the atoms.

| Spin | Band | Level (eV) | Filling | Atoms spanned | Largest shares |
|---|---|---|---|---|---|
| up | 390 | −0.17 | 0.69 | 6.2 | Cu107 24%, Cu100 21%, Cu99 20% |
| up | 391 | −0.16 | 0.31 | 5.5 | Cu98 30%, Cu92 27%, Cu108 11% |
| down | 391 | −0.29 | 1.00 | 7 | Cu97 26%, Cu96 23%, P13 9% |
| down | 392 | 1.01 | 0.00 | 4.6 | P15 34%, Cl71 16%, Cl70 16% |

The defect, or an ion beside it, has taken one or more electrons from the host, each of which leaves a hole. The orbital that holds the hole, or part of it, spans 6.2 atoms and lies near the valence band's edge, so the hole has gone to the band. From this start the defect doesn't localise that carrier, so this isn't counted as a charge state of its own. The carrier is taken as free, which leaves out any weaker binding.

##### Charge 0, from Cu9

VASP printed this energy after each step of the relaxation, in eV, and then these last iterations.

```
   1 F= -.86662928E+03 E0= -.86662928E+03  d E =-.769019E-24  mag=    -0.0000
   1 F= -.86717042E+03 E0= -.86717042E+03  d E =-.867170E+03  mag=     0.0000
   2 F= -.86731662E+03 E0= -.86731662E+03  d E =-.867317E+03  mag=     0.0000
   3 F= -.86733141E+03 E0= -.86733141E+03  d E =-.867331E+03  mag=     0.0000
   4 F= -.86734663E+03 E0= -.86734663E+03  d E =-.867347E+03  mag=     0.0000
   5 F= -.86735637E+03 E0= -.86735637E+03  d E =-.867356E+03  mag=     0.0000
   6 F= -.86735719E+03 E0= -.86735719E+03  d E =-.867357E+03  mag=     0.0000
   7 F= -.86735192E+03 E0= -.86735192E+03  d E =-.867352E+03  mag=    -0.0000
   8 F= -.86735704E+03 E0= -.86735704E+03  d E =-.867357E+03  mag=    -0.0000
   9 F= -.86730407E+03 E0= -.86730407E+03  d E =-.867304E+03  mag=    -0.0000
  10 F= -.86736722E+03 E0= -.86736722E+03  d E =-.867367E+03  mag=     0.0000
  11 F= -.86737037E+03 E0= -.86737037E+03  d E =-.867370E+03  mag=     0.0000
  12 F= -.86735812E+03 E0= -.86735812E+03  d E =-.867358E+03  mag=    -0.0000
  13 F= -.86735625E+03 E0= -.86735625E+03  d E =-.867356E+03  mag=    -0.0000
  14 F= -.86734765E+03 E0= -.86734765E+03  d E =-.867348E+03  mag=     0.0000
  15 F= -.86733771E+03 E0= -.86733771E+03  d E =-.867338E+03  mag=     0.0000
  16 F= -.86732884E+03 E0= -.86732884E+03  d E =-.867329E+03  mag=    -0.0000
  17 F= -.86729017E+03 E0= -.86729017E+03  d E =-.867290E+03  mag=    -0.0000
   1 F= -.86733117E+03 E0= -.86733117E+03  d E =-.312405E-12  mag=    -0.0000
   1 F= -.86737227E+03 E0= -.86737227E+03  d E =-.811574E-13  mag=     0.0000

       N       E                     dE             d eps       ncg     rms          rms(c)
DAV:   1    -0.867372227608E+03   -0.86737E+03   -0.12414E-03   920   0.105E-01    0.720E-02
DAV:   2    -0.867372264846E+03   -0.37238E-04   -0.44905E-04   856   0.794E-02    0.760E-02
DAV:   3    -0.867372269116E+03   -0.42703E-05   -0.13100E-04   832   0.382E-02
   1 F= -.86737227E+03 E0= -.86737227E+03  d E =-.811574E-13  mag=     0.0000

  free  energy   TOTEN  =      -867.37226912 eV
  energy  without entropy=     -867.37226912  energy(sigma->0) =     -867.37226912
```

It has 2 electrons more than the nominal charges would give. It started from PET-OMat's structure, with the bonds round one or two ions bent to hold the extra charge, slightly shaken. In 20 steps F fell by 0.74 eV, E0 ended at −867.3723 eV, and the largest force ended at 0.061 eV/Å. The cell's moment is 0.00 μB, against 0.00 without the defect. The relaxation and the second sampling of k took 212 min of wall time on 16 CPU cores.

Its atoms are B 1 to 4, Al 5 to 10, P 11 to 15, Cl 16 to 87, Co 88 to 91 and Cu 92 to 108. These are the relaxed atoms nearest to the defect, and any others that moved far, with the moments that VASP found in their spheres.

| Atom | From the defect (Å) | Offset x, y, z (Å) | Moved (Å) | Moment (μB) |
|---|---|---|---|---|
| P13 (the defect's) | 0.00 | 0.00 0.00 0.00 | 2.32 | 0.00 |
| Cu107 | 2.18 | −0.69 −1.12 1.73 | 0.59 | 0.00 |
| Cu106 | 2.24 | 0.56 0.93 1.96 | 0.67 | 0.00 |
| Cl46 | 2.26 | 1.46 −1.58 −0.68 | 0.58 | 0.00 |
| Cu95 | 2.35 | 2.32 0.31 0.09 | 0.48 | 0.00 |
| Cl80 | 2.73 | −1.60 2.05 0.85 | 0.75 | 0.00 |
| Cl49 | 3.25 | 2.10 2.28 0.98 | 0.50 | 0.00 |
| Cl83 | 3.26 | −2.39 −2.20 0.24 | 0.14 | −0.04 |
| Cl87 | 3.38 | 0.02 2.49 −2.28 | 0.42 | 0.00 |
| Cl52 | 3.44 | −1.53 −0.45 −3.05 | 0.17 | −0.05 |
| Cu105 | 3.54 | −2.04 1.08 2.68 | 0.45 | 0.01 |
| Co91 | 3.73 | −3.13 −1.16 −1.65 | 0.16 | −2.69 |
| Cl24 | 4.05 | 3.11 −1.07 2.36 | 0.11 | 0.00 |
| Cl81 | 4.23 | −0.37 −2.14 3.63 | 0.52 | 0.00 |
| B2 | 4.26 | 1.35 3.55 −1.93 | 0.69 | 0.00 |

VASP's levels round the last filled one were these, in eV.

```
 spin component 1
 k-point     1 :       0.1880    0.3950    0.4580
  band No.  band energies     occupation
    386       2.1803      1.00000
    387       2.2207      1.00000
    388       2.3018      1.00000
    389       2.3334      1.00000
    390       2.3682      1.00000
    391       2.4165      1.00000
    392       2.9315      0.00000
    393       3.4367      0.00000
    394       3.6485      0.00000
    395       3.8580      0.00000
    396       3.8701      0.00000
    397       3.9493      0.00000
 spin component 2
 k-point     1 :       0.1880    0.3950    0.4580
  band No.  band energies     occupation
    386       2.1845      1.00000
    387       2.2153      1.00000
    388       2.3023      1.00000
    389       2.3336      1.00000
    390       2.3662      1.00000
    391       2.4167      1.00000
    392       2.9267      0.00000
    393       3.4327      0.00000
    394       3.6467      0.00000
    395       4.0572      0.00000
    396       4.0907      0.00000
    397       4.1986      0.00000
```

The mean potential at the atoms differs from the perfect cell's so that +0.005 eV is added to each, and the perfect cell's highest filled level, 2.426 eV, is taken away. The shares are from VASP's projections on the atoms.

| Spin | Band | Level (eV) | Filling | Atoms spanned | Largest shares |
|---|---|---|---|---|---|
| up | 391 | −0.01 | 1.00 | 2.1 | Cu92 67%, Cu99 14%, Cl45 6% |
| up | 392 | 0.51 | 0.00 | 6.6 | P13 22%, Cu95 21%, Cu106 16% |
| down | 391 | 0.00 | 1.00 | 2.1 | Cu92 66%, Cu99 14%, Cl45 6% |
| down | 392 | 0.51 | 0.00 | 6.6 | P13 22%, Cu95 22%, Cu106 16% |

E_defect − E_perfect = −867.3723 − (−869.9112) = 2.539 eV.

With the second sampling of k the same atoms gave this.

```
   1 F= -.86739010E+03 E0= -.86739010E+03  d E =-.836856E-11  mag=     0.0000
```

There the difference is −867.3901 − (−869.8993) = 2.509 eV. The error bar is √(0.030² + 0.006²), which is rounded to 0.03 eV.

Against the pure elements, with E_F = 0, E_f = 2.539 + (−10.534) − (−8.894) = 0.90 ± 0.03 eV. It becomes 0.90 + (0.04) − (−0.10) = 1.04 eV when fixed by the rival phases.

##### Charge 0, another start

VASP printed this energy after each step of the relaxation, in eV, and then these last iterations.

```
   1 F= -.86303458E+03 E0= -.86303458E+03  d E =-.629575E-17  mag=    -0.0000
   1 F= -.86547417E+03 E0= -.86547417E+03  d E =-.865474E+03  mag=    -0.0000
   2 F= -.86563047E+03 E0= -.86563047E+03  d E =-.865630E+03  mag=    -0.0000
   3 F= -.86575868E+03 E0= -.86575868E+03  d E =-.865759E+03  mag=    -0.0000
   4 F= -.86583531E+03 E0= -.86583531E+03  d E =-.865835E+03  mag=    -0.0000
   5 F= -.86592094E+03 E0= -.86592094E+03  d E =-.865921E+03  mag=    -0.0000
   6 F= -.86597147E+03 E0= -.86597147E+03  d E =-.865971E+03  mag=    -0.0000
   7 F= -.86599377E+03 E0= -.86599377E+03  d E =-.865994E+03  mag=    -0.0000
   8 F= -.86601036E+03 E0= -.86601036E+03  d E =-.866010E+03  mag=     0.0000
   9 F= -.86602141E+03 E0= -.86602141E+03  d E =-.866021E+03  mag=    -0.0000
  10 F= -.86603018E+03 E0= -.86603018E+03  d E =-.866030E+03  mag=    -0.0000
  11 F= -.86603635E+03 E0= -.86603635E+03  d E =-.866036E+03  mag=    -0.0000
  12 F= -.86604061E+03 E0= -.86604061E+03  d E =-.866041E+03  mag=    -0.0000
  13 F= -.86603526E+03 E0= -.86603526E+03  d E =-.866035E+03  mag=    -0.0000
  14 F= -.86604027E+03 E0= -.86604027E+03  d E =-.866040E+03  mag=    -0.0000
  15 F= -.86603944E+03 E0= -.86603944E+03  d E =-.866039E+03  mag=    -0.0000
  16 F= -.86603938E+03 E0= -.86603938E+03  d E =-.866039E+03  mag=    -0.0000
  17 F= -.86603898E+03 E0= -.86603898E+03  d E =-.866039E+03  mag=    -0.0000
  18 F= -.86604261E+03 E0= -.86604261E+03  d E =-.866043E+03  mag=    -0.0000
  19 F= -.86602103E+03 E0= -.86602103E+03  d E =-.866021E+03  mag=     0.0000
   1 F= -.86604382E+03 E0= -.86604382E+03  d E =-.446234E-29  mag=    -0.0000

       N       E                     dE             d eps       ncg     rms          rms(c)
DAV:   1    -0.866043775644E+03   -0.86604E+03   -0.12753E-03   896   0.125E-01    0.661E-02
DAV:   2    -0.866043804086E+03   -0.28443E-04   -0.36428E-04   872   0.695E-02    0.641E-02
DAV:   3    -0.866043818183E+03   -0.14096E-04   -0.16426E-04   840   0.381E-02
   1 F= -.86604382E+03 E0= -.86604382E+03  d E =-.446234E-29  mag=    -0.0000

  free  energy   TOTEN  =      -866.04381818 eV
  energy  without entropy=     -866.04381818  energy(sigma->0) =     -866.04381818
```

It has 2 electrons more than the nominal charges would give. It started from PET-MAD's structure, with the bonds round one or two ions bent to hold the extra charge, slightly shaken. In 21 steps F fell by 3.01 eV, E0 ended at −866.0438 eV, and the largest force ended at 0.144 eV/Å. The cell's moment is 0.00 μB, against 0.00 without the defect. The relaxation and the second sampling of k took 282 min of wall time on 16 CPU cores.

Its atoms are B 1 to 4, Al 5 to 10, P 11 to 15, Cl 16 to 87, Co 88 to 91 and Cu 92 to 108. These are the relaxed atoms nearest to the defect, and any others that moved far, with the moments that VASP found in their spheres.

| Atom | From the defect (Å) | Offset x, y, z (Å) | Moved (Å) | Moment (μB) |
|---|---|---|---|---|
| P13 (the defect's) | 0.00 | 0.00 0.00 0.00 | 1.25 | 0.06 |
| Cl72 | 2.03 | −0.67 0.53 1.85 | 0.78 | 0.02 |
| Co90 | 2.34 | 0.46 −2.21 0.60 | 0.41 | 2.58 |
| Cl77 | 2.37 | 2.23 0.81 0.15 | 0.89 | 0.01 |
| Cl22 | 3.02 | −2.59 −0.52 −1.46 | 0.19 | 0.00 |
| Cl42 | 3.12 | 0.74 0.75 −2.94 | 0.57 | 0.00 |
| Cl25 | 3.37 | −1.51 2.88 −0.87 | 0.13 | 0.00 |
| Al7 | 3.40 | 2.20 1.82 −1.85 | 0.43 | 0.00 |
| Cl38 | 3.62 | 2.33 −2.68 −0.67 | 0.51 | 0.04 |
| Cl39 | 3.78 | −1.40 −3.51 0.19 | 0.12 | 0.04 |
| Cu96 | 3.90 | −0.81 −3.34 −1.86 | 0.10 | 0.02 |
| Cu97 | 3.98 | 1.51 −2.47 −2.74 | 0.13 | 0.01 |
| Cl73 | 4.13 | 0.99 −2.91 2.76 | 0.22 | −0.01 |
| Al5 | 4.27 | −4.26 −0.30 −0.16 | 0.06 | 0.00 |

These pairs are much closer than any of their kind in the perfect crystal: P–Co at 2.34 Å.

VASP's levels round the last filled one were these, in eV.

```
 spin component 1
 k-point     1 :       0.1880    0.3950    0.4580
  band No.  band energies     occupation
    386       2.3153      1.00000
    387       2.3260      1.00000
    388       2.3690      1.00000
    389       2.4807      1.00000
    390       2.5198      1.00000
    391       2.6069      1.00000
    392       3.3466      0.00000
    393       3.6156      0.00000
    394       3.8120      0.00000
    395       3.9417      0.00000
    396       3.9450      0.00000
    397       4.0816      0.00000
 spin component 2
 k-point     1 :       0.1880    0.3950    0.4580
  band No.  band energies     occupation
    386       2.3135      1.00000
    387       2.3256      1.00000
    388       2.3622      1.00000
    389       2.4801      1.00000
    390       2.5196      1.00000
    391       2.6069      1.00000
    392       3.3430      0.00000
    393       3.6088      0.00000
    394       3.8354      0.00000
    395       4.0506      0.00000
    396       4.0652      0.00000
    397       4.2056      0.00000
```

The mean potential at the atoms differs from the perfect cell's so that −0.030 eV is added to each, and the perfect cell's highest filled level, 2.426 eV, is taken away. The shares are from VASP's projections on the atoms.

| Spin | Band | Level (eV) | Filling | Atoms spanned | Largest shares |
|---|---|---|---|---|---|
| up | 391 | 0.15 | 1.00 | 1.8 | Cu92 72%, Cu98 11%, Cl45 7% |
| up | 392 | 0.89 | 0.00 | 4.7 | P15 33%, Cl70 16%, Cl32 16% |
| down | 391 | 0.15 | 1.00 | 1.9 | Cu92 72%, Cu98 11%, Cl45 7% |
| down | 392 | 0.89 | 0.00 | 4.8 | P15 33%, Cl70 16%, Cl32 16% |

E_defect − E_perfect = −866.0438 − (−869.9112) = 3.867 eV.

With the second sampling of k the same atoms gave this.

```
   1 F= -.86602475E+03 E0= -.86602475E+03  d E =-.103457E-13  mag=    -0.0000
```

There the difference is −866.0248 − (−869.8993) = 3.875 eV. The error bar is √(0.007² + 0.006²), which is rounded to 0.01 eV.

Against the pure elements, with E_F = 0, E_f = 3.867 + (−10.534) − (−8.894) = 2.23 ± 0.01 eV. It becomes 2.23 + (0.04) − (−0.10) = 2.37 eV when fixed by the rival phases. The first start shown for this charge has a formation energy lower by 1.328 eV, and that one counts.

##### Charge −1

VASP printed this energy after each step of the relaxation, in eV, and then these last iterations.

```
   1 F= -.85974263E+03 E0= -.85973605E+03  d E =-.131553E-01  mag=     0.0723
   1 F= -.86086007E+03 E0= -.86085275E+03  d E =-.860860E+03  mag=    -0.1412
   2 F= -.86154797E+03 E0= -.86154044E+03  d E =-.861548E+03  mag=    -0.3063
   3 F= -.86212471E+03 E0= -.86211722E+03  d E =-.862125E+03  mag=    -0.1639
   4 F= -.86237003E+03 E0= -.86236378E+03  d E =-.862370E+03  mag=     0.2020
   5 F= -.86254907E+03 E0= -.86254408E+03  d E =-.862549E+03  mag=     0.3817
   1 F= -.86256734E+03 E0= -.86256251E+03  d E =-.966220E-02  mag=     0.3940
   1 F= -.86257173E+03 E0= -.86256718E+03  d E =-.910947E-02  mag=     0.4523
   1 F= -.86271189E+03 E0= -.86270917E+03  d E =-.862712E+03  mag=     0.7719
   2 F= -.86228270E+03 E0= -.86228270E+03  d E =-.862283E+03  mag=     1.0000
   3 F= -.86276443E+03 E0= -.86276443E+03  d E =-.862764E+03  mag=     1.0000
   4 F= -.86280675E+03 E0= -.86280675E+03  d E =-.862807E+03  mag=     1.0000
   5 F= -.86284934E+03 E0= -.86284934E+03  d E =-.862849E+03  mag=     1.0000
   6 F= -.86284712E+03 E0= -.86284712E+03  d E =-.862847E+03  mag=     1.0000
   7 F= -.86286782E+03 E0= -.86286782E+03  d E =-.862868E+03  mag=     1.0000
   8 F= -.86287641E+03 E0= -.86287641E+03  d E =-.862876E+03  mag=     1.0000
   9 F= -.86287923E+03 E0= -.86287923E+03  d E =-.862879E+03  mag=     1.0000
  10 F= -.86286926E+03 E0= -.86286926E+03  d E =-.862869E+03  mag=     1.0000
  11 F= -.86287211E+03 E0= -.86287211E+03  d E =-.862872E+03  mag=     1.0000
  12 F= -.86289203E+03 E0= -.86289203E+03  d E =-.862892E+03  mag=     1.0000
  13 F= -.86286728E+03 E0= -.86286728E+03  d E =-.862867E+03  mag=     1.0000
  14 F= -.86291795E+03 E0= -.86291795E+03  d E =-.862918E+03  mag=     1.0000
  15 F= -.86290918E+03 E0= -.86290918E+03  d E =-.862909E+03  mag=     1.0000
  16 F= -.86292392E+03 E0= -.86292392E+03  d E =-.862924E+03  mag=     1.0000
  17 F= -.86291977E+03 E0= -.86291977E+03  d E =-.862920E+03  mag=     1.0000
  18 F= -.86293095E+03 E0= -.86293095E+03  d E =-.862931E+03  mag=     1.0000
  19 F= -.86292369E+03 E0= -.86292369E+03  d E =-.862924E+03  mag=     1.0000
  20 F= -.86293793E+03 E0= -.86293793E+03  d E =-.862938E+03  mag=     1.0000
  21 F= -.86293614E+03 E0= -.86293614E+03  d E =-.862936E+03  mag=     1.0000
  22 F= -.86294049E+03 E0= -.86294049E+03  d E =-.862940E+03  mag=     1.0000
  23 F= -.86293561E+03 E0= -.86293561E+03  d E =-.862936E+03  mag=     1.0000
  24 F= -.86294233E+03 E0= -.86294233E+03  d E =-.862942E+03  mag=     1.0000
  25 F= -.86293349E+03 E0= -.86293349E+03  d E =-.862933E+03  mag=     1.0000
  26 F= -.86294473E+03 E0= -.86294473E+03  d E =-.862945E+03  mag=     1.0000
  27 F= -.86294053E+03 E0= -.86294053E+03  d E =-.862941E+03  mag=     1.0000
  28 F= -.86294666E+03 E0= -.86294666E+03  d E =-.862947E+03  mag=     1.0000
  29 F= -.86293573E+03 E0= -.86293573E+03  d E =-.862936E+03  mag=     1.0000
  30 F= -.86294830E+03 E0= -.86294830E+03  d E =-.862948E+03  mag=     1.0000
  31 F= -.86289003E+03 E0= -.86289003E+03  d E =-.862890E+03  mag=     1.0000
   1 F= -.86299533E+03 E0= -.86299533E+03  d E =-.666669E-18  mag=     1.0000
   1 F= -.86300167E+03 E0= -.86300167E+03  d E =-.110863E-14  mag=     1.0000
   1 F= -.86302063E+03 E0= -.86302063E+03  d E =-.142691E-16  mag=     1.0000
   1 F= -.86304913E+03 E0= -.86304913E+03  d E =-.271631E-21  mag=     1.0000
   1 F= -.86307177E+03 E0= -.86307177E+03  d E =-.206848E-27  mag=     1.0000
   1 F= -.86310059E+03 E0= -.86310059E+03  d E =-.473034E-14  mag=     1.0000
   1 F= -.86313748E+03 E0= -.86313748E+03  d E =-.165087E-17  mag=     1.0000
   1 F= -.86317312E+03 E0= -.86317312E+03  d E =-.605620E-20  mag=     1.0000
   1 F= -.86320502E+03 E0= -.86320502E+03  d E =-.171591E-18  mag=     1.0000
   1 F= -.86321489E+03 E0= -.86321489E+03  d E =-.166321E-24  mag=     1.0000
   1 F= -.86326134E+03 E0= -.86326134E+03  d E =-.320406E-28  mag=     1.0000
   1 F= -.86328857E+03 E0= -.86328857E+03  d E =-.796137E-25  mag=     1.0000
   1 F= -.86330400E+03 E0= -.86330400E+03  d E =-.310362E-25  mag=     1.0000
   1 F= -.86332321E+03 E0= -.86332321E+03  d E =-.100131E-26  mag=     1.0000
   1 F= -.86333665E+03 E0= -.86333665E+03  d E =-.301331E-26  mag=     1.0000
   1 F= -.86334837E+03 E0= -.86334837E+03  d E =-.652288E-27  mag=     1.0000
   1 F= -.86335233E+03 E0= -.86335233E+03  d E =-.112151E-30  mag=     1.0000
   1 F= -.86335903E+03 E0= -.86335903E+03  d E =-.246126E-30  mag=     1.0000
   1 F= -.86335994E+03 E0= -.86335994E+03  d E =-.112276E-28  mag=     1.0000
   1 F= -.86336681E+03 E0= -.86336681E+03  d E =-.195820E-30  mag=     1.0000
   1 F= -.86336712E+03 E0= -.86336712E+03  d E =-.360762E-29  mag=     1.0000

       N       E                     dE             d eps       ncg     rms          rms(c)
DAV:   1    -0.863367061745E+03   -0.86337E+03   -0.80478E-04   930   0.249E-01    0.491E-02
DAV:   2    -0.863367103359E+03   -0.41614E-04   -0.43419E-04   900   0.757E-02    0.602E-02
DAV:   3    -0.863367115870E+03   -0.12510E-04   -0.15383E-04   900   0.386E-02
   1 F= -.86336712E+03 E0= -.86336712E+03  d E =-.360762E-29  mag=     1.0000

  free  energy   TOTEN  =      -863.36711587 eV
  energy  without entropy=     -863.36711587  energy(sigma->0) =     -863.36711587
```

It has 3 electrons more than the nominal charges would give. It started from the perfect crystal's positions, with the bonds round one or two ions bent to hold the extra charge, slightly shaken. In 60 steps F fell by 3.62 eV, E0 ended at −863.3671 eV, and the largest force ended at 0.165 eV/Å. The cell's moment is 1.00 μB, against 0.00 without the defect. The last 53 of those steps, a run of their own, and the second sampling of k took 144 min of wall time on 60 CPU cores.

Its atoms are B 1 to 4, Al 5 to 10, P 11 to 15, Cl 16 to 87, Co 88 to 91 and Cu 92 to 108. These are the relaxed atoms nearest to the defect, and any others that moved far, with the moments that VASP found in their spheres.

| Atom | From the defect (Å) | Offset x, y, z (Å) | Moved (Å) | Moment (μB) |
|---|---|---|---|---|
| P13 (the defect's) | 0.00 | 0.00 0.00 0.00 | 2.28 | 0.38 |
| Cl72 | 2.05 | −1.91 −0.30 0.68 | 1.27 | 0.09 |
| Co90 | 2.34 | 0.18 −2.33 −0.23 | 0.34 | 2.62 |
| Cl71 | 2.82 | 0.90 2.42 1.14 | 0.69 | 0.01 |
| Cl77 | 3.10 | 2.89 0.64 −0.91 | 0.46 | 0.00 |
| Cl42 | 3.48 | 0.49 0.10 −3.44 | 0.23 | 0.02 |
| Cl66 | 3.54 | 1.16 −0.06 3.35 | 0.17 | −0.03 |
| Cl25 | 3.60 | −1.99 2.32 −1.90 | 0.15 | 0.00 |
| Al7 | 3.73 | 2.13 1.32 −2.76 | 0.22 | 0.00 |
| Cl38 | 3.85 | 1.86 −2.93 −1.68 | 0.32 | 0.04 |
| Cl73 | 3.94 | 0.58 −3.46 1.79 | 0.09 | −0.01 |
| Cl39 | 4.06 | −1.66 −3.60 −0.86 | 0.30 | 0.03 |
| Co91 | 4.14 | 2.03 −2.14 2.90 | 0.10 | −2.67 |
| Cl52 | 4.17 | 3.65 −1.42 1.44 | 0.11 | −0.04 |
| Cl86 | 4.43 | −2.98 2.28 2.36 | 0.41 | 0.00 |
| Cu97 | 4.54 | 1.01 −2.39 −3.72 | 0.41 | 0.01 |
| Cu96 | 4.63 | −1.24 −3.36 −2.94 | 0.32 | 0.01 |
| Cl57 | 4.99 | −4.60 −1.89 0.43 | 0.52 | 0.00 |
| Cu98 | 6.53 | 0.35 −4.90 −4.30 | 0.34 | 0.00 |

These pairs are much closer than any of their kind in the perfect crystal: P–Co at 2.34 Å.

VASP's levels round the last filled one were these, in eV.

```
 spin component 1
 k-point     1 :       0.1880    0.3950    0.4580
  band No.  band energies     occupation
    387       2.3079      1.00000
    388       2.3196      1.00000
    389       2.3704      1.00000
    390       2.3756      1.00000
    391       2.4239      1.00000
    392       2.4727      1.00000
    393       3.4012      0.00000
    394       3.5412      0.00000
    395       3.8739      0.00000
    396       3.8943      0.00000
    397       3.9810      0.00000
    398       4.0487      0.00000
 spin component 2
 k-point     1 :       0.1880    0.3950    0.4580
  band No.  band energies     occupation
    386       2.3075      1.00000
    387       2.3180      1.00000
    388       2.3701      1.00000
    389       2.3746      1.00000
    390       2.4236      1.00000
    391       2.4732      1.00000
    392       3.3394      0.00000
    393       3.3982      0.00000
    394       3.7209      0.00000
    395       3.9927      0.00000
    396       4.1313      0.00000
    397       4.1817      0.00000
```

The mean potential at the atoms differs from the perfect cell's so that −0.043 eV is added to each, and the perfect cell's highest filled level, 2.426 eV, is taken away. The shares are from VASP's projections on the atoms.

| Spin | Band | Level (eV) | Filling | Atoms spanned | Largest shares |
|---|---|---|---|---|---|
| up | 392 | 0.00 | 1.00 | 1.8 | Cu92 74%, Cu98 10%, Cl45 7% |
| up | 393 | 0.93 | 0.00 | 4.7 | P12 34%, Cl68 16%, Cl33 16% |
| down | 391 | 0.00 | 1.00 | 1.8 | Cu92 74%, Cu98 10%, Cl45 6% |
| down | 392 | 0.87 | 0.00 | 6.6 | Co90 22%, P15 21%, Cl71 15% |

VASP's potentials at the atoms were these, in eV.

```
       1 -33.7931       2 -33.6744       3 -33.7566       4 -33.5705       5 -81.5068
       6 -81.7888       7 -81.4069       8 -81.8139       9 -81.4312      10 -81.4861
      11 -91.6138      12 -94.4086      13 -89.0096      14 -91.7143      15 -93.4191
      16 -96.9840      17 -97.5197      18 -97.5241      19 -97.4421      20 -96.7184
      21 -97.0716      22 -96.1416      23 -96.8767      24 -96.9739      25 -95.9144
      26 -97.0707      27 -96.8417      28 -96.5701      29 -97.2333      30 -97.4959
      31 -97.0058      32 -98.6390      33 -99.2763      34 -99.2573      35 -99.2839
      36 -96.4893      37 -96.8778      38 -97.0926      39 -96.5821      40 -96.8782
      41 -96.1358      42 -96.5982      43 -96.6830      44 -97.1726      45 -95.9616
      46 -96.8320      47 -96.6103      48 -96.4950      49 -97.4015      50 -96.5372
      51 -97.1520      52 -97.0870      53 -97.6182      54 -97.6194      55 -97.5659
      56 -96.8952      57 -96.9087      58 -97.0311      59 -97.0484      60 -96.8159
      61 -96.8774      62 -96.9284      63 -96.9671      64 -96.5280      65 -97.2581
      66 -97.4597      67 -96.8634      68 -99.2919      69 -98.6577      70 -98.6299
      71 -98.3614      72 -96.8768      73 -96.7361      74 -97.2510      75 -96.8023
      76 -96.7982      77 -96.2076      78 -97.0671      79 -96.7317      80 -97.1862
      81 -96.0814      82 -96.6798      83 -96.8782      84 -96.5692      85 -97.3181
      86 -96.3563      87 -97.2492      88 -92.0339      89 -92.0589      90 -91.5824
      91 -92.1122      92 -72.0684      93 -73.5759      94 -72.6397      95 -72.8737
      96 -73.1256      97 -73.0340      98 -72.7096      99 -72.4964     100 -72.1790
     101 -73.5813     102 -72.6298     103 -72.7023     104 -72.5302     105 -73.1572
     106 -73.1716     107 -72.7831     108 -72.3983
```

The point-charge model gives +0.276 eV for the images. Beyond 6.31 Å the 64 far atoms' potentials differ from the model's by −0.085 V, with a scatter of 0.069 V. So E_corr = 0.276 − (−1)(−0.085) = +0.191 eV.

E_defect − E_perfect = −863.3671 − (−869.9112) = 6.544 eV.

With the second sampling of k the same atoms gave this.

```
   1 F= -.86336351E+03 E0= -.86336351E+03  d E =-.323327E-11  mag=     1.0000
```

There the difference is −863.3635 − (−869.8993) = 6.536 eV. The error bar is √(0.008² + 0.069² + 0.008²), which is rounded to 0.07 eV.

Against the pure elements, with E_F = 0, E_f = 6.544 + (0.191) + (−10.534) − (−8.894) + (−1)(2.439) = 2.66 ± 0.07 eV. It becomes 2.66 + (0.04) − (−0.10) = 2.79 eV when fixed by the rival phases.

##### Its transition levels

Of these states, that at 0 is lowest for every Fermi level in the gap.

#### The P-on-B antisite, on site B2

##### Charge +2, started with one P oxidised by two

VASP printed this energy after each step of the relaxation, in eV, and then these last iterations.

```
   1 F= -.86758471E+03 E0= -.86758028E+03  d E =-.884830E-02  mag=    -0.0000
   1 F= -.87005522E+03 E0= -.87005021E+03  d E =-.870055E+03  mag=    -0.0000
   2 F= -.87080952E+03 E0= -.87080367E+03  d E =-.870810E+03  mag=    -0.0000
   3 F= -.87156861E+03 E0= -.87156293E+03  d E =-.871569E+03  mag=    -0.0000
   4 F= -.87192672E+03 E0= -.87192048E+03  d E =-.871927E+03  mag=    -0.0000
   5 F= -.87183265E+03 E0= -.87182627E+03  d E =-.871833E+03  mag=     0.0005
   6 F= -.87144147E+03 E0= -.87143581E+03  d E =-.871441E+03  mag=    -0.0020
   7 F= -.87215864E+03 E0= -.87215238E+03  d E =-.872159E+03  mag=     0.0000
   8 F= -.87270835E+03 E0= -.87270414E+03  d E =-.872708E+03  mag=    -0.1193
   9 F= -.87306295E+03 E0= -.87305907E+03  d E =-.873063E+03  mag=    -0.0903
  10 F= -.87333566E+03 E0= -.87333092E+03  d E =-.873336E+03  mag=    -0.0704
  11 F= -.87210206E+03 E0= -.87209776E+03  d E =-.872102E+03  mag=    -0.2177
  12 F= -.87364422E+03 E0= -.87364015E+03  d E =-.873644E+03  mag=    -0.1955
  13 F= -.87305500E+03 E0= -.87305120E+03  d E =-.873055E+03  mag=    -0.0991
  14 F= -.87376676E+03 E0= -.87376300E+03  d E =-.873767E+03  mag=    -0.0837
  15 F= -.87366436E+03 E0= -.87366032E+03  d E =-.873664E+03  mag=    -0.1818
  16 F= -.87385830E+03 E0= -.87385436E+03  d E =-.873858E+03  mag=    -0.1095
  17 F= -.87384646E+03 E0= -.87384285E+03  d E =-.873846E+03  mag=    -0.0241
  18 F= -.87385321E+03 E0= -.87384941E+03  d E =-.873853E+03  mag=    -0.0778
  19 F= -.87387087E+03 E0= -.87386629E+03  d E =-.873871E+03  mag=    -0.1607
  20 F= -.87402389E+03 E0= -.87402002E+03  d E =-.874024E+03  mag=    -0.1209
  21 F= -.87408703E+03 E0= -.87408300E+03  d E =-.874087E+03  mag=    -0.1605
  22 F= -.87414314E+03 E0= -.87413876E+03  d E =-.874143E+03  mag=    -0.2153
  23 F= -.87392331E+03 E0= -.87391833E+03  d E =-.873923E+03  mag=    -0.3369
  24 F= -.87417058E+03 E0= -.87416642E+03  d E =-.874171E+03  mag=    -0.1925
  25 F= -.87418657E+03 E0= -.87418235E+03  d E =-.874187E+03  mag=    -0.1954
  26 F= -.87412042E+03 E0= -.87411637E+03  d E =-.874120E+03  mag=    -0.2301
  27 F= -.87424979E+03 E0= -.87424587E+03  d E =-.874250E+03  mag=    -0.2123
  28 F= -.87432215E+03 E0= -.87431763E+03  d E =-.874322E+03  mag=    -0.2628
   1 F= -.87433833E+03 E0= -.87433263E+03  d E =-.114031E-01  mag=    -0.2470
   1 F= -.87434029E+03 E0= -.87433668E+03  d E =-.721783E-02  mag=     2.0000
   1 F= -.87445214E+03 E0= -.87444823E+03  d E =-.874452E+03  mag=     2.0000
   2 F= -.87446988E+03 E0= -.87446588E+03  d E =-.874470E+03  mag=     2.0000
   3 F= -.87448454E+03 E0= -.87448081E+03  d E =-.874485E+03  mag=     2.0000
   4 F= -.87446698E+03 E0= -.87446338E+03  d E =-.874467E+03  mag=     2.0000
   5 F= -.87354132E+03 E0= -.87353899E+03  d E =-.873541E+03  mag=     2.0000
   6 F= -.87433423E+03 E0= -.87433169E+03  d E =-.874334E+03  mag=     2.0000
   7 F= -.87448570E+03 E0= -.87448271E+03  d E =-.874486E+03  mag=     2.0000
   8 F= -.87448598E+03 E0= -.87448321E+03  d E =-.874486E+03  mag=     2.0000
   9 F= -.87451235E+03 E0= -.87450893E+03  d E =-.874512E+03  mag=     2.0000
  10 F= -.87446776E+03 E0= -.87446421E+03  d E =-.874468E+03  mag=     2.0000
  11 F= -.87453161E+03 E0= -.87452840E+03  d E =-.874532E+03  mag=     2.0000
  12 F= -.87447804E+03 E0= -.87447440E+03  d E =-.874478E+03  mag=     2.0000
  13 F= -.87450455E+03 E0= -.87450153E+03  d E =-.874505E+03  mag=     2.0000
  14 F= -.87437106E+03 E0= -.87436828E+03  d E =-.874371E+03  mag=     2.0000
  15 F= -.87367611E+03 E0= -.87367297E+03  d E =-.873676E+03  mag=     2.0000
  16 F= -.87431016E+03 E0= -.87430622E+03  d E =-.874310E+03  mag=     2.0000
  17 F= -.87434729E+03 E0= -.87434436E+03  d E =-.874347E+03  mag=     2.0000
  18 F= -.87435860E+03 E0= -.87435528E+03  d E =-.874359E+03  mag=     2.0000
   1 F= -.87437080E+03 E0= -.87436655E+03  d E =-.849584E-02  mag=     2.0000
   1 F= -.87453795E+03 E0= -.87453484E+03  d E =-.621339E-02  mag=     2.0000
   1 F= -.87453698E+03 E0= -.87453383E+03  d E =-.629666E-02  mag=     1.9971
   1 F= -.87339015E+03 E0= -.87339015E+03  d E =-.873390E+03  mag=     1.4939
   1 F= -.87310781E+03 E0= -.87310377E+03  d E =-.808243E-02  mag=     2.0000
   1 F= -.87452147E+03 E0= -.87451722E+03  d E =-.849878E-02  mag=    -6.3907
   1 F= -.87455974E+03 E0= -.87455647E+03  d E =-.653704E-02  mag=     2.0000
   1 F= -.87455421E+03 E0= -.87455098E+03  d E =-.646698E-02  mag=     2.0000
   1 F= -.87456959E+03 E0= -.87456646E+03  d E =-.626223E-02  mag=     1.9997
   1 F= -.87457685E+03 E0= -.87457358E+03  d E =-.654071E-02  mag=     1.9571
   1 F= -.87457474E+03 E0= -.87457156E+03  d E =-.636892E-02  mag=     1.9885
   1 F= -.87453698E+03 E0= -.87453383E+03  d E =-.629672E-02  mag=     1.9971
   1 F= -.87344087E+03 E0= -.87344087E+03  d E =-.873441E+03  mag=     1.4728
   1 F= -.87305371E+03 E0= -.87304994E+03  d E =-.754201E-02  mag=     2.0000
   1 F= -.87454249E+03 E0= -.87453897E+03  d E =-.704579E-02  mag=     2.0000
   1 F= -.87455837E+03 E0= -.87455598E+03  d E =-.479285E-02  mag=     2.0000
   1 F= -.87455956E+03 E0= -.87455665E+03  d E =-.581824E-02  mag=     2.0000
   1 F= -.87456946E+03 E0= -.87456641E+03  d E =-.610424E-02  mag=     2.0048
   1 F= -.87457235E+03 E0= -.87456914E+03  d E =-.642891E-02  mag=     2.0003

       N       E                     dE             d eps       ncg     rms          rms(c)
...
DAV:  14    -0.874575158018E+03   -0.26975E-03   -0.84955E-03  2475   0.436E-01    0.709E-01
DAV:  15    -0.874574380165E+03    0.77785E-03   -0.23566E-03  1695   0.300E-01    0.463E-01
DAV:  16    -0.874572981080E+03    0.13991E-02   -0.34287E-03  1815   0.407E-01    0.357E-01
DAV:  17    -0.874572284136E+03    0.69694E-03   -0.46641E-03  2700   0.313E-01    0.209E-01
DAV:  18    -0.874572394583E+03   -0.11045E-03   -0.23101E-03  2340   0.205E-01    0.175E-01
DAV:  19    -0.874572350290E+03    0.44293E-04   -0.19740E-04   930   0.101E-01
   1 F= -.87457235E+03 E0= -.87456914E+03  d E =-.642891E-02  mag=     2.0003

  free  energy   TOTEN  =      -874.57235029 eV
  energy  without entropy=     -874.56592138  energy(sigma->0) =     -874.56913583
```

It started from the atoms of charge 0, with that cation's neighbours drawn in. In 68 steps F fell by 6.99 eV, E0 ended at −874.5691 eV, and the largest force ended at 0.050 eV/Å. The cell's moment is 2.00 μB, against 0.00 without the defect. The last 8 of those steps, a run of their own, and the second sampling of k took 147 min of wall time on 60 CPU cores.

Its atoms are B 1 to 3, Al 4 to 9, P 10 to 14, Cl 15 to 86, Co 87 to 90 and Cu 91 to 108. These are the relaxed atoms nearest to the defect, and any others that moved far, with the moments that VASP found in their spheres.

| Atom | From the defect (Å) | Offset x, y, z (Å) | Moved (Å) | Moment (μB) |
|---|---|---|---|---|
| P10 (the defect's) | 0.00 | 0.00 0.00 0.00 | 0.66 | 0.00 |
| Cl49 | 2.03 | 1.64 −0.41 −1.12 | 0.47 | 0.00 |
| Cl83 | 2.05 | −0.63 1.81 −0.72 | 0.93 | 0.00 |
| Cl86 | 2.18 | −1.38 −1.27 −1.10 | 0.27 | 0.00 |
| Cl48 | 3.09 | 0.88 −1.76 2.38 | 1.05 | 0.06 |
| Cl77 | 3.64 | −1.54 0.84 3.19 | 0.17 | 0.00 |
| Cl42 | 3.65 | 1.69 1.89 2.63 | 0.18 | 0.00 |
| Cu99 | 3.76 | −0.87 −3.47 −1.15 | 0.22 | 0.04 |
| Cu94 | 4.08 | 1.25 −3.65 1.35 | 0.40 | 0.22 |
| Cl68 | 4.12 | −4.07 0.60 0.18 | 0.17 | 0.00 |
| Cl79 | 4.14 | −2.67 −2.52 1.92 | 0.26 | 0.03 |
| Cl54 | 4.23 | 1.02 1.82 −3.68 | 0.17 | 0.00 |
| Cu106 | 4.23 | −1.03 −2.29 3.40 | 0.52 | 0.21 |
| Cl52 | 4.38 | 2.74 3.12 −1.39 | 0.16 | 0.00 |
| Cl36 | 5.24 | −1.85 4.64 −1.58 | 0.38 | 0.00 |
| Cu107 | 5.62 | −1.76 −4.92 2.07 | 0.51 | 0.17 |
| Cu105 | 5.88 | −3.51 −2.69 3.88 | 0.44 | 0.07 |
| Cl73 | 5.92 | −0.39 −2.11 5.52 | 0.41 | 0.06 |

VASP's levels round the last filled one were these, in eV.

```
 spin component 1
 k-point     1 :       0.1880    0.3950    0.4580
  band No.  band energies     occupation
    390       1.9293      1.00000
    391       1.9382      1.00000
    392       1.9546      1.00000
    393       1.9778      1.00000
    394       1.9960      1.00000
    395       2.0283      1.00000
    396       3.6606      0.00000
    397       3.6895      0.00000
    398       3.9187      0.00000
    399       3.9554      0.00000
    400       3.9584      0.00000
    401       3.9953      0.00000
 spin component 2
 k-point     1 :       0.1880    0.3950    0.4580
  band No.  band energies     occupation
    388       2.0154      1.00000
    389       2.0292      1.00000
    390       2.0461      1.00000
    391       2.0573      1.00000
    392       2.1086      0.96145
    393       2.1146      0.91054
    394       2.1497      0.12801
    395       2.2770      0.00000
    396       3.6567      0.00000
    397       3.6838      0.00000
    398       4.1485      0.00000
    399       4.1621      0.00000
```

The mean potential at the atoms differs from the perfect cell's so that +0.007 eV is added to each, and the perfect cell's highest filled level, 2.426 eV, is taken away. The shares are from VASP's projections on the atoms.

| Spin | Band | Level (eV) | Filling | Atoms spanned | Largest shares |
|---|---|---|---|---|---|
| up | 395 | −0.39 | 1.00 | 1.7 | Cu93 77%, Cl46 3%, Cl25 3% |
| up | 396 | 1.24 | 0.00 | 4.6 | P14 34%, Cl68 16%, Cl70 16% |
| down | 393 | −0.30 | 0.91 | 9.3 | Cu100 19%, Cu106 18%, Cu107 13% |
| down | 394 | −0.27 | 0.13 | 8.1 | Cu91 20%, Cu98 19%, Cu108 17% |

The orbital that holds the hole, or part of it, spans 8.1 atoms and lies near the valence band's edge, so the hole has gone to the band. From this start the defect doesn't localise that carrier, so this isn't counted as a charge state of its own. The carrier is taken as free, which leaves out any weaker binding.

##### Charge +1

VASP printed this energy after each step of the relaxation, in eV, and then these last iterations.

```
   1 F= -.86859233E+03 E0= -.86859014E+03  d E =-.437324E-02  mag=     1.0000
   1 F= -.87089744E+03 E0= -.87089744E+03  d E =-.870897E+03  mag=     1.0000
   2 F= -.87143559E+03 E0= -.87143148E+03  d E =-.871436E+03  mag=     1.0000
   3 F= -.87177717E+03 E0= -.87177189E+03  d E =-.871777E+03  mag=     1.0000
   4 F= -.87193513E+03 E0= -.87192973E+03  d E =-.871935E+03  mag=     1.0000
   5 F= -.87195073E+03 E0= -.87194553E+03  d E =-.871951E+03  mag=     1.0000
   6 F= -.87212864E+03 E0= -.87212345E+03  d E =-.872129E+03  mag=     1.0000
   7 F= -.87217618E+03 E0= -.87217112E+03  d E =-.872176E+03  mag=     1.0000
   8 F= -.87220877E+03 E0= -.87220367E+03  d E =-.872209E+03  mag=     1.0000
   9 F= -.87225745E+03 E0= -.87225236E+03  d E =-.872257E+03  mag=     1.0000
  10 F= -.87227368E+03 E0= -.87226859E+03  d E =-.872274E+03  mag=     1.0000
  11 F= -.87229467E+03 E0= -.87228958E+03  d E =-.872295E+03  mag=     1.0000
  12 F= -.87227919E+03 E0= -.87227418E+03  d E =-.872279E+03  mag=     1.0000
  13 F= -.87230418E+03 E0= -.87229919E+03  d E =-.872304E+03  mag=     1.0000
  14 F= -.87228997E+03 E0= -.87228488E+03  d E =-.872290E+03  mag=     1.0000
  15 F= -.87228967E+03 E0= -.87228462E+03  d E =-.872290E+03  mag=     1.0000
  16 F= -.87225869E+03 E0= -.87225366E+03  d E =-.872259E+03  mag=     1.0000
  17 F= -.87230273E+03 E0= -.87229767E+03  d E =-.872303E+03  mag=     1.0000
  18 F= -.87227531E+03 E0= -.87227029E+03  d E =-.872275E+03  mag=     1.0000
  19 F= -.87230988E+03 E0= -.87230484E+03  d E =-.872310E+03  mag=     1.0000
  20 F= -.87228850E+03 E0= -.87228341E+03  d E =-.872288E+03  mag=     1.0000
   1 F= -.87231439E+03 E0= -.87230920E+03  d E =-.103656E-01  mag=     1.0000
   1 F= -.87230591E+03 E0= -.87230083E+03  d E =-.101524E-01  mag=     1.0000
   1 F= -.87231178E+03 E0= -.87230653E+03  d E =-.104994E-01  mag=     1.0000
   1 F= -.87232100E+03 E0= -.87231607E+03  d E =-.985885E-02  mag=     1.0000
   1 F= -.87232438E+03 E0= -.87231954E+03  d E =-.968211E-02  mag=     1.0000
   1 F= -.87232987E+03 E0= -.87232547E+03  d E =-.878814E-02  mag=     1.0000
   1 F= -.87233183E+03 E0= -.87232674E+03  d E =-.101732E-01  mag=     1.0000
   1 F= -.87174165E+03 E0= -.87173660E+03  d E =-.100952E-01  mag=     1.0000
   1 F= -.87231688E+03 E0= -.87231173E+03  d E =-.102971E-01  mag=     1.0000

       N       E                     dE             d eps       ncg     rms          rms(c)
DAV:   1    -0.872317293026E+03   -0.87232E+03   -0.61201E-03  1048   0.179E-01    0.765E-01
DAV:   2    -0.872316854932E+03    0.43809E-03   -0.10986E-03   912   0.132E-01    0.395E-01
DAV:   3    -0.872316875400E+03   -0.20468E-04   -0.82509E-04   864   0.651E-02
   1 F= -.87231688E+03 E0= -.87231173E+03  d E =-.102971E-01  mag=     1.0000

  free  energy   TOTEN  =      -872.31687540 eV
  energy  without entropy=     -872.30657829  energy(sigma->0) =     -872.31172684
```

It started from the perfect crystal's positions, with the bonds round one or two ions bent to hold the extra charge, slightly shaken. In 30 steps F fell by 3.72 eV, E0 ended at −872.3117 eV, and the largest force ended at 0.116 eV/Å. The cell's moment is 1.00 μB, against 0.00 without the defect. The relaxation and the second sampling of k took 439 min of wall time on 16 CPU cores.

Its atoms are B 1 to 3, Al 4 to 9, P 10 to 14, Cl 15 to 86, Co 87 to 90 and Cu 91 to 108. These are the relaxed atoms nearest to the defect, and any others that moved far, with the moments that VASP found in their spheres.

| Atom | From the defect (Å) | Offset x, y, z (Å) | Moved (Å) | Moment (μB) |
|---|---|---|---|---|
| P10 (the defect's) | 0.00 | 0.00 0.00 0.00 | 0.34 | 0.00 |
| Cl49 | 2.04 | 1.60 −0.18 −1.25 | 0.21 | 0.00 |
| Cl83 | 2.05 | −0.43 2.00 −0.10 | 0.39 | 0.00 |
| Cl86 | 2.14 | −1.53 −0.73 −1.31 | 0.70 | 0.00 |
| Cl48 | 3.12 | 1.16 −0.84 2.77 | 1.10 | 0.04 |
| Cu99 | 3.31 | −0.98 −2.97 −1.09 | 0.23 | 0.03 |
| Cu94 | 3.49 | 1.05 −2.78 1.82 | 0.04 | 0.16 |
| Cl79 | 3.69 | −2.63 −1.60 2.03 | 0.21 | 0.00 |
| Cu106 | 3.87 | −0.80 −1.64 3.41 | 0.28 | 0.09 |
| Cl77 | 4.11 | −1.51 1.52 3.51 | 0.10 | 0.00 |
| Cl68 | 4.18 | −3.97 1.25 0.42 | 0.11 | 0.00 |
| Cl45 | 4.20 | −0.32 −4.13 0.70 | 0.21 | 0.02 |
| Cl54 | 4.23 | 0.89 2.43 −3.35 | 0.05 | 0.00 |
| Cl30 | 4.30 | 3.08 −2.96 0.49 | 0.09 | 0.01 |
| Cl73 | 5.91 | −0.33 −1.53 5.70 | 0.33 | 0.05 |
| Cl22 | 6.08 | 3.19 −0.44 5.16 | 0.34 | 0.00 |
| Cl56 | 9.21 | 5.22 7.16 −2.49 | 0.35 | 0.00 |

VASP's levels round the last filled one were these, in eV.

```
 spin component 1
 k-point     1 :       0.1880    0.3950    0.4580
  band No.  band energies     occupation
    390       2.0537      1.00000
    391       2.0648      1.00000
    392       2.0866      1.00000
    393       2.0959      1.00000
    394       2.1175      1.00000
    395       2.1309      1.00000
    396       3.5596      0.00000
    397       3.5918      0.00000
    398       3.9048      0.00000
    399       3.9321      0.00000
    400       3.9930      0.00000
    401       4.0019      0.00000
 spin component 2
 k-point     1 :       0.1880    0.3950    0.4580
  band No.  band energies     occupation
    389       2.1379      1.00000
    390       2.1487      1.00000
    391       2.1640      1.00000
    392       2.1928      1.00000
    393       2.2005      1.00000
    394       2.3012      0.66560
    395       2.3133      0.33440
    396       3.5545      0.00000
    397       3.5881      0.00000
    398       4.1027      0.00000
    399       4.2009      0.00000
    400       4.2734      0.00000
```

The mean potential at the atoms differs from the perfect cell's so that −0.022 eV is added to each, and the perfect cell's highest filled level, 2.426 eV, is taken away. The shares are from VASP's projections on the atoms.

| Spin | Band | Level (eV) | Filling | Atoms spanned | Largest shares |
|---|---|---|---|---|---|
| up | 395 | −0.32 | 1.00 | 1.8 | Cu95 74%, Cu100 9%, Cl71 4% |
| up | 396 | 1.11 | 0.00 | 4.7 | P14 34%, Cl31 16%, Cl68 16% |
| down | 394 | −0.15 | 0.67 | 7.9 | Cu91 24%, Cu98 17%, Cu108 16% |
| down | 395 | −0.13 | 0.33 | 9.1 | Cu94 22%, Cu100 14%, Cu106 13% |

The orbital that holds the hole, or part of it, spans 7.9 atoms and lies near the valence band's edge, so the hole has gone to the band. From this start the defect doesn't localise that carrier, so this isn't counted as a charge state of its own. The carrier is taken as free, which leaves out any weaker binding.

##### Charge 0

VASP printed this energy after each step of the relaxation, in eV, and then these last iterations.

```
   1 F= -.86947788E+03 E0= -.86947788E+03  d E =-.682238E-14  mag=    -0.0004
   1 F= -.86875652E+03 E0= -.86875652E+03  d E =-.876100E-12  mag=    -1.9999
   1 F= -.86875899E+03 E0= -.86875899E+03  d E =-.288233E-16  mag=    -2.0025
   1 F= -.86968525E+03 E0= -.86968525E+03  d E =-.569174E-15  mag=     0.0000
   1 F= -.86984411E+03 E0= -.86984411E+03  d E =-.959586E-20  mag=     0.0037
   1 F= -.86987673E+03 E0= -.86987673E+03  d E =-.737625E-13  mag=    -0.0000
   1 F= -.86990646E+03 E0= -.86990646E+03  d E =-.199356E-17  mag=    -0.0000
   1 F= -.86991494E+03 E0= -.86991494E+03  d E =-.237167E-13  mag=     0.0007
   1 F= -.86994308E+03 E0= -.86994308E+03  d E =-.542250E-24  mag=    -0.0000
   1 F= -.86986241E+03 E0= -.86986241E+03  d E =-.976738E-27  mag=    -0.0002
   1 F= -.86996046E+03 E0= -.86996046E+03  d E =-.536228E-32  mag=     0.0115
   1 F= -.86995981E+03 E0= -.86995981E+03  d E =-.279016E-18  mag=    -0.0000
   1 F= -.86995861E+03 E0= -.86995861E+03  d E =-.708919E-25  mag=     0.0003
   1 F= -.86996795E+03 E0= -.86996795E+03  d E =-.278041E-22  mag=    -0.0000
   1 F= -.86996501E+03 E0= -.86996501E+03  d E =-.212130E-26  mag=     0.0002

       N       E                     dE             d eps       ncg     rms          rms(c)
...
DAV:  15    -0.869965259487E+03    0.10716E-02   -0.23625E-02  2792   0.702E-01    0.263E-01
DAV:  16    -0.869965747536E+03   -0.48805E-03   -0.87894E-03  2264   0.264E-01    0.181E-01
DAV:  17    -0.869965283323E+03    0.46421E-03   -0.27295E-04  1000   0.226E-01    0.161E-01
DAV:  18    -0.869964690036E+03    0.59329E-03   -0.30912E-03  1840   0.608E-01    0.121E-01
DAV:  19    -0.869965075318E+03   -0.38528E-03   -0.47182E-03  2088   0.153E-01    0.979E-02
DAV:  20    -0.869965008283E+03    0.67035E-04   -0.17371E-04   936   0.104E-01
   1 F= -.86996501E+03 E0= -.86996501E+03  d E =-.212130E-26  mag=     0.0002

  free  energy   TOTEN  =      -869.96500828 eV
  energy  without entropy=     -869.96500828  energy(sigma->0) =     -869.96500828
```

At this charge every ion could keep its nominal one. It started from PET-MAD's structure, slightly shaken. In 15 steps F fell by 0.49 eV, E0 ended at −869.9650 eV, and the largest force ended at 0.082 eV/Å. The cell's moment is 0.00 μB, against 0.00 without the defect. The relaxation and the second sampling of k took 273 min of wall time on 16 CPU cores.

Its atoms are B 1 to 3, Al 4 to 9, P 10 to 14, Cl 15 to 86, Co 87 to 90 and Cu 91 to 108. These are the relaxed atoms nearest to the defect, and any others that moved far, with the moments that VASP found in their spheres.

| Atom | From the defect (Å) | Offset x, y, z (Å) | Moved (Å) | Moment (μB) |
|---|---|---|---|---|
| P10 (the defect's) | 0.00 | 0.00 0.00 0.00 | 0.67 | 0.00 |
| Cl49 | 2.03 | 1.76 −0.26 −0.97 | 0.60 | 0.00 |
| Cl83 | 2.06 | −0.53 1.89 −0.61 | 0.84 | 0.00 |
| Cl86 | 2.17 | −1.23 −1.15 −1.38 | 0.43 | 0.00 |
| Cl48 | 3.04 | 1.29 −1.44 2.35 | 1.04 | 0.00 |
| Cu99 | 3.59 | −0.70 −3.33 −1.15 | 0.24 | −0.01 |
| Cl77 | 3.62 | −1.37 1.04 3.18 | 0.11 | 0.00 |
| Cu106 | 3.77 | −0.76 −2.01 3.10 | 0.19 | 0.01 |
| Cu94 | 3.79 | 0.82 −3.37 1.52 | 0.34 | 0.00 |
| Cl79 | 3.79 | −2.60 −2.12 1.77 | 0.10 | 0.00 |
| Cl42 | 3.84 | 1.87 2.07 2.64 | 0.12 | 0.00 |
| Cl68 | 3.97 | −3.91 0.72 0.11 | 0.16 | 0.00 |
| Cl54 | 4.28 | 1.14 1.89 −3.66 | 0.14 | 0.00 |
| Cl69 | 4.55 | −3.18 1.44 −2.92 | 0.26 | 0.00 |
| Cl36 | 5.29 | −1.67 4.74 −1.66 | 0.31 | 0.00 |

VASP's levels round the last filled one were these, in eV.

```
 spin component 1
 k-point     1 :       0.1880    0.3950    0.4580
  band No.  band energies     occupation
    390       2.3592      1.00000
    391       2.3802      1.00000
    392       2.3982      1.00000
    393       2.4558      1.00000
    394       2.4655      1.00000
    395       2.5019      1.00000
    396       3.4634      0.00000
    397       3.5242      0.00000
    398       3.8919      0.00000
    399       4.0077      0.00000
    400       4.0173      0.00000
    401       4.0904      0.00000
 spin component 2
 k-point     1 :       0.1880    0.3950    0.4580
  band No.  band energies     occupation
    390       2.3599      1.00000
    391       2.3807      1.00000
    392       2.3993      1.00000
    393       2.4547      1.00000
    394       2.4638      1.00000
    395       2.5022      1.00000
    396       3.4591      0.00000
    397       3.5194      0.00000
    398       4.0980      0.00000
    399       4.1664      0.00000
    400       4.2531      0.00000
    401       4.3089      0.00000
```

The mean potential at the atoms differs from the perfect cell's so that −0.057 eV is added to each, and the perfect cell's highest filled level, 2.426 eV, is taken away. The shares are from VASP's projections on the atoms.

| Spin | Band | Level (eV) | Filling | Atoms spanned | Largest shares |
|---|---|---|---|---|---|
| up | 395 | 0.02 | 1.00 | 2.1 | Cu91 67%, Cu98 12%, Cl44 6% |
| up | 396 | 0.98 | 0.00 | 4.7 | P14 34%, Cl31 16%, Cl68 16% |
| down | 395 | 0.02 | 1.00 | 2.2 | Cu91 66%, Cu98 12%, Cl44 6% |
| down | 396 | 0.98 | 0.00 | 4.8 | P14 33%, Cl31 16%, Cl68 16% |

E_defect − E_perfect = −869.9650 − (−869.9112) = −0.054 eV.

With the second sampling of k the same atoms gave this.

```
   1 F= -.86995167E+03 E0= -.86995167E+03  d E =-.159185E-31  mag=    -0.0000
```

There the difference is −869.9517 − (−869.8993) = −0.052 eV. The error bar is √(0.001² + 0.006²), which is rounded to 0.01 eV.

Against the pure elements, with E_F = 0, E_f = −0.054 + (−7.321) − (−8.894) = 1.52 ± 0.01 eV. It becomes 1.52 + (−1.11) − (−0.10) = 0.51 eV when fixed by the rival phases.

##### Charge −1

VASP printed this energy after each step of the relaxation, in eV, and then these last iterations.

```
   1 F= -.86282301E+03 E0= -.86281564E+03  d E =-.147559E-01  mag=     1.1200
   1 F= -.86467268E+03 E0= -.86466632E+03  d E =-.864673E+03  mag=     0.0495
   2 F= -.86588267E+03 E0= -.86587703E+03  d E =-.865883E+03  mag=     0.0191
   3 F= -.86598317E+03 E0= -.86597754E+03  d E =-.865983E+03  mag=    -0.0494
   4 F= -.86631633E+03 E0= -.86631071E+03  d E =-.866316E+03  mag=    -0.0690
   5 F= -.86646169E+03 E0= -.86645605E+03  d E =-.866462E+03  mag=    -0.0351
   6 F= -.86653991E+03 E0= -.86653426E+03  d E =-.866540E+03  mag=     0.0007
   7 F= -.86659136E+03 E0= -.86658572E+03  d E =-.866591E+03  mag=     0.0133
   8 F= -.86660645E+03 E0= -.86660084E+03  d E =-.866606E+03  mag=     0.0851
   9 F= -.86650816E+03 E0= -.86650258E+03  d E =-.866508E+03  mag=     0.1172
  10 F= -.86662576E+03 E0= -.86662019E+03  d E =-.866626E+03  mag=     0.1318
  11 F= -.86657951E+03 E0= -.86657401E+03  d E =-.866580E+03  mag=     0.1784
  12 F= -.86663885E+03 E0= -.86663328E+03  d E =-.866639E+03  mag=     0.1273
  13 F= -.86661807E+03 E0= -.86661281E+03  d E =-.866618E+03  mag=     0.2928
  14 F= -.86665112E+03 E0= -.86664570E+03  d E =-.866651E+03  mag=     0.2234
  15 F= -.86662667E+03 E0= -.86662163E+03  d E =-.866627E+03  mag=     0.3670
  16 F= -.86664948E+03 E0= -.86664437E+03  d E =-.866649E+03  mag=     0.3419
  17 F= -.86666897E+03 E0= -.86666414E+03  d E =-.866669E+03  mag=     0.4240
  18 F= -.86665624E+03 E0= -.86665391E+03  d E =-.866656E+03  mag=     0.8159
  19 F= -.86626025E+03 E0= -.86626025E+03  d E =-.866260E+03  mag=     1.0000
  20 F= -.86670629E+03 E0= -.86670627E+03  d E =-.866706E+03  mag=     0.9994
  21 F= -.86678342E+03 E0= -.86678342E+03  d E =-.866783E+03  mag=     1.0000
  22 F= -.86688233E+03 E0= -.86688233E+03  d E =-.866882E+03  mag=     1.0000
  23 F= -.86693609E+03 E0= -.86693609E+03  d E =-.866936E+03  mag=     1.0000
  24 F= -.86698359E+03 E0= -.86698359E+03  d E =-.866984E+03  mag=     1.0000
  25 F= -.86700317E+03 E0= -.86700317E+03  d E =-.867003E+03  mag=     1.0000
  26 F= -.86701613E+03 E0= -.86701613E+03  d E =-.867016E+03  mag=     1.0000
  27 F= -.86700754E+03 E0= -.86700754E+03  d E =-.867008E+03  mag=     1.0000
  28 F= -.86702534E+03 E0= -.86702534E+03  d E =-.867025E+03  mag=     1.0000
  29 F= -.86702492E+03 E0= -.86702492E+03  d E =-.867025E+03  mag=     1.0000
   1 F= -.86702672E+03 E0= -.86702672E+03  d E =-.102749E-14  mag=     1.0000
   1 F= -.86702503E+03 E0= -.86702503E+03  d E =-.532434E-25  mag=     1.0006
   1 F= -.86704787E+03 E0= -.86704787E+03  d E =-.867048E+03  mag=     1.0000
   2 F= -.86707346E+03 E0= -.86707346E+03  d E =-.867073E+03  mag=     1.0000
   3 F= -.86707942E+03 E0= -.86707942E+03  d E =-.867079E+03  mag=     1.0000
   4 F= -.86708549E+03 E0= -.86708549E+03  d E =-.867085E+03  mag=     1.0000
   5 F= -.86708758E+03 E0= -.86708758E+03  d E =-.867088E+03  mag=     1.0000
   6 F= -.86708742E+03 E0= -.86708742E+03  d E =-.867087E+03  mag=     1.0000
   7 F= -.86709206E+03 E0= -.86709206E+03  d E =-.867092E+03  mag=     1.0000
   8 F= -.86708518E+03 E0= -.86708518E+03  d E =-.867085E+03  mag=     1.0000
   9 F= -.86709679E+03 E0= -.86709679E+03  d E =-.867097E+03  mag=     1.0000
  10 F= -.86709759E+03 E0= -.86709759E+03  d E =-.867098E+03  mag=     1.0000
  11 F= -.86709873E+03 E0= -.86709873E+03  d E =-.867099E+03  mag=     1.0000
  12 F= -.86708376E+03 E0= -.86708376E+03  d E =-.867084E+03  mag=     1.0000
  13 F= -.86709475E+03 E0= -.86709475E+03  d E =-.867095E+03  mag=     1.0000
  14 F= -.86708398E+03 E0= -.86708398E+03  d E =-.867084E+03  mag=     1.0000
  15 F= -.86710057E+03 E0= -.86710057E+03  d E =-.867101E+03  mag=     1.0000
  16 F= -.86710085E+03 E0= -.86710085E+03  d E =-.867101E+03  mag=     1.0000
   1 F= -.86709157E+03 E0= -.86709157E+03  d E =-.487227E-27  mag=     1.0000

       N       E                     dE             d eps       ncg     rms          rms(c)
...
DAV:   9    -0.867095445659E+03   -0.83820E-03   -0.24090E-02  2168   0.525E-01    0.294E-01
DAV:  10    -0.867095040966E+03    0.40469E-03   -0.14949E-03  1472   0.207E-01    0.249E-01
DAV:  11    -0.867093900363E+03    0.11406E-02   -0.21865E-04   864   0.221E-01    0.174E-01
DAV:  12    -0.867091053793E+03    0.28466E-02   -0.78278E-03  2616   0.877E-01    0.223E-01
DAV:  13    -0.867091574562E+03   -0.52077E-03   -0.76457E-03  2432   0.169E-01    0.164E-01
DAV:  14    -0.867091573104E+03    0.14572E-05   -0.20647E-04   864   0.127E-01
   1 F= -.86709157E+03 E0= -.86709157E+03  d E =-.487227E-27  mag=     1.0000

  free  energy   TOTEN  =      -867.09157310 eV
  energy  without entropy=     -867.09157310  energy(sigma->0) =     -867.09157310
```

It has 1 electron more than the nominal charges would give. It started from the perfect crystal's positions, with the bonds round one or two ions bent to hold the extra charge, slightly shaken. In 49 steps F fell by 4.27 eV, E0 ended at −867.0916 eV, and the largest force ended at 0.109 eV/Å. The cell's moment is 1.00 μB, against 0.00 without the defect. The last 18 of those steps, a run of their own, and the second sampling of k took 62 min of wall time on 16 CPU cores.

Its atoms are B 1 to 3, Al 4 to 9, P 10 to 14, Cl 15 to 86, Co 87 to 90 and Cu 91 to 108. These are the relaxed atoms nearest to the defect, and any others that moved far, with the moments that VASP found in their spheres.

| Atom | From the defect (Å) | Offset x, y, z (Å) | Moved (Å) | Moment (μB) |
|---|---|---|---|---|
| P10 (the defect's) | 0.00 | 0.00 0.00 0.00 | 0.54 | 0.00 |
| Cl49 | 2.05 | 1.73 −0.21 −1.09 | 0.23 | 0.00 |
| Cl83 | 2.06 | −0.19 2.05 0.01 | 0.21 | 0.00 |
| Cl86 | 2.13 | −1.39 −0.52 −1.53 | 0.87 | 0.00 |
| Cl48 | 3.01 | 1.38 −0.68 2.58 | 1.00 | 0.00 |
| Cu99 | 3.09 | −0.87 −2.72 −1.17 | 0.35 | −0.01 |
| Cu94 | 3.39 | 1.01 −2.69 1.80 | 0.17 | 0.00 |
| Cl79 | 3.52 | −2.49 −1.55 1.94 | 0.16 | 0.01 |
| Cu106 | 3.59 | −0.65 −1.32 3.28 | 0.13 | 0.01 |
| Cl68 | 3.87 | −3.64 1.11 0.65 | 0.31 | 0.22 |
| Cl45 | 4.04 | −0.20 −4.00 0.53 | 0.30 | 0.00 |
| Cl77 | 4.09 | −1.33 1.61 3.52 | 0.12 | 0.00 |
| Cl54 | 4.28 | 1.05 2.41 −3.38 | 0.14 | 0.00 |
| Cl30 | 4.46 | 3.36 −2.90 0.45 | 0.05 | 0.00 |
| Cl69 | 4.49 | −3.12 2.22 −2.35 | 0.40 | 0.03 |
| Cl55 | 4.67 | −0.25 −0.62 −4.62 | 0.30 | 0.00 |
| P14 | 5.14 | −4.42 2.48 −0.83 | 0.63 | 0.22 |
| Cl22 | 6.11 | 3.37 −0.44 5.08 | 0.36 | 0.00 |
| Cl70 | 6.36 | −6.03 1.43 −1.43 | 0.68 | 0.03 |
| Cl31 | 6.59 | 1.90 −6.19 −1.23 | 0.68 | 0.22 |
| Cu100 | 6.66 | −0.98 0.53 −6.57 | 0.31 | 0.01 |
| Cl56 | 9.37 | 5.40 7.21 −2.58 | 0.32 | 0.00 |

VASP's levels round the last filled one were these, in eV.

```
 spin component 1
 k-point     1 :       0.1880    0.3950    0.4580
  band No.  band energies     occupation
    391       2.2463      1.00000
    392       2.2806      1.00000
    393       2.2993      1.00000
    394       2.3449      1.00000
    395       2.4184      1.00000
    396       2.4823      1.00000
    397       3.2733      0.00000
    398       3.8646      0.00000
    399       3.8707      0.00000
    400       3.9438      0.00000
    401       4.0109      0.00000
    402       4.1607      0.00000
 spin component 2
 k-point     1 :       0.1880    0.3950    0.4580
  band No.  band energies     occupation
    390       2.2483      1.00000
    391       2.2869      1.00000
    392       2.2999      1.00000
    393       2.3481      1.00000
    394       2.4069      1.00000
    395       2.4721      1.00000
    396       3.2696      0.00000
    397       3.3069      0.00000
    398       3.9262      0.00000
    399       4.1156      0.00000
    400       4.1665      0.00000
    401       4.1889      0.00000
```

The mean potential at the atoms differs from the perfect cell's so that −0.074 eV is added to each, and the perfect cell's highest filled level, 2.426 eV, is taken away. The shares are from VASP's projections on the atoms.

| Spin | Band | Level (eV) | Filling | Atoms spanned | Largest shares |
|---|---|---|---|---|---|
| up | 396 | −0.02 | 1.00 | 2.6 | Cu100 59%, Cu107 17%, Cl80 6% |
| up | 397 | 0.77 | 0.00 | 4.7 | P12 34%, Cl67 16%, Cl32 16% |
| down | 395 | −0.03 | 1.00 | 2.3 | Cu100 63%, Cu107 16%, Cl80 6% |
| down | 396 | 0.77 | 0.00 | 4.7 | P12 34%, Cl67 16%, Cl32 16% |
| down | 397 | 0.81 | 0.00 | 4.6 | P14 28%, Cl31 25%, Cl68 25% |

VASP's potentials at the atoms were these, in eV.

```
       1 -33.7383       2 -33.7087       3 -33.7217       4 -81.7915       5 -81.5668
       6 -81.4277       7 -81.6672       8 -81.8447       9 -81.5327      10 -91.1440
      11 -91.5674      12 -94.5368      13 -91.7354      14 -91.7348      15 -97.0363
      16 -97.4612      17 -97.4696      18 -97.4491      19 -96.9315      20 -96.8625
      21 -97.0710      22 -96.9102      23 -96.5986      24 -96.8763      25 -96.9003
      26 -97.0901      27 -96.5655      28 -97.2412      29 -97.4536      30 -96.7247
      31 -96.5928      32 -99.4118      33 -99.3885      34 -99.3915      35 -96.3908
      36 -96.7487      37 -97.3012      38 -96.9061      39 -96.8943      40 -96.1851
      41 -97.0550      42 -96.7890      43 -97.2845      44 -96.1868      45 -96.9032
      46 -96.9380      47 -96.6539      48 -95.9952      49 -97.2025      50 -97.3446
      51 -97.0262      52 -97.6736      53 -97.6669      54 -97.5980      55 -96.7344
      56 -97.0928      57 -96.9245      58 -97.0095      59 -96.9934      60 -96.6820
      61 -97.1471      62 -96.9153      63 -96.4295      64 -97.2124      65 -97.3866
      66 -96.9942      67 -99.4245      68 -96.6170      69 -97.4463      70 -97.4586
      71 -96.4599      72 -96.9501      73 -96.9036      74 -96.5251      75 -96.8121
      76 -96.0083      77 -96.9895      78 -96.7376      79 -97.0485      80 -96.0382
      81 -96.9024      82 -96.7953      83 -97.1538      84 -97.4464      85 -96.5442
      86 -97.5402      87 -91.8668      88 -92.1341      89 -92.0811      90 -92.1121
      91 -72.2653      92 -73.5595      93 -72.6632      94 -72.6316      95 -72.5474
      96 -73.2559      97 -73.2490      98 -72.8635      99 -72.6938     100 -72.1429
     101 -73.6080     102 -72.7149     103 -72.8880     104 -72.4209     105 -73.0416
     106 -72.7750     107 -72.7341     108 -72.5619
```

Cl31, 6.6 Å away, lies 2.6 V from the far atoms' median. So the alignment leaves out Cl31. P14, 5.1 Å away, lies 2.5 V from the far atoms' median. So the alignment leaves out Cl70.

The point-charge model gives +0.276 eV for the images. Beyond 6.31 Å the 64 remaining far atoms' potentials differ from the model's by −0.055 V, with a scatter of 0.070 V. So E_corr = 0.276 − (−1)(−0.055) = +0.221 eV.

E_defect − E_perfect = −867.0916 − (−869.9112) = 2.820 eV.

With the second sampling of k the same atoms gave this.

```
   1 F= -.86708006E+03 E0= -.86708006E+03  d E =-.169778E-11  mag=     1.0000
```

There the difference is −867.0801 − (−869.8993) = 2.819 eV. The error bar is √(0.000² + 0.070² + 0.015²), which is rounded to 0.07 eV.

Against the pure elements, with E_F = 0, E_f = 2.820 + (0.221) + (−7.321) − (−8.894) + (−1)(2.439) = 2.17 ± 0.07 eV. It becomes 2.17 + (−1.11) − (−0.10) = 1.17 eV when fixed by the rival phases.

##### Its transition levels

Its lowest states cross where E_F = (2.17 − (1.52))/1 = 0.65 eV, from 0 to −1.

#### The Cl vacancy, on site Cl18

##### Charge +1

VASP printed this energy after each step of the relaxation, in eV, and then these last iterations.

```
   1 F= -.86426623E+03 E0= -.86425749E+03  d E =-.174915E-01  mag=     1.5113
   1 F= -.86493733E+03 E0= -.86492917E+03  d E =-.864937E+03  mag=     1.3331
   2 F= -.86462760E+03 E0= -.86461982E+03  d E =-.864628E+03  mag=     1.4737
   3 F= -.86479277E+03 E0= -.86478515E+03  d E =-.864793E+03  mag=     1.5230
   4 F= -.86485100E+03 E0= -.86484331E+03  d E =-.864851E+03  mag=     1.1627
   5 F= -.86499500E+03 E0= -.86498733E+03  d E =-.864995E+03  mag=     1.2946
   6 F= -.86496659E+03 E0= -.86495892E+03  d E =-.864967E+03  mag=     1.3726
   7 F= -.86502444E+03 E0= -.86501678E+03  d E =-.865024E+03  mag=     1.3480
   8 F= -.86498186E+03 E0= -.86497431E+03  d E =-.864982E+03  mag=     1.4505
   9 F= -.86504273E+03 E0= -.86503518E+03  d E =-.865043E+03  mag=     1.4521
  10 F= -.86504812E+03 E0= -.86504076E+03  d E =-.865048E+03  mag=     1.5262
  11 F= -.86504523E+03 E0= -.86503795E+03  d E =-.865045E+03  mag=     1.5259
  12 F= -.86500702E+03 E0= -.86499991E+03  d E =-.865007E+03  mag=     1.4941
  13 F= -.86502821E+03 E0= -.86502144E+03  d E =-.865028E+03  mag=     1.6330
   1 F= -.86508549E+03 E0= -.86508114E+03  d E =-.871491E-02  mag=     2.0000
   1 F= -.86509082E+03 E0= -.86508612E+03  d E =-.865091E+03  mag=     2.0000
   2 F= -.86509383E+03 E0= -.86508928E+03  d E =-.865094E+03  mag=     2.0000
   3 F= -.86501694E+03 E0= -.86501171E+03  d E =-.865017E+03  mag=     2.0000
   4 F= -.86499998E+03 E0= -.86499618E+03  d E =-.865000E+03  mag=     2.0000
   5 F= -.86494097E+03 E0= -.86493754E+03  d E =-.864941E+03  mag=     2.0000
   6 F= -.86462555E+03 E0= -.86462085E+03  d E =-.864626E+03  mag=     2.0000
   7 F= -.86495991E+03 E0= -.86495487E+03  d E =-.864960E+03  mag=     2.0000
   8 F= -.86492491E+03 E0= -.86492034E+03  d E =-.864925E+03  mag=     2.0000
   9 F= -.86498869E+03 E0= -.86498378E+03  d E =-.864989E+03  mag=     2.0000
  10 F= -.86496971E+03 E0= -.86496553E+03  d E =-.864970E+03  mag=     2.0000
  11 F= -.86485421E+03 E0= -.86485036E+03  d E =-.864854E+03  mag=     2.0000
  12 F= -.86391748E+03 E0= -.86391273E+03  d E =-.863917E+03  mag=     2.0000
   1 F= -.86490498E+03 E0= -.86490045E+03  d E =-.907915E-02  mag=     2.0000
   1 F= -.86510816E+03 E0= -.86510341E+03  d E =-.949504E-02  mag=     2.0000

       N       E                     dE             d eps       ncg     rms          rms(c)
DAV:   1    -0.865109867968E+03   -0.86511E+03   -0.17815E-02  1320   0.489E-01    0.209E+00
DAV:   2    -0.865107463259E+03    0.24047E-02   -0.14725E-02   912   0.303E-01    0.368E-01
DAV:   3    -0.865108158387E+03   -0.69513E-03   -0.14939E-03   872   0.131E-01
   1 F= -.86510816E+03 E0= -.86510341E+03  d E =-.949504E-02  mag=     2.0000

  free  energy   TOTEN  =      -865.10815839 eV
  energy  without entropy=     -865.09866334  energy(sigma->0) =     -865.10341087
```

It started from the perfect crystal's positions, slightly shaken. In 29 steps F fell by 0.84 eV, E0 ended at −865.1034 eV, and the largest force ended at 0.136 eV/Å. The relaxation hadn't ended, with about 0.06 eV still to gain, so the energy is an upper bound. The cell's moment is 2.00 μB, against 0.00 without the defect. The last 15 of those steps, a run of their own, and the second sampling of k took 351 min of wall time on 16 CPU cores.

Its atoms are B 1 to 4, Al 5 to 10, P 11 to 14, Cl 15 to 85, Co 86 to 89 and Cu 90 to 107. These are the relaxed atoms nearest to the defect, and any others that moved far, with the moments that VASP found in their spheres.

| Atom | From the defect (Å) | Offset x, y, z (Å) | Moved (Å) | Moment (μB) |
|---|---|---|---|---|
| P12 | 1.66 | −0.53 0.64 −1.44 | 0.28 | 0.00 |
| Cl32 | 3.14 | 0.84 0.61 −2.96 | 0.05 | 0.00 |
| Cl33 | 3.16 | −2.10 −0.31 −2.34 | 0.07 | 0.00 |
| Cl66 | 3.23 | −1.18 2.60 −1.52 | 0.08 | 0.00 |
| Cl42 | 3.47 | 1.11 −2.88 1.59 | 0.08 | 0.02 |
| Cl49 | 3.51 | 2.66 −1.96 −1.16 | 0.10 | 0.01 |
| Cl60 | 3.60 | 0.92 3.22 1.32 | 0.04 | 0.00 |
| Cl29 | 3.62 | −1.49 −3.26 −0.53 | 0.06 | −0.04 |
| Cl27 | 3.78 | −3.32 −1.49 1.02 | 0.04 | 0.00 |
| Cl26 | 3.82 | −2.33 2.25 2.02 | 0.03 | 0.01 |
| Cl46 | 3.85 | 3.78 0.67 −0.31 | 0.06 | 0.00 |
| Cl40 | 3.89 | 2.37 0.38 3.07 | 0.02 | 0.00 |
| Cl21 | 4.08 | −1.20 −0.77 3.82 | 0.04 | 0.01 |
| B4 | 4.35 | 4.17 −1.03 −0.63 | 0.05 | 0.00 |

VASP's levels round the last filled one were these, in eV.

```
 spin component 1
 k-point     1 :       0.1880    0.3950    0.4580
  band No.  band energies     occupation
    386       1.5768      1.00000
    387       1.6081      1.00000
    388       1.6170      1.00000
    389       1.6277      1.00000
    390       1.6537      1.00000
    391       1.6865      1.00000
    392       3.3254      0.00000
    393       3.6992      0.00000
    394       3.7638      0.00000
    395       3.7734      0.00000
    396       3.8060      0.00000
    397       3.9851      0.00000
 spin component 2
 k-point     1 :       0.1880    0.3950    0.4580
  band No.  band energies     occupation
    384       1.6839      1.00000
    385       1.6974      1.00000
    386       1.7169      1.00000
    387       1.7482      0.99917
    388       1.7714      0.93394
    389       1.7785      0.84256
    390       1.8034      0.22433
    391       1.8647      0.00000
    392       3.3224      0.00000
    393       3.8655      0.00000
    394       4.0073      0.00000
    395       4.0533      0.00000
```

The mean potential at the atoms differs from the perfect cell's so that +0.141 eV is added to each, and the perfect cell's highest filled level, 2.426 eV, is taken away. The shares are from VASP's projections on the atoms.

| Spin | Band | Level (eV) | Filling | Atoms spanned | Largest shares |
|---|---|---|---|---|---|
| up | 391 | −0.60 | 1.00 | 1.6 | Cu92 79%, Cl28 4%, Cl45 4% |
| up | 392 | 1.04 | 0.00 | 4.6 | P14 34%, Cl31 16%, Cl67 16% |
| down | 389 | −0.51 | 0.84 | 3.7 | Cu94 45%, Cu103 23%, Cu92 11% |
| down | 390 | −0.48 | 0.22 | 6.8 | Cu99 24%, Cu106 20%, Cu98 16% |

The defect, or an ion beside it, has taken one or more electrons from the host, each of which leaves a hole. The orbital that holds the hole, or part of it, spans 3.7 atoms and lies near the valence band's edge, so the hole has gone to the band. From this start the defect doesn't localise that carrier, so this isn't counted as a charge state of its own. The carrier is taken as free, which leaves out any weaker binding.

##### Charge +1, another start, from Cl20

VASP printed this energy after each step of the relaxation, in eV, and then these last iterations.

```
   1 F= -.86434640E+03 E0= -.86433973E+03  d E =-.133335E-01  mag=     1.9110
   1 F= -.86499002E+03 E0= -.86498401E+03  d E =-.864990E+03  mag=     1.8986
   2 F= -.86490763E+03 E0= -.86490260E+03  d E =-.864908E+03  mag=     1.9714
   3 F= -.86497445E+03 E0= -.86496976E+03  d E =-.864974E+03  mag=     2.0000
   4 F= -.86492136E+03 E0= -.86491746E+03  d E =-.864921E+03  mag=     2.0000
   5 F= -.86402336E+03 E0= -.86402005E+03  d E =-.864023E+03  mag=     2.0000
   6 F= -.86488974E+03 E0= -.86488562E+03  d E =-.864890E+03  mag=     2.0000
   7 F= -.86500938E+03 E0= -.86500491E+03  d E =-.865009E+03  mag=     2.0000
   8 F= -.86496670E+03 E0= -.86496196E+03  d E =-.864967E+03  mag=     2.0000
   9 F= -.86451056E+03 E0= -.86450557E+03  d E =-.864511E+03  mag=     2.0000
  10 F= -.86494570E+03 E0= -.86494104E+03  d E =-.864946E+03  mag=     2.0000
  11 F= -.86448297E+03 E0= -.86447814E+03  d E =-.864483E+03  mag=     2.0000
  12 F= -.86489970E+03 E0= -.86489457E+03  d E =-.864900E+03  mag=     2.0000
  13 F= -.86493701E+03 E0= -.86493226E+03  d E =-.864937E+03  mag=     2.0000
  14 F= -.86486735E+03 E0= -.86486431E+03  d E =-.864867E+03  mag=     2.0000
   1 F= -.86499981E+03 E0= -.86499550E+03  d E =-.861020E-02  mag=     2.0000

       N       E                     dE             d eps       ncg     rms          rms(c)
DAV:   1    -0.865001798997E+03   -0.86500E+03   -0.22975E-02  1344   0.329E-01    0.185E+00
DAV:   2    -0.864999672704E+03    0.21263E-02   -0.61178E-03   896   0.302E-01    0.696E-01
DAV:   3    -0.864999808051E+03   -0.13535E-03   -0.13896E-03   848   0.126E-01
   1 F= -.86499981E+03 E0= -.86499550E+03  d E =-.861020E-02  mag=     2.0000

  free  energy   TOTEN  =      -864.99980805 eV
  energy  without entropy=     -864.99119785  energy(sigma->0) =     -864.99550295
```

It started from the perfect crystal's positions, slightly shaken. In 16 steps F fell by 0.65 eV, E0 ended at −864.9955 eV, and the largest force ended at 0.202 eV/Å. The cell's moment is 2.00 μB, against 0.00 without the defect. The relaxation and the second sampling of k took 318 min of wall time on 16 CPU cores.

Its atoms are B 1 to 4, Al 5 to 10, P 11 to 14, Cl 15 to 85, Co 86 to 89 and Cu 90 to 107. These are the relaxed atoms nearest to the defect, and any others that moved far, with the moments that VASP found in their spheres.

| Atom | From the defect (Å) | Offset x, y, z (Å) | Moved (Å) | Moment (μB) |
|---|---|---|---|---|
| P12 | 1.78 | 1.39 0.96 0.57 | 0.15 | 0.00 |
| Cl66 | 3.24 | 1.00 2.96 0.85 | 0.12 | 0.00 |
| Cl52 | 3.25 | −1.36 2.31 −1.84 | 0.30 | 0.00 |
| Cl32 | 3.26 | 2.12 0.47 2.42 | 0.15 | 0.00 |
| Cl33 | 3.34 | 3.13 1.04 −0.50 | 0.29 | 0.00 |
| Cl29 | 3.40 | 0.64 −2.84 1.75 | 0.13 | −0.04 |
| Cl39 | 3.61 | 2.03 −2.11 −2.11 | 0.10 | 0.00 |
| Cl27 | 3.69 | −1.19 −1.06 3.32 | 0.06 | 0.00 |
| Cl48 | 3.86 | −3.64 −1.04 0.74 | 0.02 | 0.00 |
| Cl34 | 3.93 | −1.33 −3.46 −1.30 | 0.14 | 0.06 |
| Cl38 | 4.01 | 0.84 0.63 −3.87 | 0.07 | 0.00 |
| Cl51 | 4.16 | −2.76 2.99 0.87 | 0.13 | 0.00 |
| B1 | 4.20 | −0.78 −2.78 3.05 | 0.11 | 0.00 |
| Cl59 | 4.27 | −2.62 −0.51 −3.33 | 0.09 | 0.00 |

VASP's levels round the last filled one were these, in eV.

```
 spin component 1
 k-point     1 :       0.1880    0.3950    0.4580
  band No.  band energies     occupation
    386       1.5962      1.00000
    387       1.6131      1.00000
    388       1.6232      1.00000
    389       1.6453      1.00000
    390       1.6630      1.00000
    391       1.6724      1.00000
    392       3.2989      0.00000
    393       3.6960      0.00000
    394       3.7732      0.00000
    395       3.7813      0.00000
    396       3.8087      0.00000
    397       3.9672      0.00000
 spin component 2
 k-point     1 :       0.1880    0.3950    0.4580
  band No.  band energies     occupation
    384       1.6993      1.00000
    385       1.7147      1.00000
    386       1.7432      1.00000
    387       1.7669      0.99869
    388       1.7821      0.97362
    389       1.7963      0.82306
    390       1.8211      0.20462
    391       1.8902      0.00000
    392       3.2948      0.00000
    393       3.9024      0.00000
    394       4.0082      0.00000
    395       4.0423      0.00000
```

The mean potential at the atoms differs from the perfect cell's so that +0.139 eV is added to each, and the perfect cell's highest filled level, 2.426 eV, is taken away. The shares are from VASP's projections on the atoms.

| Spin | Band | Level (eV) | Filling | Atoms spanned | Largest shares |
|---|---|---|---|---|---|
| up | 391 | −0.61 | 1.00 | 2.1 | Cu101 69%, Cu106 5%, Cl60 5% |
| up | 392 | 1.01 | 0.00 | 4.6 | P14 34%, Cl69 17%, Cl68 16% |
| down | 389 | −0.49 | 0.82 | 3 | Cu103 52%, Cu92 24%, Cu94 6% |
| down | 390 | −0.47 | 0.20 | 7 | Cu99 21%, Cu106 20%, Cu98 17% |

The defect, or an ion beside it, has taken one or more electrons from the host, each of which leaves a hole. The orbital that holds the hole, or part of it, spans 3 atoms and lies near the valence band's edge, so the hole has gone to the band. From this start the defect doesn't localise that carrier, so this isn't counted as a charge state of its own. The carrier is taken as free, which leaves out any weaker binding.

##### Charge 0

VASP printed this energy after each step of the relaxation, in eV, and then these last iterations.

```
   1 F= -.86288362E+03 E0= -.86287891E+03  d E =-.941368E-02  mag=     1.0000
   1 F= -.86308666E+03 E0= -.86308159E+03  d E =-.863087E+03  mag=     1.0000
   2 F= -.86322406E+03 E0= -.86321916E+03  d E =-.863224E+03  mag=     1.0000
   3 F= -.86321073E+03 E0= -.86320578E+03  d E =-.863211E+03  mag=     1.0000
   4 F= -.86323827E+03 E0= -.86323326E+03  d E =-.863238E+03  mag=     1.0000
   5 F= -.86320995E+03 E0= -.86320498E+03  d E =-.863210E+03  mag=     1.0000
   6 F= -.86138061E+03 E0= -.86137669E+03  d E =-.861381E+03  mag=     1.0000
   7 F= -.86307825E+03 E0= -.86307377E+03  d E =-.863078E+03  mag=     1.0000
   8 F= -.86320138E+03 E0= -.86319669E+03  d E =-.863201E+03  mag=     1.0000
   9 F= -.86321673E+03 E0= -.86321212E+03  d E =-.863217E+03  mag=     1.0000
  10 F= -.86325798E+03 E0= -.86325326E+03  d E =-.863258E+03  mag=     1.0000
  11 F= -.86326275E+03 E0= -.86325807E+03  d E =-.863263E+03  mag=     1.0000
  12 F= -.86325564E+03 E0= -.86325096E+03  d E =-.863256E+03  mag=     1.0000
  13 F= -.86320573E+03 E0= -.86320119E+03  d E =-.863206E+03  mag=     1.0000
  14 F= -.86326900E+03 E0= -.86326443E+03  d E =-.863269E+03  mag=     1.0000
  15 F= -.86324967E+03 E0= -.86324504E+03  d E =-.863250E+03  mag=     1.0000
  16 F= -.86327733E+03 E0= -.86327278E+03  d E =-.863277E+03  mag=     1.0000
   1 F= -.86328222E+03 E0= -.86327707E+03  d E =-.103098E-01  mag=     1.0000
   1 F= -.86328207E+03 E0= -.86327754E+03  d E =-.906998E-02  mag=     1.0000
   1 F= -.86327598E+03 E0= -.86327139E+03  d E =-.863276E+03  mag=     1.0000
   2 F= -.86075759E+03 E0= -.86075262E+03  d E =-.860758E+03  mag=     1.0000
   3 F= -.86323520E+03 E0= -.86323033E+03  d E =-.863235E+03  mag=     1.0000
   4 F= -.86326918E+03 E0= -.86326460E+03  d E =-.863269E+03  mag=     1.0000
   5 F= -.86324148E+03 E0= -.86323679E+03  d E =-.863241E+03  mag=     1.0000
   6 F= -.86327577E+03 E0= -.86327103E+03  d E =-.863276E+03  mag=     1.0000
   7 F= -.86327827E+03 E0= -.86327360E+03  d E =-.863278E+03  mag=     1.0000
   8 F= -.86327454E+03 E0= -.86326981E+03  d E =-.863275E+03  mag=     1.0000
   9 F= -.86328332E+03 E0= -.86327861E+03  d E =-.863283E+03  mag=     1.0000
  10 F= -.86323638E+03 E0= -.86323168E+03  d E =-.863236E+03  mag=     1.0000
  11 F= -.86327720E+03 E0= -.86327274E+03  d E =-.863277E+03  mag=     1.0000
  12 F= -.86321213E+03 E0= -.86320755E+03  d E =-.863212E+03  mag=     1.0000
   1 F= -.86328949E+03 E0= -.86328471E+03  d E =-.956958E-02  mag=     1.0000
   1 F= -.86326755E+03 E0= -.86326260E+03  d E =-.991249E-02  mag=     1.0000
   1 F= -.86328629E+03 E0= -.86328169E+03  d E =-.920156E-02  mag=     1.0000

       N       E                     dE             d eps       ncg     rms          rms(c)
DAV:   1    -0.863286316759E+03   -0.86329E+03   -0.18979E-03   880   0.586E-01    0.457E-01
DAV:   2    -0.863286277891E+03    0.38868E-04   -0.16510E-03   872   0.146E-01    0.289E-01
DAV:   3    -0.863286289036E+03   -0.11144E-04   -0.55705E-04   832   0.918E-02
   1 F= -.86328629E+03 E0= -.86328169E+03  d E =-.920156E-02  mag=     1.0000

  free  energy   TOTEN  =      -863.28628904 eV
  energy  without entropy=     -863.27708747  energy(sigma->0) =     -863.28168825
```

It started from PET-MAD's structure, with the bonds round one or two ions bent to hold the extra charge, slightly shaken. In 34 steps F fell by 0.40 eV, E0 ended at −863.2817 eV, and the largest force ended at 0.093 eV/Å. The cell's moment is 1.00 μB, against 0.00 without the defect. The last 16 of those steps, a run of their own, took 450 min of wall time on 16 CPU cores.

Its atoms are B 1 to 4, Al 5 to 10, P 11 to 14, Cl 15 to 85, Co 86 to 89 and Cu 90 to 107. These are the relaxed atoms nearest to the defect, and any others that moved far, with the moments that VASP found in their spheres.

| Atom | From the defect (Å) | Offset x, y, z (Å) | Moved (Å) | Moment (μB) |
|---|---|---|---|---|
| P12 | 1.65 | −0.56 0.70 −1.38 | 0.33 | 0.00 |
| Cl32 | 3.09 | 0.81 0.67 −2.90 | 0.11 | 0.00 |
| Cl33 | 3.13 | −2.13 −0.26 −2.28 | 0.12 | 0.00 |
| Cl66 | 3.28 | −1.21 2.65 −1.50 | 0.12 | 0.00 |
| Cl42 | 3.50 | 1.17 −2.90 1.57 | 0.07 | 0.00 |
| Cl49 | 3.53 | 2.64 −1.98 −1.25 | 0.10 | 0.00 |
| Cl60 | 3.56 | 0.94 3.17 1.32 | 0.10 | 0.00 |
| Cl29 | 3.62 | −1.48 −3.26 −0.52 | 0.06 | −0.04 |
| Cl26 | 3.73 | −2.28 2.19 1.99 | 0.08 | 0.00 |
| Cl27 | 3.76 | −3.30 −1.47 1.02 | 0.03 | 0.00 |
| Cl46 | 3.82 | 3.74 0.67 −0.44 | 0.09 | 0.00 |
| Cl40 | 3.89 | 2.39 0.33 3.05 | 0.06 | 0.00 |
| Cl21 | 4.06 | −1.17 −0.78 3.81 | 0.01 | 0.00 |
| B4 | 4.27 | 4.04 −0.90 −1.07 | 0.51 | 0.00 |
| Cl83 | 5.45 | 4.78 −1.97 1.73 | 0.49 | 0.03 |

VASP's levels round the last filled one were these, in eV.

```
 spin component 1
 k-point     1 :       0.1880    0.3950    0.4580
  band No.  band energies     occupation
    386       1.8629      1.00000
    387       1.8743      1.00000
    388       1.8804      1.00000
    389       1.8860      1.00000
    390       1.8903      1.00000
    391       1.9179      1.00000
    392       3.2234      0.00000
    393       3.7286      0.00000
    394       3.7414      0.00000
    395       3.8048      0.00000
    396       3.8169      0.00000
    397       3.9833      0.00000
 spin component 2
 k-point     1 :       0.1880    0.3950    0.4580
  band No.  band energies     occupation
    385       1.9044      1.00000
    386       1.9199      1.00000
    387       1.9327      1.00000
    388       1.9675      1.00000
    389       1.9812      1.00000
    390       2.0495      0.73850
    391       2.0676      0.26150
    392       3.2199      0.00000
    393       3.8849      0.00000
    394       4.0423      0.00000
    395       4.0801      0.00000
    396       4.1034      0.00000
```

The mean potential at the atoms differs from the perfect cell's so that +0.101 eV is added to each, and the perfect cell's highest filled level, 2.426 eV, is taken away. The shares are from VASP's projections on the atoms.

| Spin | Band | Level (eV) | Filling | Atoms spanned | Largest shares |
|---|---|---|---|---|---|
| up | 391 | −0.41 | 1.00 | 7.9 | Cu98 20%, Cu106 19%, Cu103 13% |
| up | 392 | 0.90 | 0.00 | 4.6 | P14 34%, Cl31 16%, Cl67 16% |
| down | 390 | −0.27 | 0.74 | 5.4 | Cu99 32%, Cu106 19%, Cu98 17% |
| down | 391 | −0.26 | 0.26 | 7.1 | Cu102 22%, Cu90 20%, Cu97 16% |
| down | 392 | 0.90 | 0.00 | 4.7 | P14 34%, Cl31 16%, Cl67 16% |

The defect, or an ion beside it, has taken one or more electrons from the host, each of which leaves a hole. The orbital that holds the hole, or part of it, spans 5.4 atoms and lies near the valence band's edge, so the hole has gone to the band. From this start the defect doesn't localise that carrier, so this isn't counted as a charge state of its own. The carrier is taken as free, which leaves out any weaker binding.

##### Charge 0, another start, from Cl20

VASP printed this energy after each step of the relaxation, in eV, and then these last iterations.

```
   1 F= -.86286919E+03 E0= -.86286387E+03  d E =-.106470E-01  mag=     1.0000
   1 F= -.86304623E+03 E0= -.86304094E+03  d E =-.863046E+03  mag=     1.0000
   2 F= -.86313037E+03 E0= -.86312514E+03  d E =-.863130E+03  mag=     1.0000
   3 F= -.86202313E+03 E0= -.86201858E+03  d E =-.862023E+03  mag=     1.0000
   4 F= -.86308708E+03 E0= -.86308206E+03  d E =-.863087E+03  mag=     1.0000
   5 F= -.86317980E+03 E0= -.86317469E+03  d E =-.863180E+03  mag=     1.0000
   6 F= -.86314962E+03 E0= -.86314457E+03  d E =-.863150E+03  mag=     1.0000
   7 F= -.86320132E+03 E0= -.86319631E+03  d E =-.863201E+03  mag=     1.0000
   8 F= -.86319916E+03 E0= -.86319412E+03  d E =-.863199E+03  mag=     1.0000
   9 F= -.86321775E+03 E0= -.86321270E+03  d E =-.863218E+03  mag=     1.0000
  10 F= -.86318699E+03 E0= -.86318197E+03  d E =-.863187E+03  mag=     1.0000
  11 F= -.86322232E+03 E0= -.86321737E+03  d E =-.863222E+03  mag=     1.0000
  12 F= -.86322143E+03 E0= -.86321645E+03  d E =-.863221E+03  mag=     1.0000
  13 F= -.86320475E+03 E0= -.86319975E+03  d E =-.863205E+03  mag=     1.0000
  14 F= -.86318132E+03 E0= -.86317630E+03  d E =-.863181E+03  mag=     1.0000
  15 F= -.86322209E+03 E0= -.86321706E+03  d E =-.863222E+03  mag=     1.0000
  16 F= -.86320664E+03 E0= -.86320155E+03  d E =-.863207E+03  mag=     1.0000
   1 F= -.86321092E+03 E0= -.86320583E+03  d E =-.101839E-01  mag=     1.0000

       N       E                     dE             d eps       ncg     rms          rms(c)
DAV:   1    -0.863211126086E+03   -0.86321E+03   -0.36397E-03   880   0.571E-01    0.687E-01
DAV:   2    -0.863210894700E+03    0.23139E-03   -0.21057E-03   880   0.106E-01    0.371E-01
DAV:   3    -0.863210922385E+03   -0.27685E-04   -0.78816E-04   832   0.969E-02
   1 F= -.86321092E+03 E0= -.86320583E+03  d E =-.101839E-01  mag=     1.0000

  free  energy   TOTEN  =      -863.21092238 eV
  energy  without entropy=     -863.20073853  energy(sigma->0) =     -863.20583046
```

It started from PET-OMat's structure, with the bonds round one or two ions bent to hold the extra charge, slightly shaken. In 18 steps F fell by 0.34 eV, E0 ended at −863.2058 eV, and the largest force ended at 0.320 eV/Å. The cell's moment is 1.00 μB, against 0.00 without the defect. The relaxation and the second sampling of k took 134 min of wall time on 16 CPU cores.

Its atoms are B 1 to 4, Al 5 to 10, P 11 to 14, Cl 15 to 85, Co 86 to 89 and Cu 90 to 107. These are the relaxed atoms nearest to the defect, and any others that moved far, with the moments that VASP found in their spheres.

| Atom | From the defect (Å) | Offset x, y, z (Å) | Moved (Å) | Moment (μB) |
|---|---|---|---|---|
| P12 | 1.72 | 1.35 0.94 0.52 | 0.21 | 0.00 |
| Cl32 | 3.17 | 2.09 0.40 2.36 | 0.06 | 0.00 |
| Cl66 | 3.19 | 0.95 2.94 0.81 | 0.07 | 0.00 |
| Cl33 | 3.27 | 3.04 1.03 −0.63 | 0.13 | 0.00 |
| Cl52 | 3.39 | −1.39 2.40 −1.95 | 0.15 | 0.00 |
| Cl29 | 3.43 | 0.62 −2.88 1.75 | 0.08 | −0.04 |
| Cl39 | 3.53 | 1.91 −2.11 −2.08 | 0.07 | 0.00 |
| Cl27 | 3.68 | −1.17 −1.10 3.31 | 0.02 | 0.00 |
| Cl48 | 3.81 | −3.60 −1.00 0.76 | 0.06 | 0.00 |
| Cl34 | 3.83 | −1.32 −3.38 −1.22 | 0.04 | 0.06 |
| Cl38 | 3.98 | 0.83 0.62 −3.85 | 0.05 | 0.00 |
| Cl51 | 4.16 | −2.76 3.00 0.82 | 0.08 | 0.00 |
| Cl59 | 4.19 | −2.52 −0.52 −3.30 | 0.02 | 0.00 |
| B1 | 4.23 | −0.79 −2.83 3.05 | 0.06 | 0.00 |

VASP's levels round the last filled one were these, in eV.

```
 spin component 1
 k-point     1 :       0.1880    0.3950    0.4580
  band No.  band energies     occupation
    386       1.8304      1.00000
    387       1.8461      1.00000
    388       1.8545      1.00000
    389       1.8705      1.00000
    390       1.8846      1.00000
    391       1.9098      1.00000
    392       3.2059      0.00000
    393       3.6948      0.00000
    394       3.7728      0.00000
    395       3.7794      0.00000
    396       3.8641      0.00000
    397       3.9999      0.00000
 spin component 2
 k-point     1 :       0.1880    0.3950    0.4580
  band No.  band energies     occupation
    385       1.8834      1.00000
    386       1.8951      1.00000
    387       1.9023      1.00000
    388       1.9204      1.00000
    389       1.9346      1.00000
    390       2.0009      0.67469
    391       2.0137      0.32531
    392       3.2031      0.00000
    393       3.8905      0.00000
    394       3.9885      0.00000
    395       4.0582      0.00000
    396       4.0774      0.00000
```

The mean potential at the atoms differs from the perfect cell's so that +0.103 eV is added to each, and the perfect cell's highest filled level, 2.426 eV, is taken away. The shares are from VASP's projections on the atoms.

| Spin | Band | Level (eV) | Filling | Atoms spanned | Largest shares |
|---|---|---|---|---|---|
| up | 391 | −0.41 | 1.00 | 1.4 | Cu103 83%, Cl34 5%, Cl56 3% |
| up | 392 | 0.88 | 0.00 | 4.6 | P14 34%, Cl67 17%, Cl31 16% |
| down | 390 | −0.32 | 0.67 | 5.4 | Cu99 32%, Cu106 21%, Cu98 16% |
| down | 391 | −0.31 | 0.33 | 6.4 | Cu97 25%, Cu90 21%, Cu107 18% |
| down | 392 | 0.88 | 0.00 | 4.6 | P14 34%, Cl67 17%, Cl31 16% |

The defect, or an ion beside it, has taken one or more electrons from the host, each of which leaves a hole. The orbital that holds the hole, or part of it, spans 5.4 atoms and lies near the valence band's edge, so the hole has gone to the band. From this start the defect doesn't localise that carrier, so this isn't counted as a charge state of its own. The carrier is taken as free, which leaves out any weaker binding.

##### Charge −1

VASP printed this energy after each step of the relaxation, in eV, and then these last iterations.

```
   1 F= -.85978697E+03 E0= -.85978697E+03  d E =-.295206E-25  mag=    -0.0001
   1 F= -.86091250E+03 E0= -.86091250E+03  d E =-.860913E+03  mag=     0.0013
   2 F= -.86094363E+03 E0= -.86094363E+03  d E =-.860944E+03  mag=     0.0008
   3 F= -.86107303E+03 E0= -.86107303E+03  d E =-.861073E+03  mag=     0.0013
   4 F= -.86107953E+03 E0= -.86107953E+03  d E =-.861080E+03  mag=     0.0002
   5 F= -.86108215E+03 E0= -.86108215E+03  d E =-.861082E+03  mag=     0.0016
   6 F= -.86107221E+03 E0= -.86107221E+03  d E =-.861072E+03  mag=    -0.0003
   7 F= -.86108405E+03 E0= -.86108405E+03  d E =-.861084E+03  mag=    -0.0002
   8 F= -.86108522E+03 E0= -.86108522E+03  d E =-.861085E+03  mag=    -0.0002
   9 F= -.86108676E+03 E0= -.86108676E+03  d E =-.861087E+03  mag=     0.0005
  10 F= -.86107884E+03 E0= -.86107884E+03  d E =-.861079E+03  mag=     0.0008
  11 F= -.86108318E+03 E0= -.86108318E+03  d E =-.861083E+03  mag=    -0.0002
  12 F= -.86107760E+03 E0= -.86107760E+03  d E =-.861078E+03  mag=     0.0005
   1 F= -.86107775E+03 E0= -.86107775E+03  d E =-.637113E-13  mag=     0.0000

       N       E                     dE             d eps       ncg     rms          rms(c)
DAV:   1    -0.861077632925E+03   -0.86108E+03   -0.18552E-04   928   0.321E-01    0.237E-02
DAV:   2    -0.861077714114E+03   -0.81189E-04   -0.88108E-04  1200   0.913E-02    0.298E-02
DAV:   3    -0.861077731265E+03   -0.17151E-04   -0.23035E-04   832   0.440E-02    0.298E-02
DAV:   4    -0.861077750622E+03   -0.19358E-04   -0.10714E-04   832   0.317E-02
   1 F= -.86107775E+03 E0= -.86107775E+03  d E =-.637113E-13  mag=     0.0000

  free  energy   TOTEN  =      -861.07775062 eV
  energy  without entropy=     -861.07775062  energy(sigma->0) =     -861.07775062
```

It has 2 electrons more than the nominal charges would give. It started from the perfect crystal's positions, with the bonds round one or two ions bent to hold the extra charge, slightly shaken. In 14 steps F fell by 1.29 eV, E0 ended at −861.0778 eV, and the largest force ended at 0.102 eV/Å. The cell's moment is 0.00 μB, against 0.00 without the defect. The relaxation and the second sampling of k took 71 min of wall time on 16 CPU cores.

Its atoms are B 1 to 4, Al 5 to 10, P 11 to 14, Cl 15 to 85, Co 86 to 89 and Cu 90 to 107. These are the relaxed atoms nearest to the defect, and any others that moved far, with the moments that VASP found in their spheres.

| Atom | From the defect (Å) | Offset x, y, z (Å) | Moved (Å) | Moment (μB) |
|---|---|---|---|---|
| P12 | 1.64 | −0.54 0.65 −1.41 | 0.31 | 0.00 |
| Cl32 | 3.10 | 0.83 0.61 −2.92 | 0.09 | 0.00 |
| Cl33 | 3.15 | −2.11 −0.31 −2.31 | 0.07 | 0.00 |
| Cl66 | 3.23 | −1.19 2.60 −1.51 | 0.07 | 0.00 |
| Cl42 | 3.47 | 1.09 −2.91 1.54 | 0.04 | 0.00 |
| Cl49 | 3.57 | 2.71 −2.00 −1.18 | 0.04 | 0.00 |
| Cl60 | 3.60 | 0.92 3.22 1.33 | 0.04 | 0.00 |
| Cl29 | 3.67 | −1.52 −3.30 −0.54 | 0.03 | −0.04 |
| Cl27 | 3.77 | −3.31 −1.49 1.01 | 0.02 | 0.00 |
| Cl26 | 3.79 | −2.31 2.23 2.00 | 0.03 | 0.00 |
| Cl46 | 3.83 | 3.76 0.65 −0.32 | 0.04 | 0.00 |
| Cl40 | 3.90 | 2.36 0.39 3.08 | 0.04 | 0.00 |
| Cl21 | 4.05 | −1.19 −0.76 3.80 | 0.03 | 0.00 |
| B4 | 4.36 | 4.18 −1.05 −0.62 | 0.02 | 0.00 |

VASP's levels round the last filled one were these, in eV.

```
 spin component 1
 k-point     1 :       0.1880    0.3950    0.4580
  band No.  band energies     occupation
    386       2.0972      1.00000
    387       2.1330      1.00000
    388       2.1631      1.00000
    389       2.2809      1.00000
    390       2.3505      1.00000
    391       2.3751      1.00000
    392       3.1156      0.00000
    393       3.6888      0.00000
    394       3.7846      0.00000
    395       3.7879      0.00000
    396       3.9360      0.00000
    397       4.0174      0.00000
 spin component 2
 k-point     1 :       0.1880    0.3950    0.4580
  band No.  band energies     occupation
    386       2.0967      1.00000
    387       2.1332      1.00000
    388       2.1581      1.00000
    389       2.2807      1.00000
    390       2.3497      1.00000
    391       2.3752      1.00000
    392       3.1123      0.00000
    393       3.8401      0.00000
    394       3.9569      0.00000
    395       4.0248      0.00000
    396       4.0428      0.00000
    397       4.0853      0.00000
```

The mean potential at the atoms differs from the perfect cell's so that +0.068 eV is added to each, and the perfect cell's highest filled level, 2.426 eV, is taken away. The shares are from VASP's projections on the atoms.

| Spin | Band | Level (eV) | Filling | Atoms spanned | Largest shares |
|---|---|---|---|---|---|
| up | 391 | 0.02 | 1.00 | 2 | Cu90 68%, Cu97 14%, Cl43 7% |
| up | 392 | 0.76 | 0.00 | 4.6 | P14 34%, Cl69 16%, Cl68 16% |
| down | 391 | 0.02 | 1.00 | 2.1 | Cu90 68%, Cu97 14%, Cl43 7% |
| down | 392 | 0.75 | 0.00 | 4.7 | P14 34%, Cl69 16%, Cl68 16% |

VASP's potentials at the atoms were these, in eV.

```
       1 -33.8070       2 -33.8151       3 -33.9687       4 -33.7239       5 -81.8500
       6 -81.9616       7 -81.6995       8 -82.0305       9 -81.8408      10 -81.5227
      11 -91.8795      12 -90.9602      13 -91.6575      14 -94.7014      15 -97.0857
      16 -97.7778      17 -97.7894      18 -97.7232      19 -96.9582      20 -97.2681
      21 -97.0689      22 -97.1247      23 -97.1480      24 -96.9341      25 -97.2356
      26 -96.9470      27 -96.5342      28 -97.2997      29 -97.4435      30 -97.0598
      31 -99.5720      32 -97.0016      33 -97.0069      34 -96.5617      35 -97.0336
      36 -97.3508      37 -96.7170      38 -96.9101      39 -96.0513      40 -97.1646
      41 -96.8048      42 -97.1304      43 -96.0259      44 -97.0512      45 -96.8989
      46 -96.6069      47 -97.5100      48 -96.6307      49 -97.2519      50 -97.2559
      51 -97.5339      52 -97.5364      53 -97.5226      54 -97.1359      55 -97.0870
      56 -97.2298      57 -97.2588      58 -97.0375      59 -96.9623      60 -97.0909
      61 -97.2038      62 -96.7781      63 -97.4190      64 -97.6724      65 -97.0764
      66 -97.0323      67 -99.5589      68 -99.5564      69 -99.5833      70 -96.5727
      71 -96.9415      72 -97.3713      73 -97.0162      74 -97.1061      75 -96.3878
      76 -97.1988      77 -96.9861      78 -97.3737      79 -96.3521      80 -96.8153
      81 -97.0264      82 -96.7497      83 -97.3584      84 -96.6478      85 -97.4364
      86 -92.1622      87 -92.1899      88 -92.0956      89 -92.2985      90 -72.1802
      91 -73.8194      92 -72.7544      93 -72.9900      94 -72.5876      95 -73.1552
      96 -73.1791      97 -72.7883      98 -72.6684      99 -72.4269     100 -73.6508
     101 -72.8168     102 -72.9037     103 -72.6645     104 -73.3759     105 -73.3408
     106 -72.9894     107 -72.4765
```

The point-charge model gives +0.276 eV for the images. Beyond 6.31 Å the 65 far atoms' potentials differ from the model's by +0.100 V, with a scatter of 0.050 V. So E_corr = 0.276 − (−1)(0.100) = +0.376 eV.

E_defect − E_perfect = −861.0778 − (−869.9112) = 8.833 eV.

With the second sampling of k the same atoms gave this.

```
   1 F= -.86107206E+03 E0= -.86107206E+03  d E =-.594328E-15  mag=    -0.0000
```

There the difference is −861.0721 − (−869.8993) = 8.827 eV. The error bar is √(0.006² + 0.050² + 0.015²), which is rounded to 0.05 eV.

Against the pure elements, with E_F = 0, E_f = 8.833 + (0.376) + (−5.951) + (−1)(2.439) = 0.82 ± 0.05 eV. It becomes 0.82 + (−0.93) = −0.11 eV when fixed by the rival phases.

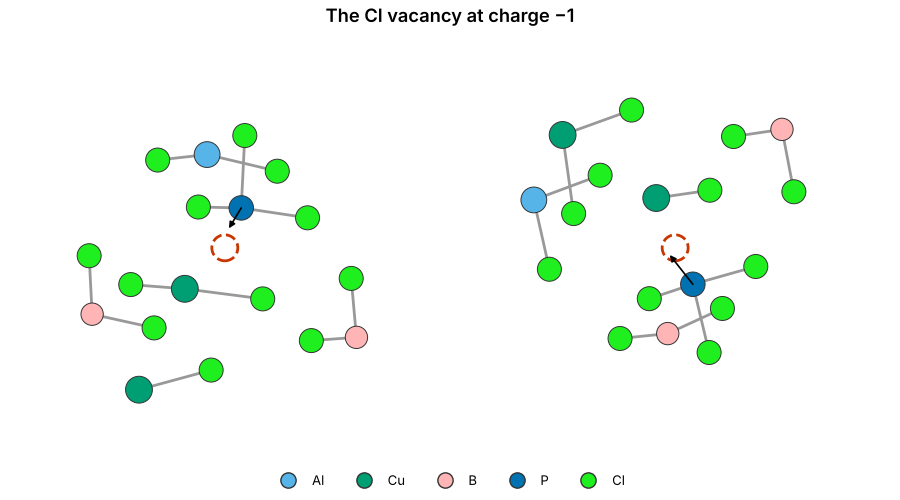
The relaxed atoms within 4.9 Å of the Cl vacancy at charge −1, in two views. The dashed ring is the site that was emptied. An arrow starts at an atom's new place and shows the move that brought it there, 4 times enlarged, where that is over 0.1 Å.

##### Its transition levels

Only charge −1 counts as a state of its own, so no level is found.

#### The Cl interstitial, from void 142

##### Charge +1, started with one P oxidised by two

VASP printed this energy after each step of the relaxation, in eV, and then these last iterations.

```
   1 F= -.83750041E+03 E0= -.83749884E+03  d E =-.314152E-02  mag=     0.3041
   1 F= -.86164573E+03 E0= -.86164277E+03  d E =-.861646E+03  mag=     0.2270
   2 F= -.86740669E+03 E0= -.86740252E+03  d E =-.867407E+03  mag=     0.3035
   3 F= -.87068054E+03 E0= -.87067551E+03  d E =-.870681E+03  mag=     0.2405
   4 F= -.87223589E+03 E0= -.87222936E+03  d E =-.872236E+03  mag=     0.3836
   5 F= -.87249432E+03 E0= -.87248730E+03  d E =-.872494E+03  mag=     0.4933
   6 F= -.87358893E+03 E0= -.87358173E+03  d E =-.873589E+03  mag=     0.3344
   7 F= -.87423559E+03 E0= -.87422891E+03  d E =-.874236E+03  mag=     0.1776
   8 F= -.87496274E+03 E0= -.87495717E+03  d E =-.874963E+03  mag=     0.0000
   9 F= -.87540802E+03 E0= -.87540251E+03  d E =-.875408E+03  mag=     0.0000
  10 F= -.87611961E+03 E0= -.87611402E+03  d E =-.876120E+03  mag=     0.0122
  11 F= -.87643282E+03 E0= -.87642765E+03  d E =-.876433E+03  mag=     0.0025
  12 F= -.87682234E+03 E0= -.87681714E+03  d E =-.876822E+03  mag=     0.0000
  13 F= -.87713370E+03 E0= -.87712892E+03  d E =-.877134E+03  mag=    -0.0000
   1 F= -.87715256E+03 E0= -.87714823E+03  d E =-.864737E-02  mag=     0.0000
   1 F= -.87717507E+03 E0= -.87716992E+03  d E =-.102836E-01  mag=     1.9995
   1 F= -.87754786E+03 E0= -.87754255E+03  d E =-.877548E+03  mag=    -2.0606
   2 F= -.87772379E+03 E0= -.87771868E+03  d E =-.877724E+03  mag=    -2.0028
   3 F= -.87783029E+03 E0= -.87782473E+03  d E =-.877830E+03  mag=    -2.0016
   4 F= -.87787011E+03 E0= -.87786675E+03  d E =-.877870E+03  mag=    -1.8435
   5 F= -.87790087E+03 E0= -.87789590E+03  d E =-.877901E+03  mag=    -1.9010
   6 F= -.87791300E+03 E0= -.87790518E+03  d E =-.877913E+03  mag=    -1.9369
   7 F= -.87784179E+03 E0= -.87784033E+03  d E =-.877842E+03  mag=    -1.8795
   8 F= -.87767804E+03 E0= -.87767181E+03  d E =-.877678E+03  mag=    -1.1780
   9 F= -.87787144E+03 E0= -.87786605E+03  d E =-.877871E+03  mag=    -1.7327
  10 F= -.87792401E+03 E0= -.87791824E+03  d E =-.877924E+03  mag=    -1.8811
  11 F= -.87785006E+03 E0= -.87784370E+03  d E =-.877850E+03  mag=    -1.9586
  12 F= -.87794072E+03 E0= -.87793645E+03  d E =-.877941E+03  mag=    -2.0190
  13 F= -.87794803E+03 E0= -.87794182E+03  d E =-.877948E+03  mag=    -2.0174
  14 F= -.87795320E+03 E0= -.87794686E+03  d E =-.877953E+03  mag=    -2.0096
  15 F= -.87795047E+03 E0= -.87794538E+03  d E =-.877950E+03  mag=    -2.0006
  16 F= -.87796370E+03 E0= -.87795882E+03  d E =-.877964E+03  mag=    -1.9993
  17 F= -.87796601E+03 E0= -.87796039E+03  d E =-.877966E+03  mag=    -1.9977
  18 F= -.87794420E+03 E0= -.87793915E+03  d E =-.877944E+03  mag=    -2.0008
  19 F= -.87782098E+03 E0= -.87781571E+03  d E =-.877821E+03  mag=    -1.9998
  20 F= -.87767467E+03 E0= -.87766934E+03  d E =-.877675E+03  mag=    -2.0021
  21 F= -.87782523E+03 E0= -.87781950E+03  d E =-.877825E+03  mag=    -1.9996
  22 F= -.87787615E+03 E0= -.87787096E+03  d E =-.877876E+03  mag=    -1.9991
  23 F= -.87790056E+03 E0= -.87789495E+03  d E =-.877901E+03  mag=    -2.0006
   1 F= -.87790061E+03 E0= -.87789537E+03  d E =-.104802E-01  mag=    -2.0000
   1 F= -.87795237E+03 E0= -.87794711E+03  d E =-.105111E-01  mag=    -0.0000

       N       E                     dE             d eps       ncg     rms          rms(c)
DAV:   1    -0.877955685177E+03   -0.87796E+03   -0.33327E-02  1048   0.408E-01    0.217E+00
DAV:   2    -0.877952000491E+03    0.36847E-02   -0.13603E-02  1000   0.247E-01    0.847E-01
DAV:   3    -0.877952368584E+03   -0.36809E-03   -0.38063E-03   952   0.128E-01
   1 F= -.87795237E+03 E0= -.87794711E+03  d E =-.105111E-01  mag=    -0.0000

  free  energy   TOTEN  =      -877.95236858 eV
  energy  without entropy=     -877.94185750  energy(sigma->0) =     -877.94711304
```

It started from the atoms of charge −1, with that cation's neighbours drawn in. In 41 steps F fell by 40.45 eV, E0 ended at −877.9471 eV, and the largest force ended at 0.098 eV/Å. The cell's moment is 0.00 μB, against 0.00 without the defect. The last 26 of those steps, a run of their own, took 450 min of wall time on 16 CPU cores.

Its atoms are B 1 to 4, Al 5 to 10, P 11 to 14, Cl 15 to 87, Co 88 to 91 and Cu 92 to 109. These are the relaxed atoms nearest to the defect, and any others that moved far, with the moments that VASP found in their spheres.

| Atom | From the defect (Å) | Offset x, y, z (Å) | Moved (Å) | Moment (μB) |
|---|---|---|---|---|
| Cl87 (the defect's) | 0.00 | 0.00 0.00 0.00 |  | −0.09 |
| Cu99 | 2.13 | 0.48 −0.47 2.03 | 0.39 | −0.04 |
| Cu109 | 2.29 | 1.26 −0.67 −1.79 | 1.06 | −0.36 |
| Co89 | 2.64 | −2.14 −0.92 −1.24 | 0.11 | −2.69 |
| Cl15 | 3.07 | −0.68 −0.25 −2.98 | 0.29 | −0.07 |
| Cl43 | 3.07 | −0.66 2.59 1.52 | 1.03 | 0.01 |
| Cl46 | 3.17 | −1.81 −2.60 0.22 | 0.97 | −0.05 |
| Cl81 | 3.23 | 2.92 −1.30 −0.43 | 0.96 | −0.08 |
| Cl50 | 3.32 | 1.14 2.61 −1.71 | 0.13 | 0.00 |
| Cl29 | 3.36 | −2.95 1.28 −0.97 | 0.10 | −0.03 |
| Cu98 | 3.53 | 1.25 2.10 2.56 | 0.37 | 0.14 |
| Cu104 | 3.65 | 3.53 0.37 0.86 | 0.26 | −0.18 |
| Cu97 | 3.72 | −1.09 1.45 3.25 | 0.52 | 0.06 |
| Cu94 | 3.86 | −3.22 −1.50 1.50 | 0.19 | −0.05 |
| Cl84 | 4.18 | 3.11 2.43 1.39 | 0.61 | 0.01 |
| B4 | 4.68 | 2.49 3.69 −1.45 | 0.51 | 0.00 |
| Cu102 | 5.36 | −1.13 −0.02 −5.24 | 1.65 | −0.05 |

VASP's levels round the last filled one were these, in eV.

```
 spin component 1
 k-point     1 :       0.1880    0.3950    0.4580
  band No.  band energies     occupation
    392       2.0152      1.00000
    393       2.0360      1.00000
    394       2.0615      1.00000
    395       2.0688      1.00000
    396       2.1028      1.00000
    397       2.1151      0.99999
    398       2.4562      0.00000
    399       3.6194      0.00000
    400       3.8150      0.00000
    401       3.9186      0.00000
    402       3.9244      0.00000
    403       3.9776      0.00000
 spin component 2
 k-point     1 :       0.1880    0.3950    0.4580
  band No.  band energies     occupation
    392       2.0608      1.00000
    393       2.0887      1.00000
    394       2.0970      1.00000
    395       2.1232      0.99993
    396       2.1521      0.96144
    397       2.1676      0.75002
    398       2.1850      0.28862
    399       3.6156      0.00000
    400       3.8095      0.00000
    401       4.1596      0.00000
    402       4.2479      0.00000
    403       4.2833      0.00000
```

The mean potential at the atoms differs from the perfect cell's so that −0.030 eV is added to each, and the perfect cell's highest filled level, 2.426 eV, is taken away. The shares are from VASP's projections on the atoms.

| Spin | Band | Level (eV) | Filling | Atoms spanned | Largest shares |
|---|---|---|---|---|---|
| up | 397 | −0.34 | 1.00 | 4.5 | Cu92 44%, Cu104 10%, Cu105 8% |
| up | 398 | 0.00 | 0.00 | 4.8 | Cu109 39%, Cu104 21%, Cl81 7% |
| down | 397 | −0.29 | 0.75 | 8.9 | Cu98 27%, Cu97 11%, Cu92 9% |
| down | 398 | −0.27 | 0.29 | 10.4 | Cu101 16%, Cu108 15%, Cu100 14% |

The orbital that holds the hole, or part of it, spans 8.9 atoms and lies near the valence band's edge, so the hole has gone to the band. From this start the defect doesn't localise that carrier, so this isn't counted as a charge state of its own. The carrier is taken as free, which leaves out any weaker binding.

##### Charge 0, from void 52

VASP printed this energy after each step of the relaxation, in eV, and then these last iterations.

```
   1 F= -.87584635E+03 E0= -.87584299E+03  d E =-.672133E-02  mag=     1.0000
   1 F= -.87599123E+03 E0= -.87598845E+03  d E =-.875991E+03  mag=     1.0000
   2 F= -.87532125E+03 E0= -.87531956E+03  d E =-.875321E+03  mag=     1.0000
   3 F= -.87599078E+03 E0= -.87598838E+03  d E =-.875991E+03  mag=     1.0000
   4 F= -.87601627E+03 E0= -.87601413E+03  d E =-.876016E+03  mag=     1.0000
   5 F= -.87493521E+03 E0= -.87493324E+03  d E =-.874935E+03  mag=     1.0000
   6 F= -.87595064E+03 E0= -.87594826E+03  d E =-.875951E+03  mag=     1.0000
   7 F= -.87603358E+03 E0= -.87603117E+03  d E =-.876034E+03  mag=     1.0000
   8 F= -.87603700E+03 E0= -.87603458E+03  d E =-.876037E+03  mag=     1.0000
   9 F= -.87606351E+03 E0= -.87606094E+03  d E =-.876064E+03  mag=     1.0000
  10 F= -.87605489E+03 E0= -.87605231E+03  d E =-.876055E+03  mag=     1.0000
  11 F= -.87605386E+03 E0= -.87605088E+03  d E =-.876054E+03  mag=     1.0000
  12 F= -.87605326E+03 E0= -.87605048E+03  d E =-.876053E+03  mag=     1.0000
  13 F= -.87606703E+03 E0= -.87606436E+03  d E =-.876067E+03  mag=     1.0000
  14 F= -.87606957E+03 E0= -.87606723E+03  d E =-.876070E+03  mag=     1.0000
  15 F= -.87606362E+03 E0= -.87606127E+03  d E =-.876064E+03  mag=     1.0000
  16 F= -.87607479E+03 E0= -.87607260E+03  d E =-.876075E+03  mag=     1.0000
  17 F= -.87596422E+03 E0= -.87596175E+03  d E =-.875964E+03  mag=     1.0000
  18 F= -.87607866E+03 E0= -.87607630E+03  d E =-.876079E+03  mag=     1.0000
  19 F= -.87608155E+03 E0= -.87607864E+03  d E =-.876082E+03  mag=     1.0000
  20 F= -.87603155E+03 E0= -.87602894E+03  d E =-.876032E+03  mag=     1.0000
  21 F= -.87608723E+03 E0= -.87608458E+03  d E =-.876087E+03  mag=     1.0000
  22 F= -.87608160E+03 E0= -.87607911E+03  d E =-.876082E+03  mag=     1.0000
  23 F= -.87587646E+03 E0= -.87587524E+03  d E =-.875876E+03  mag=     1.0000
  24 F= -.87607582E+03 E0= -.87607353E+03  d E =-.876076E+03  mag=     1.0000
  25 F= -.87606449E+03 E0= -.87606263E+03  d E =-.876064E+03  mag=     1.0000
  26 F= -.87606512E+03 E0= -.87606285E+03  d E =-.876065E+03  mag=     1.0000
   1 F= -.87606816E+03 E0= -.87606665E+03  d E =-.301183E-02  mag=     1.0000
   1 F= -.87608929E+03 E0= -.87608753E+03  d E =-.352044E-02  mag=     1.0000

       N       E                     dE             d eps       ncg     rms          rms(c)
DAV:   1    -0.876089950734E+03   -0.87609E+03   -0.18703E-03   944   0.137E-01    0.722E-01
DAV:   2    -0.876089515846E+03    0.43489E-03   -0.64258E-04   944   0.125E-01    0.589E-01
DAV:   3    -0.876089286668E+03    0.22918E-03   -0.38210E-04   896   0.734E-02
   1 F= -.87608929E+03 E0= -.87608753E+03  d E =-.352044E-02  mag=     1.0000

  free  energy   TOTEN  =      -876.08928667 eV
  energy  without entropy=     -876.08576623  energy(sigma->0) =     -876.08752645
```

It started from PET-OMat's structure, slightly shaken. In 29 steps F fell by 0.24 eV, E0 ended at −876.0875 eV, and the largest force ended at 0.120 eV/Å. The cell's moment is 1.00 μB, against 0.00 without the defect. The relaxation and the second sampling of k took 272 min of wall time on 16 CPU cores.

Its atoms are B 1 to 4, Al 5 to 10, P 11 to 14, Cl 15 to 87, Co 88 to 91 and Cu 92 to 109. These are the relaxed atoms nearest to the defect, and any others that moved far, with the moments that VASP found in their spheres.

| Atom | From the defect (Å) | Offset x, y, z (Å) | Moved (Å) | Moment (μB) |
|---|---|---|---|---|
| Cl87 (the defect's) | 0.00 | 0.00 0.00 0.00 |  | 0.03 |
| Cu99 | 2.13 | 0.50 −0.47 2.02 | 0.39 | 0.06 |
| Cu109 | 2.32 | 1.30 −0.53 −1.84 | 0.88 | 0.33 |
| Co89 | 2.62 | −2.10 −0.95 −1.24 | 0.17 | −2.69 |
| Cl43 | 3.07 | −0.74 2.57 1.51 | 1.06 | 0.01 |
| Cl15 | 3.09 | −0.69 −0.19 −3.01 | 0.24 | 0.00 |
| Cl46 | 3.17 | −1.79 −2.60 0.24 | 0.91 | −0.05 |
| Cl81 | 3.22 | 2.88 −1.36 −0.49 | 0.97 | 0.07 |
| Cl50 | 3.31 | 1.10 2.59 −1.75 | 0.14 | 0.00 |
| Cu98 | 3.36 | 1.23 2.00 2.40 | 0.27 | 0.04 |
| Cl29 | 3.37 | −2.99 1.23 −0.95 | 0.08 | −0.03 |
| Cu104 | 3.48 | 3.35 0.26 0.90 | 0.28 | 0.17 |
| Cu97 | 3.69 | −1.06 1.39 3.25 | 0.48 | 0.03 |
| Cu94 | 3.90 | −3.22 −1.56 1.56 | 0.10 | −0.03 |
| Cl84 | 4.11 | 3.10 2.38 1.27 | 0.55 | 0.02 |
| B4 | 4.65 | 2.48 3.64 −1.50 | 0.51 | 0.00 |

VASP's levels round the last filled one were these, in eV.

```
 spin component 1
 k-point     1 :       0.1880    0.3950    0.4580
  band No.  band energies     occupation
    393       2.1716      1.00000
    394       2.2086      1.00000
    395       2.2319      1.00000
    396       2.2492      1.00000
    397       2.2780      1.00000
    398       2.3256      1.00000
    399       3.5498      0.00000
    400       3.7570      0.00000
    401       3.8688      0.00000
    402       3.9704      0.00000
    403       4.0482      0.00000
    404       4.2498      0.00000
 spin component 2
 k-point     1 :       0.1880    0.3950    0.4580
  band No.  band energies     occupation
    392       2.2034      1.00000
    393       2.2324      1.00000
    394       2.2597      1.00000
    395       2.2788      1.00000
    396       2.3375      1.00000
    397       2.3890      0.93653
    398       2.4322      0.06347
    399       3.5461      0.00000
    400       3.7553      0.00000
    401       4.1732      0.00000
    402       4.1921      0.00000
    403       4.3018      0.00000
```

The mean potential at the atoms differs from the perfect cell's so that −0.053 eV is added to each, and the perfect cell's highest filled level, 2.426 eV, is taken away. The shares are from VASP's projections on the atoms.

| Spin | Band | Level (eV) | Filling | Atoms spanned | Largest shares |
|---|---|---|---|---|---|
| up | 398 | −0.15 | 1.00 | 5.5 | Cu100 30%, Cu108 24%, Cu101 13% |
| up | 399 | 1.07 | 0.00 | 4.6 | P14 34%, Cl70 16%, Cl31 16% |
| down | 397 | −0.09 | 0.94 | 4.4 | Cu101 40%, Cu108 20%, Cu100 14% |
| down | 398 | −0.05 | 0.06 | 5 | Cu109 38%, Cu104 19%, Cl81 7% |

The orbital that holds the hole, or part of it, spans 5 atoms and lies near the valence band's edge, so the hole has gone to the band. From this start the defect doesn't localise that carrier, so this isn't counted as a charge state of its own. The carrier is taken as free, which leaves out any weaker binding.

##### Charge 0, another start

VASP printed this energy after each step of the relaxation, in eV, and then these last iterations.

```
   1 F= -.87177694E+03 E0= -.87177194E+03  d E =-.100070E-01  mag=     1.0000
   1 F= -.87380633E+03 E0= -.87380011E+03  d E =-.873806E+03  mag=     1.0000
   2 F= -.87446847E+03 E0= -.87446353E+03  d E =-.874468E+03  mag=     1.0000
   3 F= -.87349521E+03 E0= -.87349006E+03  d E =-.873495E+03  mag=     1.0000
   4 F= -.87076930E+03 E0= -.87076453E+03  d E =-.870769E+03  mag=     1.0000
   5 F= -.87411317E+03 E0= -.87410803E+03  d E =-.874113E+03  mag=     1.0000
   6 F= -.87457196E+03 E0= -.87456598E+03  d E =-.874572E+03  mag=     1.0000
   7 F= -.87467399E+03 E0= -.87466856E+03  d E =-.874674E+03  mag=     1.0000
   8 F= -.87371460E+03 E0= -.87370877E+03  d E =-.873715E+03  mag=     1.0000
   9 F= -.87466885E+03 E0= -.87466276E+03  d E =-.874669E+03  mag=     1.0000
  10 F= -.87470148E+03 E0= -.87469578E+03  d E =-.874701E+03  mag=     1.0000
  11 F= -.87351375E+03 E0= -.87350906E+03  d E =-.873514E+03  mag=     1.0000
  12 F= -.87470503E+03 E0= -.87469934E+03  d E =-.874705E+03  mag=     1.0000
  13 F= -.87448201E+03 E0= -.87447591E+03  d E =-.874482E+03  mag=     1.0000
  14 F= -.87508757E+03 E0= -.87508150E+03  d E =-.875088E+03  mag=     1.0000
  15 F= -.87494143E+03 E0= -.87493572E+03  d E =-.874941E+03  mag=     1.0000
   1 F= -.87511311E+03 E0= -.87510785E+03  d E =-.105152E-01  mag=     1.0000
   1 F= -.87512543E+03 E0= -.87511967E+03  d E =-.115194E-01  mag=    -0.1344
   1 F= -.87545108E+03 E0= -.87544523E+03  d E =-.116937E-01  mag=    -0.0576
   1 F= -.87557488E+03 E0= -.87556916E+03  d E =-.114408E-01  mag=    -0.0200
   1 F= -.87557553E+03 E0= -.87556985E+03  d E =-.113503E-01  mag=     1.0000
   1 F= -.87559265E+03 E0= -.87558695E+03  d E =-.875593E+03  mag=     1.0000
   2 F= -.87557400E+03 E0= -.87556840E+03  d E =-.875574E+03  mag=     1.0000
   3 F= -.87508834E+03 E0= -.87508309E+03  d E =-.875088E+03  mag=     1.0000
   4 F= -.87562319E+03 E0= -.87561794E+03  d E =-.875623E+03  mag=     1.0000
   5 F= -.87564709E+03 E0= -.87564185E+03  d E =-.875647E+03  mag=     1.0000
   6 F= -.87559872E+03 E0= -.87559339E+03  d E =-.875599E+03  mag=     1.0000
   7 F= -.87566056E+03 E0= -.87565511E+03  d E =-.875661E+03  mag=     1.0000
   8 F= -.87555933E+03 E0= -.87555406E+03  d E =-.875559E+03  mag=     1.0000
   9 F= -.87566249E+03 E0= -.87565722E+03  d E =-.875662E+03  mag=     1.0000
  10 F= -.87559089E+03 E0= -.87558570E+03  d E =-.875591E+03  mag=     1.0000
  11 F= -.87567307E+03 E0= -.87566783E+03  d E =-.875673E+03  mag=     1.0000
  12 F= -.87567444E+03 E0= -.87566924E+03  d E =-.875674E+03  mag=     1.0000
  13 F= -.87560739E+03 E0= -.87560214E+03  d E =-.875607E+03  mag=     1.0000
  14 F= -.87566664E+03 E0= -.87566143E+03  d E =-.875667E+03  mag=     1.0000
  15 F= -.87563488E+03 E0= -.87562952E+03  d E =-.875635E+03  mag=     1.0000
  16 F= -.87567723E+03 E0= -.87567197E+03  d E =-.875677E+03  mag=     1.0000
  17 F= -.87565313E+03 E0= -.87564787E+03  d E =-.875653E+03  mag=     1.0000
  18 F= -.87568721E+03 E0= -.87568189E+03  d E =-.875687E+03  mag=     1.0000
  19 F= -.87563567E+03 E0= -.87563054E+03  d E =-.875636E+03  mag=     1.0000
  20 F= -.87565460E+03 E0= -.87564941E+03  d E =-.875655E+03  mag=     1.0000
  21 F= -.87565696E+03 E0= -.87565182E+03  d E =-.875657E+03  mag=     1.0000
  22 F= -.87554815E+03 E0= -.87554283E+03  d E =-.875548E+03  mag=     1.0000
  23 F= -.87522998E+03 E0= -.87522442E+03  d E =-.875230E+03  mag=     1.0000
  24 F= -.87556980E+03 E0= -.87556425E+03  d E =-.875570E+03  mag=     1.0000
  25 F= -.87535603E+03 E0= -.87535048E+03  d E =-.875356E+03  mag=     1.0000
   1 F= -.87558594E+03 E0= -.87558117E+03  d E =-.954793E-02  mag=     1.0000
   1 F= -.87569152E+03 E0= -.87568669E+03  d E =-.966376E-02  mag=     1.0000

       N       E                     dE             d eps       ncg     rms          rms(c)
DAV:   1    -0.875696820281E+03   -0.87570E+03   -0.27570E-02  1290   0.250E-01    0.212E+00
DAV:   2    -0.875692557503E+03    0.42628E-02   -0.22257E-03   945   0.296E-01    0.139E+00
DAV:   3    -0.875691522494E+03    0.10350E-02   -0.20867E-03   930   0.171E-01
   1 F= -.87569152E+03 E0= -.87568669E+03  d E =-.966376E-02  mag=     1.0000

  free  energy   TOTEN  =      -875.69152249 eV
  energy  without entropy=     -875.68185873  energy(sigma->0) =     -875.68669061
```

It started from PET-MAD's structure, with the bonds round one or two ions bent to hold the extra charge, slightly shaken. In 48 steps F fell by 3.91 eV, E0 ended at −875.6867 eV, and the largest force ended at 0.102 eV/Å. The cell's moment is 1.00 μB, against 0.00 without the defect. The last 28 of those steps, a run of their own, and the second sampling of k took 163 min of wall time on 60 CPU cores.

Its atoms are B 1 to 4, Al 5 to 10, P 11 to 14, Cl 15 to 87, Co 88 to 91 and Cu 92 to 109. These are the relaxed atoms nearest to the defect, and any others that moved far, with the moments that VASP found in their spheres.

| Atom | From the defect (Å) | Offset x, y, z (Å) | Moved (Å) | Moment (μB) |
|---|---|---|---|---|
| Cl87 (the defect's) | 0.00 | 0.00 0.00 0.00 |  | −0.02 |
| Co89 | 2.33 | −0.06 1.77 1.52 | 0.70 | −2.71 |
| Co88 | 2.41 | −1.64 1.45 −1.02 | 0.37 | 2.71 |
| Cu102 | 2.96 | 2.08 1.40 −1.57 | 0.15 | 0.00 |
| Cl36 | 3.04 | −2.37 1.49 1.17 | 1.74 | 0.01 |
| Cl54 | 3.20 | 2.13 −2.17 −0.99 | 0.62 | 0.00 |
| P13 | 3.21 | 3.05 −0.39 −0.89 | 0.21 | 0.00 |
| Cl73 | 3.24 | 0.08 1.57 −2.83 | 0.13 | 0.02 |
| Cl15 | 3.35 | 1.80 2.80 0.31 | 0.31 | −0.02 |
| Cl83 | 3.43 | 0.62 −2.55 2.20 | 0.20 | 0.00 |
| Cl69 | 3.62 | −2.54 −2.56 −0.28 | 0.13 | 0.00 |
| Cl52 | 3.74 | 3.57 −0.37 1.08 | 0.33 | 0.00 |
| Cl46 | 3.81 | 1.15 1.17 3.43 | 0.28 | −0.03 |
| Cl74 | 3.98 | −3.38 0.29 −2.07 | 0.10 | 0.03 |
| Cl35 | 4.42 | −2.07 3.73 −1.15 | 0.35 | 0.05 |
| Cl31 | 4.95 | −4.72 −0.80 1.24 | 0.33 | 0.00 |
| Cu109 | 5.13 | 3.89 3.12 1.17 | 0.41 | 0.12 |
| Cl53 | 5.23 | 4.86 −0.80 −1.76 | 0.36 | 0.00 |
| Cl30 | 5.78 | −3.25 3.60 3.15 | 0.53 | 0.00 |
| Cu99 | 5.97 | 2.91 2.39 4.63 | 0.48 | 0.17 |
| Cl27 | 7.58 | −1.94 6.25 3.82 | 0.32 | 0.00 |

These pairs are much closer than any of their kind in the perfect crystal: Co–Co at 3.00 Å.

VASP's levels round the last filled one were these, in eV.

```
 spin component 1
 k-point     1 :       0.1880    0.3950    0.4580
  band No.  band energies     occupation
    393       2.0201      1.00000
    394       2.0297      1.00000
    395       2.0586      1.00000
    396       2.0697      1.00000
    397       2.0768      1.00000
    398       2.1178      1.00000
    399       3.5628      0.00000
    400       3.5896      0.00000
    401       3.8120      0.00000
    402       3.9707      0.00000
    403       4.0700      0.00000
    404       4.1551      0.00000
 spin component 2
 k-point     1 :       0.1880    0.3950    0.4580
  band No.  band energies     occupation
    392       2.0836      1.00000
    393       2.1032      1.00000
    394       2.1174      1.00000
    395       2.1646      1.00000
    396       2.2296      0.99387
    397       2.2564      0.72915
    398       2.2734      0.27697
    399       3.5604      0.00000
    400       3.5814      0.00000
    401       3.9972      0.00000
    402       4.1681      0.00000
    403       4.2389      0.00000
```

The mean potential at the atoms differs from the perfect cell's so that −0.054 eV is added to each, and the perfect cell's highest filled level, 2.426 eV, is taken away. The shares are from VASP's projections on the atoms.

| Spin | Band | Level (eV) | Filling | Atoms spanned | Largest shares |
|---|---|---|---|---|---|
| up | 398 | −0.36 | 1.00 | 9.4 | Cu95 20%, Cu108 13%, Cu101 13% |
| up | 399 | 1.08 | 0.00 | 4.6 | P12 34%, Cl33 16%, Cl67 16% |
| down | 397 | −0.22 | 0.73 | 8.6 | Cu105 21%, Cu101 15%, Cu108 14% |
| down | 398 | −0.21 | 0.28 | 7.8 | Cu99 24%, Cu109 18%, Cu92 16% |

The orbital that holds the hole, or part of it, spans 8.6 atoms and lies near the valence band's edge, so the hole has gone to the band. From this start the defect doesn't localise that carrier, so this isn't counted as a charge state of its own. The carrier is taken as free, which leaves out any weaker binding.

##### Charge 0, another start, started as an atom caged in void 4

VASP printed this energy after each step of the relaxation, in eV, and then these last iterations.

```
   1 F= -.87278237E+03 E0= -.87277762E+03  d E =-.950823E-02  mag=     1.0000
   1 F= -.87417908E+03 E0= -.87417323E+03  d E =-.874179E+03  mag=     1.0000
   2 F= -.87453463E+03 E0= -.87452915E+03  d E =-.874535E+03  mag=     1.0000
   3 F= -.87505358E+03 E0= -.87504827E+03  d E =-.875054E+03  mag=     1.0000
   4 F= -.87496784E+03 E0= -.87496241E+03  d E =-.874968E+03  mag=     1.0000
   5 F= -.87528928E+03 E0= -.87528394E+03  d E =-.875289E+03  mag=     1.0000
   6 F= -.87539155E+03 E0= -.87538616E+03  d E =-.875392E+03  mag=     1.0000
   7 F= -.87542918E+03 E0= -.87542379E+03  d E =-.875429E+03  mag=     1.0000
   8 F= -.87544337E+03 E0= -.87543805E+03  d E =-.875443E+03  mag=     1.0000
   9 F= -.87545891E+03 E0= -.87545360E+03  d E =-.875459E+03  mag=     1.0000
  10 F= -.87542727E+03 E0= -.87542201E+03  d E =-.875427E+03  mag=     1.0000
  11 F= -.87547242E+03 E0= -.87546711E+03  d E =-.875472E+03  mag=     1.0000
  12 F= -.87547545E+03 E0= -.87547017E+03  d E =-.875475E+03  mag=     1.0000
  13 F= -.87545920E+03 E0= -.87545397E+03  d E =-.875459E+03  mag=     1.0000
  14 F= -.87546536E+03 E0= -.87546009E+03  d E =-.875465E+03  mag=     1.0000
  15 F= -.87541890E+03 E0= -.87541373E+03  d E =-.875419E+03  mag=     1.0000
  16 F= -.87547199E+03 E0= -.87546665E+03  d E =-.875472E+03  mag=     1.0000
  17 F= -.87543304E+03 E0= -.87542775E+03  d E =-.875433E+03  mag=     1.0000
  18 F= -.87548328E+03 E0= -.87547801E+03  d E =-.875483E+03  mag=     1.0000
  19 F= -.87547829E+03 E0= -.87547305E+03  d E =-.875478E+03  mag=     1.0000
   1 F= -.87547996E+03 E0= -.87547463E+03  d E =-.106657E-01  mag=     1.0000
   1 F= -.87547997E+03 E0= -.87547469E+03  d E =-.105693E-01  mag=     1.0002
   1 F= -.87520370E+03 E0= -.87520370E+03  d E =-.875204E+03  mag=    -1.1999
   1 F= -.87549549E+03 E0= -.87549043E+03  d E =-.101318E-01  mag=     1.0000
   1 F= -.87549249E+03 E0= -.87548730E+03  d E =-.103860E-01  mag=     0.9984
   1 F= -.87550357E+03 E0= -.87549825E+03  d E =-.106324E-01  mag=     1.0000
   1 F= -.87550393E+03 E0= -.87549863E+03  d E =-.105866E-01  mag=     1.0000
   1 F= -.87550766E+03 E0= -.87550227E+03  d E =-.107740E-01  mag=     1.0000
   1 F= -.87550764E+03 E0= -.87550228E+03  d E =-.107313E-01  mag=     1.0000
   1 F= -.87551051E+03 E0= -.87550523E+03  d E =-.105638E-01  mag=     1.0005
   1 F= -.87551087E+03 E0= -.87550545E+03  d E =-.108564E-01  mag=     1.0000

       N       E                     dE             d eps       ncg     rms          rms(c)
...
DAV:  18    -0.875510959110E+03    0.18022E-02   -0.16887E-02  2136   0.377E-01    0.172E+00
DAV:  19    -0.875509970528E+03    0.98858E-03   -0.10680E-03  1200   0.137E-01    0.139E+00
DAV:  20    -0.875510329077E+03   -0.35855E-03   -0.11017E-03  1224   0.237E-01    0.142E+00
DAV:  21    -0.875508176320E+03    0.21528E-02   -0.94021E-03  1864   0.343E-01    0.543E-01
DAV:  22    -0.875510935156E+03   -0.27588E-02   -0.30444E-03  2160   0.155E-01    0.600E-01
DAV:  23    -0.875510874109E+03    0.61047E-04   -0.43557E-04   904   0.154E-01
   1 F= -.87551087E+03 E0= -.87550545E+03  d E =-.108564E-01  mag=     1.0000

  free  energy   TOTEN  =      -875.51087411 eV
  energy  without entropy=     -875.50001769  energy(sigma->0) =     -875.50544590
```

It started from the perfect crystal's positions, slightly shaken. In 31 steps F fell by 2.73 eV, E0 ended at −875.5054 eV, and the largest force ended at 0.065 eV/Å. The cell's moment is 1.00 μB, against 0.00 without the defect. The last 10 of those steps, a run of their own, and the second sampling of k took 381 min of wall time on 16 CPU cores.

Its atoms are B 1 to 4, Al 5 to 10, P 11 to 14, Cl 15 to 87, Co 88 to 91 and Cu 92 to 109. These are the relaxed atoms nearest to the defect, and any others that moved far, with the moments that VASP found in their spheres.

| Atom | From the defect (Å) | Offset x, y, z (Å) | Moved (Å) | Moment (μB) |
|---|---|---|---|---|
| Cl87 (the defect's) | 0.00 | 0.00 0.00 0.00 |  | 0.00 |
| P12 | 2.10 | −0.54 1.95 0.54 | 0.28 | 0.00 |
| Cl33 | 2.86 | 0.84 2.61 −0.80 | 0.51 | 0.00 |
| Cl34 | 2.89 | −2.48 1.46 0.23 | 0.54 | 0.00 |
| Cl32 | 2.98 | 0.07 1.72 2.44 | 0.24 | 0.00 |
| Cl40 | 3.10 | −0.11 −1.61 −2.64 | 0.82 | 0.00 |
| Cl29 | 3.11 | −1.59 −1.86 1.93 | 0.15 | −0.04 |
| Cl50 | 3.19 | 2.95 −0.46 1.13 | 0.23 | 0.01 |
| Cl15 | 3.31 | 1.02 −3.15 0.03 | 0.07 | −0.04 |
| Cl43 | 4.17 | 1.20 −1.34 3.77 | 0.19 | 0.01 |
| Cl19 | 4.18 | 3.33 −0.50 −2.47 | 0.16 | 0.01 |
| Co89 | 4.19 | −0.65 −3.89 1.42 | 0.05 | −2.68 |
| Cl35 | 4.21 | −3.32 −2.25 −1.27 | 0.12 | 0.05 |
| Cl67 | 4.23 | −1.11 3.99 0.89 | 0.09 | 0.00 |
| Al10 | 4.41 | −0.64 −0.53 −4.33 | 0.34 | 0.00 |
| Cl73 | 5.80 | −0.99 −4.83 −3.05 | 0.32 | 0.04 |
| Cu97 | 6.08 | 0.64 −1.79 5.77 | 0.34 | 0.04 |

VASP's levels round the last filled one were these, in eV.

```
 spin component 1
 k-point     1 :       0.1880    0.3950    0.4580
  band No.  band energies     occupation
    393       1.9604      1.00000
    394       1.9712      1.00000
    395       1.9807      1.00000
    396       1.9878      1.00000
    397       1.9973      1.00000
    398       2.0432      1.00000
    399       3.4163      0.00000
    400       3.8614      0.00000
    401       3.8955      0.00000
    402       3.9046      0.00000
    403       3.9651      0.00000
    404       3.9709      0.00000
 spin component 2
 k-point     1 :       0.1880    0.3950    0.4580
  band No.  band energies     occupation
    392       2.0049      1.00000
    393       2.0136      1.00000
    394       2.0193      1.00000
    395       2.0523      1.00000
    396       2.0759      1.00000
    397       2.1392      0.60946
    398       2.1470      0.39054
    399       3.4123      0.00000
    400       3.8774      0.00000
    401       4.0143      0.00000
    402       4.1197      0.00000
    403       4.1905      0.00000
```

The mean potential at the atoms differs from the perfect cell's so that −0.044 eV is added to each, and the perfect cell's highest filled level, 2.426 eV, is taken away. The shares are from VASP's projections on the atoms.

| Spin | Band | Level (eV) | Filling | Atoms spanned | Largest shares |
|---|---|---|---|---|---|
| up | 398 | −0.43 | 1.00 | 1.6 | Cu105 79%, Cl35 5%, Cl57 3% |
| up | 399 | 0.95 | 0.00 | 4.6 | P14 34%, Cl31 16%, Cl70 16% |
| down | 397 | −0.33 | 0.61 | 6.9 | Cu101 24%, Cu108 20%, Cu100 17% |
| down | 398 | −0.32 | 0.39 | 7.3 | Cu99 23%, Cu92 21%, Cu109 17% |

The orbital that holds the hole, or part of it, spans 6.9 atoms and lies near the valence band's edge, so the hole has gone to the band. From this start the defect doesn't localise that carrier, so this isn't counted as a charge state of its own. The carrier is taken as free, which leaves out any weaker binding.

##### Charge 0, another start, started as an atom caged in void 3

VASP printed this energy after each step of the relaxation, in eV, and then these last iterations.

```
   1 F= -.87410893E+03 E0= -.87410586E+03  d E =-.613553E-02  mag=     1.0000
   1 F= -.87463080E+03 E0= -.87462505E+03  d E =-.874631E+03  mag=     1.0000
   2 F= -.87471141E+03 E0= -.87470538E+03  d E =-.874711E+03  mag=     1.0000
   3 F= -.87478069E+03 E0= -.87477452E+03  d E =-.874781E+03  mag=     1.0000
   4 F= -.87481431E+03 E0= -.87480792E+03  d E =-.874814E+03  mag=     1.0000
   5 F= -.87474488E+03 E0= -.87473822E+03  d E =-.874745E+03  mag=     1.0000
   6 F= -.87472227E+03 E0= -.87471529E+03  d E =-.874722E+03  mag=     1.0000
   7 F= -.87410963E+03 E0= -.87410412E+03  d E =-.874110E+03  mag=     1.0000
   8 F= -.87359751E+03 E0= -.87359142E+03  d E =-.873598E+03  mag=     1.0000
   9 F= -.87479397E+03 E0= -.87478730E+03  d E =-.874794E+03  mag=     1.0000
  10 F= -.87450331E+03 E0= -.87449654E+03  d E =-.874503E+03  mag=     1.0000
  11 F= -.87480955E+03 E0= -.87480268E+03  d E =-.874810E+03  mag=     1.0000
  12 F= -.87473414E+03 E0= -.87472712E+03  d E =-.874734E+03  mag=     1.0000
   1 F= -.87481697E+03 E0= -.87481019E+03  d E =-.135571E-01  mag=     1.0000

       N       E                     dE             d eps       ncg     rms          rms(c)
DAV:   1    -0.874817662847E+03   -0.87482E+03   -0.96758E-03   984   0.177E-01    0.101E+00
DAV:   2    -0.874816848236E+03    0.81461E-03   -0.28938E-03   936   0.185E-01    0.407E-01
DAV:   3    -0.874816967298E+03   -0.11906E-03   -0.12655E-03   880   0.692E-02
   1 F= -.87481697E+03 E0= -.87481019E+03  d E =-.135571E-01  mag=     1.0000

  free  energy   TOTEN  =      -874.81696730 eV
  energy  without entropy=     -874.80341020  energy(sigma->0) =     -874.81018875
```

It started from the perfect crystal's positions, slightly shaken. In 14 steps F fell by 0.71 eV, E0 ended at −874.8102 eV, and the largest force ended at 0.147 eV/Å. The cell's moment is 1.00 μB, against 0.00 without the defect. The relaxation and the second sampling of k took 417 min of wall time on 16 CPU cores.

Its atoms are B 1 to 4, Al 5 to 10, P 11 to 14, Cl 15 to 87, Co 88 to 91 and Cu 92 to 109. These are the relaxed atoms nearest to the defect, and any others that moved far, with the moments that VASP found in their spheres.

| Atom | From the defect (Å) | Offset x, y, z (Å) | Moved (Å) | Moment (μB) |
|---|---|---|---|---|
| Cl87 (the defect's) | 0.00 | 0.00 0.00 0.00 |  | 0.24 |
| Cl52 | 2.84 | −1.09 1.87 −1.84 | 0.33 | 0.03 |
| Cl27 | 2.90 | 0.61 −2.67 0.97 | 0.23 | 0.01 |
| Cl26 | 3.08 | 1.74 1.37 2.14 | 0.24 | 0.00 |
| Cl42 | 3.25 | −1.91 0.37 2.60 | 0.11 | 0.00 |
| Cl34 | 3.28 | 1.67 −1.38 −2.46 | 0.15 | 0.00 |
| Cl67 | 3.39 | 2.56 1.59 −1.57 | 0.14 | 0.00 |
| P12 | 3.54 | 3.07 −0.28 −1.73 | 0.21 | 0.00 |
| Cl49 | 3.56 | −1.87 −2.49 −1.72 | 0.17 | 0.00 |
| Cl83 | 3.70 | −3.66 −0.33 −0.45 | 0.11 | 0.00 |
| Cl32 | 3.74 | 3.62 −0.95 0.01 | 0.29 | 0.00 |
| Cu92 | 3.83 | −0.15 1.57 3.49 | 0.07 | 0.13 |
| B2 | 3.92 | −3.26 −2.06 −0.70 | 0.07 | 0.00 |
| Cl48 | 4.11 | −2.79 −2.77 1.22 | 0.06 | 0.00 |

VASP's levels round the last filled one were these, in eV.

```
 spin component 1
 k-point     1 :       0.1880    0.3950    0.4580
  band No.  band energies     occupation
    393       2.0584      1.00000
    394       2.0929      1.00000
    395       2.1150      1.00000
    396       2.1189      1.00000
    397       2.1522      1.00000
    398       2.1679      1.00000
    399       3.4521      0.00000
    400       3.8148      0.00000
    401       3.8780      0.00000
    402       3.9058      0.00000
    403       3.9736      0.00000
    404       4.0801      0.00000
 spin component 2
 k-point     1 :       0.1880    0.3950    0.4580
  band No.  band energies     occupation
    392       2.1295      1.00000
    393       2.1462      1.00000
    394       2.1906      1.00000
    395       2.2165      1.00000
    396       2.2691      0.83219
    397       2.2732      0.75063
    398       2.2857      0.41718
    399       3.4484      0.00000
    400       3.8028      0.00000
    401       4.0178      0.00000
    402       4.0792      0.00000
    403       4.2083      0.00000
```

The mean potential at the atoms differs from the perfect cell's so that −0.030 eV is added to each, and the perfect cell's highest filled level, 2.426 eV, is taken away. The shares are from VASP's projections on the atoms.

| Spin | Band | Level (eV) | Filling | Atoms spanned | Largest shares |
|---|---|---|---|---|---|
| up | 398 | −0.29 | 1.00 | 4.8 | Cu109 38%, Cu104 17%, Cu99 17% |
| up | 399 | 1.00 | 0.00 | 4.6 | P14 34%, Cl31 17%, Cl69 16% |
| down | 397 | −0.18 | 0.75 | 7.1 | Cu92 32%, Cu99 13%, Cu109 8% |
| down | 398 | −0.17 | 0.42 | 5.2 | Cl87 42%, Cu92 8%, Cu102 6% |

The orbital that holds the hole, or part of it, spans 10.8 atoms and lies near the valence band's edge, so the hole has gone to the band. From this start the defect doesn't localise that carrier, so this isn't counted as a charge state of its own. The carrier is taken as free, which leaves out any weaker binding.

Another start, started as an atom caged in void 1, ended at nearly the same energy, in 182 min of wall time on 60 CPU cores.

```
1 F= -.87481501E+03 E0= -.87480806E+03  d E =-.139047E-01  mag=     1.0000
```

##### Charge 0, another start, started as an atom caged in void 2

VASP printed this energy after each step of the relaxation, in eV, and then these last iterations.

```
   1 F= -.87339316E+03 E0= -.87339311E+03  d E =-.937757E-04  mag=     0.9997
   1 F= -.87417302E+03 E0= -.87417230E+03  d E =-.143224E-02  mag=     1.0000
   1 F= -.87417264E+03 E0= -.87417179E+03  d E =-.169976E-02  mag=     1.0000
   1 F= -.87449125E+03 E0= -.87448628E+03  d E =-.874491E+03  mag=     1.0000
   2 F= -.87463146E+03 E0= -.87462588E+03  d E =-.874631E+03  mag=     1.0000
   3 F= -.87463823E+03 E0= -.87463201E+03  d E =-.874638E+03  mag=     1.0000
   4 F= -.87399904E+03 E0= -.87399305E+03  d E =-.873999E+03  mag=     1.0000
   5 F= -.87423468E+03 E0= -.87422882E+03  d E =-.874235E+03  mag=     1.0000
   6 F= -.87460100E+03 E0= -.87459503E+03  d E =-.874601E+03  mag=     1.0000
   7 F= -.87452781E+03 E0= -.87452258E+03  d E =-.874528E+03  mag=     1.0000
   8 F= -.87385311E+03 E0= -.87384725E+03  d E =-.873853E+03  mag=     1.0000
   9 F= -.87462823E+03 E0= -.87462243E+03  d E =-.874628E+03  mag=     1.0000
  10 F= -.87457205E+03 E0= -.87456607E+03  d E =-.874572E+03  mag=     1.0000
  11 F= -.87468372E+03 E0= -.87467807E+03  d E =-.874684E+03  mag=     1.0000
  12 F= -.87469957E+03 E0= -.87469408E+03  d E =-.874700E+03  mag=     1.0000
  13 F= -.87470698E+03 E0= -.87470143E+03  d E =-.874707E+03  mag=     1.0000
  14 F= -.87309821E+03 E0= -.87309433E+03  d E =-.873098E+03  mag=     1.0000
  15 F= -.87472070E+03 E0= -.87471568E+03  d E =-.874721E+03  mag=     1.0000
  16 F= -.87475948E+03 E0= -.87475432E+03  d E =-.874759E+03  mag=     1.0000
  17 F= -.87474265E+03 E0= -.87473681E+03  d E =-.874743E+03  mag=     1.0000
  18 F= -.87457445E+03 E0= -.87456880E+03  d E =-.874574E+03  mag=     1.0000
  19 F= -.87477231E+03 E0= -.87476665E+03  d E =-.874772E+03  mag=     1.0000
  20 F= -.87474452E+03 E0= -.87473866E+03  d E =-.874745E+03  mag=     1.0000
  21 F= -.87471605E+03 E0= -.87471014E+03  d E =-.874716E+03  mag=     1.0000
  22 F= -.87441391E+03 E0= -.87440862E+03  d E =-.874414E+03  mag=     1.0000
  23 F= -.87433845E+03 E0= -.87433318E+03  d E =-.874338E+03  mag=     1.0000
  24 F= -.87470926E+03 E0= -.87470356E+03  d E =-.874709E+03  mag=     1.0000
  25 F= -.87474795E+03 E0= -.87474198E+03  d E =-.874748E+03  mag=     1.0000
  26 F= -.87441887E+03 E0= -.87441237E+03  d E =-.874419E+03  mag=     1.0000
   1 F= -.87475759E+03 E0= -.87475266E+03  d E =-.985870E-02  mag=     1.0000

       N       E                     dE             d eps       ncg     rms          rms(c)
DAV:   1    -0.874761224904E+03   -0.87476E+03   -0.27491E-02  1110   0.280E-01    0.130E+00
DAV:   2    -0.874758219518E+03    0.30054E-02   -0.29587E-03  1005   0.241E-01    0.123E+00
DAV:   3    -0.874757589073E+03    0.63044E-03   -0.17767E-03   960   0.149E-01
   1 F= -.87475759E+03 E0= -.87475266E+03  d E =-.985870E-02  mag=     1.0000

  free  energy   TOTEN  =      -874.75758907 eV
  energy  without entropy=     -874.74773037  energy(sigma->0) =     -874.75265972
```

It started from the perfect crystal's positions, slightly shaken. In 30 steps F fell by 1.36 eV, E0 ended at −874.7527 eV, and the largest force ended at 0.257 eV/Å. The cell's moment is 1.00 μB, against 0.00 without the defect. The last 28 of those steps, a run of their own, and the second sampling of k took 164 min of wall time on 60 CPU cores.

Its atoms are B 1 to 4, Al 5 to 10, P 11 to 14, Cl 15 to 87, Co 88 to 91 and Cu 92 to 109. These are the relaxed atoms nearest to the defect, and any others that moved far, with the moments that VASP found in their spheres.

| Atom | From the defect (Å) | Offset x, y, z (Å) | Moved (Å) | Moment (μB) |
|---|---|---|---|---|
| Cl87 (the defect's) | 0.00 | 0.00 0.00 0.00 |  | 0.28 |
| Cl52 | 2.84 | −0.94 1.91 −1.88 | 0.31 | 0.03 |
| Cl27 | 2.89 | 0.74 −2.65 0.88 | 0.22 | 0.01 |
| Cl26 | 3.04 | 1.72 1.44 2.05 | 0.22 | 0.01 |
| Cl42 | 3.14 | −1.82 0.47 2.51 | 0.09 | 0.01 |
| Cl34 | 3.41 | 1.80 −1.33 −2.57 | 0.12 | 0.00 |
| Cl67 | 3.48 | 2.62 1.64 −1.60 | 0.15 | 0.00 |
| Cl49 | 3.52 | −1.77 −2.43 −1.83 | 0.14 | 0.00 |
| Cl83 | 3.62 | −3.57 −0.28 −0.54 | 0.14 | 0.00 |
| P12 | 3.66 | 3.18 −0.22 −1.80 | 0.17 | 0.00 |
| Cu92 | 3.81 | −0.11 1.65 3.43 | 0.07 | 0.16 |
| Cl32 | 3.82 | 3.71 −0.93 −0.06 | 0.27 | 0.00 |
| B2 | 3.83 | −3.16 −1.99 −0.82 | 0.11 | 0.00 |
| Cl48 | 3.99 | −2.69 −2.72 1.13 | 0.09 | 0.00 |

VASP's levels round the last filled one were these, in eV.

```
 spin component 1
 k-point     1 :       0.1880    0.3950    0.4580
  band No.  band energies     occupation
    393       2.0654      1.00000
    394       2.0912      1.00000
    395       2.1075      1.00000
    396       2.1205      1.00000
    397       2.1593      1.00000
    398       2.1680      1.00000
    399       3.4102      0.00000
    400       3.7331      0.00000
    401       3.8724      0.00000
    402       3.9194      0.00000
    403       3.9954      0.00000
    404       4.0802      0.00000
 spin component 2
 k-point     1 :       0.1880    0.3950    0.4580
  band No.  band energies     occupation
    392       2.1292      1.00000
    393       2.1403      1.00000
    394       2.1975      1.00000
    395       2.2089      1.00000
    396       2.2692      0.96789
    397       2.2848      0.77305
    398       2.3045      0.25906
    399       3.4059      0.00000
    400       3.7253      0.00000
    401       4.0322      0.00000
    402       4.0919      0.00000
    403       4.1985      0.00000
```

The mean potential at the atoms differs from the perfect cell's so that −0.033 eV is added to each, and the perfect cell's highest filled level, 2.426 eV, is taken away. The shares are from VASP's projections on the atoms.

| Spin | Band | Level (eV) | Filling | Atoms spanned | Largest shares |
|---|---|---|---|---|---|
| up | 398 | −0.29 | 1.00 | 5.9 | Cu100 29%, Cu108 21%, Cu95 14% |
| up | 399 | 0.95 | 0.00 | 4.6 | P14 34%, Cl70 18%, Cl68 16% |
| down | 397 | −0.17 | 0.77 | 6.4 | Cu92 31%, Cl87 16%, Cu99 15% |
| down | 398 | −0.16 | 0.26 | 5.5 | Cl87 38%, Cu92 16%, Cu99 8% |

The orbital that holds the hole, or part of it, spans 6.4 atoms and lies near the valence band's edge, so the hole has gone to the band. From this start the defect doesn't localise that carrier, so this isn't counted as a charge state of its own. The carrier is taken as free, which leaves out any weaker binding.

##### Charge −1, from void 52

VASP printed this energy after each step of the relaxation, in eV, and then these last iterations.

```
   1 F= -.87313957E+03 E0= -.87313804E+03  d E =-.304917E-02  mag=    -0.0175
   1 F= -.87332858E+03 E0= -.87332858E+03  d E =-.873329E+03  mag=     0.0000
   2 F= -.87336966E+03 E0= -.87336966E+03  d E =-.873370E+03  mag=     0.0000
   3 F= -.87339302E+03 E0= -.87339302E+03  d E =-.873393E+03  mag=     0.0000
   4 F= -.87336407E+03 E0= -.87336407E+03  d E =-.873364E+03  mag=     0.0000
   5 F= -.87342055E+03 E0= -.87342055E+03  d E =-.873421E+03  mag=     0.0000
   6 F= -.87341960E+03 E0= -.87341960E+03  d E =-.873420E+03  mag=    -0.0000
   7 F= -.87345570E+03 E0= -.87345570E+03  d E =-.873456E+03  mag=    -0.0000
   8 F= -.87346435E+03 E0= -.87346435E+03  d E =-.873464E+03  mag=     0.0000
   9 F= -.87346789E+03 E0= -.87346789E+03  d E =-.873468E+03  mag=     0.0000
  10 F= -.87347216E+03 E0= -.87347216E+03  d E =-.873472E+03  mag=    -0.0000
  11 F= -.87347340E+03 E0= -.87347340E+03  d E =-.873473E+03  mag=    -0.0000
  12 F= -.87346599E+03 E0= -.87346599E+03  d E =-.873466E+03  mag=    -0.0000
  13 F= -.87347758E+03 E0= -.87347758E+03  d E =-.873478E+03  mag=    -0.0000
  14 F= -.87347625E+03 E0= -.87347625E+03  d E =-.873476E+03  mag=    -0.0000
  15 F= -.87348165E+03 E0= -.87348165E+03  d E =-.873482E+03  mag=    -0.0000
  16 F= -.87346971E+03 E0= -.87346971E+03  d E =-.873470E+03  mag=    -0.0000
  17 F= -.87348379E+03 E0= -.87348379E+03  d E =-.873484E+03  mag=    -0.0000
  18 F= -.87348073E+03 E0= -.87348073E+03  d E =-.873481E+03  mag=    -0.0000
  19 F= -.87348592E+03 E0= -.87348592E+03  d E =-.873486E+03  mag=    -0.0000
  20 F= -.87345584E+03 E0= -.87345584E+03  d E =-.873456E+03  mag=    -0.0000
  21 F= -.87348631E+03 E0= -.87348631E+03  d E =-.873486E+03  mag=    -0.0000
  22 F= -.87348667E+03 E0= -.87348667E+03  d E =-.873487E+03  mag=    -0.0000
   1 F= -.87348764E+03 E0= -.87348764E+03  d E =-.608552E-20  mag=    -0.0000

       N       E                     dE             d eps       ncg     rms          rms(c)
DAV:   1    -0.873487637652E+03   -0.87349E+03   -0.10141E-04   848   0.326E-02    0.198E-02
DAV:   2    -0.873487640541E+03   -0.28892E-05   -0.34311E-05   848   0.188E-02    0.183E-02
DAV:   3    -0.873487642050E+03   -0.15083E-05   -0.14578E-05   848   0.104E-02
   1 F= -.87348764E+03 E0= -.87348764E+03  d E =-.608552E-20  mag=    -0.0000

  free  energy   TOTEN  =      -873.48764205 eV
  energy  without entropy=     -873.48764205  energy(sigma->0) =     -873.48764205
```

At this charge every ion could keep its nominal one. It started from PET-OMat's structure, slightly shaken. In 24 steps F fell by 0.35 eV, E0 ended at −873.4876 eV, and the largest force ended at 0.031 eV/Å. The cell's moment is 0.00 μB, against 0.00 without the defect. The relaxation and the second sampling of k took 290 min of wall time on 16 CPU cores.

Its atoms are B 1 to 4, Al 5 to 10, P 11 to 14, Cl 15 to 87, Co 88 to 91 and Cu 92 to 109. These are the relaxed atoms nearest to the defect, and any others that moved far, with the moments that VASP found in their spheres.

| Atom | From the defect (Å) | Offset x, y, z (Å) | Moved (Å) | Moment (μB) |
|---|---|---|---|---|
| Cl87 (the defect's) | 0.00 | 0.00 0.00 0.00 |  | −0.03 |
| Cu99 | 2.14 | 0.68 −0.50 1.96 | 0.43 | 0.00 |
| Cu109 | 2.39 | 1.54 −0.33 −1.80 | 0.70 | −0.01 |
| Co89 | 2.49 | −1.89 −0.98 −1.30 | 0.21 | −2.68 |
| Cl15 | 3.08 | −0.50 −0.20 −3.04 | 0.19 | −0.04 |
| Cl43 | 3.10 | −0.53 2.69 1.45 | 1.18 | 0.00 |
| Cl46 | 3.17 | −1.65 −2.71 0.13 | 1.03 | −0.05 |
| Cu104 | 3.20 | 3.09 0.33 0.76 | 0.51 | −0.01 |
| Cl29 | 3.30 | −2.86 1.22 −1.10 | 0.06 | −0.02 |
| Cu98 | 3.32 | 1.45 1.97 2.25 | 0.23 | 0.00 |
| Cl81 | 3.34 | 2.96 −1.46 −0.45 | 0.89 | 0.00 |
| Cl50 | 3.37 | 1.28 2.55 −1.78 | 0.09 | 0.00 |
| Cu97 | 3.54 | −0.84 1.42 3.14 | 0.48 | 0.01 |
| Cu94 | 3.64 | −2.96 −1.54 1.45 | 0.15 | −0.03 |
| Cl84 | 4.28 | 3.33 2.43 1.18 | 0.53 | 0.00 |
| B4 | 4.75 | 2.64 3.63 −1.56 | 0.49 | 0.00 |

VASP's levels round the last filled one were these, in eV.

```
 spin component 1
 k-point     1 :       0.1880    0.3950    0.4580
  band No.  band energies     occupation
    393       2.3290      1.00000
    394       2.3350      1.00000
    395       2.3622      1.00000
    396       2.3852      1.00000
    397       2.5015      1.00000
    398       3.0607      1.00000
    399       3.4052      0.00000
    400       3.7283      0.00000
    401       3.9230      0.00000
    402       3.9812      0.00000
    403       3.9873      0.00000
    404       4.1902      0.00000
 spin component 2
 k-point     1 :       0.1880    0.3950    0.4580
  band No.  band energies     occupation
    393       2.3292      1.00000
    394       2.3336      1.00000
    395       2.3633      1.00000
    396       2.3866      1.00000
    397       2.5036      1.00000
    398       3.0404      1.00000
    399       3.4017      0.00000
    400       3.7247      0.00000
    401       4.1480      0.00000
    402       4.1665      0.00000
    403       4.2857      0.00000
    404       4.2978      0.00000
```

The mean potential at the atoms differs from the perfect cell's so that −0.083 eV is added to each, and the perfect cell's highest filled level, 2.426 eV, is taken away. The shares are from VASP's projections on the atoms.

| Spin | Band | Level (eV) | Filling | Atoms spanned | Largest shares |
|---|---|---|---|---|---|
| up | 398 | 0.55 | 1.00 | 1.7 | Cu109 76%, Cl87 5%, Cl81 5% |
| up | 399 | 0.90 | 0.00 | 4.6 | P14 34%, Cl31 16%, Cl70 16% |
| down | 398 | 0.53 | 1.00 | 1.7 | Cu109 76%, Cl87 6%, Cl81 5% |
| down | 399 | 0.89 | 0.00 | 4.7 | P14 34%, Cl31 16%, Cl70 16% |

VASP's potentials at the atoms were these, in eV.

```
       1 -33.6874       2 -33.5456       3 -33.5058       4 -33.7291       5 -81.5110
       6 -81.6570       7 -81.3284       8 -81.7747       9 -81.5206      10 -81.4791
      11 -91.6639      12 -94.0105      13 -91.6342      14 -94.4149      15 -96.7314
      16 -97.5900      17 -97.5874      18 -97.5365      19 -96.6946      20 -97.0548
      21 -96.7455      22 -96.9170      23 -97.0007      24 -96.6436      25 -96.7235
      26 -96.8268      27 -96.4898      28 -97.3075      29 -97.2055      30 -96.8799
      31 -99.2980      32 -98.9504      33 -99.0039      34 -99.0079      35 -96.3730
      36 -96.4868      37 -96.8842      38 -96.6883      39 -96.8237      40 -96.0579
      41 -96.7168      42 -96.7616      43 -96.1906      44 -96.3687      45 -96.8105
      46 -96.1505      47 -97.0963      48 -97.3230      49 -96.4684      50 -97.2069
      51 -97.0136      52 -97.5637      53 -97.5519      54 -97.5137      55 -96.9148
      56 -96.7157      57 -96.9936      58 -96.9493      59 -96.4258      60 -96.7875
      61 -96.9018      62 -96.9571      63 -96.4068      64 -97.0713      65 -97.3112
      66 -96.3888      67 -98.9729      68 -99.2823      69 -99.2544      70 -99.2799
      71 -96.3100      72 -96.8154      73 -97.1797      74 -96.7289      75 -96.8117
      76 -96.1185      77 -97.0686      78 -96.7033      79 -97.1416      80 -96.0920
      81 -95.9630      82 -96.8452      83 -96.4755      84 -95.9881      85 -97.0286
      86 -97.1904      87 -96.3458      88 -91.8691      89 -91.7707      90 -91.8576
      91 -92.1006      92 -72.2455      93 -73.5665      94 -72.6497      95 -72.7891
      96 -72.2746      97 -73.0558      98 -72.6693      99 -73.0925     100 -72.4412
     101 -72.2053     102 -73.5806     103 -72.5788     104 -72.4439     105 -72.5036
     106 -73.1141     107 -73.0990     108 -72.7481     109 -71.9884
```

The point-charge model gives +0.276 eV for the images. Beyond 6.31 Å the 59 far atoms' potentials differ from the model's by −0.139 V, with a scatter of 0.065 V. So E_corr = 0.276 − (−1)(−0.139) = +0.137 eV.

E_defect − E_perfect = −873.4876 − (−869.9112) = −3.576 eV.

With the second sampling of k the same atoms gave this.

```
   1 F= -.87349216E+03 E0= -.87349216E+03  d E =-.152801E-11  mag=    -0.0000
```

There the difference is −873.4922 − (−869.8993) = −3.593 eV. The error bar is √(0.016² + 0.065² + 0.002²), which is rounded to 0.07 eV.

Against the pure elements, with E_F = 0, E_f = −3.576 + (0.137) − (−5.951) + (−1)(2.439) = 0.07 ± 0.07 eV. It becomes 0.07 − (−0.93) = 1.00 eV when fixed by the rival phases.

##### Charge −1, another start

VASP printed this energy after each step of the relaxation, in eV, and then these last iterations.

```
   1 F= -.86924619E+03 E0= -.86924619E+03  d E =-.392082E-23  mag=     0.0047
   1 F= -.87154260E+03 E0= -.87154260E+03  d E =-.871543E+03  mag=    -0.0000
   2 F= -.87278803E+03 E0= -.87278803E+03  d E =-.872788E+03  mag=    -0.0000
   3 F= -.87309709E+03 E0= -.87309709E+03  d E =-.873097E+03  mag=    -0.0000
   4 F= -.87319637E+03 E0= -.87319637E+03  d E =-.873196E+03  mag=    -0.0000
   5 F= -.87330165E+03 E0= -.87330165E+03  d E =-.873302E+03  mag=    -0.0000
   6 F= -.87332686E+03 E0= -.87332686E+03  d E =-.873327E+03  mag=    -0.0000
   7 F= -.87334339E+03 E0= -.87334339E+03  d E =-.873343E+03  mag=     0.0000
   8 F= -.87335285E+03 E0= -.87335285E+03  d E =-.873353E+03  mag=    -0.0000
   9 F= -.87335878E+03 E0= -.87335878E+03  d E =-.873359E+03  mag=    -0.0000
  10 F= -.87336315E+03 E0= -.87336315E+03  d E =-.873363E+03  mag=     0.0000
  11 F= -.87336527E+03 E0= -.87336527E+03  d E =-.873365E+03  mag=     0.0000
  12 F= -.87334831E+03 E0= -.87334831E+03  d E =-.873348E+03  mag=     0.0000
  13 F= -.87336690E+03 E0= -.87336690E+03  d E =-.873367E+03  mag=     0.0000
  14 F= -.87336716E+03 E0= -.87336716E+03  d E =-.873367E+03  mag=     0.0000
  15 F= -.87336845E+03 E0= -.87336845E+03  d E =-.873368E+03  mag=     0.0000
  16 F= -.87336525E+03 E0= -.87336525E+03  d E =-.873365E+03  mag=    -0.0000
  17 F= -.87336780E+03 E0= -.87336780E+03  d E =-.873368E+03  mag=     0.0000
   1 F= -.87336722E+03 E0= -.87336722E+03  d E =-.144925E-18  mag=     0.0000

       N       E                     dE             d eps       ncg     rms          rms(c)
...
DAV:   8    -0.873368886390E+03    0.50207E-03   -0.26334E-02  2432   0.434E-01    0.267E-01
DAV:   9    -0.873368706167E+03    0.18022E-03   -0.65408E-03  2360   0.351E-01    0.202E-01
DAV:  10    -0.873368332077E+03    0.37409E-03   -0.57502E-04  1120   0.214E-01    0.165E-01
DAV:  11    -0.873367415934E+03    0.91614E-03   -0.26654E-03  2088   0.352E-01    0.148E-01
DAV:  12    -0.873367192007E+03    0.22393E-03   -0.40969E-03  2456   0.158E-01    0.144E-01
DAV:  13    -0.873367219958E+03   -0.27951E-04   -0.93710E-04  1272   0.141E-01
   1 F= -.87336722E+03 E0= -.87336722E+03  d E =-.144925E-18  mag=     0.0000

  free  energy   TOTEN  =      -873.36721996 eV
  energy  without entropy=     -873.36721996  energy(sigma->0) =     -873.36721996
```

At this charge every ion could keep its nominal one. It started from PET-MAD's structure, slightly shaken. In 19 steps F fell by 4.12 eV, E0 ended at −873.3672 eV, and the largest force ended at 0.072 eV/Å. The cell's moment is 0.00 μB, against 0.00 without the defect. The relaxation and the second sampling of k took 261 min of wall time on 16 CPU cores.

Its atoms are B 1 to 4, Al 5 to 10, P 11 to 14, Cl 15 to 87, Co 88 to 91 and Cu 92 to 109. These are the relaxed atoms nearest to the defect, and any others that moved far, with the moments that VASP found in their spheres.

| Atom | From the defect (Å) | Offset x, y, z (Å) | Moved (Å) | Moment (μB) |
|---|---|---|---|---|
| Cl87 (the defect's) | 0.00 | 0.00 0.00 0.00 |  | −0.02 |
| Co89 | 2.33 | −0.02 1.74 1.55 | 0.67 | −2.70 |
| Co88 | 2.42 | −1.66 1.48 −0.96 | 0.34 | 2.70 |
| Cu102 | 2.93 | 2.06 1.39 −1.54 | 0.15 | 0.00 |
| Cl36 | 3.02 | −2.35 1.46 1.23 | 1.69 | 0.01 |
| P13 | 3.16 | 3.00 −0.43 −0.88 | 0.19 | 0.00 |
| Cl54 | 3.17 | 2.05 −2.19 −1.02 | 0.56 | 0.00 |
| Cl73 | 3.23 | 0.08 1.65 −2.78 | 0.18 | 0.02 |
| Cl15 | 3.34 | 1.81 2.79 0.34 | 0.28 | −0.03 |
| Cl83 | 3.43 | 0.58 −2.52 2.25 | 0.17 | 0.00 |
| Cl69 | 3.51 | −2.51 −2.45 −0.17 | 0.16 | 0.00 |
| Cl52 | 3.67 | 3.48 −0.45 1.10 | 0.24 | 0.00 |
| Cl46 | 3.84 | 1.18 1.18 3.45 | 0.26 | −0.04 |
| Cl74 | 3.96 | −3.37 0.33 −2.05 | 0.08 | 0.03 |
| Cl35 | 4.44 | −2.10 3.75 −1.09 | 0.33 | 0.05 |
| Cl31 | 4.99 | −4.74 −0.77 1.37 | 0.32 | 0.00 |
| Cu109 | 5.13 | 3.88 3.11 1.24 | 0.40 | −0.01 |
| Cl53 | 5.19 | 4.83 −0.86 −1.71 | 0.32 | 0.00 |
| Cl30 | 5.80 | −3.29 3.61 3.13 | 0.49 | 0.00 |
| Cu99 | 6.14 | 3.03 2.45 4.74 | 0.32 | 0.00 |
| Cl27 | 7.58 | −1.95 6.24 3.83 | 0.31 | 0.00 |

These pairs are much closer than any of their kind in the perfect crystal: Co–Co at 3.01 Å.

VASP's levels round the last filled one were these, in eV.

```
 spin component 1
 k-point     1 :       0.1880    0.3950    0.4580
  band No.  band energies     occupation
    393       2.3777      1.00000
    394       2.3879      1.00000
    395       2.4034      1.00000
    396       2.4106      1.00000
    397       2.4615      1.00000
    398       2.4928      1.00000
    399       3.4723      0.00000
    400       3.5138      0.00000
    401       3.7600      0.00000
    402       3.9237      0.00000
    403       4.1164      0.00000
    404       4.1440      0.00000
 spin component 2
 k-point     1 :       0.1880    0.3950    0.4580
  band No.  band energies     occupation
    393       2.3807      1.00000
    394       2.3950      1.00000
    395       2.4018      1.00000
    396       2.4096      1.00000
    397       2.4634      1.00000
    398       2.4956      1.00000
    399       3.4652      0.00000
    400       3.5113      0.00000
    401       3.9599      0.00000
    402       4.1071      0.00000
    403       4.1940      0.00000
    404       4.4514      0.00000
```

The mean potential at the atoms differs from the perfect cell's so that −0.086 eV is added to each, and the perfect cell's highest filled level, 2.426 eV, is taken away. The shares are from VASP's projections on the atoms.

| Spin | Band | Level (eV) | Filling | Atoms spanned | Largest shares |
|---|---|---|---|---|---|
| up | 398 | −0.02 | 1.00 | 4.1 | Cu92 41%, Cu99 18%, Cu109 18% |
| up | 399 | 0.96 | 0.00 | 4.7 | P14 34%, Cl68 16%, Cl70 16% |
| down | 398 | −0.02 | 1.00 | 4.4 | Cu92 37%, Cu109 21%, Cu99 19% |
| down | 399 | 0.95 | 0.00 | 4.8 | P14 33%, Cl70 16%, Cl68 16% |

VASP's potentials at the atoms were these, in eV.

```
       1 -33.3864       2 -33.4239       3 -33.8748       4 -33.6075       5 -81.6393
       6 -81.5854       7 -81.5694       8 -81.7736       9 -81.8011      10 -81.2871
      11 -91.7751      12 -94.3002      13 -91.3607      14 -94.3515      15 -96.4655
      16 -97.6845      17 -97.6969      18 -97.6285      19 -96.8274      20 -96.9916
      21 -96.9381      22 -96.7290      23 -96.8460      24 -96.8694      25 -96.8046
      26 -96.9358      27 -96.2695      28 -96.9808      29 -96.7713      30 -96.5065
      31 -99.2275      32 -99.1718      33 -99.1602      34 -99.1355      35 -95.7595
      36 -95.9156      37 -97.2690      38 -96.7879      39 -96.6579      40 -95.8665
      41 -97.0828      42 -96.5702      43 -97.0907      44 -95.9757      45 -96.8265
      46 -96.4384      47 -96.5391      48 -97.1818      49 -96.2798      50 -97.0472
      51 -97.0945      52 -97.2622      53 -97.2778      54 -97.1412      55 -96.8468
      56 -96.8347      57 -96.9460      58 -97.0638      59 -97.0015      60 -96.5894
      61 -97.0945      62 -96.9225      63 -96.6632      64 -97.3294      65 -97.5617
      66 -97.0566      67 -99.1973      68 -99.2398      69 -99.2113      70 -99.2507
      71 -96.5380      72 -96.9685      73 -96.4829      74 -96.3727      75 -96.9576
      76 -96.2334      77 -96.8691      78 -96.8543      79 -96.9741      80 -96.0851
      81 -96.6115      82 -96.8180      83 -96.3084      84 -97.3062      85 -96.4705
      86 -97.0815      87 -96.0786      88 -91.5276      89 -91.8163      90 -92.0653
      91 -92.1939      92 -72.0929      93 -73.6863      94 -72.3333      95 -72.7580
      96 -72.5437      97 -73.0824      98 -73.0238      99 -72.6037     100 -72.3958
     101 -72.1779     102 -73.0834     103 -72.7449     104 -72.7419     105 -72.1435
     106 -72.9260     107 -73.0604     108 -72.7522     109 -72.1479
```

The point-charge model gives +0.276 eV for the images. Beyond 6.31 Å the 63 far atoms' potentials differ from the model's by −0.099 V, with a scatter of 0.075 V. So E_corr = 0.276 − (−1)(−0.099) = +0.177 eV.

E_defect − E_perfect = −873.3672 − (−869.9112) = −3.456 eV.

With the second sampling of k the same atoms gave this.

```
   1 F= -.87335071E+03 E0= -.87335071E+03  d E =-.608863E-22  mag=    -0.0000
```

There the difference is −873.3507 − (−869.8993) = −3.451 eV. The error bar is √(0.005² + 0.075² + 0.005²), which is rounded to 0.08 eV.

Against the pure elements, with E_F = 0, E_f = −3.456 + (0.177) − (−5.951) + (−1)(2.439) = 0.23 ± 0.08 eV. It becomes 0.23 − (−0.93) = 1.16 eV when fixed by the rival phases. The first start shown for this charge has a formation energy lower by 0.160 eV, and that one counts.

##### Its transition levels

Only charge −1 counts as a state of its own, so no level is found.

### All the formation energies

| Defect | Charge | fixed by the rival phases (eV) | Error bar (eV) |
|---|---|---|---|
| Al vacancy | −3 | 2.51 | 0.72 |
| Al interstitial | +1 | 1.73 | 0.17 |
| Al interstitial | 0 | 2.08 | 0.08 |
| Al interstitial | −1 | 2.52 | 0.17 |
| Al-on-Co antisite | +1 | 0.62 | 0.12 |
| Al-on-Co antisite | 0 | 0.80 | 0.01 |
| Al-on-Co antisite | −1 | 1.43 | 0.23 |
| Al-on-Cu antisite | +2 | 2.41 | 0.42 |
| Al-on-Cu antisite | +1 | 3.62 | 0.06 |
| Al-on-Cu antisite | 0 | 2.61 | 0.01 |
| Al-on-Cu antisite | −1 | 4.05 | 0.12 |
| Al-on-B antisite | 0 | −0.11 | 0.01 |
| Al-on-B antisite | −1 | 0.84 | 0.36 |
| Al-on-P antisite | −2 | 0.70 | 0.15 |
| Co vacancy | −2 | 1.04 | 0.18 |
| Co vacancy | −3 | 2.51 | 0.50 |
| Co interstitial | 0 | 1.41 | 0.02 |
| Co interstitial | −1 | 2.30 | 0.08 |
| Co-on-Al antisite | −1 | 0.36 | 0.04 |
| Co-on-Cu antisite | +1 | 1.02 | 0.06 |
| Co-on-Cu antisite | 0 | 1.24 | 0.01 |
| Co-on-Cu antisite | −1 | 2.71 | 0.13 |
| Co-on-B antisite | −1 | 0.40 | 0.06 |
| Co-on-P antisite | −2 | 2.45 | 0.19 |
| Cu vacancy | −1 | 0.13 | 0.05 |
| Cu interstitial | −1 | 0.31 | 0.12 |
| Cu-on-Al antisite | −1 | 0.47 | 0.10 |
| Cu-on-Al antisite | −2 | 0.88 | 0.30 |
| Cu-on-Al antisite | −3 | 3.05 | 0.56 |
| Cu-on-Co antisite | −1 | −0.19 | 0.03 |
| Cu-on-Co antisite | −2 | 0.89 | 0.26 |
| Cu-on-B antisite | −1 | 0.18 | 0.10 |
| Cu-on-B antisite | −2 | 1.19 | 0.26 |
| Cu-on-P antisite | −1 | 0.69 | 0.24 |
| Cu-on-P antisite | −2 | 1.87 | 0.28 |
| B vacancy | −3 | 3.05 | 0.73 |
| B interstitial | +1 | 1.81 | 0.16 |
| B interstitial | 0 | 1.90 | 0.01 |
| B interstitial | −1 | 2.83 | 0.15 |
| B-on-Al antisite | 0 | 0.20 | 0.01 |
| B-on-Al antisite | −1 | 1.05 | 0.06 |
| B-on-Co antisite | +1 | 1.03 | 0.06 |
| B-on-Co antisite | 0 | 1.38 | 0.01 |
| B-on-Co antisite | −1 | 3.37 | 0.10 |
| B-on-Cu antisite | +2 | 2.87 | 0.28 |
| B-on-Cu antisite | 0 | 1.66 | 0.01 |
| B-on-Cu antisite | −1 | 4.62 | 0.06 |
| B-on-P antisite | 0 | 0.09 | 0.01 |
| B-on-P antisite | −1 | 1.14 | 0.14 |
| P vacancy | −1 | 2.95 | 0.25 |
| P vacancy | −2 | 2.01 | 0.18 |
| P vacancy | −3 | 3.61 | 0.39 |
| P-on-Al antisite | 0 | 0.74 | 0.01 |
| P-on-Al antisite | −1 | 1.26 | 0.10 |
| P-on-Co antisite | +1 | 1.41 | 0.16 |
| P-on-Co antisite | 0 | 1.38 | 0.02 |
| P-on-Co antisite | −1 | 1.92 | 0.14 |
| P-on-Cu antisite | 0 | 1.04 | 0.03 |
| P-on-Cu antisite | −1 | 2.79 | 0.07 |
| P-on-B antisite | 0 | 0.51 | 0.01 |
| P-on-B antisite | −1 | 1.17 | 0.07 |
| Cl vacancy | −1 | −0.11 | 0.05 |
| Cl interstitial | −1 | 1.00 | 0.07 |

These are for a Fermi level at the valence band's top, and each grows by its charge times the Fermi level.

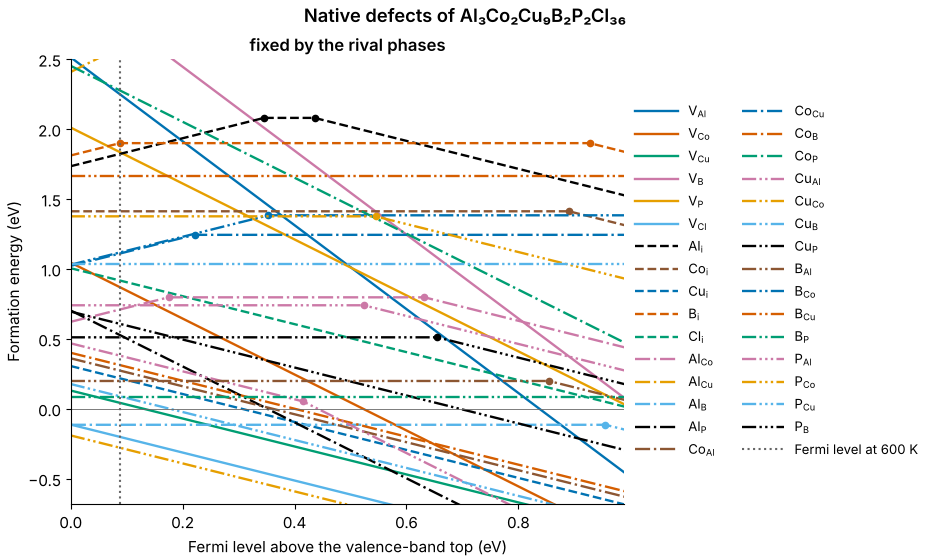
Each defect's formation energy against the Fermi level, in the lowest of the charge states that gave an energy, at the chemical potentials that the neighbouring phases fix. A line's slope is the charge, and a dot is a transition level. Vacancies (V) are solid, interstitials (i) dashed and antisites dash-dotted. The dotted line is the Fermi level at which the undoped crystal is neutral at 600 K. Lines above 2.5 eV or below −0.7 eV are cut off.

| Defect | Transition levels (eV above the valence band's top) |
|---|---|
| Al vacancy | −3 throughout, of the charges tried (at −3 a hole is on a host Cu 1.6 Å away) |
| Al interstitial | (+1/0) at 0.35 ± 0.18; (0/−1) at 0.44 ± 0.18 |
| Al-on-Co antisite | (+1/0) at 0.17 ± 0.12; (0/−1) at 0.63 ± 0.23 |
| Al-on-Cu antisite | (+2/0) at 0.10 ± 0.21 |
| Al-on-B antisite | (0/−1) at 0.96 ± 0.36 (doubtful: partly filled orbitals at −1) |
| Al-on-P antisite | −2 throughout, of the charges tried |
| Co vacancy | −2 throughout, of the charges tried |
| Co interstitial | (0/−1) at 0.89 ± 0.08 |
| Co-on-Al antisite | −1 throughout, of the charges tried |
| Co-on-Cu antisite | (+1/0) at 0.22 ± 0.06 |
| Co-on-B antisite | −1 throughout, of the charges tried |
| Co-on-P antisite | −2 throughout, of the charges tried |
| Cu vacancy | −1 throughout, of the charges tried |
| Cu interstitial | −1 throughout, of the charges tried |
| Cu-on-Al antisite | (−1/−2) at 0.42 ± 0.31 |
| Cu-on-Co antisite | −1 throughout, of the charges tried |
| Cu-on-B antisite | −1 throughout, of the charges tried |
| Cu-on-P antisite | −1 throughout, of the charges tried |
| B vacancy | −3 throughout, of the charges tried |
| B interstitial | (+1/0) at 0.09 ± 0.15; (0/−1) at 0.93 ± 0.15 |
| B-on-Al antisite | (0/−1) at 0.85 ± 0.05 |
| B-on-Co antisite | (+1/0) at 0.35 ± 0.06 |
| B-on-Cu antisite | 0 throughout, of the charges tried |
| B-on-P antisite | 0 throughout, of the charges tried (no energy for charge +2) |
| P vacancy | −2 throughout, of the charges tried |
| P-on-Al antisite | (0/−1) at 0.52 ± 0.10 (no energy for charge +1) |
| P-on-Co antisite | (0/−1) at 0.54 ± 0.14 (at 0 a hole is on a host Cu 2.3 Å away) |
| P-on-Cu antisite | 0 throughout, of the charges tried |
| P-on-B antisite | (0/−1) at 0.65 ± 0.07 |
| Cl vacancy | −1 throughout, of the charges tried |
| Cl interstitial | −1 throughout, of the charges tried |

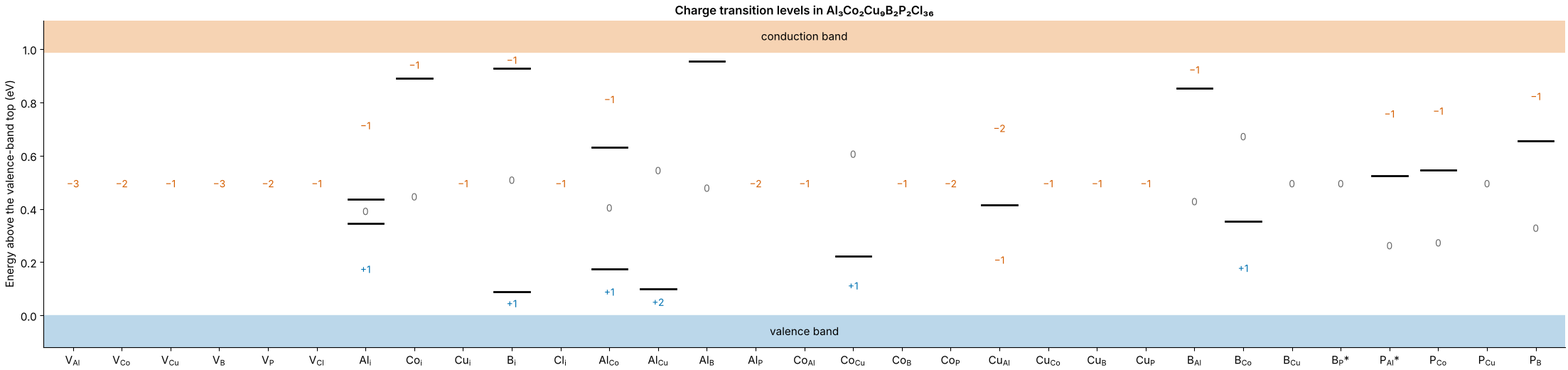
Each defect's transition levels in the gap, as black bars, with the charge that it takes for a Fermi level between them. Only some charges were tried, so a level can be missing, most of all for a dear defect. A defect without a bar keeps one of those charges across the gap, and a range too narrow for a label has none. A star marks one for which some charge gave no energy, so that its levels may be incomplete or misplaced.

### Disorder that keeps the composition

A set of defects that changes neither the composition nor the charge has an energy that depends on no chemical potential or band edge. Its members are far apart, and take the cheapest of their calculated charges that cancel, one for each kind. Where a charge gave no energy, that can force unlikely ones, and the sum is only an upper bound. In its error bar their changes with k add with their signs.

| Set | Defects | Their E_f against the pure elements (eV) | Sum (eV) | For each defect (eV) |
|---|---|---|---|---|
| Al–B exchange | Al-on-B antisite at 0, B-on-Al antisite at 0 | (−2.87) + (2.95) | 0.08 ± 0.01 | 0.04 |
| B–P exchange | B-on-P antisite at 0, P-on-B antisite at 0 | (−0.92) + (1.52) | 0.60 ± 0.01 | 0.30 |
| Co–Cu exchange | Co-on-Cu antisite at +1, Cu-on-Co antisite at −1 | (−1.22) + (2.05) | 0.83 ± 0.07 | 0.42 |
| Al–Co exchange | Al-on-Co antisite at +1, Co-on-Al antisite at −1 | (−1.03) + (2.02) | 0.98 ± 0.13 | 0.49 |
| Co–B exchange | Co-on-B antisite at −1, B-on-Co antisite at +1 | (−0.70) + (2.13) | 1.43 ± 0.09 | 0.72 |
| Al–Cu exchange | Al-on-Cu antisite at +2, Cu-on-Al antisite at −2 | (−1.49) + (4.78) | 3.29 ± 0.52 | 1.65 |
| Cu–B exchange | Cu-on-B antisite at −2, B-on-Cu antisite at +2 | (2.33) + (1.72) | 4.06 ± 0.38 | 2.03 |

### A larger supercell

The error bars leave out the supercell's size, so the leading defects were relaxed again in 216 atoms, a cell with edges of 17.13, 17.66 and 19.05 Å. Only the directions in which it grew are tested. Each started from the smaller cell's displacements, with the k-point (0.230, 0.270, −0.250).

The perfect supercell's runs took 92 min of wall time on 60 CPU cores. VASP's last iterations for it, and its energy in eV, were these.

```
       N       E                     dE             d eps       ncg     rms          rms(c)
...
DAV:  10    -0.173984730096E+04    0.11749E-01   -0.38791E-02  5145   0.326E-01    0.147E+00
DAV:  11    -0.173984306216E+04    0.42388E-02   -0.83688E-03  4995   0.219E-01    0.126E+00
DAV:  12    -0.173982903390E+04    0.14028E-01   -0.17607E-02  5595   0.393E-01    0.805E-01
DAV:  13    -0.173982375054E+04    0.52834E-02   -0.68434E-02  5715   0.464E-01    0.359E-01
DAV:  14    -0.173982505247E+04   -0.13019E-02   -0.21284E-02  4530   0.257E-01    0.479E-01
DAV:  15    -0.173982512256E+04   -0.70085E-04   -0.10002E-03  2145   0.157E-01
   1 F= -.17398251E+04 E0= -.17398251E+04  d E =-.202063E-28  mag=     0.0000

  free  energy   TOTEN  =     -1739.82512256 eV
  energy  without entropy=    -1739.82512256  energy(sigma->0) =    -1739.82512256
```

It printed this electrostatic potential at each atom, as an electron's energy in eV. Its atoms are B 1 to 8, Al 9 to 20, P 21 to 28, Cl 29 to 172, Co 173 to 180 and Cu 181 to 216.

```
       1 -33.7320       2 -33.5793       3 -33.7564       4 -33.5867       5 -33.7293
       6 -33.5717       7 -33.7424       8 -33.5895       9 -81.7668      10 -81.7263
      11 -81.4493      12 -81.7699      13 -81.7494      14 -81.4610      15 -81.7606
      16 -81.7382      17 -81.4341      18 -81.7735      19 -81.7529      20 -81.4618
      21 -91.6193      22 -94.3306      23 -91.6070      24 -94.3402      25 -91.6371
      26 -94.3355      27 -91.6216      28 -94.3196      29 -97.0271      30 -97.5608
      31 -97.5347      32 -97.4680      33 -96.8860      34 -97.0189      35 -96.9961
      36 -96.9969      37 -96.8999      38 -96.7811      39 -97.0302      40 -96.9604
      41 -96.5134      42 -97.1716      43 -97.4467      44 -96.8945      45 -99.2289
      46 -99.2026      47 -99.1776      48 -99.1997      49 -96.4411      50 -96.8654
      51 -97.1673      52 -96.7524      53 -96.8268      54 -96.1011      55 -97.0215
      56 -96.7201      57 -97.0959      58 -96.0348      59 -96.7878      60 -96.8119
      61 -96.4908      62 -97.2683      63 -96.4359      64 -97.1638      65 -97.0305
      66 -97.5523      67 -97.5243      68 -97.4551      69 -96.8763      70 -97.0159
      71 -97.0070      72 -97.0009      73 -96.9172      74 -96.7773      75 -97.0514
      76 -96.9459      77 -96.5346      78 -97.1952      79 -97.4661      80 -96.9134
      81 -99.2155      82 -99.2141      83 -99.1853      84 -99.2103      85 -96.4309
      86 -96.8622      87 -97.1860      88 -96.7739      89 -96.8537      90 -96.0928
      91 -97.0342      92 -96.6984      93 -97.1181      94 -96.0626      95 -96.7920
      96 -96.8295      97 -96.5060      98 -97.2743      99 -96.4449     100 -97.1799
     101 -97.0159     102 -97.5751     103 -97.5490     104 -97.4807     105 -96.8690
     106 -97.0252     107 -96.9859     108 -96.9950     109 -96.9067     110 -96.7608
     111 -97.0377     112 -96.9369     113 -96.5087     114 -97.1730     115 -97.4426
     116 -96.8947     117 -99.2337     118 -99.2041     119 -99.1865     120 -99.2040
     121 -96.4273     122 -96.8520     123 -97.1615     124 -96.7499     125 -96.8436
     126 -96.0987     127 -97.0090     128 -96.7037     129 -97.1023     130 -96.0480
     131 -96.7834     132 -96.8127     133 -96.5033     134 -97.2636     135 -96.4292
     136 -97.1756     137 -97.0174     138 -97.5633     139 -97.5346     140 -97.4695
     141 -96.8799     142 -97.0224     143 -96.9987     144 -97.0092     145 -96.9289
     146 -96.7809     147 -97.0461     148 -96.9528     149 -96.5205     150 -97.1825
     151 -97.4500     152 -96.9105     153 -99.2260     154 -99.1928     155 -99.1693
     156 -99.1909     157 -96.4189     158 -96.8522     159 -97.1603     160 -96.7553
     161 -96.8415     162 -96.0778     163 -97.0253     164 -96.7162     165 -97.0999
     166 -96.0429     167 -96.8012     168 -96.8134     169 -96.4987     170 -97.2850
     171 -96.4427     172 -97.1685     173 -91.9964     174 -92.0972     175 -91.9782
     176 -92.1124     177 -91.9745     178 -92.0913     179 -91.9683     180 -92.0923
     181 -72.1549     182 -73.5607     183 -72.6236     184 -72.7871     185 -72.4683
     186 -73.1167     187 -73.0892     188 -72.7142     189 -72.3878     190 -72.1297
     191 -73.5529     192 -72.6521     193 -72.7981     194 -72.4812     195 -73.1503
     196 -73.1204     197 -72.7458     198 -72.3898     199 -72.1299     200 -73.5799
     201 -72.6288     202 -72.7837     203 -72.4508     204 -73.1189     205 -73.0945
     206 -72.7228     207 -72.3897     208 -72.1441     209 -73.5649     210 -72.6339
     211 -72.8119     212 -72.4682     213 -73.1218     214 -73.0918     215 -72.7197
     216 -72.4031
```

#### The Cu-on-Co antisite at −1

VASP's energies, step by step, were these.

```
   1 F= -.17350310E+04 E0= -.17350310E+04  d E =-.934754E-22  mag=     3.0004
   1 F= -.17351047E+04 E0= -.17351047E+04  d E =-.442093E-24  mag=     3.0000
   1 F= -.17351587E+04 E0= -.17351587E+04  d E =-.795458E-24  mag=     3.0000
   1 F= -.17351653E+04 E0= -.17351653E+04  d E =-.742568E-26  mag=     3.0000
   1 F= -.17351774E+04 E0= -.17351774E+04  d E =-.182194E-27  mag=     3.0000
   1 F= -.17351391E+04 E0= -.17351391E+04  d E =-.107659E-26  mag=     3.0059
   1 F= -.17351755E+04 E0= -.17351755E+04  d E =-.166498E-13  mag=     3.0000
   1 F= -.17351791E+04 E0= -.17351791E+04  d E =-.328900E-29  mag=     3.0000
   1 F= -.17351328E+04 E0= -.17351328E+04  d E =-.675637E-11  mag=     3.0000
   1 F= -.17351761E+04 E0= -.17351761E+04  d E =-.531368E-12  mag=     3.0000

  free  energy   TOTEN  =     -1735.17606331 eV
  energy  without entropy=    -1735.17606331  energy(sigma->0) =    -1735.17606331
```

Its potentials at the atoms were these. Its atoms are B 1 to 8, Al 9 to 20, P 21 to 28, Cl 29 to 172, Co 173 to 179 and Cu 180 to 216.

```
       1 -33.3724       2 -33.6233       3 -33.8327       4 -33.6424       5 -33.7917
       6 -33.4934       7 -33.8252       8 -33.6742       9 -81.8245      10 -81.6899
      11 -81.5086      12 -81.7908      13 -81.8273      14 -81.4755      15 -81.8346
      16 -81.7636      17 -81.4107      18 -81.6957      19 -81.8093      20 -81.5298
      21 -91.7155      22 -94.3555      23 -91.7168      24 -94.4270      25 -91.4749
      26 -94.3659      27 -91.7069      28 -94.4263      29 -96.1819      30 -97.6257
      31 -97.6321      32 -97.5668      33 -96.9357      34 -97.0408      35 -97.0275
      36 -97.0683      37 -96.8980      38 -96.8362      39 -96.7761      40 -97.0065
      41 -96.2732      42 -96.9360      43 -96.7664      44 -96.6769      45 -99.2572
      46 -99.2087      47 -99.2113      48 -99.2049      49 -96.2060      50 -96.0856
      51 -97.2000      52 -96.7659      53 -96.6019      54 -96.0395      55 -97.0052
      56 -96.7832      57 -96.9049      58 -96.0224      59 -96.8020      60 -96.1951
      61 -96.4422      62 -97.3319      63 -96.4524      64 -96.9338      65 -97.0891
      66 -97.6320      67 -97.6324      68 -97.5706      69 -96.8352      70 -97.0929
      71 -97.0016      72 -97.0527      73 -97.0223      74 -96.7681      75 -97.1257
      76 -96.9582      77 -96.6183      78 -97.2928      79 -97.5323      80 -96.9965
      81 -99.3212      82 -99.3074      83 -99.2801      84 -99.2897      85 -96.4668
      86 -96.9240      87 -96.9846      88 -96.5913      89 -96.9180      90 -96.1604
      91 -97.0602      92 -96.6975      93 -97.1592      94 -96.0740      95 -96.8494
      96 -96.8759      97 -96.5851      98 -97.3463      99 -96.5111     100 -97.2484
     101 -97.0850     102 -97.3731     103 -97.4016     104 -97.3416     105 -96.9061
     106 -96.8398     107 -97.0594     108 -97.0781     109 -96.9280     110 -96.7772
     111 -97.0890     112 -96.9672     113 -96.5835     114 -97.2676     115 -97.5009
     116 -96.9274     117 -99.3106     118 -99.2401     119 -99.2028     120 -99.2286
     121 -96.4810     122 -96.9442     123 -97.2753     124 -96.8425     125 -96.8939
     126 -96.1708     127 -97.0015     128 -96.7737     129 -97.2044     130 -96.1070
     131 -96.5380     132 -96.9019     133 -96.5252     134 -97.1805     135 -96.3657
     136 -97.2444     137 -97.0886     138 -97.6200     139 -97.6321     140 -97.5593
     141 -96.8545     142 -97.0848     143 -96.9893     144 -96.8931     145 -96.9815
     146 -96.8504     147 -97.1088     148 -97.0158     149 -96.6094     150 -97.2830
     151 -97.5226     152 -96.9811     153 -99.2718     154 -99.3069     155 -99.2681
     156 -99.2929     157 -96.4921     158 -96.9415     159 -97.2737     160 -96.8282
     161 -96.9037     162 -96.0881     163 -97.0753     164 -96.7644     165 -97.1623
     166 -96.1533     167 -96.8434     168 -96.8976     169 -96.5527     170 -97.3883
     171 -96.5185     172 -97.2086     173 -91.6250     174 -92.0221     175 -92.1814
     176 -92.0581     177 -92.1813     178 -92.0726     179 -92.1834     180 -71.9523
     181 -72.1874     182 -73.6536     183 -72.2405     184 -72.7420     185 -72.4967
     186 -72.9990     187 -72.9692     188 -72.4809     189 -72.4472     190 -72.1403
     191 -73.6574     192 -72.7144     193 -72.8654     194 -72.4102     195 -73.1033
     196 -73.1112     197 -72.7727     198 -72.4781     199 -72.2011     200 -73.3132
     201 -72.7039     202 -72.7103     203 -72.5110     204 -73.2076     205 -73.1649
     206 -72.8109     207 -72.0098     208 -72.1815     209 -73.6345     210 -72.7144
     211 -72.8429     212 -72.5250     213 -73.2165     214 -73.1538     215 -72.8017
     216 -72.4771
```

The difference from the perfect cell is −1735.1761 − (−1739.8251) = 4.649 eV, and E_corr = 0.232 − (−1)(−0.003) = +0.229 eV. So the formation energy changes by (4.878) − (4.876) = 0.00 eV. The relaxation took 387 min of wall time on 60 CPU cores.

#### The Cl vacancy at −1

VASP's energies, step by step, were these.

```
   1 F= -.17307978E+04 E0= -.17307978E+04  d E =-.358852E-11  mag=    -0.0011
   1 F= -.17308673E+04 E0= -.17308673E+04  d E =-.173087E+04  mag=     0.0053
   2 F= -.17308956E+04 E0= -.17308956E+04  d E =-.173090E+04  mag=    -0.0034
   3 F= -.17308993E+04 E0= -.17308993E+04  d E =-.173090E+04  mag=    -0.0005
   4 F= -.17309065E+04 E0= -.17309065E+04  d E =-.173091E+04  mag=    -0.0034
   5 F= -.17309046E+04 E0= -.17309046E+04  d E =-.173090E+04  mag=    -0.0009
   6 F= -.17309077E+04 E0= -.17309077E+04  d E =-.173091E+04  mag=     0.0003
   7 F= -.17308941E+04 E0= -.17308941E+04  d E =-.173089E+04  mag=     0.0042
   8 F= -.17309049E+04 E0= -.17309049E+04  d E =-.173090E+04  mag=     0.0010
   9 F= -.17309025E+04 E0= -.17309025E+04  d E =-.173090E+04  mag=    -0.0000
  10 F= -.17309061E+04 E0= -.17309061E+04  d E =-.173091E+04  mag=    -0.0001
  11 F= -.17309063E+04 E0= -.17309063E+04  d E =-.173091E+04  mag=    -0.0004
  12 F= -.17309092E+04 E0= -.17309092E+04  d E =-.173091E+04  mag=     0.0002
   1 F= -.17309094E+04 E0= -.17309094E+04  d E =-.530339E-23  mag=     0.0000

  free  energy   TOTEN  =     -1730.90944674 eV
  energy  without entropy=    -1730.90944674  energy(sigma->0) =    -1730.90944674
```

Its potentials at the atoms were these. Its atoms are B 1 to 8, Al 9 to 20, P 21 to 28, Cl 29 to 171, Co 172 to 179 and Cu 180 to 215.

```
       1 -33.7188       2 -33.6532       3 -33.8776       4 -33.7300       5 -33.8541
       6 -33.5904       7 -33.8373       8 -33.7120       9 -81.8333      10 -81.8719
      11 -81.5139      12 -81.8670      13 -81.8720      14 -81.3889      15 -81.8295
      16 -81.7995      17 -81.5832      18 -81.8499      19 -81.7392      20 -81.5884
      21 -91.7286      22 -90.8216      23 -91.8048      24 -94.5144      25 -91.7436
      26 -94.5218      27 -91.5247      28 -94.5173      29 -97.0367      30 -97.6423
      31 -97.6538      32 -97.5732      33 -96.9148      34 -97.1149      35 -97.0172
      36 -97.1268      37 -97.0514      38 -96.7959      39 -97.1622      40 -96.9216
      41 -96.4280      42 -97.2391      43 -97.3856      44 -96.9682      45 -99.4119
      46 -96.8325      47 -96.8351      48 -96.4122      49 -96.9255      50 -97.2376
      51 -96.8481      52 -96.9773      53 -95.9094      54 -97.0179      55 -96.8144
      56 -97.1022      57 -96.1332      58 -96.8892      59 -96.8702      60 -96.4648
      61 -97.3555      62 -96.4605      63 -97.1515      64 -97.0802      65 -97.7130
      66 -97.7203      67 -97.6609      68 -96.9782      69 -97.1246      70 -97.0754
      71 -97.1192      72 -97.0622      73 -96.7946      74 -97.1630      75 -97.0437
      76 -96.6719      77 -97.3454      78 -97.5607      79 -97.0300      80 -99.4069
      81 -99.3844      82 -99.3654      83 -99.3719      84 -96.5058      85 -96.9462
      86 -97.2738      87 -96.8435      88 -96.9873      89 -96.1871      90 -97.0356
      91 -96.8427      92 -97.1696      93 -96.2070      94 -96.8786      95 -96.9144
      96 -96.6328      97 -97.4263      98 -96.5773      99 -97.2749     100 -97.1539
     101 -97.6562     102 -97.6634     103 -97.5925     104 -96.9719     105 -97.0940
     106 -97.0766     107 -97.0789     108 -96.9711     109 -96.9090     110 -97.1056
     111 -97.0796     112 -96.6445     113 -97.3065     114 -97.5674     115 -96.9970
     116 -99.4040     117 -99.3945     118 -99.3678     119 -99.3856     120 -96.5793
     121 -97.0143     122 -97.2205     123 -96.6059     124 -96.7861     125 -96.2467
     126 -97.1237     127 -96.8038     128 -97.2144     129 -95.9963     130 -96.8269
     131 -96.9647     132 -96.6507     133 -97.1932     134 -96.5117     135 -97.3108
     136 -97.0986     137 -97.4001     138 -97.3983     139 -97.3826     140 -96.9116
     141 -97.0458     142 -97.1057     143 -97.0976     144 -96.9687     145 -96.9157
     146 -96.9673     147 -97.0494     148 -96.6446     149 -97.2923     150 -97.5325
     151 -96.9909     152 -96.8503     153 -99.3868     154 -99.3574     155 -99.3854
     156 -96.4526     157 -96.7846     158 -97.3429     159 -96.9120     160 -96.9156
     161 -96.2230     162 -97.1443     163 -96.7300     164 -97.2334     165 -96.1914
     166 -96.7959     167 -96.8985     168 -96.5924     169 -97.4277     170 -96.5699
     171 -97.2741     172 -92.0245     173 -92.1562     174 -92.0625     175 -92.1983
     176 -92.1397     177 -92.2337     178 -91.9739     179 -92.1533     180 -72.2183
     181 -73.6629     182 -72.7354     183 -72.8507     184 -72.5103     185 -73.1472
     186 -73.0885     187 -72.7736     188 -72.5072     189 -72.2406     190 -73.7320
     191 -72.7701     192 -72.9100     193 -72.4987     194 -73.2072     195 -73.1821
     196 -72.8222     197 -72.5282     198 -72.2627     199 -73.6593     200 -72.7110
     201 -72.8122     202 -72.5313     203 -73.1357     204 -73.1635     205 -72.8000
     206 -72.4353     207 -72.1663     208 -73.5347     209 -72.6730     210 -72.8554
     211 -72.6088     212 -73.2463     213 -73.1946     214 -72.8386     215 -72.4646
```

The difference from the perfect cell is −1730.9095 − (−1739.8251) = 8.916 eV, and E_corr = 0.232 − (−1)(0.049) = +0.281 eV. So the formation energy changes by (9.197) − (9.210) = −0.01 eV. The relaxation took 134 min of wall time on 60 CPU cores.

The tables and diagrams keep the smaller cell's energies, so that all the defects are treated alike.

### Equilibrium

A charge state's concentration is its sites per cm³ times exp(−E_f/kT), held below the number of sites, which a defect's charges share, and the Fermi level is where all charges cancel. Different defects don't compete for a site. Only the chosen site and its equivalents are counted. The entropy of vibrations and of spins is left out, as are clusters of defects. Free carriers follow Boltzmann's statistics in one parabolic valley, whose mass comes from the curvatures along x, y and z at the band's very edge. Those are taken from the calculation that relaxed the crystal with no Hubbard term and parallel spins. In a band this undercounts the states, and so the carriers, if there are several valleys, other bands near the edge, or a heavy direction between the axes. For holes the inverse masses along x, y and z are 0.031, 0.073 and 0.000, of which any under 0.02 in size counts as that, so the mass is (1² × 32.26 × 13.70 × 50.00)^(1/3) = 28.06, where the first factor is the edge's degeneracy. For electrons the inverse masses along x, y and z are 0.016, 0.021 and 0.073, of which any under 0.02 in size counts as that, so the mass is (1² × 50.00 × 47.62 × 13.70)^(1/3) = 31.95, where the first factor is the edge's degeneracy. A band then offers 2(2πmkT/h²)^(3/2) states, which at 600 K is 1.1×10²² cm⁻³ for holes and 1.3×10²² cm⁻³ for electrons. The temperatures are chosen to show the trend, and aren't a recipe for growth. The crystal may not survive the higher ones.

#### fixed by the rival phases

|  | 450 K | 600 K | 750 K | 900 K | E_f at 600 K (eV) |
|---|---|---|---|---|---|
| Fermi level (eV) | 0.05 | 0.09 | 0.12 | 0.16 |  |
| Cu-on-Co antisite at −1 (cm⁻³) | 8.0×10²⁰ | 7.9×10²⁰ | 7.9×10²⁰ | 7.9×10²⁰ | −0.28 |
| Cl vacancy at −1 (cm⁻³) | 7.9×10²⁰ | 7.8×10²⁰ | 7.8×10²⁰ | 7.7×10²⁰ | −0.20 |
| Al-on-B antisite at 0 (cm⁻³) | 7.6×10²⁰ | 7.2×10²⁰ | 6.8×10²⁰ | 6.5×10²⁰ | −0.11 |
| Cu vacancy at −1 (cm⁻³) | 9.8×10¹⁹ | 2.4×10²⁰ | 3.7×10²⁰ | 4.6×10²⁰ | 0.04 |
| B-on-P antisite at 0 (cm⁻³) | 7.9×10¹⁹ | 1.3×10²⁰ | 1.7×10²⁰ | 2.0×10²⁰ | 0.09 |
| Cu-on-B antisite at −1 (cm⁻³) | 3.2×10¹⁹ | 1.2×10²⁰ | 2.4×10²⁰ | 3.5×10²⁰ | 0.09 |
| B-on-Al antisite at 0 (cm⁻³) | 4.7×10¹⁸ | 1.7×10¹⁹ | 3.5×10¹⁹ | 5.7×10¹⁹ | 0.20 |
| Cu interstitial at −1 (cm⁻³) | 1.2×10¹⁸ | 1.2×10¹⁹ | 4.4×10¹⁹ | 1.0×10²⁰ | 0.22 |
| Co-on-Al antisite at −1 (cm⁻³) | 2.9×10¹⁷ | 4.0×10¹⁸ | 1.9×10¹⁹ | 5.3×10¹⁹ | 0.27 |
| Co-on-B antisite at −1 (cm⁻³) | 1.1×10¹⁷ | 1.9×10¹⁸ | 1.1×10¹⁹ | 3.3×10¹⁹ | 0.31 |
| Cu-on-Al antisite at −1 (cm⁻³) | 1.8×10¹⁶ | 5.1×10¹⁷ | 3.7×10¹⁸ | 1.4×10¹⁹ | 0.38 |
| P-on-B antisite at 0 (cm⁻³) | 1.5×10¹⁵ | 4.1×10¹⁶ | 2.9×10¹⁷ | 1.1×10¹⁸ | 0.51 |
| Al-on-P antisite at −2 (cm⁻³) | 1.7×10¹⁴ | 2.9×10¹⁶ | 6.5×10¹⁷ | 5.2×10¹⁸ | 0.53 |
| Cu-on-P antisite at −1 (cm⁻³) | 5.3×10¹³ | 6.3×10¹⁵ | 1.1×10¹⁷ | 7.7×10¹⁷ | 0.61 |
| Free holes (cm⁻³) | 1.7×10²¹ | 2.0×10²¹ | 2.3×10²¹ | 2.6×10²¹ |  |
| Free electrons (cm⁻³) | 2.8×10¹¹ | 3.4×10¹⁴ | 2.6×10¹⁶ | 5.1×10¹⁷ |  |
| Fermi level after cooling to 300 K (eV) | 0.02 | 0.02 | 0.01 | 0.01 |  |
| Free holes after cooling (cm⁻³) | 1.7×10²¹ | 2.0×10²¹ | 2.3×10²¹ | 2.6×10²¹ |  |
| Free electrons after cooling (cm⁻³) | 2.4×10⁵ | 2.1×10⁵ | 1.8×10⁵ | 1.6×10⁵ |  |

The neutrality was solved again 300 times, with each formation energy drawn independently from its error bar. The middle 68% of those put the Fermi level at 600 K at 0.08 to 0.09 eV and the Cu-on-Co antisite at −1 at 7.9×10²⁰ cm⁻³, and after cooling gave 1.8×10²¹ to 2.4×10²¹ free holes and 1.7×10⁵ to 2.2×10⁵ free electrons per cm³.

When fixed by the rival phases, the Cu-on-Co antisite at −1 fills 100% of the sites equivalent to its own at 600 K, which is beyond the dilute limit, so the figures only show that such disorder is easy. When fixed by the rival phases, the Fermi level comes within 2kT of a band or enters it, where Boltzmann's statistics overcount the carriers.

In cooling, each kind of defect keeps the number that it had when hot, and only its charge changes.

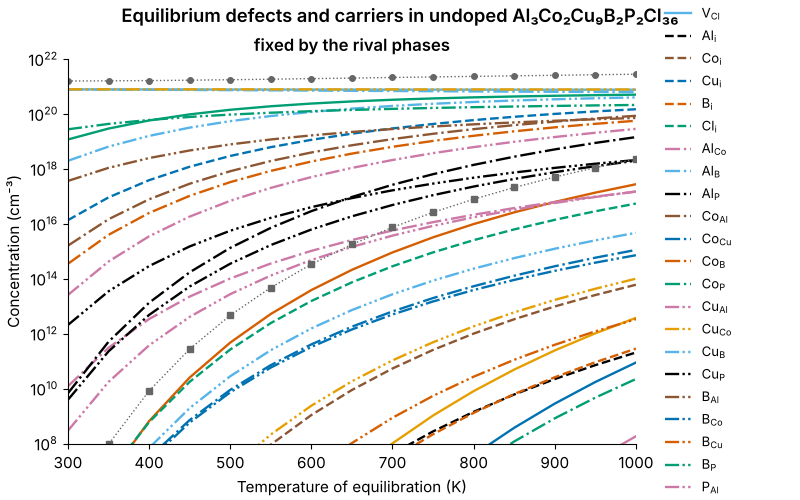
The concentrations of defects, summed over their charge states, and of carriers, if the crystal reaches equilibrium at each temperature. The formation energies and chemical potentials are those at 0 K. Two defects that compensate each other have nearly the same curve, so one can hide the other. What stays below the axis is left out.

### Limits on doping

Doping moves the Fermi level towards a band, which makes the defects of opposite sign cheaper, and it stops where one of them costs nothing. Each limit is taken at the point of the chemical potentials' region that favours it most, which a linear programme finds, and which can lie between corners. For p-type doping that is Δμ = −3.86 eV for Al, −2.21 eV for Co, 0.04 eV for Cu, −1.11 eV for B, −0.10 eV for P and −0.93 eV for Cl. For n-type doping that is Δμ = −3.86 eV for Al, −2.21 eV for Co, 0.04 eV for Cu, −1.11 eV for B, −0.10 eV for P and −0.93 eV for Cl. No native donor forbids p-type doping under the best conditions: the first, the Al-on-Co antisite at +1, would cost nothing only with the Fermi level 0.62 eV inside the band. Even under the best conditions for n-type doping, the Cu-on-Co antisite at −1 costs nothing once the Fermi level rises to −0.19 eV, which is 1.18 eV short of the conduction band. This says nothing of whether a suitable dopant exists.

### Limits

The supercell has 108 atoms. In 216 atoms the energy changed by 0.00 eV for the Cu-on-Co antisite at −1 and −0.01 eV for the Cl vacancy at −1. Each kind was calculated on one site, from one start for each charge, except for the few that were started again, where the lowest corrected formation energy counts. Clusters and impurities are left out, so the commonest defect is only that among defects of single atoms. The crystal has covalent B–Cl and P–Cl bonds, so a defect of a whole bonded group, which wasn't tried, could be cheaper. The diagrams, the sets and the equilibrium lack the P-on-Al antisite at +1 and B-on-P antisite at +2, for which no run reached a usable energy. Of the 63 states that count, 1 hadn't finished relaxing. In 20 of the others the energy had nearly stopped falling, but a force of over 0.1 eV/Å was left. The P interstitial has no usable state. The error bars cover the k-points, the charge correction and the unfinished relaxation, and leave out the cell's size, the functional and any lower minimum that no start found. The gap of 0.99 eV is that of r²SCAN+rVV10+U, against 2.38 eV in HSE06, and the free carriers and doping limits depend on it. Charges beyond those listed weren't tried. Semilocal DFT tends to bind holes on anions too weakly. Self-trapping wasn't tried. The filling of the shells with U wasn't controlled, so part of an energy's change with k may be a change of filling. Spin–orbit coupling is left out. The balance between an ion's charges, and so the levels and chemical potentials, depends on U. The ions' moments start with 1 Co up and 1 Co down in the cell of 54 atoms, an order taken from the study of its magnetism. A Hubbard term is added, with U − J = 2.7 eV on the d shell of Co (fitted so that the shell has HSE06's moment), in the crystal and in every phase that holds that element.

## Optical transitions of the defects in polymorph F2 of Al₃Co₂Cu₉B₂P₂Cl₃₆

Light moves an electron faster than the atoms can follow. So a defect absorbs at its level's distance from a band plus the energy by which its new charge then relaxes, and emits at that distance less the relaxation of its old one. Each of those relaxation energies needs one charge calculated with the atoms where the other charge had left them.

The supercell of 108 atoms, the settings of VASP's r²SCAN+rVV10+U, the formation energy and the crystal's chemical potentials are those of the native point defects. There the perfect cell's energy was −869.9112 eV, and the band edges gave E_v = 2.439 eV and a gap of 0.99 eV.

In such a cell the atoms screen the old charge q′, and only the electrons screen the new one, q. A unit charge's images cost 0.4709 eV with the electronic permittivity (as DFT gave it for the dielectric response, with principal values of 2.96, 3.02 and 3.06) and 0.2759 eV with the static one, so the relaxed atoms hold a charge p = −q′(1 − 0.2759/0.4709). After Gake, Kumagai, Freysoldt and Oba, the correction is then the old charge's own, less 0.4709(q′ + p)², plus 0.4709(q + p)², less (q + p)C + (q − q′)C′. C is the constant by which the sudden change of potential at the far atoms differs from a point charge's, and C′ is the old charge's such constant, from its table. That point charge is put on the atom with the largest share of the orbital, if that is over a quarter, and otherwise on the defect. A transition's error bar has those two constants' scatter and the two states' change with k. Levels in the gap were taken with common defects first. The list needn't be complete, and some of its defects may be rare.

### The Cu-on-Al antisite (−1/−2)

Among the native defects, the two relaxed states gave these values.

| State | E_defect − E_perfect (eV) | Far atoms' constant (V) | E_corr (eV) | E_f against the pure elements, at E_F = 0 (eV) |
|---|---|---|---|---|
| Cu-on-Al antisite at −1 | 2.698 | −0.031 | 0.245 | 4.37 |
| Cu-on-Al antisite at −2 | 4.957 | −0.132 | 0.841 | 4.78 |

At charge −1, with the atoms of charge −2, VASP ended with these iterations and levels, in eV.

```
       N       E                     dE             d eps       ncg     rms          rms(c)
DAV:   1    -0.867476523485E+03   -0.86748E+03   -0.88330E-03  1176   0.222E-01    0.508E-01
DAV:   2    -0.867476347356E+03    0.17613E-03   -0.90032E-04   952   0.131E-01    0.329E-01
DAV:   3    -0.867476321505E+03    0.25851E-04   -0.53369E-04   928   0.658E-02
   1 F= -.86747632E+03 E0= -.86746923E+03  d E =-.141860E-01  mag=    -5.4938

  free  energy   TOTEN  =      -867.47632150 eV
  energy  without entropy=     -867.46213548  energy(sigma->0) =     -867.46922849

 spin component 1
 k-point     1 :       0.1880    0.3950    0.4580
  band No.  band energies     occupation
    391       2.0815      1.00000
    392       2.1037      1.00000
    393       2.1227      1.00000
    394       2.1531      1.00000
    395       2.2257      1.00000
    396       2.2996      0.77004
    397       3.2841      0.00000
    398       3.3689      0.00000
    399       3.6209      0.00000
    400       3.7889      0.00000
    401       3.8709      0.00000
    402       3.9086      0.00000
 spin component 2
 k-point     1 :       0.1880    0.3950    0.4580
  band No.  band energies     occupation
    396       2.1059      1.00000
    397       2.1088      1.00000
    398       2.1309      1.00000
    399       2.1444      1.00000
    400       2.1755      1.00000
    401       2.2996      0.77130
    402       2.3116      0.45866
    403       3.2831      0.00000
    404       3.3708      0.00000
    405       4.1701      0.00000
    406       4.3089      0.00000
    407       4.4523      0.00000
```

This single point took 96 min of wall time on 16 CPU cores. Its potentials at the atoms were these, and are compared with those of the old charge's relaxed cell. Its atoms are B 1 to 4, Al 5 to 9, P 10 to 13, Cl 14 to 85, Co 86 to 89 and Cu 90 to 108.

```
       1 -33.8340       2 -33.7130       3 -33.8646       4 -33.5486       5 -81.5060
       6 -81.6716       7 -81.6118       8 -81.5484       9 -81.5093      10 -91.6889
      11 -94.4099      12 -91.7092      13 -94.4604      14 -96.9800      15 -97.6038
      16 -97.6020      17 -97.5470      18 -96.7881      19 -96.9948      20 -96.1104
      21 -96.8645      22 -97.0380      23 -96.1830      24 -96.9915      25 -96.9371
      26 -96.6128      27 -97.3106      28 -97.5157      29 -97.0240      30 -99.2996
      31 -99.2634      32 -99.2627      33 -99.2581      34 -96.3547      35 -96.8082
      36 -97.2985      37 -96.8683      38 -96.8874      39 -96.1255      40 -96.2541
      41 -96.7589      42 -97.2149      43 -96.1912      44 -97.0789      45 -96.6468
      46 -96.4327      47 -97.5720      48 -96.5654      49 -97.1453      50 -97.1662
      51 -97.6200      52 -97.6225      53 -97.5625      54 -96.3424      55 -96.9615
      56 -96.8877      57 -96.9808      58 -96.8660      59 -96.7676      60 -96.8154
      61 -96.6225      62 -96.6444      63 -97.2966      64 -97.6167      65 -97.1662
      66 -99.3038      67 -99.3112      68 -99.3137      69 -99.3337      70 -96.3818
      71 -96.9691      72 -97.0513      73 -96.2762      74 -96.7304      75 -96.2875
      76 -96.9597      77 -96.3389      78 -96.8634      79 -96.9941      80 -96.8478
      81 -96.9912      82 -96.6350      83 -97.3182      84 -96.3911      85 -97.3511
      86 -91.8388      87 -92.0762      88 -92.1315      89 -92.2733      90 -73.1104
      91 -72.4407      92 -73.6548      93 -72.6705      94 -72.9412      95 -73.3150
      96 -73.2647      97 -72.7788      98 -72.9460      99 -72.5667     100 -73.2252
     101 -73.6187     102 -72.9323     103 -72.6871     104 -72.4005     105 -72.9788
     106 -73.0097     107 -73.0492     108 -72.5885
```

Here p = 0.828, and C = 0.145 V with a scatter of 0.082 V, so the correction is 0.841 − 0.4709 × (−1.172)² + 0.4709 × (−0.172)² − (−0.172)(0.145) − (+1)(−0.132) = +0.364 eV. Charge −1 then relaxes by (−867.4692 + (0.364)) − (−867.2130 + (0.245)) = −0.14 eV. At these atoms the hole is spread widely enough to count as a band's, so the defect's own relaxation energy may be larger than this.

At charge −2, with the atoms of charge −1, VASP ended with these iterations and levels, in eV.

```
       N       E                     dE             d eps       ncg     rms          rms(c)
DAV:   1    -0.864108623899E+03   -0.86411E+03   -0.17724E-02  1000   0.186E-01    0.844E+00
DAV:   2    -0.864091688775E+03    0.16935E-01   -0.11401E-01  1224   0.323E-01    0.861E+00
DAV:   3    -0.864085551763E+03    0.61370E-02   -0.41579E-02   976   0.227E-01    0.465E+00
DAV:   4    -0.864098642028E+03   -0.13090E-01   -0.80722E-03  1088   0.117E-01    0.362E+00
DAV:   5    -0.864100210146E+03   -0.15681E-02   -0.13009E-03   968   0.922E-02
   1 F= -.86410021E+03 E0= -.86409706E+03  d E =-.630377E-02  mag=     0.0000

  free  energy   TOTEN  =      -864.10021015 eV
  energy  without entropy=     -864.09390638  energy(sigma->0) =     -864.09705826

 spin component 1
 k-point     1 :       0.1880    0.3950    0.4580
  band No.  band energies     occupation
    394       2.5117      1.00000
    395       2.6333      1.00000
    396       2.6928      1.00000
    397       2.8895      1.00000
    398       2.9328      1.00000
    399       3.0107      1.00000
    400       3.5372      0.00000
    401       3.5758      0.00000
    402       3.7483      0.00000
    403       3.8323      0.00000
    404       3.8643      0.00000
    405       4.0309      0.00000
 spin component 2
 k-point     1 :       0.1880    0.3950    0.4580
  band No.  band energies     occupation
    394       2.6004      1.00000
    395       2.6810      1.00000
    396       2.7853      1.00000
    397       2.9606      1.00000
    398       3.0202      1.00000
    399       3.4588      0.85973
    400       3.4893      0.14027
    401       3.5457      0.00000
    402       3.7811      0.00000
    403       3.9681      0.00000
    404       4.0448      0.00000
    405       4.0846      0.00000
```

This single point took 136 min of wall time on 16 CPU cores. Its potentials at the atoms were these, and are compared with those of the old charge's relaxed cell. Its atoms are B 1 to 4, Al 5 to 9, P 10 to 13, Cl 14 to 85, Co 86 to 89 and Cu 90 to 108.

```
       1 -34.0741       2 -33.8914       3 -33.7450       4 -33.5197       5 -81.8517
       6 -81.8718       7 -81.8500       8 -81.6397       9 -81.7721      10 -91.6284
      11 -93.8807      12 -91.9650      13 -94.2241      14 -97.2440      15 -97.5571
      16 -97.5438      17 -97.5193      18 -96.9912      19 -97.1597      20 -96.7192
      21 -97.2581      22 -97.2172      23 -96.4698      24 -97.2602      25 -97.0023
      26 -96.8454      27 -97.5380      28 -97.7338      29 -97.2812      30 -99.2106
      31 -98.9195      32 -98.9415      33 -98.9935      34 -96.7047      35 -97.1355
      36 -97.0346      37 -96.7868      38 -97.1518      39 -96.3847      40 -96.0345
      41 -96.9859      42 -97.1788      43 -96.0813      44 -96.9280      45 -96.8513
      46 -96.3397      47 -97.6034      48 -96.7678      49 -97.1614      50 -96.9716
      51 -97.8680      52 -97.8705      53 -97.8125      54 -96.8039      55 -97.1448
      56 -97.1566      57 -96.9857      58 -96.9055      59 -97.0461      60 -96.7065
      61 -96.6614      62 -96.5425      63 -97.1553      64 -97.4645      65 -97.0085
      66 -98.9647      67 -99.2026      68 -99.0852      69 -99.0786      70 -96.4393
      71 -96.8316      72 -97.4728      73 -96.9056      74 -95.3623      75 -94.2760
      76 -97.3035      77 -95.2710      78 -97.2974      79 -96.0390      80 -96.8169
      81 -96.7229      82 -96.8307      83 -97.2236      84 -96.4003      85 -97.3907
      86 -92.1790      87 -92.3012      88 -91.9201      89 -92.0101      90 -71.9472
      91 -72.2679      92 -73.5502      93 -72.8894      94 -73.0357      95 -72.3104
      96 -73.1703      97 -72.6796      98 -72.6914      99 -72.5513     100 -71.7943
     101 -73.9022     102 -72.2595     103 -72.6368     104 -72.7305     105 -73.2450
     106 -73.3192     107 -72.8240     108 -72.5306
```

Here p = 0.414, and C = −0.126 V with a scatter of 0.140 V, so the correction is 0.245 − 0.4709 × (−0.586)² + 0.4709 × (−1.586)² − (−1.586)(−0.126) − (−1)(−0.031) = +1.036 eV. Charge −2 then relaxes by (−864.0971 + (1.036)) − (−864.9539 + (0.841)) = 1.05 eV.

One of the two relaxation energies, before or after its correction, is next to nothing or negative, so no band's shape is worked out.

### The P-on-B antisite (0/−1)

Among the native defects, the two relaxed states gave these values.

| State | E_defect − E_perfect (eV) | Far atoms' constant (V) | E_corr (eV) | E_f against the pure elements, at E_F = 0 (eV) |
|---|---|---|---|---|
| P-on-B antisite at 0 | −0.054 | 0.000 | 0.000 | 1.52 |
| P-on-B antisite at −1 | 2.820 | −0.055 | 0.221 | 2.17 |

At charge 0, with the atoms of charge −1, VASP ended with these iterations and levels, in eV.

```
       N       E                     dE             d eps       ncg     rms          rms(c)
...
DAV:  45    -0.869337898843E+03   -0.10167E-02   -0.15805E-03  1304   0.211E-01    0.509E-02
DAV:  46    -0.869338879430E+03   -0.98059E-03   -0.30136E-03  1864   0.231E-01    0.548E-02
DAV:  47    -0.869339367548E+03   -0.48812E-03   -0.98396E-04  1224   0.135E-01    0.425E-02
DAV:  48    -0.869339628744E+03   -0.26120E-03   -0.48574E-04  1136   0.812E-02    0.383E-02
DAV:  49    -0.869339926740E+03   -0.29800E-03   -0.79903E-04  1088   0.169E-01    0.403E-02
DAV:  50    -0.869340118310E+03   -0.19157E-03   -0.93049E-04  1360   0.906E-02
   1 F= -.86934012E+03 E0= -.86933518E+03  d E =-.988218E-02  mag=     0.0000

  free  energy   TOTEN  =      -869.34011831 eV
  energy  without entropy=     -869.33023613  energy(sigma->0) =     -869.33517722

 spin component 1
 k-point     1 :       0.1880    0.3950    0.4580
  band No.  band energies     occupation
    390       1.9521      1.00000
    391       1.9607      1.00000
    392       1.9678      1.00000
    393       1.9858      1.00000
    394       2.0138      1.00000
    395       2.0313      1.00000
    396       3.1027      0.00000
    397       3.3887      0.00000
    398       3.8803      0.00000
    399       3.9306      0.00000
    400       3.9530      0.00000
    401       4.0626      0.00000
 spin component 2
 k-point     1 :       0.1880    0.3950    0.4580
  band No.  band energies     occupation
    390       2.0090      1.00000
    391       2.0370      1.00000
    392       2.0436      1.00000
    393       2.0474      1.00000
    394       2.0744      0.99448
    395       2.1023      0.71423
    396       2.1181      0.29130
    397       3.3849      0.00000
    398       4.0260      0.00000
    399       4.1381      0.00000
    400       4.2048      0.00000
    401       4.2257      0.00000
```

This single point took 21 min of wall time on 16 CPU cores. Its potentials at the atoms were these, and are compared with those of the old charge's relaxed cell. Its atoms are B 1 to 3, Al 4 to 9, P 10 to 14, Cl 15 to 86, Co 87 to 90 and Cu 91 to 108.

```
       1 -33.7097       2 -33.6245       3 -33.6506       4 -81.7640       5 -81.6325
       6 -81.3777       7 -81.7036       8 -81.7650       9 -81.5209      10 -91.2051
      11 -91.4538      12 -94.4180      13 -91.6898      14 -91.9443      15 -97.0565
      16 -97.3738      17 -97.3612      18 -97.3236      19 -96.9555      20 -96.9179
      21 -96.9954      22 -96.8829      23 -96.7238      24 -96.7647      25 -96.9152
      26 -97.0972      27 -96.5162      28 -97.1969      29 -97.4103      30 -96.7577
      31 -96.7870      32 -99.2880      33 -99.2688      34 -99.2651      35 -96.3881
      36 -96.7419      37 -97.2178      38 -96.8318      39 -96.8553      40 -96.1396
      41 -96.9494      42 -96.8472      43 -97.3130      44 -96.3291      45 -97.2131
      46 -96.9392      47 -96.5484      48 -96.2491      49 -97.2414      50 -97.3387
      51 -96.9877      52 -97.6173      53 -97.6009      54 -97.5752      55 -96.8612
      56 -97.0853      57 -96.9436      58 -96.9401      59 -96.9404      60 -96.6933
      61 -97.0272      62 -97.0727      63 -96.3438      64 -97.1350      65 -97.3132
      66 -96.9066      67 -99.2984      68 -96.8087      69 -97.5344      70 -97.5056
      71 -96.3395      72 -96.8197      73 -97.0060      74 -96.6123      75 -96.7425
      76 -95.9325      77 -97.0370      78 -96.8036      79 -97.3578      80 -96.4222
      81 -97.0278      82 -96.7860      83 -97.1846      84 -97.4181      85 -96.4431
      86 -97.6206      87 -91.9109      88 -92.1402      89 -91.9786      90 -92.0666
      91 -72.7280      92 -73.4735      93 -72.6459      94 -73.1736      95 -72.4706
      96 -73.3159      97 -73.2634      98 -73.1414      99 -72.9746     100 -72.8978
     101 -73.5998     102 -72.6516     103 -73.0199     104 -72.4955     105 -73.3442
     106 -73.2700     107 -73.3213     108 -72.9061
```

Here p = 0.414, and C = 0.198 V with a scatter of 0.168 V, so the correction is 0.221 − 0.4709 × (−0.586)² + 0.4709 × (0.414)² − (0.414)(0.198) − (+1)(−0.055) = +0.113 eV. Charge 0 then relaxes by (−869.3352 + (0.113)) − (−869.9650 + (0.000)) = 0.74 eV. At these atoms the hole is spread widely enough to count as a band's, so the defect's own relaxation energy may be larger than this.

At charge −1, with the atoms of charge 0, VASP ended with these iterations and levels, in eV.

```
       N       E                     dE             d eps       ncg     rms          rms(c)
DAV:   1    -0.866270096409E+03   -0.86627E+03   -0.14719E-01  1344   0.301E-01    0.612E+00
DAV:   2    -0.866261036150E+03    0.90603E-02   -0.20570E-02  1056   0.182E-01    0.667E+00
DAV:   3    -0.866256336443E+03    0.46997E-02   -0.44461E-03   952   0.964E-02    0.588E+00
DAV:   4    -0.866256767734E+03   -0.43129E-03   -0.16014E-03   928   0.798E-02
   1 F= -.86625677E+03 E0= -.86625102E+03  d E =-.114989E-01  mag=     1.0000

  free  energy   TOTEN  =      -866.25676773 eV
  energy  without entropy=     -866.24526885  energy(sigma->0) =     -866.25101829

 spin component 1
 k-point     1 :       0.1880    0.3950    0.4580
  band No.  band energies     occupation
    391       2.3079      1.00000
    392       2.3483      1.00000
    393       2.3637      1.00000
    394       2.3859      1.00000
    395       2.4131      1.00000
    396       3.7738      0.63957
    397       3.7852      0.32555
    398       3.8047      0.03385
    399       3.8224      0.00104
    400       4.3546      0.00000
    401       4.5639      0.00000
    402       4.6498      0.00000
 spin component 2
 k-point     1 :       0.1880    0.3950    0.4580
  band No.  band energies     occupation
    390       2.2703      1.00000
    391       2.3095      1.00000
    392       2.3521      1.00000
    393       2.3634      1.00000
    394       2.3870      1.00000
    395       2.4140      1.00000
    396       4.0104      0.00000
    397       4.0639      0.00000
    398       4.1320      0.00000
    399       4.1863      0.00000
    400       4.2498      0.00000
    401       4.3072      0.00000
```

This single point took 70 min of wall time on 16 CPU cores. Its potentials at the atoms were these, and are compared with those of the old charge's relaxed cell. Its atoms are B 1 to 3, Al 4 to 9, P 10 to 14, Cl 15 to 86, Co 87 to 90 and Cu 91 to 108.

```
       1 -33.6125       2 -33.6257       3 -33.5930       4 -81.6857       5 -81.5761
       6 -81.4444       7 -81.7956       8 -81.7557       9 -81.5577      10 -91.3652
      11 -91.5911      12 -93.5424      13 -91.6802      14 -93.4683      15 -96.9662
      16 -97.5008      17 -97.5086      18 -97.4635      19 -96.8651      20 -96.9452
      21 -96.9528      22 -96.9024      23 -96.5500      24 -96.8023      25 -96.9384
      26 -96.9693      27 -96.4249      28 -97.1357      29 -97.2560      30 -96.6117
      31 -98.6458      32 -98.6594      33 -98.6394      34 -98.6868      35 -96.4494
      36 -96.7536      37 -97.1782      38 -96.7154      39 -96.8453      40 -96.1290
      41 -96.9986      42 -96.8882      43 -97.1377      44 -96.0491      45 -96.9766
      46 -96.7681      47 -96.4886      48 -96.0547      49 -97.4706      50 -97.1597
      51 -96.6786      52 -97.5864      53 -97.5838      54 -97.5661      55 -96.8634
      56 -96.9880      57 -97.0362      58 -97.0071      59 -96.9420      60 -96.7672
      61 -96.9972      62 -96.9670      63 -96.4417      64 -97.1496      65 -97.1030
      66 -96.8708      67 -98.6792      68 -98.6378      69 -98.6303      70 -98.5903
      71 -96.3531      72 -96.5152      73 -97.0100      74 -96.7089      75 -96.8117
      76 -96.0536      77 -97.1734      78 -96.7338      79 -97.1158      80 -96.0692
      81 -96.7542      82 -96.6071      83 -97.4154      84 -97.3534      85 -96.4447
      86 -97.7264      87 -91.8934      88 -91.6992      89 -91.8547      90 -90.7399
      91 -72.1970      92 -73.5038      93 -72.5880      94 -72.8199      95 -72.4554
      96 -73.1025      97 -73.1113      98 -72.7257      99 -72.6622     100 -72.1698
     101 -73.5996     102 -72.5457     103 -72.7847     104 -72.5786     105 -73.1735
     106 -72.8886     107 -72.7230     108 -72.3982
```

Here p = 0.000, and C = −0.170 V with a scatter of 0.202 V, so the correction is 0.000 − 0.4709 × (0.000)² + 0.4709 × (−1.000)² − (−1.000)(−0.170) − (−1)(0.000) = +0.301 eV. Charge −1 then relaxes by (−866.2510 + (0.301)) − (−867.0916 + (0.221)) = 0.92 eV.

The level is the difference of the two formation energies, 2.17 − (1.52) = 0.65 eV above the valence band. A sudden run had partly filled orbitals, so its energies are doubtful, and there is no band shape. A carrier spread out at the other charge's atoms, so the marked energies may be only bounds, with no band shape.

| The carrier comes from or goes to the | Zero-phonon line (eV) | Absorption (eV) | Emission (eV) | Width at 300 K (eV) |
|---|---|---|---|---|
| conduction band | 0.99 − 0.65 = 0.33 | 0.33 + 0.74 = 1.08 ± 0.10 or more | 0.33 − 0.92 = −0.59 ± 0.21 (so no light) |  |
| valence band | 0.65 | 0.65 + 0.92 = 1.58 ± 0.21 | 0.65 − 0.74 = −0.09 ± 0.10 or less (so no light) |  |

### Limits

Only two points fix each parabola, so a large change of structure is described roughly. No transition's strength was calculated, nor the rate at which it would pass without light, so these are where bands would lie and not how bright they would be. An absorption above the gap would be hidden by the crystal's own. The error bars leave out the cell's size and the functional. The Al-on-B antisite (0/−1) is left out, as one of the two states has partly filled orbitals.
